# Simulated properties of Cs2KZn6H12Au3N6O30, polymorph F1 (part 1 of 4)

The nominal charges in Cs2KZn6H12Au3N6O30 are Cs +1, K +1, Zn +2, H +1, Au +1, N +5 and O -2. A structure search gave the polymorphs and their orderings their names. “The learned potential” is the interatomic potential of that search. PET-MAD and PET-OMat are open learned potentials, and are named wherever they're used. Our DFT code, like VASP, is a plane-wave DFT code. These logs supplement a report on the compound, whose other calculations supply the inputs that aren't derived here.

F1-1, one ordering of polymorph F1, as relaxed in r²SCAN+rVV10 with no U, in fractional coordinates:
P1; a 8.502, b 8.554, c 11.578, α 97.3, β 97.1, γ 112.2
Cs 0.183 0.139 0.532
Cs 0.496 0.880 0.580
K 0.781 0.437 0.383
Zn 0.529 0.666 0.199
Zn 0.615 0.845 0.967
Zn 0.240 0.742 0.064
Zn 0.772 0.553 0.047
Zn 0.334 0.499 0.904
Zn 0.746 0.209 0.867
H 0.584 0.301 0.699
H 0.199 0.175 0.821
H 0.925 0.137 0.207
H 0.334 0.018 0.204
H 0.801 0.948 0.820
H 0.977 0.690 0.907
H 0.823 0.719 0.246
H 0.464 0.242 0.799
H 0.626 0.583 0.849
H 0.304 0.775 0.839
H 0.794 0.277 0.078
H 0.553 0.952 0.151
Au 0.970 0.927 0.057
Au 0.332 0.134 0.007
Au 0.133 0.344 0.104
N 0.629 0.542 0.610
N 0.381 0.507 0.375
N 0.011 0.347 0.735
N 0.053 0.855 0.746
N 0.785 0.060 0.375
N 0.156 0.788 0.322
O 0.930 0.136 0.122
O 0.310 0.257 0.868
O 0.706 0.971 0.847
O 0.365 0.992 0.128
O 0.731 0.611 0.204
O 0.993 0.701 0.994
O 0.958 0.711 0.764
O 0.896 0.251 0.653
O 0.275 0.935 0.340
O 0.800 0.924 0.390
O 0.632 0.394 0.589
O 0.425 0.397 0.325
O 0.912 0.181 0.349
O 0.083 0.734 0.404
O 0.694 0.647 0.547
O 0.303 0.485 0.459
O 0.164 0.425 0.723
O 0.000 0.975 0.752
O 0.979 0.369 0.841
O 0.418 0.652 0.340
O 0.652 0.083 0.387
O 0.199 0.882 0.723
O 0.559 0.578 0.692
O 0.109 0.694 0.220
O 0.351 0.744 0.909
O 0.731 0.314 0.019
O 0.605 0.598 0.930
O 0.556 0.225 0.759
O 0.615 0.878 0.135
O 0.319 0.554 0.074
Cs has 10 or 12 O at 3.02–3.57 Å (uncounted ones from 3.63); K has 7 O at 2.78–2.90 Å; Zn has 4 or 5 O at 1.91–2.26 Å; H has 1 O at 0.97–1.00 Å; Au has 2 O at 1.99–2.07 Å; N has 3 O at 1.23–1.29 Å.
By those neighbours, the Cs polyhedra share corners, edges and faces with one another and form sheets; no two K share an anion; the Zn polyhedra share corners and edges with one another and form sheets; the H polyhedra share corners with one another and form isolated groups; the Au polyhedra share corners with one another and form isolated groups; no two N share an anion. All the bonds between cations and anions together form a three-dimensional network.

A calculation below may use another cell or other axes, or relax the structure again.

## Charges and bonding of Cs2KZn6H12Au3N6O30 in polymorph F1

Values are for ordering F1-1 (P1) alone. It stands for 94% of this polymorph's weight at 300 K, which includes any orderings that have no DFT of their own.

Bader's analysis divides space at the surfaces across which the electron density has no gradient, so that each nucleus has a basin. The basins were found in the density of all electrons, rebuilt from the projector-augmented waves, with the weights of Yu and Trinkle in critic2. The smooth valence density was then added up in them, since a grid can't resolve the cusps at the nuclei.

The cell has 60 atoms, and these vectors in Å, which fix the axes x, y and z and all fractional coordinates: a₁ = (8.5022, -0.0224, -0.0370); a₂ = (-3.2147, 7.9271, -0.0258); a₃ = (-1.3857, -2.1156, 11.2980). The density is that of r²SCAN+rVV10 in VASP at 600 eV, on a 2×2×2 mesh of k-points, and is tabulated on a grid of 144×144×200 points.

```
       N       E                     dE             d eps       ncg     rms          rms(c)
DAV:   1    -0.585182448708E+03   -0.58518E+03   -0.89144E+00  6328   0.229E+01    0.383E+00
DAV:   2    -0.585045941427E+03    0.13651E+00   -0.12037E+00  7040   0.102E+01    0.418E+00
DAV:   3    -0.585038061143E+03    0.78803E-02   -0.22778E-01  7216   0.278E+00    0.368E+00
DAV:   4    -0.585068013152E+03   -0.29952E-01   -0.10246E-01  7192   0.457E+00    0.146E+00
DAV:   5    -0.585025323994E+03    0.42689E-01   -0.68179E-02  6912   0.419E+00    0.550E-01
DAV:   6    -0.585026563033E+03   -0.12390E-02   -0.57297E-02  7288   0.139E+00    0.342E-01
DAV:   7    -0.585026589745E+03   -0.26712E-04   -0.50121E-03  7232   0.106E+00    0.241E-01
DAV:   8    -0.585026670333E+03   -0.80588E-04   -0.12341E-03  6800   0.309E-01    0.164E-01
DAV:   9    -0.585026501915E+03    0.16842E-03   -0.36240E-04  6248   0.463E-01    0.913E-02
DAV:  10    -0.585026374118E+03    0.12780E-03   -0.46926E-04  6792   0.217E-01    0.445E-02
DAV:  11    -0.585026351283E+03    0.22835E-04   -0.20309E-04  5904   0.167E-01    0.238E-02
DAV:  12    -0.585026351871E+03   -0.58796E-06   -0.50035E-05  3680   0.967E-02
   1 F= -.58502635E+03 E0= -.58502635E+03  d E =-.679521E-19
```

This is critic2's table, with the atoms in order of atomic number. Volumes are in bohr³, each of 0.14818 Å³. The last column has the valence electrons in each basin, and the columns cp, ncp and mult, which label the sites, aren't used. Nor are Pop and Lap, the sums of the whole density and its Laplacian, which the cusps spoil.

```
* Integrated atomic properties
# Integrable properties 1 to 4
# Id   cp   ncp   Name  Z   mult     Volume            Pop             Lap          electrons
  1    1    1      H    1   --   9.34623459E+00  3.35085594E-01 -3.60825721E-02  3.33016516E-01
  2    2    2      H    1   --   1.04737076E+01  3.47666201E-01 -4.60779013E-02  3.45241170E-01
  3    3    3      H    1   --   1.03708620E+01  3.37480192E-01  7.16264980E-02  3.35204373E-01
  4    4    4      H    1   --   1.45720841E+01  3.49896416E-01 -1.90077233E-02  3.47558449E-01
  5    5    5      H    1   --   1.29348075E+01  3.60641661E-01  3.17958265E-02  3.58313000E-01
  6    6    6      H    1   --   1.00448483E+01  3.37359943E-01  2.03665716E-01  3.35034747E-01
  7    7    7      H    1   --   1.55831348E+01  3.66020067E-01 -7.94000189E-02  3.63546356E-01
  8    8    8      H    1   --   9.53226275E+00  3.33674838E-01  1.60431406E-02  3.31567546E-01
  9    9    9      H    1   --   1.31200914E+01  3.59613039E-01 -8.15855147E-03  3.57249046E-01
  10   10   10     H    1   --   1.50625844E+01  3.71578874E-01 -2.04581666E-02  3.69226783E-01
  11   11   11     H    1   --   1.66495862E+01  3.76087946E-01  5.85308050E-01  3.73726036E-01
  12   12   12     H    1   --   1.25360998E+01  3.61225794E-01  1.15999743E-01  3.58944378E-01
  13   13   13     N    7   --   3.53230428E+01  6.03979528E+00 -3.42357008E-01  4.03437323E+00
  14   14   14     N    7   --   3.66345425E+01  6.10004669E+00  6.13692533E-02  4.03678452E+00
  15   15   15     N    7   --   3.88486361E+01  6.03779582E+00  6.94006379E-02  4.03652444E+00
  16   16   16     N    7   --   4.02994705E+01  6.03527346E+00  9.75185103E-02  4.03735171E+00
  17   17   17     N    7   --   3.67791317E+01  6.05470903E+00 -1.26112895E+00  4.04751557E+00
  18   18   18     N    7   --   3.77956579E+01  6.02542562E+00  5.45521809E-03  4.03808482E+00
  19   19   19     O    8   --   9.05517100E+01  9.06246427E+00  2.82588168E-02  7.08040212E+00
  20   20   20     O    8   --   9.24204272E+01  9.18880453E+00 -2.30344767E+00  7.20146490E+00
  21   21   21     O    8   --   1.09536632E+02  9.26048028E+00  5.59439011E-01  7.26968464E+00
  22   22   22     O    8   --   1.01256446E+02  9.16189363E+00  4.70567795E-01  7.17965064E+00
  23   23   23     O    8   --   1.09483078E+02  9.28821504E+00 -1.19544036E+00  7.26569622E+00
  24   24   24     O    8   --   8.72924002E+01  9.27333874E+00  1.26651594E-01  7.18902609E+00
  25   25   25     O    8   --   1.11066872E+02  8.59426952E+00  1.39735485E-01  6.60111354E+00
  26   26   26     O    8   --   1.18217456E+02  8.53163796E+00 -2.17963872E-02  6.53229271E+00
  27   27   27     O    8   --   1.06638477E+02  8.61399093E+00 -1.16673152E-01  6.60568336E+00
  28   28   28     O    8   --   1.12193566E+02  8.66515795E+00  9.49376970E-01  6.59197833E+00
  29   29   29     O    8   --   1.10114691E+02  8.64737669E+00  2.72878473E-01  6.63438761E+00
  30   30   30     O    8   --   1.19329903E+02  8.60828371E+00  1.80830937E-01  6.57693030E+00
  31   31   31     O    8   --   1.16055092E+02  8.67762906E+00  1.09993769E-02  6.66376862E+00
  32   32   32     O    8   --   1.26956138E+02  8.60429635E+00 -1.11324766E-01  6.58361469E+00
  33   33   33     O    8   --   1.10101596E+02  8.57005853E+00  9.15124904E-01  6.56482554E+00
  34   34   34     O    8   --   1.16982637E+02  8.56877228E+00 -9.34159205E-02  6.56045023E+00
  35   35   35     O    8   --   1.10788230E+02  8.55783449E+00 -4.64439457E-02  6.57941813E+00
  36   36   36     O    8   --   1.04255953E+02  8.60978630E+00  1.94737931E-02  6.62851404E+00
  37   37   37     O    8   --   9.26961740E+01  8.70077103E+00 -3.57010343E-01  6.65415380E+00
  38   38   38     O    8   --   8.67309317E+01  8.67582031E+00  3.86471554E-01  6.65208041E+00
  39   39   39     O    8   --   1.13042577E+02  8.58046912E+00  2.40713152E-01  6.57873823E+00
  40   40   40     O    8   --   1.15425162E+02  8.59028782E+00  3.98727653E-02  6.60092057E+00
  41   41   41     O    8   --   1.05551416E+02  8.60153258E+00 -5.34820057E-02  6.62082514E+00
  42   42   42     O    8   --   9.28661725E+01  8.66723923E+00 -1.11526140E-01  6.63978587E+00
  43   43   43     O    8   --   1.02529200E+02  9.27849705E+00  2.02586793E+00  7.28618619E+00
  44   44   44     O    8   --   1.14791889E+02  9.27471027E+00  3.71579623E-01  7.26689500E+00
  45   45   45     O    8   --   9.52274961E+01  9.36950008E+00 -5.97787752E-01  7.28619054E+00
  46   46   46     O    8   --   1.13382760E+02  9.31774932E+00  2.96533965E-02  7.32417782E+00
  47   47   47     O    8   --   9.66232342E+01  9.26009837E+00 -2.32434688E-01  7.26966434E+00
  48   48   48     O    8   --   7.86844220E+01  9.17838090E+00 -2.66925302E+00  7.14108473E+00
  49   49   49     K    19  --   1.54757393E+02  1.76861690E+01  1.55783334E-01  8.10062876E+00
  50   50   50     Zn   30  --   7.21430238E+01  2.89985177E+01  1.44298353E+00  1.06604353E+01
  51   51   51     Zn   30  --   7.21397270E+01  2.75679720E+01  5.38061604E-01  1.06905893E+01
  52   52   52     Zn   30  --   6.68131981E+01  2.81512621E+01  1.67129396E+00  1.06459564E+01
  53   53   53     Zn   30  --   7.39688252E+01  2.75351175E+01 -2.29360695E-01  1.06654052E+01
  54   54   54     Zn   30  --   6.66941567E+01  2.98553344E+01  4.05063360E-01  1.06313511E+01
  55   55   55     Zn   30  --   7.49462270E+01  2.76755103E+01 -6.67997893E-01  1.06562269E+01
  56   56   56     Cs   55  --   2.38555110E+02  5.24493978E+01  2.13352472E-01  8.08379573E+00
  57   57   57     Cs   55  --   2.38079703E+02  5.25222493E+01 -8.04435255E-01  8.07882347E+00
  58   58   58     Au   79  --   1.67481258E+02  7.37227814E+01 -8.88594039E-01  1.85846394E+01
  59   59   59     Au   79  --   1.82588572E+02  7.41073331E+01  1.49335588E-01  1.85610359E+01
  60   60   60     Au   79  --   1.80629156E+02  7.54270289E+01 -2.88457081E-01  1.85722453E+01
------------------------------------------------------------------------------------------------
  Sum                            5.12549587E+03  8.22207396E+02 -1.58219549E-11  3.78000000E+02
```

critic2 took 17.1 s, reading the grids included, with 16 threads (AMD EPYC).

The basins hold 378.000 of the cell's 378 valence electrons, and fill 759.52 of its 759.52 Å³. An atom's charge is the valence count that the calculation gives it, less the electrons N in its basin. Its radius is that of a sphere of the basin's volume.

| Site | Atoms | Fractional position | Valence | N | Charge (e) | Volume (Å³) | Radius (Å) |
| --- | --- | --- | --- | --- | --- | --- | --- |
| Cs1 | 1 | 0.183 0.139 0.532 | 9 | 8.084 | +0.916 | 35.35 | 2.04 |
| Cs2 | 1 | 0.496 0.880 0.580 | 9 | 8.079 | +0.921 | 35.28 | 2.03 |
| K | 1 | 0.781 0.437 0.383 | 9 | 8.101 | +0.899 | 22.93 | 1.76 |
| Zn1 | 1 | 0.529 0.666 0.199 | 12 | 10.660 | +1.340 | 10.69 | 1.37 |
| Zn2 | 1 | 0.615 0.845 0.967 | 12 | 10.691 | +1.309 | 10.69 | 1.37 |
| Zn3 | 1 | 0.240 0.742 0.064 | 12 | 10.646 | +1.354 | 9.90 | 1.33 |
| Zn4 | 1 | 0.772 0.553 0.047 | 12 | 10.665 | +1.335 | 10.96 | 1.38 |
| Zn5 | 1 | 0.334 0.499 0.904 | 12 | 10.631 | +1.369 | 9.88 | 1.33 |
| Zn6 | 1 | 0.746 0.209 0.867 | 12 | 10.656 | +1.344 | 11.11 | 1.38 |
| H1 | 1 | 0.585 0.301 0.699 | 1 | 0.333 | +0.667 | 1.38 | 0.69 |
| H2 | 1 | 0.199 0.175 0.821 | 1 | 0.345 | +0.655 | 1.55 | 0.72 |
| H3 | 1 | 0.925 0.137 0.207 | 1 | 0.335 | +0.665 | 1.54 | 0.72 |
| H4 | 1 | 0.334 0.018 0.204 | 1 | 0.348 | +0.652 | 2.16 | 0.80 |
| H5 | 1 | 0.801 0.948 0.820 | 1 | 0.358 | +0.642 | 1.92 | 0.77 |
| H6 | 1 | 0.977 0.690 0.907 | 1 | 0.335 | +0.665 | 1.49 | 0.71 |
| H7 | 1 | 0.823 0.719 0.246 | 1 | 0.363 | +0.637 | 2.31 | 0.82 |
| H8 | 1 | 0.464 0.242 0.799 | 1 | 0.332 | +0.668 | 1.41 | 0.70 |
| H9 | 1 | 0.626 0.583 0.849 | 1 | 0.357 | +0.643 | 1.94 | 0.77 |
| H10 | 1 | 0.304 0.775 0.839 | 1 | 0.369 | +0.631 | 2.23 | 0.81 |
| H11 | 1 | 0.794 0.277 0.078 | 1 | 0.374 | +0.626 | 2.47 | 0.84 |
| H12 | 1 | 0.553 0.952 0.151 | 1 | 0.359 | +0.641 | 1.86 | 0.76 |
| Au1 | 1 | 0.970 0.927 0.057 | 19 | 18.585 | +0.415 | 24.82 | 1.81 |
| Au2 | 1 | 0.332 0.134 0.007 | 19 | 18.561 | +0.439 | 27.06 | 1.86 |
| Au3 | 1 | 0.133 0.344 0.104 | 19 | 18.572 | +0.428 | 26.77 | 1.86 |
| N1 | 1 | 0.629 0.542 0.610 | 5 | 4.034 | +0.966 | 5.23 | 1.08 |
| N2 | 1 | 0.381 0.507 0.375 | 5 | 4.037 | +0.963 | 5.43 | 1.09 |
| N3 | 1 | 0.011 0.347 0.735 | 5 | 4.037 | +0.963 | 5.76 | 1.11 |
| N4 | 1 | 0.053 0.855 0.746 | 5 | 4.037 | +0.963 | 5.97 | 1.13 |
| N5 | 1 | 0.785 0.060 0.375 | 5 | 4.048 | +0.952 | 5.45 | 1.09 |
| N6 | 1 | 0.156 0.788 0.322 | 5 | 4.038 | +0.962 | 5.60 | 1.10 |
| O1 | 1 | 0.930 0.136 0.122 | 6 | 7.080 | -1.080 | 13.42 | 1.47 |
| O2 | 1 | 0.310 0.257 0.868 | 6 | 7.202 | -1.202 | 13.70 | 1.48 |
| O3 | 1 | 0.706 0.971 0.847 | 6 | 7.270 | -1.270 | 16.23 | 1.57 |
| O4 | 1 | 0.365 0.992 0.128 | 6 | 7.180 | -1.180 | 15.00 | 1.53 |
| O5 | 1 | 0.731 0.611 0.204 | 6 | 7.266 | -1.266 | 16.22 | 1.57 |
| O6 | 1 | 0.993 0.701 0.994 | 6 | 7.189 | -1.189 | 12.94 | 1.46 |
| O7 | 1 | 0.958 0.711 0.764 | 6 | 6.601 | -0.601 | 16.46 | 1.58 |
| O8 | 1 | 0.896 0.251 0.653 | 6 | 6.532 | -0.532 | 17.52 | 1.61 |
| O9 | 1 | 0.275 0.935 0.340 | 6 | 6.606 | -0.606 | 15.80 | 1.56 |
| O10 | 1 | 0.800 0.924 0.390 | 6 | 6.592 | -0.592 | 16.63 | 1.58 |
| O11 | 1 | 0.632 0.394 0.589 | 6 | 6.634 | -0.634 | 16.32 | 1.57 |
| O12 | 1 | 0.425 0.397 0.325 | 6 | 6.577 | -0.577 | 17.68 | 1.62 |
| O13 | 1 | 0.912 0.181 0.349 | 6 | 6.664 | -0.664 | 17.20 | 1.60 |
| O14 | 1 | 0.083 0.734 0.404 | 6 | 6.584 | -0.584 | 18.81 | 1.65 |
| O15 | 1 | 0.694 0.647 0.547 | 6 | 6.565 | -0.565 | 16.32 | 1.57 |
| O16 | 1 | 0.303 0.485 0.459 | 6 | 6.561 | -0.561 | 17.34 | 1.61 |
| O17 | 1 | 0.164 0.425 0.723 | 6 | 6.579 | -0.579 | 16.42 | 1.58 |
| O18 | 1 | 0.000 0.975 0.752 | 6 | 6.628 | -0.628 | 15.45 | 1.55 |
| O19 | 1 | 0.979 0.369 0.841 | 6 | 6.654 | -0.654 | 13.74 | 1.49 |
| O20 | 1 | 0.418 0.652 0.340 | 6 | 6.652 | -0.652 | 12.85 | 1.45 |
| O21 | 1 | 0.652 0.083 0.387 | 6 | 6.579 | -0.579 | 16.75 | 1.59 |
| O22 | 1 | 0.199 0.882 0.723 | 6 | 6.601 | -0.601 | 17.10 | 1.60 |
| O23 | 1 | 0.559 0.578 0.692 | 6 | 6.621 | -0.621 | 15.64 | 1.55 |
| O24 | 1 | 0.109 0.694 0.220 | 6 | 6.640 | -0.640 | 13.76 | 1.49 |
| O25 | 1 | 0.351 0.744 0.909 | 6 | 7.286 | -1.286 | 15.19 | 1.54 |
| O26 | 1 | 0.731 0.314 0.019 | 6 | 7.267 | -1.267 | 17.01 | 1.60 |
| O27 | 1 | 0.605 0.598 0.930 | 6 | 7.286 | -1.286 | 14.11 | 1.50 |
| O28 | 1 | 0.556 0.225 0.759 | 6 | 7.324 | -1.324 | 16.80 | 1.59 |
| O29 | 1 | 0.615 0.878 0.135 | 6 | 7.270 | -1.270 | 14.32 | 1.51 |
| O30 | 1 | 0.319 0.554 0.074 | 6 | 7.141 | -1.141 | 11.66 | 1.41 |

For an error bar the charges were found again in r²SCAN with lighter settings: 500 eV, a 2×2×1 mesh, a grid of 120×120×160 points and no rVV10.

```
* Integrated atomic properties
# Integrable properties 1 to 4
# Id   cp   ncp   Name  Z   mult     Volume            Pop             Lap          electrons
  1    1    1      H    1   --   8.95830235E+00  3.24010445E-01  6.29528848E-02  3.21890588E-01
  2    2    2      H    1   --   9.96730853E+00  3.28390310E-01  3.98687221E-01  3.25958790E-01
  3    3    3      H    1   --   9.42602806E+00  3.13491941E-01  3.03071488E-02  3.11187934E-01
  4    4    4      H    1   --   1.37758920E+01  3.32197183E-01  2.09288234E-01  3.29808402E-01
  5    5    5      H    1   --   1.24637567E+01  3.44299563E-01  6.04563498E-03  3.41942266E-01
  6    6    6      H    1   --   9.21594812E+00  3.14208218E-01 -1.30141712E-02  3.11818821E-01
  7    7    7      H    1   --   1.48747030E+01  3.44721489E-01  1.11640078E-01  3.42251152E-01
  8    8    8      H    1   --   9.33159731E+00  3.26427447E-01 -6.94654556E-02  3.24291122E-01
  9    9    9      H    1   --   1.22201382E+01  3.37186196E-01  4.49996624E-02  3.34731152E-01
  10   10   10     H    1   --   1.40707406E+01  3.51986338E-01 -2.37809505E-01  3.49578387E-01
  11   11   11     H    1   --   1.58966023E+01  3.58084726E-01 -4.23030375E-01  3.55710276E-01
  12   12   12     H    1   --   1.22419481E+01  3.50459793E-01 -4.70548608E-02  3.48145455E-01
  13   13   13     N    7   --   3.52897842E+01  5.99564724E+00  1.38022418E-01  4.02155402E+00
  14   14   14     N    7   --   3.64957860E+01  6.06839482E+00  4.42933041E-02  4.02190668E+00
  15   15   15     N    7   --   3.88592353E+01  6.00041076E+00  2.88821288E-01  4.02358187E+00
  16   16   16     N    7   --   4.02773607E+01  6.00002491E+00  6.02349408E-02  4.02529473E+00
  17   17   17     N    7   --   3.67908395E+01  6.08454861E+00 -1.01612568E+00  4.03788831E+00
  18   18   18     N    7   --   3.77920262E+01  5.99909894E+00  2.77844055E-01  4.02437796E+00
  19   19   19     O    8   --   9.13717902E+01  9.04862825E+00 -1.81027376E+00  7.10499264E+00
  20   20   20     O    8   --   9.29522373E+01  9.24275290E+00  3.01472485E-01  7.22131636E+00
  21   21   21     O    8   --   1.09892866E+02  9.24656249E+00 -1.05134741E+00  7.28520163E+00
  22   22   22     O    8   --   1.01971817E+02  9.17346380E+00 -1.90580269E+00  7.19763946E+00
  23   23   23     O    8   --   1.10091212E+02  9.24919060E+00 -3.34343511E-01  7.28634364E+00
  24   24   24     O    8   --   8.81476342E+01  9.34316446E+00 -2.47903098E+00  7.21302625E+00
  25   25   25     O    8   --   1.11222377E+02  8.62582154E+00 -4.77508155E-01  6.60600977E+00
  26   26   26     O    8   --   1.18081201E+02  8.49247504E+00  4.53891381E-01  6.53846809E+00
  27   27   27     O    8   --   1.06661973E+02  8.61191710E+00 -2.55169810E-01  6.61070660E+00
  28   28   28     O    8   --   1.12047834E+02  8.60020123E+00  8.69391212E-01  6.59577369E+00
  29   29   29     O    8   --   1.10208906E+02  8.63616962E+00 -2.07649155E-01  6.63836621E+00
  30   30   30     O    8   --   1.19220651E+02  8.61876528E+00  1.12216220E-01  6.58200213E+00
  31   31   31     O    8   --   1.15951765E+02  8.65352267E+00  9.34300749E-02  6.66645828E+00
  32   32   32     O    8   --   1.27741150E+02  8.60412182E+00  1.95061722E-01  6.59032213E+00
  33   33   33     O    8   --   1.10302210E+02  8.51784629E+00  2.51460890E+00  6.57093499E+00
  34   34   34     O    8   --   1.17069598E+02  8.53609103E+00  2.96871359E-02  6.56794148E+00
  35   35   35     O    8   --   1.10953572E+02  8.56938866E+00 -2.18042254E-01  6.58357804E+00
  36   36   36     O    8   --   1.04108743E+02  8.67191826E+00  8.24456445E-01  6.63241919E+00
  37   37   37     O    8   --   9.28751644E+01  8.61091772E+00  1.36296731E-01  6.65787722E+00
  38   38   38     O    8   --   8.66185710E+01  8.66405654E+00 -2.84808664E-01  6.65506833E+00
  39   39   39     O    8   --   1.13123809E+02  8.65033597E+00 -2.05357061E-01  6.58335827E+00
  40   40   40     O    8   --   1.14987483E+02  8.63601089E+00  1.04844368E+00  6.60504648E+00
  41   41   41     O    8   --   1.05535633E+02  8.60688889E+00 -1.00009552E+00  6.62557175E+00
  42   42   42     O    8   --   9.27836441E+01  8.69801805E+00 -3.16321943E-01  6.64333455E+00
  43   43   43     O    8   --   1.03502514E+02  9.29060604E+00  2.62983176E+00  7.30608604E+00
  44   44   44     O    8   --   1.16109286E+02  9.30296100E+00  1.61534047E-01  7.28522572E+00
  45   45   45     O    8   --   9.60682314E+01  9.32484557E+00  2.49178347E-01  7.30905966E+00
  46   46   46     O    8   --   1.13917957E+02  9.30347816E+00  6.87706730E-01  7.34177064E+00
  47   47   47     O    8   --   9.68766030E+01  9.23447806E+00  4.49526041E-01  7.28005772E+00
  48   48   48     O    8   --   7.86717466E+01  9.13456763E+00  8.08511433E+00  7.14171142E+00
  49   49   49     K    19  --   1.54745076E+02  1.75485284E+01  2.03094249E-01  8.09982437E+00
  50   50   50     Zn   30  --   7.20523741E+01  2.75732413E+01 -5.58192968E-02  1.06599827E+01
  51   51   51     Zn   30  --   7.21578557E+01  2.75368577E+01 -8.94371734E-01  1.06899993E+01
  52   52   52     Zn   30  --   6.69648025E+01  3.09147538E+01 -5.39478397E+00  1.06461215E+01
  53   53   53     Zn   30  --   7.39776730E+01  2.71644050E+01  1.10237847E-01  1.06649127E+01
  54   54   54     Zn   30  --   6.67117498E+01  2.81722333E+01 -1.91623561E+00  1.06305356E+01
  55   55   55     Zn   30  --   7.48676480E+01  2.74582538E+01  9.14848944E-01  1.06559512E+01
  56   56   56     Cs   55  --   2.38632154E+02  5.33972481E+01 -1.54264186E+00  8.08312427E+00
  57   57   57     Cs   55  --   2.37895215E+02  5.22292196E+01 -2.69539231E+00  8.07777830E+00
  58   58   58     Au   79  --   1.67548311E+02  7.94754736E+01  4.26179143E+00  1.85835808E+01
  59   59   59     Au   79  --   1.82561690E+02  8.47672032E+01 -2.20259475E+00  1.85602371E+01
  60   60   60     Au   79  --   1.80365145E+02  7.26801570E+01  1.04913391E+00  1.85703651E+01
------------------------------------------------------------------------------------------------
  Sum                            5.12549587E+03  8.34990329E+02  2.48467913E-11  3.77999999E+02
```

critic2 took 10.3 s, reading the grids included, with 16 threads (AMD EPYC).

Then they were found with those settings in the hybrid HSE06.

```
       N       E                     dE             d eps       ncg     rms          rms(c)
DAV:   1    -0.393318820405E+03   -0.39332E+03   -0.44133E+00  3004   0.482E+01    0.190E+01
DAV:   2    -0.393481934997E+03   -0.16311E+00   -0.14021E+00  2948   0.644E+00    0.157E+01
DAV:   3    -0.393483726717E+03   -0.17917E-02   -0.10657E-01  3068   0.311E+00    0.124E+01
DAV:   4    -0.393482447203E+03    0.12795E-02   -0.23247E-02  2744   0.159E+00    0.941E+00
DAV:   5    -0.393481931061E+03    0.51614E-03   -0.47219E-03  1480   0.639E-01    0.720E+00
DAV:   6    -0.393481567359E+03    0.36370E-03   -0.17396E-03  1064   0.334E-01    0.561E+00
DAV:   7    -0.393481384804E+03    0.18256E-03   -0.11215E-03  1008   0.245E-01    0.426E+00
DAV:   8    -0.393481300429E+03    0.84375E-04   -0.73084E-04   992   0.299E-01    0.326E+00
DAV:   9    -0.393481298748E+03    0.16813E-05   -0.77920E-04   964   0.214E-01    0.250E+00
DAV:  10    -0.393481311670E+03   -0.12922E-04   -0.50162E-04   924   0.299E-01    0.192E+00
DAV:  11    -0.393481338865E+03   -0.27195E-04   -0.45042E-04   912   0.176E-01    0.149E+00
DAV:  12    -0.393481368815E+03   -0.29950E-04   -0.35969E-04   876   0.243E-01    0.114E+00
DAV:  13    -0.393481391128E+03   -0.22313E-04   -0.25016E-04   876   0.165E-01    0.889E-01
DAV:  14    -0.393481415274E+03   -0.24146E-04   -0.23385E-04   876   0.163E-01
   1 F= -.39348142E+03 E0= -.39348142E+03  d E =-.621950E-95
```

```
* Integrated atomic properties
# Integrable properties 1 to 4
# Id   cp   ncp   Name  Z   mult     Volume            Pop             Lap          electrons
  1    1    1      H    1   --   8.69979237E+00  3.17053781E-01  6.28361781E-02  3.14985505E-01
  2    2    2      H    1   --   9.81452485E+00  3.25473705E-01  3.58626569E-01  3.23077959E-01
  3    3    3      H    1   --   9.22028324E+00  3.09337972E-01  3.33292950E-02  3.07040338E-01
  4    4    4      H    1   --   1.36054418E+01  3.30284548E-01  2.01898966E-01  3.27893448E-01
  5    5    5      H    1   --   1.23414435E+01  3.42408813E-01  3.22624698E-03  3.40110196E-01
  6    6    6      H    1   --   9.04520456E+00  3.10294402E-01 -1.35524018E-02  3.07935141E-01
  7    7    7      H    1   --   1.47642768E+01  3.43348771E-01  1.20224814E-01  3.40894511E-01
  8    8    8      H    1   --   9.09748377E+00  3.20052032E-01 -6.87072822E-02  3.17971616E-01
  9    9    9      H    1   --   1.20905703E+01  3.34951956E-01  4.66572507E-02  3.32536019E-01
  10   10   10     H    1   --   1.39259772E+01  3.50728884E-01 -2.19597107E-01  3.48324495E-01
  11   11   11     H    1   --   1.57323700E+01  3.55966148E-01 -5.12941068E-01  3.53652003E-01
  12   12   12     H    1   --   1.20420876E+01  3.47080185E-01 -2.91658980E-02  3.44750595E-01
  13   13   13     N    7   --   3.50070938E+01  5.98647160E+00  1.30721936E-01  4.01231838E+00
  14   14   14     N    7   --   3.62352096E+01  6.05843957E+00  2.30957534E-02  4.01187521E+00
  15   15   15     N    7   --   3.84616642E+01  5.98850661E+00  2.69042701E-01  4.01180542E+00
  16   16   16     N    7   --   3.99589766E+01  5.98994680E+00  8.09371100E-02  4.01530708E+00
  17   17   17     N    7   --   3.64896187E+01  6.07429281E+00 -1.00223173E+00  4.02750622E+00
  18   18   18     N    7   --   3.74828176E+01  5.98773961E+00  2.97571781E-01  4.01292094E+00
  19   19   19     O    8   --   9.22052100E+01  9.07184615E+00 -1.60429739E+00  7.12777552E+00
  20   20   20     O    8   --   9.35119998E+01  9.25912834E+00  6.57430100E-01  7.23763717E+00
  21   21   21     O    8   --   1.10527449E+02  9.25570707E+00 -1.05351219E+00  7.29463971E+00
  22   22   22     O    8   --   1.02664523E+02  9.18984351E+00 -1.73370283E+00  7.21369135E+00
  23   23   23     O    8   --   1.10564323E+02  9.25813584E+00 -3.41148717E-01  7.29502414E+00
  24   24   24     O    8   --   8.87902168E+01  9.35912568E+00 -2.41386612E+00  7.22902778E+00
  25   25   25     O    8   --   1.11485170E+02  8.63130708E+00 -4.81709325E-01  6.61170240E+00
  26   26   26     O    8   --   1.18406657E+02  8.49567190E+00  4.37165340E-01  6.54182974E+00
  27   27   27     O    8   --   1.07252395E+02  8.61871310E+00 -2.37332842E-01  6.61716838E+00
  28   28   28     O    8   --   1.12455575E+02  8.60617416E+00  1.08682189E+00  6.60124600E+00
  29   29   29     O    8   --   1.10459866E+02  8.64461679E+00 -2.84759264E-01  6.64655198E+00
  30   30   30     O    8   --   1.19804743E+02  8.62390334E+00  1.38176345E-01  6.58687191E+00
  31   31   31     O    8   --   1.16201903E+02  8.66033107E+00  6.15183211E-02  6.67272877E+00
  32   32   32     O    8   --   1.28025271E+02  8.60893108E+00  2.17963005E-01  6.59466356E+00
  33   33   33     O    8   --   1.10415660E+02  8.52174597E+00  2.57314783E+00  6.57455106E+00
  34   34   34     O    8   --   1.17369690E+02  8.54035470E+00  5.50367147E-02  6.57174568E+00
  35   35   35     O    8   --   1.11545723E+02  8.57613904E+00 -1.85993358E-01  6.59043396E+00
  36   36   36     O    8   --   1.04601280E+02  8.67993843E+00 -5.31015717E-01  6.64057503E+00
  37   37   37     O    8   --   9.36032122E+01  8.62035417E+00  1.71822646E-01  6.66762792E+00
  38   38   38     O    8   --   8.69865488E+01  8.67228770E+00 -3.34369302E-01  6.66297529E+00
  39   39   39     O    8   --   1.13365273E+02  8.65517164E+00 -1.85218164E-01  6.58765702E+00
  40   40   40     O    8   --   1.15376573E+02  8.64230247E+00  9.73979903E-01  6.61142195E+00
  41   41   41     O    8   --   1.05933854E+02  8.61274991E+00 -1.03069334E+00  6.63136647E+00
  42   42   42     O    8   --   9.33818176E+01  8.70675085E+00 -3.16207948E-01  6.65190475E+00
  43   43   43     O    8   --   1.04079249E+02  9.30112528E+00  2.23005007E+00  7.31666445E+00
  44   44   44     O    8   --   1.16976492E+02  9.31309332E+00  1.30579763E-02  7.29568897E+00
  45   45   45     O    8   --   9.67088148E+01  9.33521229E+00  3.06970194E-01  7.31957776E+00
  46   46   46     O    8   --   1.14440059E+02  9.31314833E+00  6.62356051E-01  7.35187860E+00
  47   47   47     O    8   --   9.74203192E+01  9.24811170E+00  3.61198672E-01  7.29329283E+00
  48   48   48     O    8   --   7.94323559E+01  9.15546541E+00  7.82863611E+00  7.16219947E+00
  49   49   49     K    19  --   1.55175831E+02  1.75458659E+01  1.86748888E-01  8.09677804E+00
  50   50   50     Zn   30  --   7.09144770E+01  2.75578978E+01 -9.35346001E-02  1.06448762E+01
  51   51   51     Zn   30  --   7.11091664E+01  2.75206963E+01 -5.36586258E-01  1.06741730E+01
  52   52   52     Zn   30  --   6.60135822E+01  3.08975511E+01 -5.04693386E+00  1.06292884E+01
  53   53   53     Zn   30  --   7.28185061E+01  2.71486280E+01  1.25223853E-01  1.06494792E+01
  54   54   54     Zn   30  --   6.57074461E+01  2.81546807E+01 -2.14044619E+00  1.06133015E+01
  55   55   55     Zn   30  --   7.36297792E+01  2.74428953E+01  9.16573563E-01  1.06412234E+01
  56   56   56     Cs   55  --   2.37829376E+02  5.33912530E+01 -1.30794763E+00  8.07653406E+00
  57   57   57     Cs   55  --   2.37238170E+02  5.22234250E+01 -2.72594368E+00  8.07163454E+00
  58   58   58     Au   79  --   1.66439231E+02  7.94497221E+01  5.09478853E+00  1.85589493E+01
  59   59   59     Au   79  --   1.81444159E+02  8.47457330E+01 -2.32083944E+00  1.85403322E+01
  60   60   60     Au   79  --   1.79169087E+02  7.26616359E+01  1.02541906E+00  1.85524047E+01
------------------------------------------------------------------------------------------------
  Sum                            5.12549587E+03  8.34989749E+02  5.40567591E-12  3.77999999E+02
```

The error bar is the root of the sum of the squares of the two changes in each element's mean. It covers the settings and the choice between these two functionals, and not the choice of how to divide space.

| Element | First run (e) | Lighter settings (e) | HSE06 (e) | ± |
| --- | --- | --- | --- | --- |
| Cs | +0.919 | +0.920 | +0.926 | 0.006 |
| K | +0.899 | +0.900 | +0.903 | 0.003 |
| Zn | +1.342 | +1.342 | +1.358 | 0.016 |
| H | +0.649 | +0.667 | +0.670 | 0.018 |
| Au | +0.427 | +0.429 | +0.449 | 0.021 |
| N | +0.962 | +0.974 | +0.985 | 0.016 |
| O | -0.854 | -0.864 | -0.873 | 0.013 |

Hirshfeld's rule divides space otherwise. It shares the density at each point among the atoms in proportion to their free, neutral densities, and usually gives smaller charges. Here it was applied to the smooth valence density of the first run.

```
* Integrated atomic properties
# Integrable properties 1 to 4
# Id   cp   ncp   Name  Z   mult     Volume            Pop             Lap          electrons
  1    1    1      H    1   --   3.63975618E+01  9.06528860E-01  1.91966455E+00  9.02622282E-01
  2    2    2      H    1   --   3.47295724E+01  9.21580778E-01  1.84162421E+00  9.17202057E-01
  3    3    3      H    1   --   3.93278409E+01  9.16838595E-01  1.91681888E+00  9.12614561E-01
  4    4    4      H    1   --   4.39382427E+01  9.01888871E-01  1.82757232E+00  8.97687001E-01
  5    5    5      H    1   --   4.00475110E+01  9.14356244E-01  1.82107136E+00  9.10007520E-01
  6    6    6      H    1   --   3.50207093E+01  9.15680433E-01  1.91679703E+00  9.11251641E-01
  7    7    7      H    1   --   4.04121063E+01  8.98843525E-01  1.71768643E+00  8.94376159E-01
  8    8    8      H    1   --   3.47976796E+01  9.01768124E-01  1.86586779E+00  8.97847653E-01
  9    9    9      H    1   --   3.63769556E+01  9.06037950E-01  1.80027879E+00  9.01567346E-01
  10   10   10     H    1   --   4.40198775E+01  9.04650035E-01  1.76545655E+00  9.00465328E-01
  11   11   11     H    1   --   4.31384096E+01  9.03848484E-01  1.72426509E+00  8.99377783E-01
  12   12   12     H    1   --   3.67582515E+01  9.20647473E-01  1.84045953E+00  9.16129349E-01
  13   13   13     N    7   --   5.85661269E+01  6.73792027E+00  2.05588358E+00  4.73865126E+00
  14   14   14     N    7   --   5.89882676E+01  6.79441485E+00  2.00615210E+00  4.73709281E+00
  15   15   15     N    7   --   6.19087593E+01  6.72156120E+00  2.00051636E+00  4.72601562E+00
  16   16   16     N    7   --   6.27400719E+01  6.72478914E+00  2.00695001E+00  4.73282486E+00
  17   17   17     N    7   --   5.93289790E+01  6.74236601E+00  1.99976430E+00  4.74123617E+00
  18   18   18     N    7   --   5.98020602E+01  6.71894828E+00  2.01982041E+00  4.73760989E+00
  19   19   19     O    8   --   5.89216763E+01  8.22231092E+00 -2.45322728E+00  6.23845817E+00
  20   20   20     O    8   --   5.78153822E+01  8.24164199E+00 -2.74018885E+00  6.25363697E+00
  21   21   21     O    8   --   6.47752959E+01  8.29913858E+00 -2.63133952E+00  6.30766155E+00
  22   22   22     O    8   --   6.08427597E+01  8.24332034E+00 -2.67591336E+00  6.26021638E+00
  23   23   23     O    8   --   6.57333797E+01  8.32836602E+00 -2.60494618E+00  6.30526600E+00
  24   24   24     O    8   --   5.55876638E+01  8.33481010E+00 -2.62416595E+00  6.24877434E+00
  25   25   25     O    8   --   8.06289003E+01  8.17827881E+00 -1.42341625E+00  6.18353496E+00
  26   26   26     O    8   --   8.60611511E+01  8.14935154E+00 -1.27139019E+00  6.14782041E+00
  27   27   27     O    8   --   7.76184212E+01  8.19031479E+00 -1.46309777E+00  6.18022500E+00
  28   28   28     O    8   --   8.12665017E+01  8.26442069E+00 -1.35361560E+00  6.18932055E+00
  29   29   29     O    8   --   7.81148249E+01  8.18492044E+00 -1.59032715E+00  6.17079625E+00
  30   30   30     O    8   --   8.62209446E+01  8.21807166E+00 -1.28349811E+00  6.18470614E+00
  31   31   31     O    8   --   7.93220776E+01  8.22206342E+00 -1.57030461E+00  6.20694507E+00
  32   32   32     O    8   --   8.87600962E+01  8.21273226E+00 -1.31561582E+00  6.19019259E+00
  33   33   33     O    8   --   8.25747683E+01  8.19800879E+00 -1.25325082E+00  6.19076109E+00
  34   34   34     O    8   --   8.62824320E+01  8.19523922E+00 -1.25509889E+00  6.18467517E+00
  35   35   35     O    8   --   7.99525654E+01  8.13312101E+00 -1.39699951E+00  6.15239795E+00
  36   36   36     O    8   --   7.48269272E+01  8.15570419E+00 -1.57032685E+00  6.17307246E+00
  37   37   37     O    8   --   6.75226388E+01  8.21671017E+00 -1.50593986E+00  6.16768694E+00
  38   38   38     O    8   --   6.64491715E+01  8.20260852E+00 -1.45839758E+00  6.17644567E+00
  39   39   39     O    8   --   8.27607460E+01  8.19485938E+00 -1.29130625E+00  6.19117864E+00
  40   40   40     O    8   --   8.12223091E+01  8.17593804E+00 -1.41583628E+00  6.18477250E+00
  41   41   41     O    8   --   7.62463136E+01  8.16772211E+00 -1.47998973E+00  6.18534167E+00
  42   42   42     O    8   --   6.87599085E+01  8.21536508E+00 -1.46971316E+00  6.18571962E+00
  43   43   43     O    8   --   5.95990866E+01  8.29082910E+00 -2.79161374E+00  6.29766957E+00
  44   44   44     O    8   --   6.56637001E+01  8.31835101E+00 -2.60820016E+00  6.30991664E+00
  45   45   45     O    8   --   5.69901832E+01  8.36954310E+00 -2.79983308E+00  6.28515854E+00
  46   46   46     O    8   --   6.61404594E+01  8.22812341E+00 -3.35590645E+00  6.23572310E+00
  47   47   47     O    8   --   5.98475176E+01  8.31217090E+00 -2.60751559E+00  6.32113412E+00
  48   48   48     O    8   --   5.16911225E+01  8.36215469E+00 -1.89030081E+00  6.32091199E+00
  49   49   49     K    19  --   2.68884222E+02  1.83148498E+01  2.38036778E+00  8.72657139E+00
  50   50   50     Zn   30  --   1.17913036E+02  2.99171295E+01  2.28166339E+00  1.15838200E+01
  51   51   51     Zn   30  --   1.14327344E+02  2.84662250E+01  2.12275714E+00  1.15933322E+01
  52   52   52     Zn   30  --   1.07291203E+02  2.90961683E+01  2.42284010E+00  1.15953936E+01
  53   53   53     Zn   30  --   1.23291158E+02  2.84398641E+01  2.17010688E+00  1.15748389E+01
  54   54   54     Zn   30  --   1.11601157E+02  3.08008358E+01  2.44018716E+00  1.15814088E+01
  55   55   55     Zn   30  --   1.26984928E+02  2.85788027E+01  2.16726288E+00  1.15646669E+01
  56   56   56     Cs   55  --   3.33627728E+02  5.30930851E+01  2.66638368E+00  8.72674755E+00
  57   57   57     Cs   55  --   3.24810725E+02  5.31742545E+01  2.73374115E+00  8.72958284E+00
  58   58   58     Au   79  --   1.63292890E+02  7.39064180E+01  4.67095366E-01  1.87717747E+01
  59   59   59     Au   79  --   1.81010523E+02  7.43539481E+01  6.13705735E-01  1.88112112E+01
  60   60   60     Au   79  --   1.77963051E+02  7.56869560E+01  6.38514886E-01  1.88359524E+01
------------------------------------------------------------------------------------------------
  Sum                            5.12549587E+03  8.22207396E+02  1.32611144E-10  3.78000000E+02
```

critic2 took 41.7 s, reading the grids included, with 16 threads (AMD EPYC).

| Element | Valence | Mean N | Hirshfeld charge (e) | Bader charge (e) |
| --- | --- | --- | --- | --- |
| Cs | 9 | 8.728 | +0.272 | +0.919 |
| K | 9 | 8.727 | +0.273 | +0.899 |
| Zn | 12 | 11.582 | +0.418 | +1.342 |
| H | 1 | 0.905 | +0.095 | +0.649 |
| Au | 19 | 18.806 | +0.194 | +0.427 |
| N | 5 | 4.736 | +0.264 | +0.962 |
| O | 6 | 6.221 | -0.221 | -0.854 |

The nominal charges are oxidation states that were assumed with the composition, and not calculated, so they need not be this structure's. Against them the mean Bader charges are Cs +0.92 for +1 (92%), K +0.90 for +1 (90%), Zn +1.34 for +2 (67%), H +0.65 for +1 (65%), Au +0.43 for +1 (43%), N +0.96 for +5 (19%) and O -0.85 for -2 (43%).

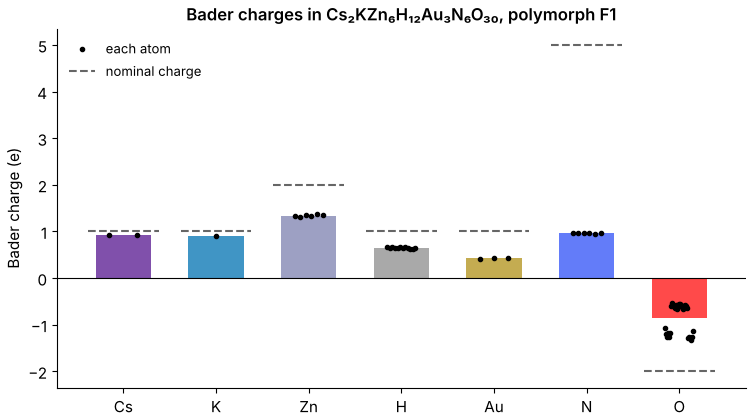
The Bader charge of each atom (dots) and each element's mean (bars), with the assumed nominal charges (dashed).

Neighbours are pairs with no third atom in the sphere that they span, and within 1.2 times either atom's nearest distance, with each distance scaled by the two covalent radii. A contact with under a fifth of the density of the densest one between the same elements is left out, as is one whose line dips twice. Along each pair's straight line the density of all electrons was interpolated, and its least value found. That lies close to the bond critical point of an unbent bond. It is low where closed shells touch, and higher where electrons are shared. Its place divides the distance into two radii.

| Pair | Distance (Å) | In the cell | Least density (e/Å³) | First radius (Å) | Second radius (Å) |
| --- | --- | --- | --- | --- | --- |
| N3–O8 | 1.226 | 1 | 3.493 | 0.58 | 0.65 |
| N2–O16 | 1.232 | 1 | 3.443 | 0.58 | 0.65 |
| N1–O15 | 1.238 | 1 | 3.401 | 0.58 | 0.66 |
| N2–O12 | 1.239 | 1 | 3.390 | 0.58 | 0.66 |
| N5–O21 | 1.241 | 1 | 3.370 | 0.58 | 0.66 |
| N6–O14 | 1.243 | 1 | 3.359 | 0.60 | 0.65 |
| N5–O10 | 1.246 | 1 | 3.330 | 0.59 | 0.66 |
| N4–O22 | 1.248 | 1 | 3.318 | 0.59 | 0.66 |
| N4–O7 | 1.250 | 1 | 3.299 | 0.59 | 0.66 |
| N1–O23 | 1.252 | 1 | 3.280 | 0.59 | 0.66 |
| N6–O9 | 1.253 | 1 | 3.280 | 0.59 | 0.66 |
| N3–O17 | 1.254 | 1 | 3.272 | 0.59 | 0.66 |
| N4–O18 | 1.267 | 1 | 3.170 | 0.60 | 0.67 |
| N6–O24 | 1.267 | 1 | 3.165 | 0.60 | 0.67 |
| N1–O11 | 1.270 | 1 | 3.151 | 0.60 | 0.67 |
| N5–O13 | 1.278 | 1 | 3.088 | 0.61 | 0.66 |
| N3–O19 | 1.289 | 1 | 3.006 | 0.61 | 0.68 |
| N2–O20 | 1.293 | 1 | 2.972 | 0.61 | 0.69 |
| H7–O5 | 0.968 | 1 | 2.445 | 0.18 | 0.78 |
| H11–O26 | 0.969 | 1 | 2.415 | 0.18 | 0.78 |
| H10–O25 | 0.971 | 1 | 2.398 | 0.18 | 0.79 |
| H4–O4 | 0.975 | 1 | 2.374 | 0.19 | 0.79 |
| H5–O3 | 0.975 | 1 | 2.361 | 0.19 | 0.79 |
| H9–O27 | 0.977 | 1 | 2.362 | 0.19 | 0.79 |
| H2–O2 | 0.978 | 1 | 2.371 | 0.19 | 0.79 |
| H12–O29 | 0.979 | 1 | 2.340 | 0.19 | 0.79 |
| H6–O6 | 0.986 | 1 | 2.295 | 0.19 | 0.80 |
| H3–O1 | 0.989 | 1 | 2.273 | 0.19 | 0.80 |
| H8–O28 | 1.000 | 1 | 2.163 | 0.19 | 0.81 |
| H1–O28 | 1.002 | 1 | 2.149 | 0.19 | 0.81 |
| Au3–O30 | 1.992 | 1 | 0.886 | 1.06 | 0.94 |
| Au3–O1 | 2.013 | 1 | 0.834 | 1.07 | 0.95 |
| Au1–O1 | 2.018 | 1 | 0.835 | 1.07 | 0.95 |
| Au2–O4 | 2.024 | 1 | 0.812 | 1.07 | 0.95 |
| Au2–O2 | 2.058 | 1 | 0.748 | 1.09 | 0.97 |
| Au1–O6 | 2.065 | 1 | 0.740 | 1.09 | 0.97 |
| Zn6–O3 | 1.909 | 1 | 0.695 | 0.94 | 0.97 |
| Zn6–O26 | 1.911 | 1 | 0.692 | 0.94 | 0.97 |
| Zn4–O26 | 1.917 | 1 | 0.675 | 0.94 | 0.98 |
| Zn2–O3 | 1.926 | 1 | 0.664 | 0.94 | 0.98 |
| Zn2–O29 | 1.927 | 1 | 0.673 | 0.94 | 0.98 |
| Zn4–O5 | 1.932 | 1 | 0.659 | 0.95 | 0.99 |
| Zn1–O5 | 1.942 | 1 | 0.647 | 0.95 | 0.99 |
| Zn1–O29 | 1.962 | 1 | 0.612 | 0.96 | 1.00 |
| Zn3–O30 | 1.973 | 1 | 0.606 | 0.95 | 1.03 |
| Zn1–O30 | 1.975 | 1 | 0.592 | 0.97 | 1.01 |
| Zn1–O20 | 1.978 | 1 | 0.586 | 0.95 | 1.03 |
| Zn6–O28 | 1.978 | 1 | 0.578 | 0.97 | 1.01 |
| Zn3–O4 | 1.986 | 1 | 0.582 | 0.95 | 1.03 |
| Zn5–O2 | 1.986 | 1 | 0.576 | 0.97 | 1.01 |
| Zn5–O30 | 1.999 | 1 | 0.566 | 0.96 | 1.04 |
| Zn4–O27 | 2.015 | 1 | 0.538 | 0.97 | 1.05 |
| Zn6–O19 | 2.018 | 1 | 0.527 | 0.97 | 1.05 |
| Zn3–O6 | 2.033 | 1 | 0.511 | 0.98 | 1.06 |
| Zn5–O25 | 2.037 | 1 | 0.515 | 0.98 | 1.06 |
| Zn4–O6 | 2.051 | 1 | 0.491 | 0.98 | 1.07 |
| Zn2–O25 | 2.066 | 1 | 0.477 | 0.99 | 1.07 |
| Zn2–O27 | 2.067 | 1 | 0.480 | 0.99 | 1.07 |
| Zn5–O27 | 2.099 | 1 | 0.445 | 1.01 | 1.09 |
| Zn3–O25 | 2.121 | 1 | 0.421 | 1.04 | 1.08 |
| Zn3–O24 | 2.240 | 1 | 0.306 | 1.10 | 1.14 |
| Zn5–O17 | 2.257 | 1 | 0.304 | 1.08 | 1.17 |
| Zn2–Au1 | 2.846 | 1 | 0.189 | 1.25 | 1.59 |
| Au1–Au2 | 3.086 | 1 | 0.188 | 1.54 | 1.54 |
| Au2–Au3 | 3.101 | 1 | 0.183 | 1.55 | 1.55 |
| K–O5 | 2.780 | 1 | 0.102 | 1.42 | 1.36 |
| K–O15 | 2.807 | 1 | 0.096 | 1.43 | 1.38 |
| K–O14 | 2.808 | 1 | 0.089 | 1.43 | 1.38 |
| K–O13 | 2.811 | 1 | 0.097 | 1.41 | 1.41 |
| K–O21 | 2.812 | 1 | 0.096 | 1.43 | 1.38 |
| K–O11 | 2.840 | 1 | 0.087 | 1.45 | 1.39 |
| K–O12 | 2.896 | 1 | 0.067 | 1.48 | 1.42 |
| Cs1–O9 | 3.017 | 1 | 0.112 | 1.66 | 1.36 |
| Cs1–O16 | 3.019 | 1 | 0.107 | 1.66 | 1.36 |
| Cs2–O20 | 3.029 | 1 | 0.106 | 1.67 | 1.36 |
| Cs2–O15 | 3.073 | 1 | 0.099 | 1.69 | 1.38 |
| Cs1–O13 | 3.085 | 1 | 0.096 | 1.70 | 1.39 |
| Cs2–O21 | 3.122 | 1 | 0.088 | 1.72 | 1.40 |
| Cs1–O17 | 3.153 | 1 | 0.083 | 1.73 | 1.42 |
| Cs1–O10 | 3.174 | 1 | 0.080 | 1.75 | 1.43 |
| Cs2–O16 | 3.177 | 1 | 0.079 | 1.75 | 1.43 |
| Cs2–O22 | 3.189 | 1 | 0.063 | 1.79 | 1.40 |
| Cs2–O28 | 3.216 | 1 | 0.075 | 1.77 | 1.45 |
| Cs2–O3 | 3.216 | 1 | 0.077 | 1.77 | 1.45 |
| Cs2–O23 | 3.217 | 1 | 0.074 | 1.77 | 1.45 |
| Cs1–O14 | 3.327 | 1 | 0.060 | 1.83 | 1.50 |
| Cs1–O18 | 3.329 | 1 | 0.060 | 1.83 | 1.50 |
| Cs1–O22 | 3.335 | 1 | 0.059 | 1.83 | 1.50 |
| Cs2–O9 | 3.348 | 1 | 0.055 | 1.84 | 1.51 |
| Cs1–H2 | 3.298 | 1 | 0.029 | 2.04 | 1.25 |
| Cs1–H1 | 3.379 | 1 | 0.029 | 2.03 | 1.35 |
| Cs1–Cs2 | 4.091 | 1 | 0.027 | 2.05 | 2.05 |

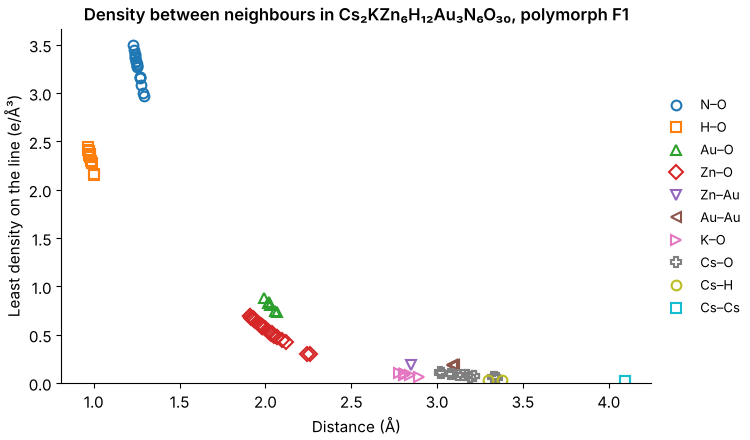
The least electron density on the straight line between each pair of neighbours, against their distance.

This is the density in e/Å³ along the densest contact of each pair of elements, against the share of the way from the first atom to the second.

| Share | N–O, 1.23 Å | H–O, 0.97 Å | Au–O, 1.99 Å | Zn–O, 1.91 Å | Zn–Au, 2.85 Å | Au–Au, 3.09 Å | K–O, 2.78 Å | Cs–O, 3.02 Å | Cs–H, 3.38 Å | Cs–Cs, 4.09 Å |
| --- | --- | --- | --- | --- | --- | --- | --- | --- | --- | --- |
| 0.15 | 15.4 | 2.48 | 83.5 | 45.8 | 14.9 | 15.5 | 4.66 | 17.1 | 10.3 | 4.14 |
| 0.20 | 6.41 | 2.44 | 25 | 22.4 | 4.33 | 6.38 | 3.27 | 4.48 | 2.76 | 1.5 |
| 0.25 | 4.53 | 2.49 | 12.4 | 9.61 | 1.44 | 2.65 | 1.93 | 1.89 | 1.36 | 0.76 |
| 0.30 | 4.02 | 2.61 | 6.6 | 4.12 | 0.597 | 1.18 | 0.996 | 1.11 | 0.784 | 0.36 |
| 0.35 | 3.76 | 2.79 | 3.48 | 1.92 | 0.314 | 0.574 | 0.488 | 0.661 | 0.427 | 0.161 |
| 0.40 | 3.59 | 3.04 | 1.92 | 1.05 | 0.211 | 0.319 | 0.241 | 0.378 | 0.223 | 0.0717 |
| 0.45 | 3.5 | 3.36 | 1.2 | 0.747 | 0.19 | 0.215 | 0.134 | 0.216 | 0.114 | 0.036 |
| 0.50 | 3.51 | 3.77 | 0.924 | 0.7 | 0.221 | 0.188 | 0.102 | 0.135 | 0.0602 | 0.0269 |
| 0.55 | 3.64 | 4.27 | 0.899 | 0.814 | 0.308 | 0.221 | 0.119 | 0.112 | 0.0363 | 0.0368 |
| 0.60 | 3.87 | 4.84 | 1.06 | 1.09 | 0.492 | 0.332 | 0.188 | 0.14 | 0.0294 | 0.0735 |
| 0.65 | 4.23 | 5.49 | 1.44 | 1.56 | 0.884 | 0.593 | 0.335 | 0.236 | 0.0345 | 0.164 |
| 0.70 | 4.7 | 6.29 | 2.06 | 2.31 | 1.74 | 1.2 | 0.631 | 0.454 | 0.0524 | 0.364 |
| 0.75 | 5.33 | 7.83 | 3.04 | 3.43 | 3.74 | 2.7 | 1.24 | 0.938 | 0.0925 | 0.764 |
| 0.80 | 6.79 | 12.9 | 4.43 | 4.97 | 8.39 | 6.46 | 2.43 | 1.97 | 0.174 | 1.5 |
| 0.85 | 14.2 | 33.9 | 6.21 | 6.92 | 19.7 | 15.6 | 4.56 | 4.01 | 0.34 | 4.14 |

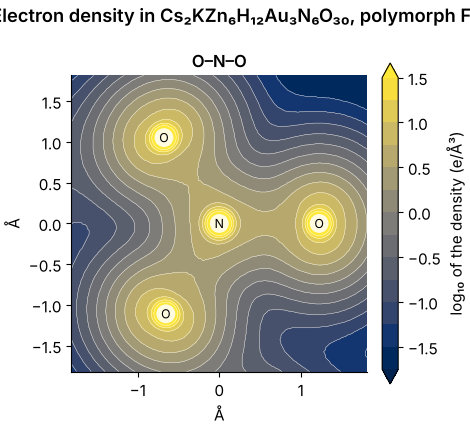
The density of all electrons in a plane through O–N–O, with contours a quarter of a decade apart. Atoms within 0.35 Å of a plane are labelled.

The electron localisation function, ELF, is near 1 where electrons pair, 0.5 in a uniform gas, and near 0 between closed shells. It was found from the smooth valence orbitals on a grid of 54×54×70 points, so it is only qualitative near a nucleus, and means nothing inside the cores. These are its values along the same lines.

| Share | N–O | H–O | Au–O | Zn–O | Zn–Au | Au–Au | K–O | Cs–O | Cs–H | Cs–Cs |
| --- | --- | --- | --- | --- | --- | --- | --- | --- | --- | --- |
| 0.25 | 0.59 | 0.96 | 0.59 | 0.03 | 0.18 | 0.52 | 0.87 | 0.89 | 0.90 | 0.90 |
| 0.30 | 0.73 | 0.95 | 0.52 | 0.07 | 0.20 | 0.43 | 0.84 | 0.90 | 0.90 | 0.84 |
| 0.35 | 0.81 | 0.93 | 0.41 | 0.12 | 0.15 | 0.35 | 0.70 | 0.87 | 0.86 | 0.70 |
| 0.40 | 0.85 | 0.91 | 0.28 | 0.17 | 0.12 | 0.25 | 0.35 | 0.76 | 0.77 | 0.31 |
| 0.45 | 0.86 | 0.88 | 0.20 | 0.18 | 0.14 | 0.16 | 0.07 | 0.44 | 0.53 | 0.04 |
| 0.50 | 0.84 | 0.84 | 0.20 | 0.27 | 0.23 | 0.13 | 0.03 | 0.11 | 0.16 | 0.01 |
| 0.55 | 0.81 | 0.78 | 0.33 | 0.49 | 0.34 | 0.19 | 0.08 | 0.05 | 0.03 | 0.04 |
| 0.60 | 0.74 | 0.71 | 0.58 | 0.70 | 0.40 | 0.29 | 0.40 | 0.12 | 0.01 | 0.34 |
| 0.65 | 0.65 | 0.62 | 0.77 | 0.84 | 0.44 | 0.38 | 0.72 | 0.48 | 0.01 | 0.72 |
| 0.70 | 0.54 | 0.52 | 0.83 | 0.86 | 0.49 | 0.46 | 0.84 | 0.79 | 0.04 | 0.85 |
| 0.75 | 0.41 | 0.41 | 0.81 | 0.83 | 0.56 | 0.54 | 0.88 | 0.89 | 0.12 | 0.90 |

| Pair | Mean ELF where the density is least |
| --- | --- |
| N–O | 0.86 |
| H–O | 0.97 |
| Au–O | 0.24 |
| Zn–O | 0.18 |
| Zn–Au | 0.13 |
| Au–Au | 0.13 |
| K–O | 0.03 |
| Cs–O | 0.03 |
| Cs–H | 0.01 |
| Cs–Cs | 0.01 |

Its maxima above 0.6 that lie over 0.45 Å from every nucleus mark bonding pairs, lone pairs, or the closed outer shell of an anion or a cation. One this close to a heavy atom can lie inside its core. In a void with almost no density the function is unreliable. Those over 0.5 Å beyond the nearest atom's covalent radius aren't listed. This is the highest beside each site.

| Nearest site | ELF | Fractional position | Distance (Å) | Next nearest | Its distance (Å) |
| --- | --- | --- | --- | --- | --- |
| O17 | 0.92 | 0.167 0.407 0.671 | 0.61 | N3 | 1.55 |
| O7 | 0.92 | 0.000 0.667 0.757 | 0.61 | N4 | 1.53 |
| O16 | 0.92 | 0.296 0.556 0.471 | 0.63 | N2 | 1.50 |
| O8 | 0.92 | 0.833 0.222 0.671 | 0.57 | N3 | 1.51 |
| O15 | 0.92 | 0.722 0.611 0.514 | 0.58 | N1 | 1.49 |
| O21 | 0.92 | 0.593 0.019 0.400 | 0.64 | N5 | 1.61 |
| O12 | 0.92 | 0.389 0.333 0.343 | 0.60 | N2 | 1.51 |
| O14 | 0.92 | 0.019 0.667 0.386 | 0.62 | N6 | 1.58 |
| O11 | 0.92 | 0.667 0.389 0.543 | 0.65 | N1 | 1.59 |
| O23 | 0.92 | 0.556 0.648 0.686 | 0.62 | N1 | 1.54 |
| O13 | 0.92 | 0.889 0.241 0.343 | 0.62 | N5 | 1.58 |
| O10 | 0.92 | 0.741 0.889 0.414 | 0.60 | N5 | 1.51 |
| O24 | 0.92 | 0.056 0.630 0.229 | 0.60 | N6 | 1.50 |
| O22 | 0.92 | 0.241 0.963 0.729 | 0.64 | N4 | 1.57 |
| O18 | 0.92 | 0.926 0.944 0.757 | 0.60 | H5 | 1.37 |
| O19 | 0.92 | 0.037 0.426 0.871 | 0.58 | N3 | 1.58 |
| O20 | 0.92 | 0.370 0.685 0.357 | 0.62 | N2 | 1.60 |
| O9 | 0.92 | 0.278 0.963 0.386 | 0.55 | N6 | 1.49 |
| Cs1 | 0.91 | 0.185 0.148 0.457 | 0.88 | O9 | 2.54 |
| Cs2 | 0.91 | 0.463 0.833 0.643 | 0.90 | O22 | 2.68 |
| O1 | 0.91 | 0.870 0.130 0.086 | 0.60 | H3 | 1.41 |
| O28 | 0.90 | 0.519 0.148 0.729 | 0.65 | H8 | 1.32 |
| O5 | 0.90 | 0.741 0.556 0.229 | 0.61 | H7 | 1.28 |
| O29 | 0.90 | 0.685 0.907 0.157 | 0.56 | H12 | 1.32 |
| O4 | 0.90 | 0.444 0.019 0.143 | 0.62 | H4 | 1.24 |
| O2 | 0.90 | 0.370 0.259 0.843 | 0.61 | H8 | 1.04 |
| O3 | 0.89 | 0.648 0.944 0.800 | 0.64 | H5 | 1.28 |
| O26 | 0.89 | 0.648 0.278 0.014 | 0.64 | H11 | 1.36 |
| O6 | 0.88 | 0.944 0.648 0.014 | 0.58 | H6 | 1.36 |
| K | 0.88 | 0.833 0.426 0.429 | 0.69 | O13 | 2.53 |
| O27 | 0.88 | 0.537 0.537 0.929 | 0.61 | H9 | 1.27 |
| O25 | 0.87 | 0.315 0.759 0.943 | 0.56 | H10 | 1.22 |
| O30 | 0.86 | 0.333 0.537 0.029 | 0.57 | Zn5 | 1.44 |
| N1 | 0.86 | 0.593 0.556 0.643 | 0.55 | O23 | 0.70 |
| N2 | 0.86 | 0.352 0.500 0.414 | 0.54 | O16 | 0.69 |
| N6 | 0.86 | 0.204 0.852 0.329 | 0.53 | O9 | 0.73 |
| N3 | 0.86 | 0.074 0.389 0.729 | 0.55 | O17 | 0.72 |
| N5 | 0.85 | 0.833 0.111 0.357 | 0.56 | O13 | 0.73 |
| N4 | 0.85 | 0.019 0.796 0.757 | 0.52 | O7 | 0.74 |
| Au3 | 0.65 | 0.148 0.407 0.114 | 0.50 | O30 | 1.68 |
| Au2 | 0.65 | 0.389 0.130 0.029 | 0.53 | O4 | 1.72 |
| Au1 | 0.65 | 0.926 0.870 0.029 | 0.52 | O6 | 1.76 |

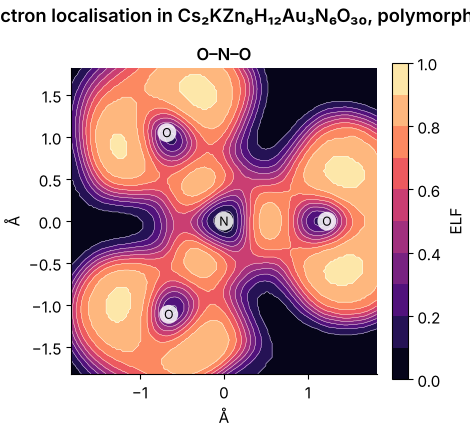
The electron localisation function of the valence electrons in a plane through O–N–O. Atoms within 0.35 Å of a plane are labelled, and values inside their cores mean nothing. Any specks or ragged edges where the density is low are numerical noise.

VASP averages an electron's electrostatic energy in the smooth density over a small sphere round each nucleus. Between atoms of one element, a lower energy tends to bind the core electrons more tightly. It isn't a core level, which also feels exchange and correlation, and the true shape of the atom's own shells inside its sphere. So calculated core levels can split by more or less. These are VASP's values in eV, with the atoms in order of atomic number.

```
 average (electrostatic) potential at core
       1 -37.1436       2 -37.4850       3 -37.0518       4 -36.9757       5 -37.0834
       6 -37.6211       7 -37.2494       8 -37.1267       9 -37.3991      10 -37.0454
      11 -37.1815      12 -36.5578      13-130.8779      14-130.9415      15-131.5697
      16-131.1094      17-130.6420      18-130.8798      19-123.1208      20-122.9378
      21-122.4187      22-122.5818      23-122.3296      24-123.4439      25-123.2439
      26-123.8193      27-123.0474      28-122.8242      29-123.1075      30-123.1143
      31-122.7784      32-123.0156      33-123.0144      34-123.0958      35-123.8448
      36-123.3501      37-124.0073      38-123.3556      39-122.8175      40-123.2822
      41-123.0348      42-123.1643      43-122.2791      44-122.3183      45-122.6855
      46-123.2592      47-121.7457      48-122.0277      49 -83.0611      50 -70.4463
      51 -70.6676      52 -70.6268      53 -70.7505      54 -70.7199      55 -70.8748
      56 -75.3079      57 -75.0814      58 -96.9896      59 -96.4377      60 -96.4066
```

| Site | Energy at the core (eV) | Below the element's mean (eV) | Madelung potential of the Bader charges (V) | Of the nominal charges (V) |
| --- | --- | --- | --- | --- |
| Cs1 | -75.308 | +0.11 | -5.84 | -7.07 |
| Cs2 | -75.081 | -0.11 | -6.71 | -9.36 |
| K | -83.061 | 0.00 | -7.54 | -10.58 |
| Zn1 | -70.446 | -0.23 | -15.15 | -24.44 |
| Zn2 | -70.668 | -0.01 | -14.77 | -24.43 |
| Zn3 | -70.627 | -0.05 | -14.99 | -24.83 |
| Zn4 | -70.751 | +0.07 | -15.21 | -25.14 |
| Zn5 | -70.720 | +0.04 | -15.04 | -24.99 |
| Zn6 | -70.875 | +0.19 | -14.65 | -24.08 |
| H1 | -37.144 | -0.02 | -13.71 | -22.63 |
| H2 | -37.485 | +0.32 | -12.98 | -20.14 |
| H3 | -37.052 | -0.11 | -14.30 | -24.03 |
| H4 | -36.976 | -0.18 | -14.28 | -24.82 |
| H5 | -37.083 | -0.08 | -13.44 | -21.67 |
| H6 | -37.621 | +0.46 | -13.31 | -21.55 |
| H7 | -37.249 | +0.09 | -13.82 | -22.04 |
| H8 | -37.127 | -0.03 | -14.82 | -24.53 |
| H9 | -37.399 | +0.24 | -13.68 | -23.43 |
| H10 | -37.045 | -0.11 | -14.26 | -23.39 |
| H11 | -37.181 | +0.02 | -14.62 | -25.33 |
| H12 | -36.558 | -0.60 | -15.49 | -25.52 |
| Au1 | -96.990 | +0.38 | -4.30 | -9.34 |
| Au2 | -96.438 | -0.17 | -5.78 | -11.60 |
| Au3 | -96.407 | -0.20 | -5.71 | -12.29 |
| N1 | -130.878 | -0.13 | -15.44 | -62.77 |
| N2 | -130.941 | -0.06 | -15.67 | -63.08 |
| N3 | -131.570 | +0.57 | -14.42 | -62.79 |
| N4 | -131.109 | +0.11 | -14.69 | -60.66 |
| N5 | -130.642 | -0.36 | -15.78 | -64.87 |
| N6 | -130.880 | -0.12 | -15.57 | -63.98 |
| O1 | -123.121 | +0.15 | +14.00 | +24.61 |
| O2 | -122.938 | -0.03 | +17.11 | +27.05 |
| O3 | -122.419 | -0.55 | +18.28 | +26.98 |
| O4 | -122.582 | -0.39 | +16.01 | +25.25 |
| O5 | -122.330 | -0.64 | +17.59 | +26.07 |
| O6 | -123.444 | +0.48 | +17.30 | +27.18 |
| O7 | -123.244 | +0.28 | +9.36 | +40.88 |
| O8 | -123.819 | +0.85 | +8.05 | +37.41 |
| O9 | -123.047 | +0.08 | +8.73 | +35.75 |
| O10 | -122.824 | -0.14 | +7.83 | +35.80 |
| O11 | -123.108 | +0.14 | +9.40 | +36.74 |
| O12 | -123.114 | +0.15 | +7.82 | +36.36 |
| O13 | -122.778 | -0.19 | +9.34 | +36.03 |
| O14 | -123.016 | +0.05 | +8.02 | +36.08 |
| O15 | -123.014 | +0.05 | +7.68 | +37.77 |
| O16 | -123.096 | +0.13 | +7.56 | +37.25 |
| O17 | -123.845 | +0.88 | +9.02 | +36.69 |
| O18 | -123.350 | +0.38 | +10.15 | +40.14 |
| O19 | -124.007 | +1.04 | +10.47 | +37.22 |
| O20 | -123.356 | +0.39 | +9.20 | +36.99 |
| O21 | -122.817 | -0.15 | +7.49 | +33.95 |
| O22 | -123.282 | +0.31 | +9.06 | +37.87 |
| O23 | -123.035 | +0.07 | +9.09 | +36.89 |
| O24 | -123.164 | +0.20 | +8.81 | +36.06 |
| O25 | -122.279 | -0.69 | +17.83 | +25.80 |
| O26 | -122.318 | -0.65 | +17.24 | +24.93 |
| O27 | -122.686 | -0.28 | +18.28 | +26.00 |
| O28 | -123.259 | +0.29 | +20.89 | +29.14 |
| O29 | -121.746 | -1.22 | +16.94 | +25.74 |
| O30 | -122.028 | -0.94 | +13.22 | +20.70 |

The Madelung potentials are Ewald sums over point charges at the other nuclei. A higher one binds electrons more tightly, but it leaves out the atom's own charge and the shapes of its neighbours, so it need not follow small shifts. Their energy, E = ½ Σ qV, is -5.76 eV per atom with the Bader charges and -37.30 with the nominal ones.

## Elastic constants of Cs2KZn6H12Au3N6O30, polymorph F1

The elastic tensor says how hard the crystal is to deform in each way, and so whether it is mechanically stable, how stiff a polycrystal or a film of it would be, and how fast sound travels in it. It is found here by straining the cell a little, relaxing the atoms and reading the stress.

This polymorph has several orderings, and the values are for one of them: F1-1, 60 atoms in P1, standing for 94% of the weight at 300 K.

### The set-up

The calculations are in VASP, with the projector augmented-wave method, plane waves up to 600 eV and r²SCAN+rVV10. The cell has 60 atoms, and its k-mesh is 2×2×2, centred on Γ. There is no spin polarisation or spin–orbit coupling. Every distorted cell keeps that mesh and the same Fourier grids, of which the finer is 180×180×240, so that the errors of the grids cancel between cells. VASP calculates one fixed geometry at a time, which is called a point, and a quasi-Newton optimiser outside it moves the atoms between points, with a first guess at the curvatures that it corrects as it goes. The first point of a run starts from rough orbitals in PBE.

These settings move the minimum a little, so the cell was relaxed again, from where an earlier relaxation had ended, and then the atoms alone. The points' volumes were 759.52, 744.43, 757.91, 758.63, 759.04, 759.08, 759.08, 759.08, 759.08, 759.08, 759.08, 759.08, 759.08, 759.08, 759.08 and 759.08 Å³. The second is a deliberate change, which tests the stress against the energy. A soft crystal's stress depends strongly on where its atoms sit, so the limit on forces is 3 meV/Å, or 6 after eight points. VASP's input for the last of these points was:

```
ENCUT = 600
PREC = Normal
LASPH = True
GGA_COMPAT = False
LMAXMIX = 6
LREAL = False
ISIF = 2
ALGO = Normal
EDIFF = 3e-06
NELM = 100
NELMIN = 14
NBANDS = 243
ISMEAR = 0
SIGMA = 0.03
NGXF = 180
NGYF = 180
NGZF = 240
NGX = 54
NGY = 54
NGZ = 72
AMIX = 0.4
AMIX_MAG = 0.6
BMIX_MAG = 0.3
AMIN = 0.1
METAGGA = R2SCAN
LUSE_VDW = True
IVDW_NL = 2
BPARAM = 11.95
CPARAM = 0.0093
```

At the first point the electrons settled in these cycles, whose columns are the step, the energy in eV, its change, the change of the band energy, the number of evaluations, and the residuals of the orbitals and of the density:

```
DAV:   1    -0.585189356536E+03   -0.58519E+03   -0.88440E+00  6424   0.258E+01    0.379E+00
DAV:   2    -0.585050602617E+03    0.13875E+00   -0.12892E+00  7216   0.111E+01    0.419E+00
DAV:   3    -0.585043469787E+03    0.71328E-02   -0.24003E-01  7352   0.265E+00    0.368E+00
DAV:   4    -0.585070753760E+03   -0.27284E-01   -0.95039E-02  7408   0.367E+00    0.146E+00
DAV:   5    -0.585029323085E+03    0.41431E-01   -0.60267E-02  7264   0.358E+00    0.559E-01
DAV:   6    -0.585030961916E+03   -0.16388E-02   -0.53390E-02  7248   0.115E+00    0.341E-01
DAV:   7    -0.585030915701E+03    0.46215E-04   -0.47342E-03  7296   0.843E-01    0.237E-01
DAV:   8    -0.585030933201E+03   -0.17500E-04   -0.85129E-04  7008   0.387E-01    0.164E-01
DAV:   9    -0.585030887989E+03    0.45212E-04   -0.40800E-04  6984   0.360E-01    0.933E-02
DAV:  10    -0.585030767701E+03    0.12029E-03   -0.46572E-04  7504   0.229E-01    0.512E-02
DAV:  11    -0.585030740415E+03    0.27286E-04   -0.22448E-04  7520   0.138E-01    0.231E-02
DAV:  12    -0.585030744676E+03   -0.42601E-05   -0.41993E-05  6192   0.544E-02    0.880E-03
DAV:  13    -0.585030745828E+03   -0.11530E-05   -0.73685E-06  3624   0.312E-02
```

For each point the next listing has VASP's last cycle, its energy in eV and its stress, and then the largest force. The stress is in kbar, in the order xx, yy, zz, xy, yz, zx, and is positive in compression. Below, stresses are multiplied by −0.1, to be in GPa and positive in tension, and are put in the order xx, yy, zz, yz, xz, xy.

```
point 1
DAV:  13    -0.585030745828E+03   -0.11530E-05   -0.73685E-06  3624   0.312E-02
   1 F= -.58503075E+03 E0= -.58503075E+03  d E =-.582252E-18
  in kB      -3.54792    -3.43767    -3.41014    -0.06614    -0.13444     0.00139
  largest force 34.4 meV/Å
point 2
DAV:  15    -0.585004830333E+03   -0.13165E-05   -0.16851E-06  2880   0.208E-02
   1 F= -.58500483E+03 E0= -.58500483E+03  d E =-.598843E-15
  in kB       1.39015     1.32783     1.72849    -0.52977    -0.32928    -0.11355
  largest force 163.1 meV/Å
point 3
DAV:  12    -0.585029016398E+03    0.25909E-05   -0.97132E-06  3688   0.762E-02
   1 F= -.58502902E+03 E0= -.58502902E+03  d E =-.139808E-96
  in kB      -2.68602    -2.80838    -2.94752     0.09366     0.15460    -0.03667
  largest force 70.2 meV/Å
point 4
DAV:  11    -0.585031458373E+03   -0.19554E-05   -0.14479E-06  2832   0.222E-02
   1 F= -.58503146E+03 E0= -.58503146E+03  d E =-.766810E-91
  in kB      -2.75815    -2.79365    -2.82695    -0.00931    -0.02433     0.02731
  largest force 17.2 meV/Å
point 5
DAV:  11    -0.585031278605E+03   -0.72039E-06   -0.88237E-07  2664   0.142E-02
   1 F= -.58503128E+03 E0= -.58503128E+03  d E =-.165144E-84
  in kB      -3.02298    -3.04865    -3.02763     0.00673     0.04167    -0.03884
  largest force 20.8 meV/Å
point 6
DAV:   9    -0.585031648491E+03   -0.25324E-05   -0.36738E-06  2904   0.270E-02
   1 F= -.58503165E+03 E0= -.58503165E+03  d E =-.880830E-82
  in kB      -3.03652    -3.06296    -3.13555    -0.00275     0.00172     0.00785
  largest force 8.5 meV/Å
point 7
DAV:   5    -0.585031650378E+03   -0.61038E-07   -0.63616E-07  2432   0.827E-03
   1 F= -.58503165E+03 E0= -.58503165E+03  d E =-.146440E-80
  in kB      -3.01248    -3.03406    -3.10783    -0.00411     0.00366     0.00875
  largest force 5.5 meV/Å
point 8
DAV:   9    -0.585031283484E+03   -0.20377E-05   -0.67973E-06  3576   0.517E-02
   1 F= -.58503128E+03 E0= -.58503128E+03  d E =-.363941E-79
  in kB      -3.16435    -3.22705    -3.25798    -0.00244     0.01472    -0.04055
  largest force 8.6 meV/Å
point 9
DAV:   7    -0.585031661234E+03   -0.22333E-05   -0.28553E-05  5688   0.708E-02
   1 F= -.58503166E+03 E0= -.58503166E+03  d E =-.766804E-79
  in kB      -2.71499    -2.72792    -2.78761     0.01518     0.01390    -0.01022
  largest force 9.5 meV/Å
point 10
DAV:   7    -0.585031623016E+03    0.94202E-06   -0.36329E-06  3408   0.342E-02
   1 F= -.58503162E+03 E0= -.58503162E+03  d E =-.138840E-78
  in kB      -3.05610    -3.06475    -3.12991     0.02111     0.02891     0.01364
  largest force 6.5 meV/Å
point 11
DAV:  14    -0.585031627932E+03   -0.48349E-07   -0.32300E-07  2368   0.634E-03
   1 F= -.58503163E+03 E0= -.58503163E+03  d E =-.498151E-76
  in kB      -3.08720    -3.09445    -3.15098    -0.00601     0.00783     0.00397
  largest force 4.9 meV/Å
point 12
DAV:  14    -0.585031662733E+03   -0.35703E-07   -0.22531E-07  2240   0.488E-03
   1 F= -.58503166E+03 E0= -.58503166E+03  d E =-.342800E-76
  in kB      -3.06014    -3.07067    -3.14156     0.00225     0.01715     0.02098
  largest force 3.1 meV/Å
point 13
DAV:  14    -0.585031646413E+03   -0.71232E-07   -0.27154E-07  2368   0.426E-03
   1 F= -.58503165E+03 E0= -.58503165E+03  d E =-.963277E-76
  in kB      -3.03576    -3.05731    -3.14403     0.01058     0.01853     0.01056
  largest force 6.3 meV/Å
point 14
DAV:  14    -0.585031670426E+03   -0.14030E-06   -0.23531E-07  2264   0.451E-03
   1 F= -.58503167E+03 E0= -.58503167E+03  d E =-.212464E-75
  in kB      -3.07574    -3.08696    -3.14674     0.00122     0.02298     0.00704
  largest force 4.0 meV/Å
point 15
DAV:  14    -0.585031661161E+03   -0.36387E-07   -0.21585E-07  2240   0.476E-03
   1 F= -.58503166E+03 E0= -.58503166E+03  d E =-.191523E-75
  in kB      -3.03609    -3.04976    -3.14964     0.00002     0.00862     0.02442
  largest force 2.9 meV/Å
point 16
DAV:  14    -0.585031661379E+03   -0.17848E-07   -0.13401E-08  2048   0.204E-03
   1 F= -.58503166E+03 E0= -.58503166E+03  d E =-.224770E-75
  in kB      -3.04626    -3.05916    -3.15960     0.00002     0.00851     0.02438
  largest force 2.0 meV/Å
```

The last point's cell, and its atoms' positions in Å and forces in eV/Å, follow. The atoms are in the order 12 H, 6 N, 30 O, 1 K, 6 Zn, 2 Cs and 3 Au.

```
  volume of cell :      759.08
      direct lattice vectors                 reciprocal lattice vectors
     8.502990943 -0.001711953  0.000443361     0.117614101  0.048105947  0.024183332
    -3.237361841  7.916108645 -0.002170951     0.000024165  0.126341267  0.024397127
    -1.428357982 -2.177684493 11.278620289    -0.000004619  0.000022428  0.088667073

 POSITION                                       TOTAL-FORCE (eV/Angst)
 -----------------------------------------------------------------------------------
      3.00252      0.85753      7.87565         0.000187      0.000172     -0.000146
     -0.03948     -0.40521      9.25658        -0.000124      0.000122      0.000078
      7.11856      0.63538      2.33004        -0.000056     -0.000059     -0.000229
      2.48872     -0.30881      2.30307        -0.000032      0.000204      0.000051
      2.56824      5.72074      9.24601         0.000069      0.000103     -0.000123
      4.77604      3.48318     10.22986        -0.000038     -0.000048     -0.000129
      4.31954      5.14582      2.78500         0.000241      0.000072      0.000599
      2.01981      0.18032      9.00803        -0.000151      0.000182      0.000133
      2.22486      2.76910      9.58462         0.000010      0.000070     -0.000081
     -1.11813      4.30770      9.46217         0.000066     -0.000184      0.000150
      5.74171      2.02522      0.87852        -0.000672     -0.000141     -0.000082
      1.39591      7.20747      1.69899         0.000016      0.000073     -0.000052
      2.72317      2.95877      6.87410         0.000458     -0.000120     -0.000033
      1.06224      3.19179      4.22801         0.000586      0.000141      0.000002
     -2.08348      1.15020      8.29294        -0.000013      0.000497     -0.000663
     -3.38604      5.14188      8.41018        -0.000546     -0.000310      0.000373
      5.94757     -0.34210      4.23506        -0.000092     -0.000309     -0.000214
     -1.68254      5.53488      3.62749         0.000403      0.000058     -0.000062
      7.29035      0.81335      1.37267        -0.000485     -0.000084      0.000240
      0.57160      0.14088      9.78918        -0.000149      0.000188     -0.000484
      1.65150      5.84361      9.55572         0.000228     -0.000142     -0.000091
     -0.29232      7.57260      1.44009         0.000244      0.000053      0.000095
      3.94346      4.39354      2.30743        -0.000307     -0.000653     -0.000896
      4.75413      3.38283     11.21008         0.000209      0.000087      0.000261
      4.75307      3.96116      8.61023         0.000913     -0.000318      0.000447
      5.87405      0.57374      7.35850         0.001032     -0.001065      0.001077
     -1.17135      6.66055      3.82893        -0.000649      0.001011     -0.000053
      3.25789      6.46754      4.40681         0.000443      0.000151     -0.000223
      3.26005      1.83290      6.63707         0.000142     -0.000373     -0.001256
      1.86093      2.43543      3.65923        -0.001125     -0.001593     -0.000524
      6.66589      0.67116      3.93526        -0.000339      0.000468      0.000216
     -2.23979      4.92580      4.55675        -0.000316     -0.000033     -0.000390
      3.01811      3.93072      6.16651        -0.000953      0.000574     -0.000463
      0.34597      2.84075      5.16760        -0.000783      0.001031     -0.000101
     -1.01193      1.78743      8.16384        -0.001420      0.000959     -0.000675
     -4.22942      6.08447      8.48201        -0.000951     -0.000443     -0.000410
      5.92089      1.09411      9.48049         0.000290      0.000112      0.000732
      0.96165      4.41923      3.83372         0.001956      0.000261      0.000165
      4.72190     -0.19474      4.36557        -0.000787     -0.000566     -0.000015
     -2.19545      5.40817      8.14916        -0.000074      0.000957     -0.000117
      1.89468      3.06048      7.80733         0.000846     -0.000361      0.001151
     -1.64110      5.01558      2.47277         0.000973     -0.000094      0.000355
     -0.72076      3.90730     10.25249        -0.000065      0.000369     -0.000057
      5.17149      2.44046      0.21350        -0.000012      0.000508     -0.000429
      1.88170      2.70835     10.49698         0.000074      0.000230     -0.000173
      2.91414      0.13262      8.56191        -0.000126      0.000053      0.000063
      2.19131      6.66268      1.52674         0.000038     -0.000685     -0.000016
      0.81185      4.22374      0.83645        -0.000297     -0.000258     -0.000085
      4.67755      2.61755      4.31421         0.000370     -0.000022     -0.000011
      2.05555      4.84080      2.24108        -0.000004     -0.000346      0.000258
      1.11663      4.58423     10.91252        -0.000148      0.000035      0.000125
     -0.45284      5.73175      0.71212         0.000475      0.000310      0.000164
      4.70513      4.27212      0.53624         0.000409     -0.000026      0.000115
     -0.06194      1.97931     10.19595        -0.000118      0.000104     -0.000006
      4.43006     -0.23303      9.77847         0.000131      0.000018     -0.000023
      0.34543     -0.05975      6.00133        -0.000503     -0.000092      0.000198
      0.53869      5.69817      6.54434         0.000276     -0.000234     -0.000318
      5.16414      7.21273      0.63779         0.000143     -0.000772      0.000757
      2.38174      1.04424      0.08067        -0.000036      0.000310      0.000277
     -0.13450      2.50166      1.16564         0.000143     -0.000147      0.000546
 -----------------------------------------------------------------------------------
    total drift:                                0.010498      0.002572     -0.007015
```

This is the unstrained structure of polymorph F1. Reduced by its symmetry, with the conventional cell in Å and degrees and one atom of each site, it is:

```
P1; a 8.503, b 8.553, c 11.575, α 97.3, β 97.1, γ 112.3
Cs 0.183 0.139 0.532
Cs 0.496 0.880 0.580
K 0.780 0.436 0.383
Zn 0.529 0.666 0.199
Zn 0.616 0.845 0.968
Zn 0.240 0.742 0.063
Zn 0.772 0.553 0.048
Zn 0.335 0.499 0.904
Zn 0.746 0.209 0.867
H 0.585 0.301 0.698
H 0.200 0.175 0.821
H 0.924 0.137 0.207
H 0.334 0.017 0.204
H 0.801 0.948 0.820
H 0.977 0.690 0.907
H 0.823 0.718 0.247
H 0.464 0.243 0.799
H 0.627 0.584 0.850
H 0.305 0.775 0.839
H 0.794 0.277 0.078
H 0.552 0.952 0.151
Au 0.970 0.927 0.057
Au 0.332 0.134 0.007
Au 0.133 0.344 0.103
N 0.629 0.542 0.610
N 0.381 0.506 0.375
N 0.011 0.348 0.735
N 0.052 0.855 0.746
N 0.785 0.060 0.375
N 0.156 0.788 0.322
O 0.930 0.136 0.122
O 0.311 0.257 0.868
O 0.706 0.971 0.847
O 0.365 0.992 0.128
O 0.731 0.611 0.205
O 0.993 0.701 0.994
O 0.958 0.711 0.764
O 0.896 0.252 0.652
O 0.275 0.935 0.340
O 0.801 0.925 0.391
O 0.632 0.394 0.589
O 0.425 0.397 0.324
O 0.911 0.181 0.349
O 0.084 0.733 0.404
O 0.693 0.647 0.547
O 0.302 0.485 0.458
O 0.164 0.425 0.724
O 0.000 0.976 0.752
O 0.978 0.370 0.841
O 0.418 0.652 0.340
O 0.652 0.082 0.387
O 0.199 0.882 0.723
O 0.559 0.577 0.692
O 0.108 0.694 0.219
O 0.351 0.744 0.909
O 0.731 0.314 0.019
O 0.605 0.598 0.931
O 0.556 0.226 0.759
O 0.615 0.879 0.136
O 0.319 0.554 0.074
Cs has 10 or 12 O at 3.02–3.59 Å; K has 7 O at 2.78–2.90 Å; Zn has 4 or 5 O at 1.91–2.25 Å; H has 1 O at 0.97–1.00 Å; Au has 2 O at 1.99–2.07 Å; N has 3 O at 1.23–1.29 Å.
```

Tensors and directions refer to the frame that has x along a and y in the plane of a and b. In it the conventional cell's vectors, in Å, are:

```
a = 8.5030 -0.0017 0.0004
b = -3.2374 7.9161 -0.0022
c = -1.4284 -2.1777 11.2786
```

### The strained cells

Hooke's law in Voigt's notation is σ = C ε, where the indices 1 to 6 stand for xx, yy, zz, yz, xz and xy, and a shear is the engineering strain, twice the tensor's entry. The symmetry of this cell leaves 21 independent constants. Each strain gives six stresses, and 6 strains fix them all. Each is taken with both signs, and half the difference of the two stresses is used, which cancels the stress at rest and the term of second order. In each run the first point has the atoms carried along by the strain, and the later ones relax them at a fixed cell. The last geometry is calculated again, from its own orbitals, since the stress settles later than the energy. The forces' change between such repeats is their noise, and can take them a little over the limit.

Strain 1 is ε₁ = 1%.

```
point 1
DAV:  15    -0.584990920834E+03   -0.16082E-05   -0.41266E-06  3152   0.184E-02
   1 F= -.58499092E+03 E0= -.58499092E+03  d E =-.947250E-34
  in kB     -19.84483   -10.33303    -8.95533    -0.03828     0.16484     2.59455
  largest force 700.9 meV/Å
point 2
DAV:  10    -0.585020977618E+03   -0.23662E-05   -0.10555E-05  4256   0.408E-02
   1 F= -.58502098E+03 E0= -.58502098E+03  d E =-.128895E-22
  in kB      -6.73458    -5.08309    -4.97318    -0.09778     0.14979     0.18345
  largest force 58.4 meV/Å
point 3
DAV:  12    -0.585018271500E+03   -0.18785E-05   -0.15873E-06  2888   0.215E-02
   1 F= -.58501827E+03 E0= -.58501827E+03  d E =-.888538E-98
  in kB      -5.51238    -4.79302    -4.06659    -0.19363     0.10433    -0.40135
  largest force 125.0 meV/Å
point 4
DAV:  11    -0.585022702503E+03   -0.25920E-05   -0.22947E-06  2984   0.180E-02
   1 F= -.58502270E+03 E0= -.58502270E+03  d E =-.255033E-89
  in kB      -6.59066    -4.88457    -4.53989    -0.01616     0.12855     0.02335
  largest force 27.5 meV/Å
point 5
DAV:  14    -0.585022720786E+03   -0.36598E-08   -0.57724E-07  2432   0.623E-03
   1 F= -.58502272E+03 E0= -.58502272E+03  d E =-.325704E-83
  in kB      -6.74405    -5.08419    -4.73682    -0.08570     0.13157     0.02586
  largest force 13.0 meV/Å
point 6
DAV:  14    -0.585022800667E+03   -0.22766E-07   -0.38315E-07  2416   0.630E-03
   1 F= -.58502280E+03 E0= -.58502280E+03  d E =-.962061E-81
  in kB      -6.76413    -5.09876    -4.76105    -0.06557     0.14907     0.06407
  largest force 5.3 meV/Å
point 7
DAV:  14    -0.585022822884E+03   -0.59750E-07   -0.23294E-07  2240   0.454E-03
   1 F= -.58502282E+03 E0= -.58502282E+03  d E =-.248464E-78
  in kB      -6.71762    -5.04731    -4.73517    -0.07949     0.11760     0.07507
  largest force 3.6 meV/Å
point 8
DAV:  14    -0.585022828720E+03   -0.10087E-06   -0.35206E-07  2240   0.581E-03
   1 F= -.58502283E+03 E0= -.58502283E+03  d E =-.223064E-77
  in kB      -6.70758    -5.04707    -4.71057    -0.07910     0.11819     0.05958
  largest force 3.7 meV/Å
point 9
DAV:  14    -0.585022830924E+03   -0.37500E-07   -0.36478E-07  2240   0.462E-03
   1 F= -.58502283E+03 E0= -.58502283E+03  d E =-.122323E-76
  in kB      -6.73586    -5.06268    -4.72923    -0.08070     0.13538     0.06944
  largest force 4.4 meV/Å
point 10
DAV:  14    -0.585022831343E+03   -0.38126E-08   -0.30524E-08  2096   0.712E-04
   1 F= -.58502283E+03 E0= -.58502283E+03  d E =-.319095E-76
  in kB      -6.73430    -5.06031    -4.72812    -0.08083     0.13596     0.06910
  largest force 1.6 meV/Å
```

The last point's cell, positions and forces are:

```
  volume of cell :      766.67
      direct lattice vectors                 reciprocal lattice vectors
     8.588020800 -0.001712000  0.000443400     0.116449606  0.048105947  0.024183332
    -3.269735400  7.916108600 -0.002171000     0.000023926  0.126341268  0.024397128
    -1.442641600 -2.177684500 11.278620300    -0.000004573  0.000022428  0.088667072

 POSITION                                       TOTAL-FORCE (eV/Angst)
 -----------------------------------------------------------------------------------
      3.03253      0.85708      7.88723        -0.000005     -0.000118      0.000130
     -0.01256     -0.40124      9.26619         0.000048      0.000135      0.000027
      7.19146      0.62857      2.31581         0.000171      0.000101     -0.000432
      2.51811     -0.33424      2.30086        -0.000005      0.000036     -0.000029
      2.58801      5.72919      9.25921        -0.000185      0.000058      0.000024
      4.82765      3.48447     10.22550        -0.000044      0.000051      0.000007
      4.33096      5.16662      2.78486        -0.000124      0.000311      0.000308
      2.05722      0.17839      9.02211         0.000194     -0.000072     -0.000062
      2.23609      2.77302      9.58930         0.000131      0.000069      0.000149
     -1.12026      4.29690      9.46110         0.000147      0.000039      0.000056
      5.81308      2.06256      0.88832         0.000238      0.000047      0.000010
      1.40222      7.20149      1.68752         0.000344     -0.000147      0.000024
      2.74403      2.95992      6.88033        -0.000344     -0.000385      0.000046
      1.08671      3.19804      4.21687        -0.000172     -0.000079     -0.000279
     -2.10065      1.13706      8.30919         0.000290     -0.000029     -0.000104
     -3.41903      5.14885      8.41633        -0.000271      0.000090     -0.000027
      5.99265     -0.33506      4.22663        -0.000054      0.000001      0.000412
     -1.70615      5.51796      3.61746        -0.000237      0.000007     -0.000225
      7.37797      0.80473      1.36115        -0.000184     -0.000024      0.000521
      0.59837      0.14074      9.80332         0.000175     -0.000138     -0.000071
      1.66867      5.85222      9.55995         0.000260      0.000240     -0.000016
     -0.29474      7.55177      1.43768         0.000283     -0.000045     -0.000228
      3.96957      4.41036      2.30170         0.000096      0.000045      0.000248
      4.80965      3.38281     11.20604         0.000168      0.000241     -0.000088
      4.80517      3.96611      8.60724         0.000502      0.000387     -0.000015
      5.94262      0.56485      7.37165        -0.000331      0.000821      0.001144
     -1.19401      6.64338      3.82284         0.000234     -0.001084      0.000354
      3.27986      6.47810      4.39367        -0.000187      0.000248     -0.000594
      3.28546      1.83560      6.64675        -0.000012      0.000143      0.000130
      1.88614      2.44434      3.64508         0.000088      0.000425      0.000212
      6.70056      0.68264      3.91892        -0.000485      0.000076      0.000785
     -2.27494      4.91266      4.54239         0.000648     -0.000529     -0.000810
      3.03297      3.93097      6.16916        -0.000765      0.000252      0.000138
      0.37259      2.84254      5.15672         0.000310     -0.000282     -0.000209
     -1.01836      1.75891      8.18562        -0.001240     -0.000989      0.000161
     -4.26078      6.09146      8.50348        -0.000053     -0.000348      0.000072
      5.97670      1.09446      9.49097         0.000868     -0.000403     -0.000481
      0.98335      4.42567      3.82503        -0.000410     -0.000017     -0.000034
      4.76711     -0.19648      4.36993         0.000464     -0.000041     -0.000106
     -2.22949      5.41597      8.14927        -0.000118      0.000161     -0.000135
      1.91564      3.06159      7.81437        -0.000338     -0.000383     -0.000251
     -1.65424      4.99652      2.46445        -0.000647      0.000778      0.000248
     -0.71825      3.90237     10.25178         0.000117      0.000125     -0.000188
      5.23662      2.46349      0.22073        -0.000006      0.000051      0.000701
      1.89722      2.71658     10.50388         0.000211     -0.000234      0.000075
      2.95122      0.13415      8.57646        -0.000064      0.000213      0.000315
      2.20758      6.66980      1.52010        -0.000158     -0.000122     -0.000029
      0.81816      4.21794      0.83590         0.000018     -0.000199     -0.000530
      4.69495      2.61907      4.30921        -0.000304     -0.000020     -0.000128
      2.07580      4.84224      2.22506        -0.000227      0.000194     -0.000007
      1.12207      4.58983     10.90917         0.000150     -0.000542     -0.000193
     -0.45989      5.71525      0.70229         0.000139     -0.000089     -0.000411
      4.74962      4.29330      0.53668         0.000188      0.000080     -0.000015
     -0.04805      1.97634     10.20304         0.000296      0.000019     -0.000059
      4.47669     -0.22350      9.78696        -0.000900     -0.000451      0.000372
      0.32142     -0.06632      5.98187         0.000528     -0.000062     -0.000243
      0.53262      5.69432      6.54374        -0.000000      0.000202      0.000058
      5.22602      7.20736      0.63398         0.000347      0.001238      0.000057
      2.41566      1.03418      0.08774         0.000229      0.000234     -0.000370
     -0.12745      2.49220      1.16094        -0.000011     -0.000289     -0.000415
 -----------------------------------------------------------------------------------
    total drift:                                0.021584      0.006737     -0.015066
```

Strain 1 reversed is ε₁ = −1%.

```
point 1
DAV:  15    -0.584991007447E+03   -0.12843E-05   -0.13715E-06  2968   0.226E-02
   1 F= -.58499101E+03 E0= -.58499101E+03  d E =-.252147E-18
  in kB      14.54245     4.36709     2.71246     0.06765    -0.14856    -2.67075
  largest force 772.1 meV/Å
point 2
DAV:  10    -0.585016109917E+03   -0.19937E-05   -0.19547E-05  4784   0.535E-02
   1 F= -.58501611E+03 E0= -.58501611E+03  d E =-.753636E-21
  in kB       0.69179    -1.69617    -1.09754    -0.05279     0.01496    -0.12956
  largest force 156.7 meV/Å
point 3
DAV:  11    -0.585000337866E+03   -0.29413E-05   -0.16563E-05  4880   0.503E-02
   1 F= -.58500034E+03 E0= -.58500034E+03  d E =-.787306E-13
  in kB      -4.08592    -2.48831    -3.37266    -0.17331    -0.43733     1.40729
  largest force 311.6 meV/Å
point 4
DAV:  13    -0.585022196876E+03   -0.12729E-06   -0.13283E-06  2816   0.125E-02
   1 F= -.58502220E+03 E0= -.58502220E+03  d E =-.824419E-11
  in kB       1.06673    -0.94098    -1.20120     0.36467    -0.07433     0.03952
  largest force 116.2 meV/Å
point 5
DAV:  14    -0.585021198574E+03    0.25408E-07   -0.81991E-07  2624   0.927E-03
   1 F= -.58502120E+03 E0= -.58502120E+03  d E =-.507587E-97
  in kB       0.80271    -1.04983    -1.35224     0.23303    -0.19745     0.17314
  largest force 65.1 meV/Å
point 6
DAV:  14    -0.585022765967E+03   -0.41371E-07   -0.76320E-07  2544   0.930E-03
   1 F= -.58502277E+03 E0= -.58502277E+03  d E =-.797143E-97
  in kB       0.85543    -1.02963    -1.32996     0.16399    -0.12766     0.06408
  largest force 12.8 meV/Å
point 7
DAV:  14    -0.585022796537E+03    0.15127E-07   -0.47531E-07  2432   0.746E-03
   1 F= -.58502280E+03 E0= -.58502280E+03  d E =-.601493E-94
  in kB       0.72291    -1.09477    -1.35714     0.15786    -0.10428     0.09729
  largest force 12.5 meV/Å
point 8
DAV:  14    -0.585022846913E+03   -0.91139E-07   -0.40128E-07  2376   0.568E-03
   1 F= -.58502285E+03 E0= -.58502285E+03  d E =-.236717E-90
  in kB       0.70413    -1.08870    -1.38726     0.16437    -0.13531     0.09465
  largest force 5.3 meV/Å
point 9
DAV:  14    -0.585022851757E+03   -0.34961E-07   -0.25933E-07  2320   0.470E-03
   1 F= -.58502285E+03 E0= -.58502285E+03  d E =-.703436E-87
  in kB       0.73377    -1.06506    -1.33975     0.16740    -0.11757     0.08297
  largest force 5.1 meV/Å
point 10
DAV:  14    -0.585022852002E+03   -0.14792E-07   -0.20524E-08  2144   0.154E-03
   1 F= -.58502285E+03 E0= -.58502285E+03  d E =-.306187E-83
  in kB       0.71155    -1.08699    -1.36139     0.16749    -0.11772     0.08323
  largest force 3.7 meV/Å
```

The last point's cell, positions and forces are:

```
  volume of cell :      751.49
      direct lattice vectors                 reciprocal lattice vectors
     8.417961000 -0.001712000  0.000443400     0.118802123  0.048105947  0.024183332
    -3.204988200  7.916108600 -0.002171000     0.000024410  0.126341268  0.024397128
    -1.414074400 -2.177684500 11.278620300    -0.000004666  0.000022428  0.088667072

 POSITION                                       TOTAL-FORCE (eV/Angst)
 -----------------------------------------------------------------------------------
      2.97098      0.85703      7.86100         0.000131     -0.000470     -0.000128
     -0.06939     -0.40619      9.24810        -0.000138      0.000155      0.000191
      7.04066      0.63934      2.33900         0.000125     -0.000224     -0.000034
      2.46017     -0.26922      2.31017        -0.000381      0.000172     -0.000044
      2.54585      5.70875      9.23008        -0.000046      0.001565      0.002769
      4.73666      3.48280     10.23930         0.000055     -0.000151     -0.000114
      4.31369      5.11662      2.78239        -0.001291     -0.000351     -0.001127
      1.98167      0.18313      8.99252         0.000805     -0.000567     -0.000836
      2.21090      2.76767      9.57733        -0.000007      0.000060     -0.000086
     -1.11948      4.32022      9.47125        -0.000271     -0.000219      0.000067
      5.66530      1.98902      0.86253         0.000642      0.000190     -0.000655
      1.39384      7.21342      1.71684        -0.000385      0.000432      0.000668
      2.70417      2.95628      6.86542        -0.001405     -0.000250      0.000045
      1.03912      3.18223      4.23693         0.000845      0.000048     -0.000059
     -2.06674      1.16622      8.27549         0.001185      0.000726     -0.000162
     -3.35524      5.13619      8.40614         0.000072     -0.000828     -0.000208
      5.90284     -0.35265      4.24115         0.000312     -0.000124      0.000555
     -1.65891      5.55400      3.64290         0.000627      0.000157     -0.000097
      7.19873      0.81940      1.37929        -0.000719      0.000250      0.000097
      0.54230      0.14443      9.77501        -0.000039     -0.000053     -0.000015
      1.63269      5.83333      9.55066        -0.000462     -0.000687     -0.002780
     -0.28789      7.60301      1.44863         0.000389     -0.000110      0.000583
      3.92200      4.37079      2.30778         0.001687      0.001272      0.001233
      4.70596      3.38377     11.21897         0.000246      0.000361      0.000242
      4.69823      3.95812      8.61775         0.000518     -0.000083     -0.001006
      5.80923      0.58077      7.34447        -0.002525     -0.002211     -0.001525
     -1.15078      6.68035      3.84059         0.001223     -0.000404      0.000956
      3.23765      6.45460      4.41857         0.000637     -0.000396      0.000291
      3.23690      1.82896      6.62541        -0.000506     -0.000930     -0.001055
      1.83177      2.41891      3.66924         0.002948      0.000550      0.001517
      6.62980      0.65628      3.94551         0.000267      0.000099      0.000528
     -2.20804      4.94127      4.57432        -0.000693     -0.000378     -0.000092
      3.00443      3.92869      6.16065         0.001042      0.001692      0.001020
      0.31910      2.83841      5.17614        -0.003111     -0.000477     -0.001079
     -1.00925      1.82313      8.14155         0.003262     -0.000036     -0.000074
      4.21749      6.07681      8.45900        -0.000378     -0.000037     -0.000529
      5.86308      1.09629      9.46790        -0.001318     -0.001084      0.002520
      0.94911      4.41063      3.84273        -0.000139      0.000196     -0.001011
      4.67732     -0.19719      4.36155         0.000511      0.000212     -0.001026
     -2.16319      5.40128      8.15291        -0.001162      0.001400      0.001193
      1.87555      3.05808      7.79784         0.001453     -0.000096      0.000115
     -1.62272      5.03486      2.48712        -0.000420      0.000795      0.000076
     -0.72602      3.91377     10.26070        -0.000088     -0.000244     -0.000178
      5.10464      2.41883      0.19791        -0.001063      0.000527     -0.000343
      1.86534      2.70218     10.48819        -0.000247      0.000532     -0.000435
      2.87495      0.12969      8.54369        -0.001472      0.001382      0.000199
      2.17435      6.65126      1.53465         0.001075     -0.001135     -0.001281
      0.80343      4.22749      0.84006        -0.000479     -0.000298     -0.000521
      4.66207      2.61267      4.31763         0.000516      0.000142     -0.000361
      2.04090      4.83210      2.25278         0.000019     -0.000299     -0.000455
      1.10949      4.57945     10.91695         0.000092     -0.000047      0.000070
     -0.44155      5.75315      0.74050        -0.000242     -0.000071      0.000650
      4.66422      4.25342      0.52866         0.000005      0.000073     -0.000173
     -0.07849      1.98534     10.19214        -0.000169     -0.000240     -0.000143
      4.38431     -0.24318      9.76293        -0.000657     -0.000233     -0.000259
      0.36310     -0.05237      6.02289         0.000241     -0.000360      0.000530
      0.54408      5.69853      6.54437        -0.000119     -0.000206      0.000349
      5.10478      7.21760      0.64136        -0.001013      0.000409      0.001128
      2.34743      1.05915      0.07490         0.000078      0.000200      0.000354
     -0.14586      2.50947      1.16973        -0.000064     -0.000301     -0.000057
 -----------------------------------------------------------------------------------
    total drift:                                0.015504      0.014821      0.004402
```

Strain 2 is ε₂ = 1%.

```
point 1
DAV:  15    -0.584979052473E+03   -0.32089E-06   -0.26347E-06  2976   0.192E-02
   1 F= -.58497905E+03 E0= -.58497905E+03  d E =-.135062E-30
  in kB     -10.00184   -24.72715    -8.67180    -0.13704     1.51462     0.98425
  largest force 647.6 meV/Å
point 2
DAV:  12    -0.585021183604E+03   -0.93912E-06   -0.17504E-06  2952   0.175E-02
   1 F= -.58502118E+03 E0= -.58502118E+03  d E =-.185362E-27
  in kB      -5.06835    -6.76188    -5.08013    -0.30064     0.44083     0.43539
  largest force 77.8 meV/Å
point 3
DAV:  13    -0.585015769017E+03   -0.12176E-06   -0.11068E-06  2808   0.121E-02
   1 F= -.58501577E+03 E0= -.58501577E+03  d E =-.135027E-19
  in kB      -5.05595    -5.33826    -4.26163    -0.32014     0.21777     0.05185
  largest force 86.2 meV/Å
point 4
DAV:  11    -0.585023067814E+03   -0.13920E-05   -0.28461E-06  3112   0.214E-02
   1 F= -.58502307E+03 E0= -.58502307E+03  d E =-.211112E-13
  in kB      -4.89493    -6.82671    -4.61581    -0.09135     0.46381     0.19774
  largest force 49.0 meV/Å
point 5
DAV:  14    -0.585023241457E+03   -0.56345E-07   -0.55135E-07  2432   0.614E-03
   1 F= -.58502324E+03 E0= -.58502324E+03  d E =-.728196E-87
  in kB      -5.08978    -6.96262    -4.81705    -0.17080     0.39946     0.25762
  largest force 12.1 meV/Å
point 6
DAV:  14    -0.585023278559E+03   -0.10433E-06   -0.42290E-07  2400   0.611E-03
   1 F= -.58502328E+03 E0= -.58502328E+03  d E =-.249767E-77
  in kB      -5.11029    -6.91819    -4.82708    -0.21235     0.40229     0.27392
  largest force 11.0 meV/Å
point 7
DAV:  14    -0.585023304310E+03   -0.72068E-07   -0.31270E-07  2296   0.550E-03
   1 F= -.58502330E+03 E0= -.58502330E+03  d E =-.158680E-73
  in kB      -5.08379    -6.87679    -4.79408    -0.18839     0.40454     0.26719
  largest force 3.6 meV/Å
point 8
DAV:  14    -0.585023327787E+03    0.59954E-08   -0.32246E-07  2240   0.563E-03
   1 F= -.58502333E+03 E0= -.58502333E+03  d E =-.249568E-70
  in kB      -5.06924    -6.86619    -4.77154    -0.19069     0.37771     0.27455
  largest force 10.1 meV/Å
point 9
DAV:  14    -0.585023318625E+03   -0.18117E-07   -0.23536E-07  2240   0.413E-03
   1 F= -.58502332E+03 E0= -.58502332E+03  d E =-.248466E-70
  in kB      -5.08405    -6.88877    -4.80553    -0.19718     0.39797     0.27111
  largest force 9.1 meV/Å
point 10
DAV:  14    -0.585023321256E+03   -0.41095E-07   -0.43368E-07  2240   0.327E-03
   1 F= -.58502332E+03 E0= -.58502332E+03  d E =-.323334E-70
  in kB      -5.07999    -6.86946    -4.77893    -0.18406     0.39381     0.27633
  largest force 3.3 meV/Å
point 11
DAV:  14    -0.585023321300E+03   -0.33615E-08   -0.21747E-08  2048   0.103E-03
   1 F= -.58502332E+03 E0= -.58502332E+03  d E =-.364449E-70
  in kB      -5.09578    -6.88602    -4.79393    -0.18457     0.39393     0.27670
  largest force 2.2 meV/Å
```

The last point's cell, positions and forces are:

```
  volume of cell :      766.67
      direct lattice vectors                 reciprocal lattice vectors
     8.502990900 -0.001729100  0.000443400     0.117614101  0.047629650  0.024183332
    -3.237361800  7.995269700 -0.002171000     0.000024165  0.125090364  0.024397127
    -1.428358000 -2.199461300 11.278620300    -0.000004619  0.000022206  0.088667072

 POSITION                                       TOTAL-FORCE (eV/Angst)
 -----------------------------------------------------------------------------------
      3.01101      0.87163      7.88837        -0.000030     -0.000115      0.000080
     -0.02718     -0.39790      9.27136        -0.000117      0.000049     -0.000006
      7.12189      0.64447      2.32148        -0.000220      0.000054      0.000191
      2.49306     -0.33084      2.29180        -0.000027     -0.000107     -0.000073
      2.55742      5.78623      9.25981         0.000050      0.000017      0.000020
      4.76601      3.53831     10.22977         0.000039      0.000079      0.000028
      4.31140      5.19366      2.77809        -0.000131     -0.000203     -0.000102
      2.02183      0.18277      9.00884         0.000108     -0.000122     -0.000126
      2.21389      2.79620      9.57955        -0.000096      0.000146     -0.000001
     -1.12382      4.32742      9.46130         0.000057      0.000117     -0.000081
      5.73695      2.08077      0.88363         0.000318      0.000136      0.000028
      1.39860      7.25510      1.69665         0.000076     -0.000316     -0.000145
      2.73782      2.99283      6.88340         0.000201      0.000147     -0.000062
      1.07057      3.22748      4.22556         0.000253      0.000148      0.000311
     -2.08256      1.13325      8.30236         0.000480     -0.000376      0.000174
     -3.38359      5.22000      8.41992         0.000004     -0.000437     -0.000313
      5.93695     -0.33000      4.23643        -0.000108     -0.000039     -0.000242
     -1.68298      5.58370      3.61901         0.000171      0.000378      0.000109
      7.29797      0.82083      1.36483        -0.000070      0.000092     -0.000229
      0.58223      0.14333      9.81069         0.000096      0.000045     -0.000052
      1.63884      5.90270      9.56697        -0.000332     -0.000175      0.000398
     -0.29511      7.62831      1.42548         0.000018      0.000121      0.000329
      3.93919      4.44123      2.29773         0.000128      0.000551     -0.000152
      4.74300      3.42948     11.20937        -0.000171     -0.000074     -0.000242
      4.75354      4.03922      8.61837         0.000445     -0.000228     -0.000355
      5.89139      0.55128      7.36233         0.000023     -0.000195      0.001030
     -1.16560      6.70639      3.82158        -0.000492     -0.000223     -0.000392
      3.24270      6.55894      4.42103         0.000041      0.000640      0.000522
      3.28863      1.87061      6.66325         0.000728     -0.000512      0.000380
      1.86683      2.46990      3.65480         0.000213      0.000248      0.000111
      6.65968      0.67846      3.92901        -0.000811      0.000654     -0.000382
     -2.25046      4.97950      4.54488         0.000695      0.000261     -0.000137
      3.02373      3.95921      6.16445         0.000434      0.000209     -0.000331
      0.35579      2.87675      5.16643        -0.000180     -0.000402     -0.000277
     -1.00855      1.77187      8.18420        -0.000344     -0.001679      0.000342
     -4.22586      6.16351      8.49286        -0.000065     -0.000077     -0.000092
      5.90415      1.08515      9.48116         0.000435     -0.000396      0.000726
      0.97137      4.45550      3.83163        -0.000030      0.000062      0.000011
      4.71119     -0.17645      4.36213         0.000211     -0.000631      0.001081
     -2.19237      5.48406      8.15906         0.000108      0.000653      0.000387
      1.90398      3.09782      7.81204         0.000205      0.000516     -0.000254
     -1.63662      5.06193      2.46508         0.000412     -0.000116     -0.000176
     -0.72372      3.92560     10.24947        -0.000094      0.000218     -0.000249
      5.17161      2.49051      0.21188        -0.000684     -0.000138      0.000114
      1.87506      2.73778     10.49431         0.000142     -0.000020     -0.000586
      2.91274      0.13077      8.55563        -0.000461      0.000248     -0.000418
      2.18911      6.70512      1.52016        -0.000279      0.000424      0.000515
      0.79299      4.25540      0.83332        -0.000304      0.000079     -0.000385
      4.68162      2.64857      4.30709         0.000145      0.000567     -0.000540
      2.04772      4.87797      2.22465        -0.000218     -0.000050     -0.000068
      1.10925      4.61562     10.90377        -0.000176      0.000112      0.000557
     -0.45718      5.78146      0.70750         0.000111     -0.000148     -0.000058
      4.70755      4.32544      0.52659        -0.000321     -0.000086     -0.000002
     -0.06271      1.98951     10.20056         0.000257     -0.000061     -0.000050
      4.41704     -0.25169      9.78569         0.000168     -0.000270      0.000230
      0.35532     -0.04798      5.98588         0.000079     -0.000071      0.000309
      0.55644      5.75534      6.53632         0.000254      0.000028      0.000097
      5.16088      7.28798      0.63587        -0.000403     -0.000064      0.000243
      2.38673      1.04388      0.08497        -0.000016      0.000396      0.000277
     -0.13805      2.52060      1.16135        -0.000927     -0.000065     -0.002023
 -----------------------------------------------------------------------------------
    total drift:                               -0.009564      0.008608     -0.011168
```

Strain 2 reversed is ε₂ = −1%.

```
point 1
DAV:  14    -0.584978024328E+03   -0.12176E-05   -0.34765E-06  3216   0.367E-02
   1 F= -.58497802E+03 E0= -.58497802E+03  d E =-.840132E-26
  in kB       4.59947    20.37682     2.90410     0.08296    -1.61196    -1.01810
  largest force 707.5 meV/Å
point 2
DAV:  11    -0.585015150494E+03   -0.19950E-05   -0.45958E-06  3432   0.486E-02
   1 F= -.58501515E+03 E0= -.58501515E+03  d E =-.778371E-25
  in kB      -1.64139     0.64478    -1.93162    -0.19752    -0.35694    -0.28736
  largest force 161.6 meV/Å
point 3
DAV:  12    -0.585001299325E+03   -0.19061E-05   -0.38679E-06  3464   0.437E-02
   1 F= -.58500130E+03 E0= -.58500130E+03  d E =-.249989E-99
  in kB      -1.79971    -3.81712    -2.30991     0.38693    -0.09193     0.21949
  largest force 230.8 meV/Å
point 4
DAV:  13    -0.585021351179E+03   -0.45409E-06   -0.15496E-06  2824   0.198E-02
   1 F= -.58502135E+03 E0= -.58502135E+03  d E =-.109598E-94
  in kB      -0.83527     0.91657    -1.06738     0.29877    -0.48691    -0.33321
  largest force 78.5 meV/Å
point 5
DAV:  14    -0.585020996320E+03    0.38930E-06   -0.57581E-07  2608   0.106E-02
   1 F= -.58502100E+03 E0= -.58502100E+03  d E =-.410874E-92
  in kB      -1.06798     0.95234    -1.10142     0.24856    -0.45233    -0.13748
  largest force 51.8 meV/Å
point 6
DAV:  14    -0.585022268156E+03    0.15645E-06   -0.68117E-07  2576   0.819E-03
   1 F= -.58502227E+03 E0= -.58502227E+03  d E =-.208783E-86
  in kB      -0.98783     0.83169    -1.27122     0.18114    -0.47648    -0.26246
  largest force 13.1 meV/Å
point 7
DAV:  14    -0.585022618952E+03    0.48494E-07   -0.59396E-07  2456   0.866E-03
   1 F= -.58502262E+03 E0= -.58502262E+03  d E =-.168176E-85
  in kB      -1.03849     0.71410    -1.30728     0.19885    -0.40031    -0.19538
  largest force 16.5 meV/Å
point 8
DAV:  14    -0.585022450149E+03   -0.35943E-08   -0.60033E-07  2456   0.929E-03
   1 F= -.58502245E+03 E0= -.58502245E+03  d E =-.100525E-82
  in kB      -1.04430     0.74207    -1.26860     0.21743    -0.39929    -0.22064
  largest force 20.9 meV/Å
point 9
DAV:  14    -0.585022669687E+03   -0.87035E-07   -0.42816E-07  2432   0.705E-03
   1 F= -.58502267E+03 E0= -.58502267E+03  d E =-.575372E-84
  in kB      -1.01143     0.77627    -1.21633     0.24116    -0.38553    -0.23306
  largest force 8.8 meV/Å
point 10
DAV:  14    -0.585022506567E+03   -0.18634E-07   -0.45774E-07  2448   0.731E-03
   1 F= -.58502251E+03 E0= -.58502251E+03  d E =-.419573E-83
  in kB      -1.06477     0.74083    -1.16615     0.25003    -0.38251    -0.18031
  largest force 17.4 meV/Å
point 11
DAV:  14    -0.585022741007E+03   -0.30610E-07   -0.45740E-07  2432   0.664E-03
   1 F= -.58502274E+03 E0= -.58502274E+03  d E =-.901022E-83
  in kB      -1.04410     0.76268    -1.21512     0.23542    -0.38854    -0.20632
  largest force 3.8 meV/Å
point 12
DAV:  14    -0.585022741401E+03    0.77198E-08   -0.24547E-08  2184   0.178E-03
   1 F= -.58502274E+03 E0= -.58502274E+03  d E =-.140931E-82
  in kB      -1.06397     0.74077    -1.23658     0.23480    -0.38942    -0.20588
  largest force 2.8 meV/Å
```

The last point's cell, positions and forces are:

```
  volume of cell :      751.49
      direct lattice vectors                 reciprocal lattice vectors
     8.502990900 -0.001694900  0.000443400     0.117614102  0.048591866  0.024183332
    -3.237361800  7.836947500 -0.002171000     0.000024166  0.127617443  0.024397128
    -1.428358000 -2.155907700 11.278620300    -0.000004619  0.000022655  0.088667072

 POSITION                                       TOTAL-FORCE (eV/Angst)
 -----------------------------------------------------------------------------------
      2.99272      0.84315      7.85965         0.000039      0.000073     -0.000695
     -0.05483     -0.41105      9.24306         0.000261      0.000134      0.000050
      7.11548      0.62688      2.33921        -0.000128      0.000032     -0.000309
      2.48524     -0.27267      2.31889        -0.000237      0.000004      0.000316
      2.57587      5.64772      9.23313        -0.000165     -0.000049      0.000085
      4.78977      3.42750     10.23463        -0.000108      0.000009      0.000092
      4.33352      5.09240      2.78019         0.000345     -0.001921      0.001200
      2.01669      0.17933      9.00513        -0.000305      0.000019     -0.000154
      2.22807      2.74406      9.58694         0.000153      0.000036      0.000059
     -1.11934      4.29146      9.46921        -0.000055     -0.000072      0.000127
      5.74992      1.96720      0.86408        -0.000843     -0.000369      0.000279
      1.39418      7.16220      1.70780        -0.000111     -0.000085     -0.000371
      2.71190      2.92436      6.86372         0.000807     -0.000204     -0.000038
      1.05805      3.15288      4.22864        -0.000531      0.000571      0.000179
     -2.08367      1.16786      8.27962        -0.001032     -0.000376      0.000527
     -3.38996      5.06512      8.40322        -0.000480      0.000157      0.000127
      5.96181     -0.35373      4.23459         0.000502      0.000023     -0.000291
     -1.67815      5.48777      3.64221         0.000260     -0.000421      0.000640
      7.28324      0.80567      1.38105         0.000321      0.000146      0.000439
      0.55817      0.14121      9.76713        -0.000547      0.000317     -0.000373
      1.66077      5.77890      9.54379         0.000170     -0.000401     -0.000866
     -0.28969      7.52609      1.45943         0.000077      0.000623     -0.000116
      3.94898      4.34032      2.30904        -0.000520      0.001357     -0.001650
      4.76408      3.33368     11.21497        -0.000030     -0.000000     -0.000591
      4.75332      3.88394      8.60571        -0.000239      0.000179      0.000323
      5.85678      0.59864      7.35047         0.002615     -0.001039     -0.000165
     -1.16914      6.61386      3.84447        -0.001253      0.000591     -0.001427
      3.27874      6.37776      4.39227        -0.000379     -0.000630     -0.001395
      3.23468      1.79504      6.61034        -0.000262      0.000149     -0.002826
      1.85600      2.39544      3.66046         0.001216     -0.000843     -0.000102
      6.67392      0.66561      3.94223         0.000384     -0.000513     -0.000103
     -2.22683      4.87307      4.57317         0.000485      0.000432     -0.000405
      3.01667      3.90152      6.16770        -0.001840     -0.000554      0.000357
      0.33873      2.80267      5.16620         0.000565      0.001689      0.000576
     -1.01773      1.80842      8.13972        -0.001087      0.001804     -0.000093
      4.26655      6.00336      8.47263         0.000857     -0.000406      0.000672
      5.94200      1.09624      9.47686        -0.000439     -0.000200     -0.001745
      0.96095      4.38090      3.83663        -0.001034     -0.000386     -0.001225
      4.73614     -0.21457      4.37080         0.000755      0.000983      0.000337
     -2.20025      5.33588      8.14306         0.000257     -0.000502     -0.000194
      1.88770      3.02271      7.80052         0.000859     -0.000474      0.001255
     -1.64444      4.97305      2.48530         0.001149     -0.000892      0.000566
     -0.72534      3.89073     10.26110        -0.000215      0.000333      0.000498
      5.17264      2.38434      0.20536         0.001215      0.000439      0.000092
      1.88240      2.67923     10.49758        -0.000230      0.000044      0.000520
      2.91309      0.13418      8.56393         0.000425      0.000239      0.000493
      2.19188      6.62034      1.53610        -0.000317      0.000927      0.001302
      0.82630      4.19445      0.84181        -0.000569      0.000057      0.000943
      4.67627      2.58647      4.32021         0.000169      0.000175     -0.000436
      2.06524      4.80157      2.25371        -0.000158      0.000336      0.000600
      1.11670      4.55275     10.92400        -0.000013      0.000198     -0.000455
     -0.45179      5.68790      0.73071        -0.000349     -0.000081      0.001631
      4.69914      4.21080      0.53541        -0.000141     -0.000456      0.000482
     -0.06987      1.97048     10.19301        -0.000466      0.000008      0.000391
      4.44327     -0.21796      9.76113         0.000330     -0.000246     -0.000081
      0.33545     -0.07153      6.01826        -0.000219      0.000028      0.000412
      0.52150      5.63708      6.55143         0.000298     -0.000666      0.000132
      5.16620      7.13567      0.64137        -0.000174     -0.000321     -0.000461
      2.37543      1.04979      0.07732        -0.000372     -0.000070      0.000002
     -0.13281      2.48383      1.17186         0.000337      0.000066      0.000863
 -----------------------------------------------------------------------------------
    total drift:                               -0.006681      0.002269      0.008018
```

Strain 3 is ε₃ = 1%.

```
point 1
DAV:  13    -0.584985184365E+03    0.12121E-05   -0.26690E-05  5288   0.407E-02
   1 F= -.58498518E+03 E0= -.58498518E+03  d E =-.648962E-33
  in kB      -8.73960    -8.76406   -21.94940    -0.42922     1.17484     3.00909
  largest force 540.2 meV/Å
point 2
DAV:  11    -0.585021546689E+03   -0.19042E-05   -0.64138E-06  3456   0.276E-02
   1 F= -.58502155E+03 E0= -.58502155E+03  d E =-.953082E-91
  in kB      -5.17205    -5.09332    -6.25171     0.08694     0.33071     0.38203
  largest force 64.2 meV/Å
point 3
DAV:  11    -0.585017296742E+03    0.11667E-05   -0.44991E-06  3696   0.290E-02
   1 F= -.58501730E+03 E0= -.58501730E+03  d E =-.681353E-75
  in kB      -4.39523    -4.26519    -4.92150     0.21531     0.01287     0.03143
  largest force 79.0 meV/Å
point 4
DAV:  12    -0.585023136998E+03   -0.19883E-05   -0.15175E-06  2912   0.197E-02
   1 F= -.58502314E+03 E0= -.58502314E+03  d E =-.235411E-70
  in kB      -4.24086    -4.36648    -6.09583     0.27159     0.18529     0.21313
  largest force 60.5 meV/Å
point 5
DAV:  14    -0.585022869199E+03    0.25925E-06   -0.43533E-07  2512   0.819E-03
   1 F= -.58502287E+03 E0= -.58502287E+03  d E =-.416003E-67
  in kB      -4.64658    -4.73166    -6.40763     0.27715     0.22919     0.24126
  largest force 35.5 meV/Å
point 6
DAV:  14    -0.585023473533E+03   -0.34590E-07   -0.52690E-07  2456   0.677E-03
   1 F= -.58502347E+03 E0= -.58502347E+03  d E =-.457077E-68
  in kB      -4.66092    -4.70954    -6.35775     0.24046     0.20261     0.30130
  largest force 4.4 meV/Å
point 7
DAV:  14    -0.585023478631E+03   -0.70824E-07   -0.71609E-07  2432   0.757E-03
   1 F= -.58502348E+03 E0= -.58502348E+03  d E =-.255494E-67
  in kB      -4.86952    -4.90545    -6.28180     0.25832     0.25952     0.29853
  largest force 19.2 meV/Å
point 8
DAV:  14    -0.585023557735E+03   -0.11378E-06   -0.36737E-07  2392   0.550E-03
   1 F= -.58502356E+03 E0= -.58502356E+03  d E =-.488589E-67
  in kB      -4.72483    -4.76308    -6.25875     0.27064     0.22939     0.28731
  largest force 2.2 meV/Å
point 9
DAV:  14    -0.585023558239E+03   -0.51732E-08   -0.38856E-08  2160   0.141E-03
   1 F= -.58502356E+03 E0= -.58502356E+03  d E =-.141909E-66
  in kB      -4.73088    -4.77022    -6.26679     0.27011     0.22974     0.28797
  largest force 2.2 meV/Å
```

The last point's cell, positions and forces are:

```
  volume of cell :      766.67
      direct lattice vectors                 reciprocal lattice vectors
     8.502990900 -0.001712000  0.000447800     0.117614102  0.048105947  0.023943893
    -3.237361800  7.916108600 -0.002192700     0.000024166  0.126341268  0.024155572
    -1.428358000 -2.177684500 11.391406500    -0.000004619  0.000022428  0.087789181

 POSITION                                       TOTAL-FORCE (eV/Angst)
 -----------------------------------------------------------------------------------
      2.99533      0.85603      7.96084         0.000020      0.000051      0.000114
     -0.03750     -0.40525      9.36968         0.000165     -0.000031     -0.000108
      7.11218      0.63966      2.34073         0.000073      0.000031      0.000033
      2.48378     -0.30044      2.31462        -0.000024     -0.000031      0.000107
      2.55508      5.70539      9.34950         0.000157      0.000070      0.000182
      4.77737      3.49117     10.35615         0.000151      0.000011     -0.000174
      4.34039      5.13296      2.76669         0.000017     -0.000251     -0.000310
      2.01869      0.18108      9.10068         0.000056      0.000016     -0.000136
      2.21458      2.77292      9.68343         0.000083      0.000003     -0.000174
     -1.12894      4.29370      9.58159         0.000049      0.000131      0.000005
      5.73825      2.01977      0.85421         0.000035      0.000095     -0.000001
      1.39480      7.20707      1.70546         0.000026      0.000033     -0.000338
      2.72971      2.95766      6.95097        -0.000099     -0.000106     -0.000021
      1.08077      3.20266      4.26134         0.000738      0.000435     -0.000277
     -2.07501      1.14073      8.39432         0.000217      0.000416      0.000253
     -3.38638      5.14566      8.51590         0.000413      0.000200      0.000022
      5.95490     -0.34163      4.25591        -0.000001     -0.000497     -0.000507
     -1.68168      5.55057      3.65657         0.000139     -0.000082      0.000239
      7.28248      0.81776      1.38346         0.000021     -0.000022     -0.000649
      0.57343      0.13769      9.90576        -0.000037     -0.000387     -0.000046
      1.63806      5.83139      9.65663        -0.000512     -0.000339     -0.000494
     -0.29725      7.57428      1.45187         0.000410      0.000015      0.000184
      3.94798      4.38343      2.29809         0.000057      0.000054      0.000192
      4.74761      3.38469     11.33554        -0.000042     -0.000549      0.000890
      4.75424      3.96659      8.73042        -0.000047      0.000839      0.000565
      5.87966      0.57213      7.45634         0.000491     -0.000339     -0.000118
     -1.17946      6.68016      3.85634        -0.000112      0.000729      0.000176
      3.27332      6.46921      4.41047        -0.000500      0.000955      0.000090
      3.25580      1.82696      6.71192        -0.000112      0.000096     -0.000427
      1.87486      2.44502      3.68793        -0.000907     -0.000639     -0.001889
      6.66418      0.67796      3.95553         0.000211     -0.000705     -0.001286
     -2.23180      4.93635      4.58710         0.000140     -0.000308      0.000386
      3.02997      3.92690      6.24040         0.000186      0.000605      0.000310
      0.37178      2.85288      5.20716         0.000280     -0.000629      0.001068
     -1.00287      1.77662      8.26937        -0.000323      0.000155     -0.000321
     -4.23008      6.08831      8.58406         0.000391     -0.000333      0.001244
      5.92953      1.07646      9.58202        -0.000252     -0.000085     -0.000003
      0.97846      4.42962      3.86516         0.000517      0.001049      0.000809
      4.73014     -0.20141      4.40430         0.001279      0.000162      0.000352
     -2.19746      5.40926      8.24401        -0.002104     -0.000339     -0.000561
      1.90643      3.06767      7.88741         0.000044      0.000117      0.000039
     -1.64055      5.03059      2.50148         0.000340     -0.000305     -0.000327
     -0.73510      3.89593     10.37491        -0.000186     -0.000077      0.000411
      5.17222      2.43642      0.18623        -0.000482     -0.000838     -0.000570
      1.87437      2.70991     10.59664        -0.000402     -0.000153     -0.000010
      2.90894      0.13156      8.64758        -0.001474     -0.000178     -0.000576
      2.18834      6.66089      1.52934         0.000150     -0.000110      0.000283
      0.81195      4.22489      0.85575         0.000186     -0.000139      0.000506
      4.66967      2.62463      4.35583         0.000200     -0.000127     -0.000092
      2.06051      4.84258      2.25793         0.000544      0.000570      0.000130
      1.10295      4.58169     11.02474        -0.000428      0.000023     -0.000029
     -0.45968      5.72929      0.73484        -0.000181      0.000273      0.000973
      4.69469      4.26232      0.51864         0.000005      0.000021      0.000441
     -0.07002      1.97006     10.32363         0.000240      0.000139      0.000249
      4.42557     -0.24025      9.86210        -0.000592     -0.000446      0.000583
      0.32990     -0.05867      6.05641         0.000272      0.000177      0.000142
      0.54328      5.69858      6.60127         0.000024     -0.000311      0.000019
      5.15467      7.21472      0.64808        -0.000042      0.000170     -0.001077
      2.37974      1.04127      0.08523         0.000580      0.000272     -0.000473
     -0.13746      2.50402      1.18211        -0.000045      0.000449     -0.000000
 -----------------------------------------------------------------------------------
    total drift:                               -0.000554     -0.004329      0.010960
```

Strain 3 reversed is ε₃ = −1%.

```
point 1
DAV:  13    -0.584986320018E+03   -0.16704E-05   -0.21907E-05  5168   0.585E-02
   1 F= -.58498632E+03 E0= -.58498632E+03  d E =-.958035E-27
  in kB       2.78227     2.74835    16.68089     0.45310    -1.23582    -3.20551
  largest force 574.4 meV/Å
point 2
DAV:  11    -0.585021277557E+03   -0.21584E-05   -0.42614E-06  3160   0.347E-02
   1 F= -.58502128E+03 E0= -.58502128E+03  d E =-.112173E-12
  in kB      -1.29782    -1.43712     1.00944    -0.12024    -0.25983    -0.42219
  largest force 66.5 meV/Å
point 3
DAV:  13    -0.585011334372E+03   -0.18920E-06   -0.27377E-06  2920   0.185E-02
   1 F= -.58501133E+03 E0= -.58501133E+03  d E =-.240911E-96
  in kB      -2.44372    -2.22730    -1.77249    -0.10095     0.05493     0.46673
  largest force 117.8 meV/Å
point 4
DAV:  11    -0.585023496090E+03   -0.29941E-05   -0.77494E-06  3864   0.255E-02
   1 F= -.58502350E+03 E0= -.58502350E+03  d E =-.129591E-91
  in kB      -1.00425    -1.02845     0.34470    -0.25971    -0.24108    -0.31077
  largest force 38.8 meV/Å
point 5
DAV:  14    -0.585023104203E+03    0.88330E-07   -0.61764E-07  2536   0.972E-03
   1 F= -.58502310E+03 E0= -.58502310E+03  d E =-.183868E-89
  in kB      -1.28317    -1.28630     0.36386    -0.28837    -0.21863    -0.09757
  largest force 21.2 meV/Å
point 6
DAV:  14    -0.585023800751E+03    0.56658E-07   -0.46269E-07  2448   0.670E-03
   1 F= -.58502380E+03 E0= -.58502380E+03  d E =-.161995E-88
  in kB      -1.27556    -1.23019     0.45559    -0.22908    -0.23679    -0.25076
  largest force 4.9 meV/Å
point 7
DAV:  14    -0.585023783397E+03   -0.85114E-07   -0.48672E-07  2304   0.763E-03
   1 F= -.58502378E+03 E0= -.58502378E+03  d E =-.345573E-88
  in kB      -1.37712    -1.32318     0.40886    -0.25002    -0.22150    -0.20151
  largest force 6.0 meV/Å
point 8
DAV:  14    -0.585023816156E+03   -0.53420E-07   -0.30646E-07  2272   0.553E-03
   1 F= -.58502382E+03 E0= -.58502382E+03  d E =-.736252E-88
  in kB      -1.36031    -1.27040     0.41109    -0.23818    -0.21153    -0.19326
  largest force 4.2 meV/Å
point 9
DAV:  14    -0.585023815439E+03    0.16225E-08   -0.29550E-07  2248   0.588E-03
   1 F= -.58502382E+03 E0= -.58502382E+03  d E =-.316034E-87
  in kB      -1.31727    -1.25409     0.41431    -0.23353    -0.23476    -0.22982
  largest force 3.3 meV/Å
point 10
DAV:  14    -0.585023815805E+03   -0.10536E-07   -0.30400E-08  2104   0.102E-03
   1 F= -.58502382E+03 E0= -.58502382E+03  d E =-.480619E-87
  in kB      -1.31146    -1.24784     0.42022    -0.23381    -0.23485    -0.22971
  largest force 3.2 meV/Å
```

The last point's cell, positions and forces are:

```
  volume of cell :      751.49
      direct lattice vectors                 reciprocal lattice vectors
     8.502990900 -0.001712000  0.000439000     0.117614101  0.048105947  0.024427608
    -3.237361800  7.916108600 -0.002149300     0.000024165  0.126341268  0.024643563
    -1.428358000 -2.177684500 11.165834100    -0.000004620  0.000022428  0.089562699

 POSITION                                       TOTAL-FORCE (eV/Angst)
 -----------------------------------------------------------------------------------
      3.00883      0.86011      7.78744         0.000468     -0.000036      0.000522
     -0.04475     -0.40463      9.14474        -0.000040      0.000395      0.000079
      7.12275      0.63060      2.31660        -0.000674     -0.000044     -0.000419
      2.49498     -0.30826      2.29447        -0.000052      0.000596     -0.000092
      2.57835      5.73055      9.14262         0.000220      0.000050     -0.000043
      4.78113      3.47493     10.10710         0.000384      0.000489      0.000391
      4.30799      5.15605      2.79370         0.000148     -0.000701     -0.000456
      2.01960      0.18140      8.91292        -0.000019      0.000363      0.000342
      2.22787      2.76677      9.48156         0.000481      0.001194      0.000753
     -1.11424      4.31886      9.34953         0.000577      0.000494      0.000022
      5.74097      2.02799      0.89798         0.003053      0.000971     -0.000342
      1.39762      7.20801      1.69659        -0.000228     -0.000278     -0.000262
      2.71953      2.96000      6.79432         0.000521      0.000222      0.000650
      1.04519      3.18108      4.19243        -0.000150      0.000018     -0.000096
     -2.09331      1.15856      8.19114        -0.000030      0.000168      0.000227
     -3.38603      5.13914      8.30699        -0.000634     -0.000540      0.000071
      5.94354     -0.34229      4.21197         0.000683      0.000568     -0.000549
     -1.68040      5.52251      3.60525        -0.000111     -0.000585     -0.000381
      7.29593      0.80823      1.35904         0.000844      0.000516      0.000219
      0.56682      0.14520      9.67282         0.000166     -0.000340     -0.000710
      1.66189      5.85169      9.45426         0.000089     -0.000497      0.000007
     -0.28717      7.57493      1.43122        -0.000159     -0.000240     -0.000091
      3.94460      4.40154      2.30977        -0.000254      0.000388      0.000296
      4.76168      3.37977     11.08784        -0.000572     -0.000118      0.000014
      4.75355      3.95627      8.49254         0.000383     -0.000853      0.001190
      5.86848      0.57180      7.26087         0.000199      0.000250      0.000321
     -1.15926      6.64379      3.80576        -0.000420      0.000468      0.000686
      3.24842      6.46736      4.39765         0.000978     -0.002292      0.000849
      3.26759      1.83911      6.56019         0.000943     -0.000668     -0.000121
      1.84885      2.42394      3.63150        -0.000464     -0.000080     -0.000715
      6.66815      0.66664      3.91278         0.000626      0.000423     -0.000847
     -2.24430      4.92020      4.53438        -0.001218     -0.000152     -0.001137
      3.00978      3.93470      6.09023        -0.001812      0.000543     -0.001750
      0.31547      2.82992      5.12130         0.000397     -0.000068      0.001917
     -1.02492      1.80061      8.05754         0.000711      0.000594     -0.000462
      4.27181      6.07825      8.37993        -0.001831      0.000127     -0.000748
      5.91114      1.10890      9.37869         0.000753     -0.000510      0.000489
      0.95256      4.40984      3.80169        -0.000528     -0.000042      0.000279
      4.71722     -0.19049      4.32739        -0.002239      0.001049      0.000472
     -2.19367      5.41023      8.06017         0.002016      0.000876     -0.000658
      1.88439      3.05305      7.72311         0.000646     -0.000269      0.000414
     -1.64050      5.00156      2.45147         0.001175      0.000401      0.000602
     -0.71249      3.91626     10.13663        -0.000093     -0.000565      0.000479
      5.16882      2.44170      0.23407        -0.002601     -0.001508      0.000082
      1.88476      2.70763     10.39427        -0.000221     -0.000664     -0.000737
      2.91732      0.13477      8.47323        -0.000219     -0.000761     -0.001145
      2.19415      6.66445      1.52588         0.000196      0.000225      0.000716
      0.81114      4.22205      0.82322         0.000057      0.000037     -0.000271
      4.69191      2.61260      4.27101        -0.000119     -0.000063     -0.000444
      2.05761      4.83788      2.22331        -0.000045     -0.000230     -0.000104
      1.12370      4.58626     10.80182         0.000058      0.000647      0.000532
     -0.44816      5.73356      0.70474         0.000015     -0.000040      0.000032
      4.71353      4.27903      0.54287        -0.000042     -0.000653      0.000376
     -0.05926      1.98714     10.07355        -0.000085      0.000126      0.000266
      4.43355     -0.22937      9.68867        -0.000328      0.000346     -0.000351
      0.36039     -0.05716      5.94668        -0.000412      0.000388     -0.000142
      0.53443      5.69591      6.48695         0.000244     -0.000174      0.000105
      5.17296      7.20980      0.62723        -0.000643     -0.000001      0.000070
      2.38296      1.04888      0.07667        -0.000414     -0.000213     -0.000859
     -0.13313      2.49854      1.15092        -0.000373      0.000256      0.000462
 -----------------------------------------------------------------------------------
    total drift:                                0.001762     -0.004242     -0.007027
```

Strain 4 is ε₄ = 1.5%.

```
point 1
DAV:  13    -0.584999690448E+03   -0.26728E-05   -0.17467E-05  4736   0.295E-02
   1 F= -.58499969E+03 E0= -.58499969E+03  d E =-.277247E-16
  in kB      -2.85243    -0.66434    -1.31556     1.87710    -9.03551    -0.65781
  largest force 483.6 meV/Å
point 2
DAV:  11    -0.585025614677E+03   -0.28852E-05   -0.40933E-06  3312   0.239E-02
   1 F= -.58502561E+03 E0= -.58502561E+03  d E =-.769360E-11
  in kB      -2.78643    -2.35509    -2.53029     0.18817    -1.35167    -0.09109
  largest force 76.3 meV/Å
point 3
DAV:  12    -0.585023717056E+03   -0.16821E-05   -0.19146E-06  2816   0.241E-02
   1 F= -.58502372E+03 E0= -.58502372E+03  d E =-.716604-100
  in kB      -2.93366    -2.49016    -3.07341    -0.01476    -0.74209     0.04228
  largest force 63.1 meV/Å
point 4
DAV:  12    -0.585026885673E+03   -0.25710E-06   -0.12285E-06  2808   0.201E-02
   1 F= -.58502689E+03 E0= -.58502689E+03  d E =-.287097E-92
  in kB      -2.78386    -2.37755    -2.70825     0.18093    -1.24423    -0.01660
  largest force 11.6 meV/Å
point 5
DAV:  14    -0.585026753566E+03   -0.13846E-07   -0.57176E-07  2480   0.753E-03
   1 F= -.58502675E+03 E0= -.58502675E+03  d E =-.136968E-88
  in kB      -2.93099    -2.46767    -2.76233     0.16013    -1.30140     0.08334
  largest force 21.3 meV/Å
point 6
DAV:  14    -0.585027097639E+03   -0.10635E-06   -0.42024E-07  2432   0.733E-03
   1 F= -.58502710E+03 E0= -.58502710E+03  d E =-.113018E-84
  in kB      -2.85976    -2.50172    -2.75187     0.15209    -1.32743    -0.02354
  largest force 6.9 meV/Å
point 7
DAV:  14    -0.585027031881E+03   -0.23203E-07   -0.55855E-07  2432   0.700E-03
   1 F= -.58502703E+03 E0= -.58502703E+03  d E =-.102615E-82
  in kB      -2.88391    -2.53718    -2.73556     0.16022    -1.27438    -0.00164
  largest force 8.4 meV/Å
point 8
DAV:  14    -0.585027117638E+03   -0.45162E-07   -0.29287E-07  2432   0.514E-03
   1 F= -.58502712E+03 E0= -.58502712E+03  d E =-.645518E-82
  in kB      -2.92010    -2.56017    -2.77342     0.17118    -1.25484    -0.01505
  largest force 3.1 meV/Å
point 9
DAV:  14    -0.585027121236E+03   -0.56047E-07   -0.25372E-07  2288   0.496E-03
   1 F= -.58502712E+03 E0= -.58502712E+03  d E =-.467714E-82
  in kB      -2.88656    -2.55216    -2.78842     0.15948    -1.27221    -0.01504
  largest force 5.7 meV/Å
point 10
DAV:  14    -0.585027121439E+03    0.10987E-08   -0.32964E-08  2112   0.820E-04
   1 F= -.58502712E+03 E0= -.58502712E+03  d E =-.934163E-82
  in kB      -2.88804    -2.55411    -2.79096     0.15968    -1.27176    -0.01458
  largest force 5.1 meV/Å
```

The last point's cell, positions and forces are:

```
  volume of cell :      759.03
      direct lattice vectors                 reciprocal lattice vectors
     8.502990900 -0.001708700  0.000430600     0.117614101  0.047927268  0.023823877
    -3.237361800  7.916092300  0.057199800     0.000024166  0.126165387  0.023450887
    -1.428358000 -2.093094800 11.262287700    -0.000004620 -0.000642611  0.088671892

 POSITION                                       TOTAL-FORCE (eV/Angst)
 -----------------------------------------------------------------------------------
      2.99590      0.92385      7.87651        -0.000147     -0.000936     -0.000828
     -0.04863     -0.31839      9.25549        -0.000028      0.000110      0.000150
      7.12578      0.62611      2.31707        -0.000017     -0.000004     -0.000350
      2.50037     -0.33266      2.30078        -0.000256      0.000365     -0.000539
      2.57343      5.80235      9.28036        -0.000645     -0.000267     -0.000248
      4.78353      3.55042     10.26396        -0.000325     -0.000275      0.000207
      4.34440      5.14365      2.79909        -0.000404     -0.001052     -0.000804
      2.01516      0.24978      9.00905        -0.000353      0.000056     -0.000237
      2.22369      2.84493      9.60251         0.000250     -0.000016      0.000082
     -1.12082      4.38716      9.49145        -0.000489     -0.001130      0.000349
      5.75551      2.00618      0.88742        -0.003693     -0.002576      0.001059
      1.40140      7.20757      1.73717         0.001206      0.000343     -0.000001
      2.72338      3.02927      6.89497        -0.000089      0.001271     -0.001663
      1.04676      3.24056      4.27720        -0.001442      0.000364     -0.000156
     -2.08348      1.23372      8.29498        -0.000501      0.000276     -0.000371
     -3.39033      5.22177      8.45357        -0.000083     -0.000494     -0.000242
      5.94064     -0.31239      4.21836        -0.000321     -0.000213      0.000036
     -1.69113      5.56146      3.68559        -0.000188      0.000195      0.000783
      7.30968      0.80524      1.36211        -0.000204      0.000123      0.000470
      0.56418      0.22368      9.78970        -0.000341     -0.000524     -0.000279
      1.65494      5.92069      9.58720         0.000537      0.000694      0.000193
     -0.28239      7.55676      1.49440         0.000232     -0.000740      0.000266
      3.95311      4.38959      2.33698         0.001102      0.001428      0.001382
      4.75830      3.44826     11.24375         0.000238      0.000451     -0.000562
      4.74608      4.04103      8.64589        -0.000536     -0.000284     -0.000824
      5.87153      0.66186      7.35844         0.002671     -0.000164      0.002035
     -1.19397      6.69650      3.87508        -0.000526     -0.001355      0.000263
      3.25344      6.49891      4.44554         0.000358      0.000347     -0.001187
      3.25319      1.90100      6.65108        -0.000347     -0.000312     -0.000128
      1.83889      2.47244      3.71447        -0.001068      0.000151     -0.000295
      6.65540      0.70263      3.91401        -0.000642      0.000280      0.000334
     -2.24719      4.96084      4.62081         0.000476     -0.000772     -0.002594
      3.01884      4.00116      6.18843         0.001105     -0.001125      0.000711
      0.32335      2.90170      5.21612         0.000527      0.000274      0.000355
     -1.01304      1.87148      8.16783        -0.000547      0.000906     -0.000640
     -4.23209      6.16574      8.52662        -0.000931     -0.000177     -0.000612
      5.92213      1.17006      9.48346        -0.000660      0.000004     -0.002821
      0.96233      4.46688      3.87760         0.000906      0.000084      0.000348
      4.71515     -0.16537      4.35616        -0.000881     -0.000002      0.000647
     -2.19830      5.48802      8.19854         0.000796      0.000340      0.001060
      1.90106      3.13169      7.83332        -0.000380     -0.000629      0.000335
     -1.63743      5.02617      2.53925        -0.000286      0.001687      0.001835
     -0.72038      3.98214     10.27805         0.000636      0.001235     -0.000117
      5.17749      2.42076      0.22841         0.004044      0.002431     -0.001994
      1.88202      2.78292     10.51558        -0.000027      0.000153      0.000142
      2.90766      0.19658      8.56126         0.000151      0.001077      0.000805
      2.20288      6.66928      1.56893        -0.000929      0.000118     -0.000194
      0.82604      4.22440      0.88173         0.000282     -0.000419      0.000358
      4.68708      2.64661      4.35469         0.000020      0.000244     -0.000707
      2.06796      4.85029      2.28575        -0.000192     -0.000859     -0.000596
      1.12034      4.65796     10.93846        -0.000229      0.000103      0.001371
     -0.44893      5.72139      0.76029         0.000064     -0.000314      0.000632
      4.70169      4.24666      0.56115         0.000359     -0.000514      0.000531
     -0.06483      2.05712     10.21555         0.000200      0.000133      0.000350
      4.43019     -0.15912      9.77075        -0.000280     -0.000151      0.000325
      0.33227     -0.00670      5.98948        -0.000372      0.000163      0.000074
      0.52667      5.75346      6.59302         0.000161     -0.000008     -0.000264
      5.17346      7.19827      0.68620         0.000224     -0.000358      0.000423
      2.38312      1.03362      0.08691         0.001116      0.000884      0.000228
     -0.11815      2.49783      1.18797         0.000700     -0.000624      0.001112
 -----------------------------------------------------------------------------------
    total drift:                                0.005038      0.005693      0.004937
```

Strain 4 reversed is ε₄ = −1.5%.

```
point 1
DAV:  13    -0.584999856967E+03   -0.58822E-06   -0.10246E-05  4176   0.367E-02
   1 F= -.58499986E+03 E0= -.58499986E+03  d E =-.107491E-13
  in kB      -3.19079    -5.22143    -4.79264    -1.85935     8.98628     0.67762
  largest force 454.2 meV/Å
point 2
DAV:  10    -0.585025100520E+03    0.88807E-06   -0.75598E-06  3816   0.371E-02
   1 F= -.58502510E+03 E0= -.58502510E+03  d E =-.477597E-13
  in kB      -3.17782    -3.60768    -3.44607    -0.23088     1.28587     0.11288
  largest force 79.4 meV/Å
point 3
DAV:  12    -0.585024597036E+03   -0.22557E-05   -0.18028E-06  2816   0.212E-02
   1 F= -.58502460E+03 E0= -.58502460E+03  d E =-.167802E-82
  in kB      -3.29463    -3.54044    -2.90969     0.04396     0.92615    -0.00240
  largest force 54.5 meV/Å
point 4
DAV:  12    -0.585026450626E+03   -0.26731E-05   -0.14412E-06  2800   0.160E-02
   1 F= -.58502645E+03 E0= -.58502645E+03  d E =-.773598E-77
  in kB      -3.11015    -3.51876    -3.33035    -0.17894     1.31162     0.03295
  largest force 13.4 meV/Å
point 5
DAV:  14    -0.585026919930E+03   -0.29759E-07   -0.54393E-07  2472   0.812E-03
   1 F= -.58502692E+03 E0= -.58502692E+03  d E =-.132064E-75
  in kB      -3.18447    -3.66058    -3.46039    -0.17817     1.32757     0.01260
  largest force 27.4 meV/Å
point 6
DAV:  14    -0.585026849335E+03   -0.38548E-07   -0.52536E-07  2464   0.862E-03
   1 F= -.58502685E+03 E0= -.58502685E+03  d E =-.251888E-74
  in kB      -3.41268    -3.91122    -3.56425    -0.20091     1.27751     0.02618
  largest force 15.9 meV/Å
point 7
DAV:  14    -0.585027184060E+03   -0.32618E-07   -0.53847E-07  2432   0.613E-03
   1 F= -.58502718E+03 E0= -.58502718E+03  d E =-.407648E-75
  in kB      -3.30372    -3.70153    -3.42742    -0.17469     1.20245     0.13458
  largest force 8.9 meV/Å
point 8
DAV:  14    -0.585027149063E+03   -0.65396E-07   -0.69018E-07  2432   0.750E-03
   1 F= -.58502715E+03 E0= -.58502715E+03  d E =-.528217E-76
  in kB      -3.15422    -3.55432    -3.29239    -0.18722     1.22070     0.08964
  largest force 9.4 meV/Å
point 9
DAV:  14    -0.585027273825E+03   -0.35594E-07   -0.45187E-07  2432   0.554E-03
   1 F= -.58502727E+03 E0= -.58502727E+03  d E =-.763186E-75
  in kB      -3.18742    -3.60550    -3.38223    -0.16458     1.22032     0.08436
  largest force 4.7 meV/Å
point 10
DAV:  14    -0.585027274110E+03   -0.29904E-08   -0.30960E-08  2168   0.142E-03
   1 F= -.58502727E+03 E0= -.58502727E+03  d E =-.875832E-75
  in kB      -3.19124    -3.60941    -3.38523    -0.16469     1.22031     0.08444
  largest force 3.4 meV/Å
```

The last point's cell, positions and forces are:

```
  volume of cell :      759.03
      direct lattice vectors                 reciprocal lattice vectors
     8.502990900 -0.001715300  0.000456200     0.117614101  0.048290038  0.024545507
    -3.237361800  7.916124900 -0.061541800     0.000024165  0.126531363  0.025346113
    -1.428358000 -2.262274200 11.294952900    -0.000004619  0.000687470  0.088672229

 POSITION                                       TOTAL-FORCE (eV/Angst)
 -----------------------------------------------------------------------------------
      3.01189      0.79085      7.87480        -0.000758     -0.000084     -0.000008
     -0.03243     -0.49068      9.25657         0.000443      0.000115     -0.000442
      7.10951      0.64403      2.34250        -0.000051     -0.000279      0.001404
      2.47544     -0.27551      2.30561         0.000325     -0.000088      0.000605
      2.56165      5.63491      9.21479         0.000679     -0.000532     -0.000360
      4.76875      3.41656     10.19582        -0.000061      0.000012     -0.000035
      4.29251      5.14395      2.76684        -0.000318      0.001012     -0.001262
      2.02499      0.11108      9.00514        -0.000263      0.000044      0.000210
      2.22034      2.69600      9.56515        -0.000044      0.000042     -0.000053
     -1.11617      4.23395      9.43645         0.000058      0.000312     -0.000198
      5.72709      2.04837      0.86802         0.000296     -0.000231      0.000421
      1.38943      7.20605      1.66805        -0.000595      0.000828      0.000218
      2.72844      2.88798      6.85330        -0.000031     -0.001399      0.000673
      1.08028      3.13866      4.17788        -0.000301     -0.000969      0.000123
     -2.08414      1.06655      8.28980         0.000185     -0.000498     -0.000697
     -3.37937      5.06272      8.36775        -0.000461      0.000594      0.000339
      5.95700     -0.37128      4.25289        -0.000102     -0.000100      0.000797
     -1.67145      5.50951      3.57085         0.000310      0.001413     -0.002094
      7.26880      0.82025      1.38267        -0.000389     -0.000244     -0.001072
      0.57691      0.06029      9.78656        -0.000132     -0.000985      0.000434
      1.64661      5.76306      9.52669        -0.001137      0.001002     -0.000727
     -0.30330      7.59445      1.38670        -0.000046      0.000317      0.000022
      3.93177      4.39398      2.27365         0.000440     -0.001099      0.001429
      4.74805      3.31682     11.17637         0.000021      0.000263      0.000664
      4.76835      3.88011      8.57470        -0.000754      0.001193      0.000291
      5.87859      0.48451      7.35662        -0.002809     -0.001207      0.001593
     -1.14263      6.62354      3.78455        -0.000761      0.000069     -0.000001
      3.26520      6.43772      4.37302        -0.000372     -0.001246     -0.000359
      3.27344      1.76506      6.62405        -0.000302      0.000038      0.000176
      1.88226      2.39197      3.60133         0.001397     -0.000489      0.000379
      6.67876      0.63976      3.95503         0.001114      0.000318      0.000634
     -2.22991      4.89193      4.49404        -0.000743      0.000044      0.001158
      3.02088      3.85961      6.14338         0.000605      0.000572     -0.000768
      0.37237      2.77727      5.11953        -0.001337      0.000132      0.000755
     -1.01355      1.70702      8.15994         0.000905     -0.000322     -0.002327
      4.27445      5.99826      8.43971         0.000648      0.000001      0.000512
      5.91872      1.01527      9.47616         0.001188      0.001224      0.001174
      0.96562      4.36716      3.78918        -0.000929      0.000559      0.001015
      4.73111     -0.22353      4.37484        -0.000022      0.000610      0.001533
     -2.19149      5.33486      8.10082         0.000736     -0.001789     -0.001733
      1.89401      2.98890      7.78170         0.000246      0.001882     -0.000323
     -1.64618      5.00831      2.40693         0.000899     -0.000922      0.001472
     -0.72371      3.83556     10.23003         0.000135     -0.000387      0.000036
      5.16296      2.45959      0.19580        -0.000831      0.000110      0.000050
      1.87632      2.63487     10.47710        -0.000173     -0.000388     -0.000601
      2.92101      0.06716      8.56111        -0.000646      0.000073     -0.001156
      2.17726      6.65365      1.48975         0.000095     -0.000966     -0.000096
      0.79115      4.22347      0.78972         0.000198      0.000138     -0.000041
      4.67369      2.58880      4.27299         0.000123      0.000051     -0.000280
      2.04083      4.82466      2.19160        -0.000044      0.000538      0.000078
      1.11041      4.51121     10.89320        -0.000193      0.000097     -0.000145
     -0.45920      5.74774      0.66640         0.000148      0.000079     -0.000149
      4.70357      4.29692      0.50566        -0.000187     -0.000592     -0.000579
     -0.06436      1.90267     10.17568         0.000497      0.000275     -0.000781
      4.42960     -0.31040      9.78519         0.000524     -0.000588     -0.000490
      0.36054     -0.11357      6.01319         0.000854     -0.000324      0.000512
      0.55340      5.64033      6.49486         0.000141      0.000294     -0.000642
      5.15309      7.22617      0.58949         0.001284      0.000732     -0.001159
      2.37863      1.05841      0.07309         0.000390      0.000815      0.000969
     -0.15544      2.50517      1.14210        -0.000094     -0.000067     -0.001098
 -----------------------------------------------------------------------------------
    total drift:                               -0.001330     -0.001789     -0.014242
```

Strain 5 is ε₅ = 1.5%.

```
point 1
DAV:  13    -0.584999304680E+03   -0.24174E-06   -0.23305E-05  5168   0.578E-02
   1 F= -.58499930E+03 E0= -.58499930E+03  d E =-.546619E-14
  in kB       1.16142    -1.35850     1.84380     0.31729    -0.66646    -8.88933
  largest force 560.7 meV/Å
point 2
DAV:  11    -0.585023554127E+03   -0.11567E-05   -0.49769E-06  3472   0.269E-02
   1 F= -.58502355E+03 E0= -.58502355E+03  d E =-.122997E-16
  in kB      -3.46776    -3.13193    -2.87078     0.05969    -0.09127    -0.67524
  largest force 75.7 meV/Å
point 3
DAV:  13    -0.585014398156E+03   -0.86793E-06   -0.22936E-06  2968   0.168E-02
   1 F= -.58501440E+03 E0= -.58501440E+03  d E =-.809822E-13
  in kB      -4.19276    -2.95546    -3.48430     0.01140     0.19911     0.74073
  largest force 169.1 meV/Å
point 4
DAV:  12    -0.585027170407E+03   -0.91358E-06   -0.22122E-06  2976   0.284E-02
   1 F= -.58502717E+03 E0= -.58502717E+03  d E =-.160398E-99
  in kB      -2.79685    -2.33967    -2.54609     0.14082    -0.04539    -1.02496
  largest force 53.8 meV/Å
point 5
DAV:  14    -0.585027003374E+03    0.98225E-08   -0.39887E-07  2544   0.715E-03
   1 F= -.58502700E+03 E0= -.58502700E+03  d E =-.446072E-90
  in kB      -2.95465    -2.48739    -2.65929     0.11924    -0.03707    -0.99378
  largest force 15.1 meV/Å
point 6
DAV:  14    -0.585027440319E+03    0.52394E-07   -0.52219E-07  2456   0.586E-03
   1 F= -.58502744E+03 E0= -.58502744E+03  d E =-.769038E-85
  in kB      -3.17826    -2.73429    -2.68731     0.08281    -0.01273    -0.89030
  largest force 16.3 meV/Å
point 7
DAV:  14    -0.585027317775E+03    0.80472E-08   -0.46583E-07  2440   0.654E-03
   1 F= -.58502732E+03 E0= -.58502732E+03  d E =-.220668E-80
  in kB      -3.15599    -2.64726    -2.71222     0.12562    -0.02597    -0.91535
  largest force 11.2 meV/Å
point 8
DAV:  14    -0.585027508618E+03   -0.67485E-07   -0.42303E-07  2440   0.527E-03
   1 F= -.58502751E+03 E0= -.58502751E+03  d E =-.120389E-79
  in kB      -3.12019    -2.64582    -2.72110     0.11917    -0.03391    -0.93153
  largest force 6.4 meV/Å
point 9
DAV:  14    -0.585027468238E+03   -0.93016E-07   -0.46913E-07  2400   0.645E-03
   1 F= -.58502747E+03 E0= -.58502747E+03  d E =-.367286E-80
  in kB      -3.18698    -2.69742    -2.69882     0.11703    -0.01598    -0.91598
  largest force 8.2 meV/Å
point 10
DAV:  14    -0.585027531388E+03   -0.36242E-07   -0.28681E-07  2352   0.518E-03
   1 F= -.58502753E+03 E0= -.58502753E+03  d E =-.165536E-79
  in kB      -3.13597    -2.67990    -2.70900     0.12148    -0.02036    -0.91990
  largest force 3.0 meV/Å
point 11
DAV:  14    -0.585027531673E+03    0.11059E-08   -0.26131E-08  2064   0.126E-03
   1 F= -.58502753E+03 E0= -.58502753E+03  d E =-.195656E-79
  in kB      -3.14290    -2.68771    -2.71672     0.12221    -0.02044    -0.91915
  largest force 1.9 meV/Å
```

The last point's cell, positions and forces are:

```
  volume of cell :      759.03
      direct lattice vectors                 reciprocal lattice vectors
     8.502994200 -0.001712000  0.064215800     0.117439333  0.048105947  0.023302537
    -3.237378100  7.916108600 -0.026451200    -0.000158822  0.126341268  0.024398319
    -1.343768300 -2.177684500 11.267907600    -0.000669660  0.000022428  0.088672095

 POSITION                                       TOTAL-FORCE (eV/Angst)
 -----------------------------------------------------------------------------------
      3.07873      0.85406      7.88066         0.000080      0.000134      0.000042
      0.03392     -0.39914      9.25737        -0.000108     -0.000113     -0.000039
      7.11104      0.64018      2.37461         0.000023      0.000133      0.000048
      2.48950     -0.28262      2.32235         0.000003     -0.000048     -0.000142
      2.64503      5.72553      9.25240        -0.000047     -0.000061     -0.000169
      4.87865      3.47942     10.27283        -0.000213     -0.000110      0.000213
      4.31637      5.16242      2.80449        -0.000014      0.000278      0.000071
      2.09250      0.18159      9.01217         0.000182      0.000281      0.000278
      2.31495      2.77312      9.59922        -0.000177     -0.000241      0.000037
     -1.03483      4.31234      9.46804        -0.000188      0.000040     -0.000016
      5.73958      2.02215      0.90514         0.000308      0.000005      0.000135
      1.39627      7.21045      1.71917        -0.000170      0.000229     -0.000002
      2.78146      2.95104      6.88322         0.000027     -0.000111      0.000105
      1.08821      3.17529      4.24099         0.000504     -0.000397     -0.000536
     -2.00844      1.16089      8.28494         0.000282      0.000183     -0.000194
     -3.32061      5.14344      8.39224         0.000358      0.000621     -0.000030
      5.98189     -0.34432      4.28821         0.000086     -0.000098      0.000232
     -1.65273      5.52411      3.63068         0.000167      0.000708      0.000105
      7.27826      0.82033      1.41647        -0.000243     -0.000267     -0.000727
      0.64735      0.14558      9.78841        -0.000229      0.000128      0.000474
      1.72709      5.84332      9.56148         0.000006     -0.000048      0.000482
     -0.29535      7.58693      1.43502         0.000215      0.001157      0.000850
      3.94724      4.40314      2.33228         0.000112     -0.001078     -0.000669
      4.84527      3.38562     11.25300         0.000595      0.000108     -0.000000
      4.80496      3.96634      8.65053        -0.001019     -0.000398      0.000479
      5.95157      0.58919      7.40924         0.001071     -0.001177     -0.000730
     -1.11668      6.63687      3.83362        -0.000832     -0.000960     -0.000344
      3.28280      6.46229      4.44532         0.000169      0.000959      0.000011
      3.32137      1.82743      6.64151        -0.000807     -0.000098      0.000163
      1.88217      2.42185      3.66185        -0.000516     -0.000334      0.001377
      6.71006      0.66185      3.98760        -0.000904     -0.000158     -0.000510
     -2.20751      4.91540      4.56073         0.000481     -0.000558     -0.000234
      3.06883      3.92479      6.17466         0.001214     -0.000813     -0.000157
      0.38740      2.82325      5.19164         0.000720      0.001712     -0.000053
     -0.93572      1.79701      8.16294        -0.000006      0.000116     -0.000023
     -4.15849      6.09266      8.44750         0.001344      0.001032      0.000526
      5.98990      1.09838      9.53299        -0.000985      0.001151     -0.000369
      0.97545      4.40180      3.84645        -0.000192     -0.001132     -0.001022
      4.75652     -0.18755      4.40922        -0.000205     -0.000525      0.000103
     -2.12388      5.40191      8.15361         0.000424     -0.001312      0.000040
      1.95816      3.04874      7.82107        -0.000000      0.000702     -0.000576
     -1.63852      5.01481      2.46926         0.000651      0.001101      0.000528
     -0.63644      3.90963     10.25659        -0.000217      0.000597      0.000368
      5.16082      2.43630      0.24648        -0.000849      0.000471     -0.000188
      1.96950      2.71070     10.51049        -0.000387      0.000669     -0.000549
      2.99001      0.13333      8.57200        -0.000545     -0.000235     -0.000334
      2.18925      6.66295      1.54743         0.000578     -0.001674      0.000250
      0.81261      4.22712      0.84753        -0.000581     -0.000420     -0.000243
      4.71397      2.61880      4.31344         0.000486      0.000302     -0.000172
      2.05694      4.83573      2.25023         0.000062     -0.000876      0.000026
      1.19980      4.58634     10.92177         0.000012     -0.000230      0.000283
     -0.45479      5.73563      0.73183        -0.000000      0.000402      0.000526
      4.70639      4.27168      0.56127        -0.000063      0.000144      0.000194
      0.02298      1.98569     10.19521        -0.000095      0.000326     -0.000028
      4.49578     -0.23461      9.79506        -0.000054      0.000206      0.000345
      0.38836     -0.07384      6.00272        -0.000240      0.000010      0.000088
      0.59278      5.68537      6.55394         0.000287     -0.000626     -0.000013
      5.16125      7.21893      0.66968         0.000435      0.000025     -0.000730
      2.37662      1.05160      0.09282         0.000156      0.000944      0.000775
     -0.14058      2.50687      1.16355        -0.001153     -0.000773     -0.000355
 -----------------------------------------------------------------------------------
    total drift:                                0.003383     -0.010387      0.004651
```

Strain 5 reversed is ε₅ = −1.5%.

```
point 1
DAV:  13    -0.585000254562E+03   -0.20891E-05   -0.19326E-05  4640   0.346E-02
   1 F= -.58500025E+03 E0= -.58500025E+03  d E =-.914834E-29
  in kB      -6.80292    -4.40892    -7.54544    -0.28934     0.67111     8.87351
  largest force 523.9 meV/Å
point 2
DAV:  11    -0.585024003263E+03   -0.17293E-05   -0.11193E-05  3944   0.333E-02
   1 F= -.58502400E+03 E0= -.58502400E+03  d E =-.109768E-14
  in kB      -3.76569    -4.39930    -3.86490    -0.20580     0.17615     0.75060
  largest force 86.5 meV/Å
point 3
DAV:  12    -0.585018874669E+03   -0.24462E-05   -0.17972E-06  2928   0.249E-02
   1 F= -.58501887E+03 E0= -.58501887E+03  d E =-.292352E-15
  in kB      -1.59984    -2.39448    -2.31689     0.05248    -0.21145    -0.41899
  largest force 200.6 meV/Å
point 4
DAV:  11    -0.585027479469E+03   -0.21512E-05   -0.25643E-06  3008   0.243E-02
   1 F= -.58502748E+03 E0= -.58502748E+03  d E =-.217718E-95
  in kB      -2.75708    -3.03216    -3.15515     0.03265     0.02511     0.96673
  largest force 51.4 meV/Å
point 5
DAV:  14    -0.585027363837E+03   -0.12835E-07   -0.58174E-07  2456   0.720E-03
   1 F= -.58502736E+03 E0= -.58502736E+03  d E =-.214443E-90
  in kB      -3.05894    -3.38883    -3.50636    -0.12533    -0.02769     1.23669
  largest force 48.6 meV/Å
point 6
DAV:  14    -0.585027927532E+03   -0.25590E-07   -0.58761E-07  2432   0.787E-03
   1 F= -.58502793E+03 E0= -.58502793E+03  d E =-.985378E-83
  in kB      -3.02777    -3.40233    -3.50517    -0.04952     0.00783     1.12978
  largest force 14.6 meV/Å
point 7
DAV:  14    -0.585027827350E+03   -0.11096E-06   -0.54362E-07  2432   0.663E-03
   1 F= -.58502783E+03 E0= -.58502783E+03  d E =-.110395E-78
  in kB      -3.08653    -3.48044    -3.41848    -0.02534     0.02889     1.06090
  largest force 14.7 meV/Å
point 8
DAV:  14    -0.585027961819E+03   -0.54941E-07   -0.31022E-07  2432   0.619E-03
   1 F= -.58502796E+03 E0= -.58502796E+03  d E =-.468387E-77
  in kB      -3.01818    -3.41104    -3.44712    -0.02226     0.04042     1.08310
  largest force 5.0 meV/Å
point 9
DAV:  14    -0.585027943130E+03   -0.28303E-07   -0.30101E-07  2320   0.551E-03
   1 F= -.58502794E+03 E0= -.58502794E+03  d E =-.509161E-76
  in kB      -3.05997    -3.44714    -3.51037    -0.04674     0.02343     1.10346
  largest force 5.2 meV/Å
point 10
DAV:  14    -0.585027943244E+03   -0.38126E-08   -0.25124E-08  2120   0.135E-03
   1 F= -.58502794E+03 E0= -.58502794E+03  d E =-.313366E-75
  in kB      -3.06864    -3.45649    -3.51902    -0.04609     0.02313     1.10319
  largest force 3.9 meV/Å
```

The last point's cell, positions and forces are:

```
  volume of cell :      759.03
      direct lattice vectors                 reciprocal lattice vectors
     8.502987600 -0.001712000 -0.063329000     0.117802102  0.048105947  0.025066848
    -3.237345500  7.916108600  0.022109200     0.000207155  0.126341268  0.024398681
    -1.512947700 -2.177684500 11.289333000     0.000660421  0.000022428  0.088672025

 POSITION                                       TOTAL-FORCE (eV/Angst)
 -----------------------------------------------------------------------------------
      2.92551      0.86347      7.86553         0.000411      0.000154      0.000177
     -0.11567     -0.40911      9.25488        -0.000519      0.000120      0.000411
      7.12213      0.63053      2.28402         0.000226      0.000122      0.000022
      2.48815     -0.32345      2.28525         0.000207      0.000180     -0.000622
      2.48808      5.71266      9.23814        -0.000079     -0.000107      0.000378
      4.67891      3.48790     10.19218         0.000017      0.000371      0.000180
      4.32679      5.12360      2.76345        -0.001313     -0.001132     -0.002774
      1.94570      0.18134      8.99886         0.000396     -0.000016     -0.000170
      2.13244      2.76683      9.56843        -0.000122      0.000193      0.000607
     -1.20721      4.30107      9.46228         0.001031      0.000018     -0.000722
      5.74128      2.02580      0.84402         0.000068     -0.000471      0.000731
      1.39675      7.20449      1.68200         0.000232     -0.000149     -0.000316
      2.66912      2.96936      6.86309        -0.000087     -0.000479      0.000492
      1.03905      3.20504      4.21466        -0.000249     -0.000024      0.000321
     -2.16000      1.13943      8.29941        -0.000805     -0.002658      0.001214
     -3.45202      5.14131      8.43129        -0.001784      0.000049      0.000437
      5.91623     -0.34028      4.18104        -0.000468     -0.000252     -0.000009
     -1.70943      5.54665      3.63021         0.000768     -0.000024     -0.001138
      7.29773      0.80624      1.32730         0.000606     -0.000149      0.000086
      0.49387      0.13806      9.78829         0.000805      0.000245     -0.000467
      1.57240      5.84158      9.54768         0.000212     -0.000673     -0.000167
     -0.29030      7.56287      1.44680        -0.000548     -0.000450      0.000720
      3.94132      4.38085      2.27870         0.001817      0.000444      0.002356
      4.66385      3.38079     11.17217        -0.000202     -0.000433     -0.000744
      4.70406      3.95639      8.57438         0.001137     -0.001150      0.000536
      5.79548      0.55650      7.30683         0.002289      0.001559     -0.001429
     -1.21941      6.68299      3.82768        -0.000054     -0.001896     -0.000457
      3.23524      6.47231      4.36745         0.001428      0.000102      0.000661
      3.20205      1.84090      6.63004         0.000690      0.000623      0.000150
      1.84001      2.44406      3.65506        -0.001233      0.000251      0.000898
      6.62544      0.67964      3.88231        -0.000753      0.000861     -0.000914
     -2.27225      4.94033      4.55893         0.000107     -0.000735     -0.000816
      2.97086      3.93913      6.15574        -0.001280      0.000457      0.001144
      0.30640      2.85594      5.14253         0.001945      0.000766     -0.001317
     -1.09115      1.77954      8.16266        -0.001524      0.002128      0.000896
      4.19947      6.07307      8.45276        -0.000998      0.000445      0.000814
      5.85056      1.08856      9.42648         0.001274     -0.001955      0.001873
      0.95415      4.43414      3.82277         0.000371     -0.000378      0.000014
      4.69041     -0.20160      4.32037        -0.000891     -0.000883      0.000667
     -2.26813      5.41849      8.15060         0.001253      0.001373     -0.002801
      1.83691      3.07560      7.79289         0.000764     -0.001179     -0.001322
     -1.64207      5.01508      2.48343        -0.000840      0.001953      0.002315
     -0.80984      3.90315     10.25393        -0.001126      0.000494      0.000607
      5.18066      2.44361      0.17285        -0.000223      0.000783     -0.000793
      1.79205      2.70691     10.48207         0.000731      0.000621     -0.000798
      2.83581      0.13301      8.54525        -0.002138     -0.000516      0.000670
      2.19211      6.66024      1.50609         0.000100      0.000202      0.000688
      0.80949      4.21875      0.82906        -0.000103     -0.000219     -0.000476
      4.64603      2.61659      4.31313        -0.000382     -0.000434      0.000190
      2.05629      4.84265      2.23102        -0.000036      0.000167      0.000431
      1.02849      4.58215     10.90266         0.000079      0.000150      0.000445
     -0.45245      5.72772      0.70726        -0.000616     -0.000210      0.001341
      4.70370      4.27112      0.50606         0.000407     -0.000834      0.000038
     -0.14926      1.97331     10.20004         0.001175      0.000579      0.000764
      4.36197     -0.23305      9.75344        -0.000816      0.000271     -0.000398
      0.30383     -0.04625      6.00083        -0.001581      0.000920      0.000127
      0.48538      5.70952      6.53335         0.000879     -0.000079      0.000269
      5.16493      7.20668      0.60703         0.000222      0.000266     -0.000936
      2.38583      1.03886      0.06702         0.000339      0.000222     -0.000453
     -0.13114      2.49529      1.16926        -0.001212      0.000396     -0.003632
 -----------------------------------------------------------------------------------
    total drift:                                0.000337      0.000728     -0.001668
```

Strain 6 is ε₆ = 1.5%.

```
point 1
DAV:  14    -0.584993116236E+03   -0.19980E-05   -0.11143E-06  3032   0.220E-02
   1 F= -.58499312E+03 E0= -.58499312E+03  d E =-.194900E-30
  in kB      -3.14898    -3.13469    -3.93202   -10.83995     1.88727     0.29414
  largest force 464.9 meV/Å
point 2
DAV:  10    -0.585024378599E+03   -0.79646E-06   -0.29031E-06  3144   0.285E-02
   1 F= -.58502438E+03 E0= -.58502438E+03  d E =-.331720E-17
  in kB      -3.11013    -3.20485    -2.84699    -1.73758     0.31120     0.02941
  largest force 86.1 meV/Å
point 3
DAV:  12    -0.585019355673E+03   -0.21413E-05   -0.17752E-06  2952   0.231E-02
   1 F= -.58501936E+03 E0= -.58501936E+03  d E =-.269614-101
  in kB      -3.13282    -3.19740    -2.89042    -0.90502    -0.08917     0.22883
  largest force 101.9 meV/Å
point 4
DAV:  11    -0.585025684878E+03   -0.24910E-05   -0.76049E-06  3560   0.203E-02
   1 F= -.58502568E+03 E0= -.58502568E+03  d E =-.183015E-97
  in kB      -3.13990    -3.30121    -2.70694    -1.64488     0.16420     0.08556
  largest force 42.1 meV/Å
point 5
DAV:  14    -0.585025081261E+03    0.10936E-06   -0.77021E-07  2496   0.991E-03
   1 F= -.58502508E+03 E0= -.58502508E+03  d E =-.526107E-88
  in kB      -3.23766    -3.45574    -2.69865    -1.60535     0.18362     0.14606
  largest force 34.8 meV/Å
point 6
DAV:  14    -0.585025938284E+03   -0.11823E-07   -0.57846E-07  2440   0.583E-03
   1 F= -.58502594E+03 E0= -.58502594E+03  d E =-.594377E-86
  in kB      -3.24922    -3.38283    -2.78889    -1.61657     0.16482     0.08863
  largest force 6.5 meV/Å
point 7
DAV:  14    -0.585025973520E+03    0.31243E-07   -0.56524E-07  2432   0.751E-03
   1 F= -.58502597E+03 E0= -.58502597E+03  d E =-.105800E-84
  in kB      -3.32356    -3.41055    -2.75257    -1.55137     0.15177     0.13366
  largest force 19.0 meV/Å
point 8
DAV:  14    -0.585026043278E+03   -0.13079E-06   -0.32272E-07  2392   0.464E-03
   1 F= -.58502604E+03 E0= -.58502604E+03  d E =-.152036E-84
  in kB      -3.29312    -3.39624    -2.72867    -1.56560     0.15565     0.11499
  largest force 5.2 meV/Å
point 9
DAV:  14    -0.585026043448E+03   -0.27127E-06   -0.30757E-07  2280   0.510E-03
   1 F= -.58502604E+03 E0= -.58502604E+03  d E =-.120310E-84
  in kB      -3.30232    -3.38169    -2.69530    -1.56361     0.14113     0.14611
  largest force 5.3 meV/Å
point 10
DAV:  14    -0.585026043872E+03   -0.18190E-09   -0.31033E-08  2144   0.995E-04
   1 F= -.58502604E+03 E0= -.58502604E+03  d E =-.222795E-84
  in kB      -3.29645    -3.37586    -2.68901    -1.56370     0.14088     0.14550
  largest force 5.2 meV/Å
```

The last point's cell, positions and forces are:

```
  volume of cell :      759.03
      direct lattice vectors                 reciprocal lattice vectors
     8.502978100  0.062060400  0.000443400     0.117259902  0.047226498  0.024183332
    -3.177991000  7.891828400 -0.002171000    -0.000923446  0.126348194  0.024397128
    -1.444690600 -2.188397200 11.278620300    -0.000004788  0.000022464  0.088667072

 POSITION                                       TOTAL-FORCE (eV/Angst)
 -----------------------------------------------------------------------------------
      2.99361      0.87520      7.86142        -0.000278      0.000146     -0.000178
     -0.04626     -0.40003      9.25572        -0.000240      0.000050     -0.000090
      7.11945      0.71310      2.34209        -0.000176     -0.000156     -0.000047
      2.47595     -0.27222      2.31464        -0.000060      0.000041     -0.000045
      2.60379      5.71167      9.24280         0.000370     -0.000658     -0.000167
      4.80216      3.51886     10.23787         0.000166     -0.000015     -0.000017
      4.36514      5.18358      2.77351         0.000167     -0.000769     -0.000227
      2.01163      0.19299      8.99652        -0.000161     -0.000187     -0.000230
      2.23836      2.77373      9.58081        -0.000253      0.000195     -0.000314
     -1.10359      4.29839      9.46968         0.000250      0.000079      0.000232
      5.76125      2.03783      0.85581        -0.001348     -0.003824      0.002818
      1.44675      7.21825      1.70075        -0.000344     -0.001558     -0.000847
      2.74722      2.97803      6.87433        -0.000426     -0.000689      0.000654
      1.11857      3.20141      4.21176         0.001877     -0.001389      0.000258
     -2.09185      1.13663      8.29793        -0.001414     -0.000370      0.000733
     -3.34915      5.11624      8.41454        -0.000464      0.001373      0.000202
      5.95581     -0.30230      4.23421        -0.000609     -0.001584      0.000264
     -1.63552      5.53193      3.64176         0.000199     -0.001133     -0.000400
      7.28631      0.89474      1.38406         0.000730     -0.000088      0.000137
      0.57092      0.14344      9.78380         0.000274     -0.000100     -0.000184
      1.68554      5.83801      9.54604        -0.001327      0.000154     -0.000072
     -0.24650      7.57157      1.45247         0.000144     -0.000518      0.000141
      3.99799      4.42246      2.30273         0.000508      0.000242     -0.000209
      4.77351      3.41749     11.21780        -0.000257     -0.000208      0.000033
      4.78780      4.00001      8.61632         0.001144     -0.000550     -0.000404
      5.87626      0.62497      7.35631         0.000453     -0.000888     -0.000454
     -1.12287      6.65676      3.84327         0.000037      0.001125     -0.000232
      3.32445      6.48310      4.40543         0.001639      0.001199      0.000985
      3.27469      1.84991      6.63050         0.000937      0.000608     -0.000711
      1.92027      2.45057      3.64006        -0.002265      0.001502     -0.000951
      6.67797      0.71274      3.94463        -0.000324      0.000969     -0.000581
     -2.18580      4.91862      4.57196         0.000543     -0.000218      0.001043
      3.05206      3.95282      6.17475        -0.000192      0.001325      0.000582
      0.39918      2.84250      5.14612        -0.000818     -0.001683      0.000440
     -1.02876      1.78914      8.17717         0.000697      0.000459     -0.000711
     -4.18978      6.06040      8.49074        -0.001434     -0.001040     -0.000523
      5.90832      1.12668      9.48236         0.000132      0.000281      0.001385
      1.01822      4.43157      3.82608         0.000426      0.001281      0.002139
      4.72982     -0.15383      4.35613         0.000142     -0.000398     -0.000788
     -2.15883      5.37954      8.14802         0.000011      0.000347      0.001161
      1.91709      3.08015      7.80652        -0.000135     -0.000746     -0.000818
     -1.60224      5.01665      2.48460         0.000163     -0.000267     -0.000282
     -0.70541      3.90355     10.26282        -0.000368     -0.000228     -0.000684
      5.18715      2.46416      0.19978         0.000529      0.003820     -0.003437
      1.89936      2.71274     10.49466        -0.000092      0.000057      0.000371
      2.90337      0.14719      8.54453        -0.000962      0.000058     -0.000387
      2.24383      6.67802      1.52153         0.000971      0.002151      0.001388
      0.84630      4.22403      0.84372         0.000461      0.000253      0.000799
      4.72169      2.66838      4.32630        -0.000543      0.000314     -0.000486
      2.10695      4.85079      2.22710         0.001250      0.001526      0.000063
      1.13303      4.58872     10.90470         0.000015      0.000146      0.000843
     -0.42071      5.73123      0.73500        -0.000344     -0.000705     -0.000850
      4.75229      4.30080      0.52873         0.000062      0.000014      0.000050
     -0.04958      1.98066     10.20204        -0.000321     -0.000549      0.000587
      4.42182     -0.20884      9.75858        -0.000834     -0.000302     -0.000205
      0.33665     -0.04875      6.01699         0.000702      0.000288      0.000236
      0.57736      5.70789      6.53067        -0.000340     -0.000005      0.000043
      5.20333      7.26042      0.64264         0.000459     -0.000473     -0.000436
      2.38521      1.06207      0.08192         0.000478      0.000293     -0.000286
     -0.11745      2.50916      1.17597         0.000392      0.001000     -0.001331
 -----------------------------------------------------------------------------------
    total drift:                               -0.006245      0.002788      0.000252
```

Strain 6 reversed is ε₆ = −1.5%.

```
point 1
DAV:  14    -0.584993341005E+03   -0.25175E-05   -0.11420E-05  3952   0.288E-02
   1 F= -.58499334E+03 E0= -.58499334E+03  d E =-.618250E-22
  in kB      -2.93384    -2.73703    -2.56407    10.83814    -1.85560    -0.31283
  largest force 492.2 meV/Å
point 2
DAV:  12    -0.585023127180E+03   -0.77082E-06   -0.13529E-06  2872   0.175E-02
   1 F= -.58502313E+03 E0= -.58502313E+03  d E =-.574400E-30
  in kB      -3.05195    -2.88668    -3.45783     1.57218    -0.10111    -0.31635
  largest force 76.9 meV/Å
point 3
DAV:  13    -0.585014934727E+03   -0.49293E-06   -0.19250E-06  2920   0.181E-02
   1 F= -.58501493E+03 E0= -.58501493E+03  d E =-.660211E-18
  in kB      -2.65441    -2.38068    -3.66383     0.30964     0.14030     0.37788
  largest force 164.3 meV/Å
point 4
DAV:  11    -0.585025673608E+03   -0.21322E-05   -0.23435E-06  3040   0.204E-02
   1 F= -.58502567E+03 E0= -.58502567E+03  d E =-.127709E-12
  in kB      -2.69533    -2.63482    -3.27927     1.70825    -0.15215    -0.07048
  largest force 44.2 meV/Å
point 5
DAV:  14    -0.585025512102E+03    0.22819E-06   -0.55600E-07  2432   0.830E-03
   1 F= -.58502551E+03 E0= -.58502551E+03  d E =-.206697E-89
  in kB      -2.76233    -2.67774    -3.32006     1.68675    -0.12077     0.04134
  largest force 22.4 meV/Å
point 6
DAV:  14    -0.585025935114E+03    0.31359E-08   -0.37875E-07  2432   0.582E-03
   1 F= -.58502594E+03 E0= -.58502594E+03  d E =-.112088E-80
  in kB      -2.76825    -2.65665    -3.37339     1.62800    -0.16185    -0.02490
  largest force 6.4 meV/Å
point 7
DAV:  14    -0.585025761182E+03   -0.29686E-08   -0.45103E-07  2432   0.553E-03
   1 F= -.58502576E+03 E0= -.58502576E+03  d E =-.773483E-80
  in kB      -2.91745    -2.75138    -3.40557     1.59423    -0.13985    -0.03668
  largest force 13.4 meV/Å
point 8
DAV:  14    -0.585025950979E+03   -0.16876E-06   -0.39792E-07  2424   0.691E-03
   1 F= -.58502595E+03 E0= -.58502595E+03  d E =-.204571E-78
  in kB      -2.81954    -2.68555    -3.41268     1.61070    -0.15341     0.00290
  largest force 3.7 meV/Å
point 9
DAV:  14    -0.585025925925E+03   -0.15939E-06   -0.36448E-07  2368   0.587E-03
   1 F= -.58502593E+03 E0= -.58502593E+03  d E =-.633896E-78
  in kB      -2.85645    -2.72850    -3.41573     1.62634    -0.15679    -0.02792
  largest force 6.6 meV/Å
point 10
DAV:  14    -0.585025956560E+03   -0.12803E-06   -0.24466E-07  2272   0.666E-03
   1 F= -.58502596E+03 E0= -.58502596E+03  d E =-.407742E-78
  in kB      -2.83917    -2.69013    -3.41748     1.61119    -0.15541    -0.00379
  largest force 2.8 meV/Å
point 11
DAV:  14    -0.585025956739E+03   -0.40964E-08   -0.26610E-08  2048   0.112E-03
   1 F= -.58502596E+03 E0= -.58502596E+03  d E =-.509121E-78
  in kB      -2.83593    -2.68673    -3.41484     1.61134    -0.15546    -0.00374
  largest force 1.9 meV/Å
```

The last point's cell, positions and forces are:

```
  volume of cell :      759.03
      direct lattice vectors                 reciprocal lattice vectors
     8.503003700 -0.065484400  0.000443400     0.117981533  0.048990809  0.024183332
    -3.296732600  7.940388800 -0.002171000     0.000971779  0.126348556  0.024397127
    -1.412025400 -2.166971800 11.278620300    -0.000004451  0.000022395  0.088667072

 POSITION                                       TOTAL-FORCE (eV/Angst)
 -----------------------------------------------------------------------------------
      3.01012      0.84132      7.88408        -0.000030     -0.000067     -0.000184
     -0.03386     -0.40860      9.25809        -0.000024     -0.000061      0.000151
      7.11474      0.55501      2.31655         0.000021     -0.000039     -0.000052
      2.50164     -0.33208      2.29453         0.000145      0.000005      0.000086
      2.52839      5.72574      9.25356         0.000117     -0.000071     -0.000065
      4.75682      3.44796     10.22658         0.000020     -0.000068     -0.000083
      4.27523      5.10694      2.78810        -0.000290     -0.000343      0.000174
      2.02542      0.17065      9.01487        -0.000105      0.000042      0.000069
      2.20481      2.77123      9.58484         0.000357      0.000022      0.000089
     -1.14083      4.32003      9.46270        -0.000001      0.000049     -0.000062
      5.72673      2.02206      0.89291        -0.000435      0.000173     -0.000342
      1.34637      7.19521      1.70740         0.000022     -0.000020     -0.000048
      2.70533      2.94038      6.87011         0.000020      0.000043     -0.000517
      1.01030      3.17711      4.24258         0.000284      0.000370      0.000076
     -2.07605      1.16371      8.28519         0.000313     -0.000156      0.000072
     -3.42473      5.16997      8.40880        -0.000616     -0.000599      0.000171
      5.94366     -0.38383      4.23682         0.000298     -0.000171     -0.000175
     -1.72515      5.53887      3.62009        -0.000484      0.000209     -0.000042
      7.29140      0.72876      1.35967         0.000024     -0.000037      0.000355
      0.57116      0.14116      9.79405        -0.000098     -0.000101     -0.000170
      1.61251      5.84626      9.56679        -0.000202     -0.000662     -0.000094
     -0.33829      7.58032      1.43146         0.000043     -0.000082      0.000325
      3.89176      4.36115      2.30637         0.000071     -0.000268      0.000171
      4.73595      3.34667     11.20669         0.000052      0.000170     -0.000436
      4.71658      3.92515      8.60931         0.001603     -0.000460     -0.000773
      5.87363      0.52257      7.35645         0.000593     -0.000236      0.000149
     -1.21532      6.66512      3.82005        -0.000146     -0.000366      0.000256
      3.19493      6.44998      4.40960         0.000246      0.000028      0.000116
      3.25004      1.81607      6.64017         0.000493      0.000154     -0.001118
      1.80421      2.41356      3.67618        -0.000452     -0.000016     -0.000379
      6.65860      0.62670      3.92437        -0.000140      0.000342     -0.000067
     -2.28875      4.93400      4.54847        -0.000445     -0.000161     -0.000570
      2.99098      3.90850      6.15365        -0.000219      0.000450      0.001394
      0.29713      2.83542      5.18775         0.000682      0.000326      0.000544
     -0.99768      1.78851      8.15020        -0.000916      0.000812      0.000114
     -4.27096      6.11093      8.47513        -0.000908     -0.000222     -0.000303
      5.93129      1.05827      9.47487         0.000172     -0.000424     -0.000382
      0.91177      4.40190      3.83994        -0.000224     -0.000182      0.000105
      4.71875     -0.23597      4.37767        -0.000353     -0.000342     -0.000140
     -2.23396      5.43886      8.15239         0.000306      0.001807      0.000455
      1.87893      3.04324      7.80460        -0.000241     -0.001161     -0.000193
     -1.67664      5.01430      2.46786         0.000313     -0.000100      0.000108
     -0.74438      3.91210     10.24920         0.000057      0.000218      0.000189
      5.15392      2.41745      0.21928         0.000640     -0.000137      0.000462
      1.85783      2.70783     10.49574        -0.000050      0.000124      0.000230
      2.92105      0.11840      8.57232        -0.000145      0.000086     -0.000072
      2.13592      6.64222      1.53635         0.000207      0.000036      0.000312
      0.77301      4.22054      0.82969        -0.000055     -0.000194     -0.000070
      4.64025      2.56650      4.29864        -0.000285      0.000331     -0.000061
      2.00628      4.82105      2.24953         0.000049      0.000048     -0.000069
      1.08976      4.58159     10.92473         0.000222      0.000142     -0.000228
     -0.48775      5.73319      0.70749         0.000156     -0.000017      0.000214
      4.65301      4.24306      0.53371        -0.000164     -0.000059      0.000257
     -0.08095      1.97988     10.18976         0.000015      0.000235     -0.000165
      4.43368     -0.25917      9.78948         0.000037      0.000098     -0.000083
      0.35480     -0.07144      5.98903        -0.000233      0.000132     -0.000316
      0.50341      5.68432      6.55699         0.000146     -0.000101     -0.000211
      5.12415      7.16282      0.63403        -0.000259     -0.000291      0.000799
      2.37898      1.03018      0.07944        -0.000240      0.000408     -0.000059
     -0.15535      2.49099      1.15482         0.000035      0.000351      0.000084
 -----------------------------------------------------------------------------------
    total drift:                               -0.010679     -0.009677     -0.000560
```

### From the stresses to their changes

With a finite basis, VASP's normal stresses carry an offset, which its energies don't, and which falls as one over the volume. It can be read from any strain that changes the volume, provided that both its cells settled and stayed in the same state. Between the two signs, Simpson's rule gives the work per volume as (σ₊ + 4σ₀ + σ₋)·ε/3, and the excess of that over the rise in energy per volume, divided by the change in relative volume, is the offset.

| strain | work (MPa) | rise in energy (MPa) | change in relative volume | offset (GPa) |
| --- | --- | --- | --- | --- |
| 1 | 6.07 | 0.00 | 0.020 | 0.303 |
| 2 | 6.13 | -0.12 | 0.020 | 0.312 |
| 3 | 6.16 | 0.05 | 0.020 | 0.305 |

Their median, 0.305 GPa, times the unstrained volume over the cell's own, is taken off every normal stress from here on. The values span 0.009 GPa. That leaves the unstrained cell with a stress of -0.001 0.001 0.011 -0.001 -0.002 0.000 GPa.

Strain 1. Less the offset, the relaxed stress is 0.371 0.204 0.170 -0.014 -0.007 0.008 GPa, and the opposite strain's -0.380 -0.200 -0.172 0.012 -0.008 -0.017. Half their difference is 0.375 0.202 0.171 -0.013 0.001 0.012 GPa. From the first points, with the atoms clamped, it is 1.722 0.738 0.586 -0.016 -0.263 0.005 GPa. The atoms relaxed away from where the strain put them. Taking half the difference between the two signs, the root mean square and the largest shift of each element are, in mÅ: H 25.3 and 42.7; N 17.8 and 23.1; O 20.3 and 39.3; K 30.8 and 30.8; Zn 18.3 and 27.3; Cs 24.4 and 32.5; Au 14.5 and 17.4.

Strain 2. Less the offset, the relaxed stress is 0.207 0.386 0.177 -0.039 -0.028 0.018 GPa, and the opposite strain's -0.202 -0.383 -0.185 0.039 0.021 -0.023. Half their difference is 0.205 0.384 0.181 -0.039 -0.024 0.021 GPa. From the first points, with the atoms clamped, it is 0.733 2.258 0.582 -0.156 -0.100 0.011 GPa. The atoms relaxed away from where the strain put them. Taking half the difference between the two signs, the root mean square and the largest shift of each element are, in mÅ: H 22.0 and 38.4; N 21.0 and 31.0; O 23.4 and 42.7; K 8.6 and 8.6; Zn 17.7 and 23.1; Cs 21.0 and 22.7; Au 10.6 and 15.0.

Strain 3. Less the offset, the relaxed stress is 0.171 0.175 0.324 -0.023 -0.029 -0.027 GPa, and the opposite strain's -0.177 -0.184 -0.350 0.023 0.023 0.023. Half their difference is 0.174 0.179 0.337 -0.023 -0.026 -0.025 GPa. From the first points, with the atoms clamped, it is 0.579 0.579 1.935 -0.121 -0.311 0.044 GPa. The atoms relaxed away from where the strain put them. Taking half the difference between the two signs, the root mean square and the largest shift of each element are, in mÅ: H 22.1 and 45.9; N 19.6 and 22.6; O 20.4 and 39.7; K 12.7 and 12.7; Zn 15.9 and 25.2; Cs 13.2 and 16.1; Au 7.4 and 10.3.

Strain 4. Less the offset, the relaxed stress is -0.017 -0.050 -0.026 0.127 0.001 -0.016 GPa, and the opposite strain's 0.014 0.056 0.033 -0.122 -0.008 0.016. Half their difference is -0.015 -0.053 -0.030 0.125 0.005 -0.016 GPa. From the first points, with the atoms clamped, it is -0.017 -0.228 -0.174 0.901 0.067 -0.187 GPa. The atoms relaxed away from where the strain put them. Taking half the difference between the two signs, the root mean square and the largest shift of each element are, in mÅ: H 25.3 and 47.5; N 22.9 and 36.2; O 23.8 and 45.8; K 22.5 and 22.5; Zn 17.6 and 29.5; Cs 18.4 and 20.0; Au 19.8 and 22.8.

Strain 5. Less the offset, the relaxed stress is 0.009 -0.037 -0.034 0.002 0.092 -0.012 GPa, and the opposite strain's 0.001 0.040 0.047 -0.002 -0.110 0.005. Half their difference is 0.004 -0.038 -0.040 0.002 0.101 -0.008 GPa. From the first points, with the atoms clamped, it is -0.398 -0.153 -0.469 0.067 0.888 -0.030 GPa. The atoms relaxed away from where the strain put them. Taking half the difference between the two signs, the root mean square and the largest shift of each element are, in mÅ: H 21.0 and 34.6; N 14.7 and 19.2; O 18.0 and 34.4; K 35.0 and 35.0; Zn 13.2 and 17.8; Cs 14.3 and 14.4; Au 12.2 and 14.8.

Strain 6. Less the offset, the relaxed stress is 0.024 0.032 -0.036 -0.014 -0.015 0.156 GPa, and the opposite strain's -0.022 -0.037 0.036 0.016 0.000 -0.161. Half their difference is 0.023 0.034 -0.036 -0.015 -0.007 0.159 GPa. From the first points, with the atoms clamped, it is 0.011 0.020 0.068 -0.187 -0.030 1.084 GPa. The atoms relaxed away from where the strain put them. Taking half the difference between the two signs, the root mean square and the largest shift of each element are, in mÅ: H 19.9 and 39.8; N 17.4 and 34.2; O 19.1 and 43.9; K 29.8 and 29.8; Zn 16.4 and 18.9; Cs 17.5 and 18.6; Au 13.8 and 18.2.

### Checks

The energies give a second estimate of each strain's stiffness, ε·Cε/|ε|², which owes nothing to the stresses. It can be much noisier, since the number of plane waves changes in steps with the cell, and so is only a check against gross errors. The sag is the work done on a cell, by the trapezoid rule, less its rise in energy, as a mean over the two signs. It is near zero if the response is linear, and large if the atoms or electrons fell into another state.

| strain | stiffness from the stresses (GPa) | from the energies (GPa) | mean sag (meV/atom) | largest shift of an atom (mÅ) | largest stress that the fit misses (GPa) |
| --- | --- | --- | --- | --- | --- |
| 1 | 37.5 | 37.2 | 0.001 | 47.5 | 0.002 |
| 2 | 38.4 | 36.4 | 0.008 | 46.1 | 0.003 |
| 3 | 33.7 | 33.7 | 0.000 | 52.3 | 0.002 |
| 4 | 8.3 | 8.4 | -0.001 | 52.3 | 0.002 |
| 5 | 6.7 | 7.4 | -0.006 | 37.6 | 0.001 |
| 6 | 10.6 | 10.6 | 0.000 | 45.3 | 0.001 |

To test the k-mesh, strain 1's relaxed cells were calculated again on a 3×3×2 mesh, without relaxing further. Less the offset, the stress came out, in GPa, as:

```
strain 1          0.3747 0.2061 0.1728 -0.0134 -0.0067 0.0085
strain 1 reversed -0.3780 -0.1995 -0.1720 0.0120 -0.0083 -0.0165
```

Divided by the strain's smallest component, 1%, the change in half their difference moves a constant by at most 0.11 GPa.

To test the strain's size, strain 6 was repeated at half of it.

For ε₆ = 0.75%, the points were:

```
point 1
DAV:  13    -0.585021917249E+03   -0.85476E-06   -0.69031E-06  3496   0.291E-02
   1 F= -.58502192E+03 E0= -.58502192E+03  d E =-.222649E-27
  in kB      -3.00278    -3.02714    -3.43053    -5.41860     0.94378     0.16482
  largest force 235.7 meV/Å
point 2
DAV:  10    -0.585029740434E+03   -0.14096E-05   -0.37069E-06  3008   0.234E-02
   1 F= -.58502974E+03 E0= -.58502974E+03  d E =-.115600E-14
  in kB      -3.09576    -3.15984    -2.97568    -0.87547     0.14230     0.02133
  largest force 40.2 meV/Å
point 3
DAV:  10    -0.585029223043E+03   -0.20251E-05   -0.26846E-06  3000   0.200E-02
   1 F= -.58502922E+03 E0= -.58502922E+03  d E =-.950892E-87
  in kB      -2.99931    -3.10595    -2.91937    -0.57540     0.01258     0.08041
  largest force 27.5 meV/Å
point 4
DAV:   9    -0.585030064480E+03   -0.16141E-05   -0.52821E-06  3152   0.312E-02
   1 F= -.58503006E+03 E0= -.58503006E+03  d E =-.781688E-84
  in kB      -3.20519    -3.31047    -3.01700    -0.82232     0.11092     0.03969
  largest force 8.1 meV/Å
point 5
DAV:  14    -0.585029623774E+03   -0.41233E-07   -0.58554E-07  2432   0.627E-03
   1 F= -.58502962E+03 E0= -.58502962E+03  d E =-.747388E-81
  in kB      -3.10842    -3.26489    -2.94593    -0.80775     0.09342     0.07252
  largest force 33.1 meV/Å
point 6
DAV:  14    -0.585030084691E+03   -0.76929E-07   -0.53102E-07  2432   0.711E-03
   1 F= -.58503008E+03 E0= -.58503008E+03  d E =-.161456E-79
  in kB      -3.12161    -3.23353    -2.97186    -0.83342     0.10564     0.03626
  largest force 4.4 meV/Å
point 7
DAV:  14    -0.585030078197E+03   -0.48924E-07   -0.34941E-07  2256   0.632E-03
   1 F= -.58503008E+03 E0= -.58503008E+03  d E =-.248432E-79
  in kB      -3.14899    -3.25656    -2.96838    -0.81944     0.10796     0.04330
  largest force 5.4 meV/Å
point 8
DAV:  14    -0.585030098789E+03   -0.80036E-07   -0.31161E-07  2224   0.558E-03
   1 F= -.58503010E+03 E0= -.58503010E+03  d E =-.876713E-79
  in kB      -3.14067    -3.23792    -2.97039    -0.82103     0.09554     0.03928
  largest force 3.3 meV/Å
point 9
DAV:  14    -0.585030111489E+03   -0.10428E-06   -0.19783E-07  2240   0.464E-03
   1 F= -.58503011E+03 E0= -.58503011E+03  d E =-.793868E-79
  in kB      -3.15713    -3.24825    -2.97740    -0.81640     0.10590     0.04647
  largest force 5.6 meV/Å
point 10
DAV:  14    -0.585030111907E+03   -0.75524E-08   -0.12453E-08  2072   0.164E-03
   1 F= -.58503011E+03 E0= -.58503011E+03  d E =-.121525E-78
  in kB      -3.14898    -3.23948    -2.96932    -0.81629     0.10607     0.04589
  largest force 2.3 meV/Å
```

For ε₆ = −0.75%, the points were:

```
point 1
DAV:  14    -0.585021802300E+03   -0.10619E-05   -0.25949E-06  3032   0.272E-02
   1 F= -.58502180E+03 E0= -.58502180E+03  d E =-.971304E-18
  in kB      -2.94499    -2.88345    -2.78077     5.42246    -0.92317    -0.13339
  largest force 242.5 meV/Å
point 2
DAV:  10    -0.585029345921E+03   -0.28971E-05   -0.41016E-06  3264   0.259E-02
   1 F= -.58502935E+03 E0= -.58502935E+03  d E =-.124260E-21
  in kB      -2.99456    -2.96469    -3.19539     0.84198    -0.05323    -0.12104
  largest force 37.8 meV/Å
point 3
DAV:  11    -0.585028423290E+03   -0.16989E-05   -0.15156E-06  3008   0.161E-02
   1 F= -.58502842E+03 E0= -.58502842E+03  d E =-.353233-100
  in kB      -2.85979    -2.69828    -3.33848     0.38338    -0.00278     0.13261
  largest force 40.7 meV/Å
point 4
DAV:  10    -0.585029875995E+03   -0.22969E-05   -0.28924E-06  3024   0.151E-02
   1 F= -.58502988E+03 E0= -.58502988E+03  d E =-.647323E-86
  in kB      -2.96459    -2.90147    -3.25813     0.87349    -0.06969    -0.03526
  largest force 9.1 meV/Å
point 5
DAV:  14    -0.585029707728E+03   -0.47214E-07   -0.57754E-07  2432   0.630E-03
   1 F= -.58502971E+03 E0= -.58502971E+03  d E =-.212873E-80
  in kB      -2.86507    -2.78484    -3.25741     0.85230    -0.07602     0.05209
  largest force 13.5 meV/Å
point 6
DAV:  14    -0.585029928630E+03   -0.69958E-07   -0.46159E-07  2432   0.655E-03
   1 F= -.58502993E+03 E0= -.58502993E+03  d E =-.167910E-78
  in kB      -2.97127    -2.89489    -3.28348     0.85147    -0.06180    -0.00893
  largest force 4.0 meV/Å
point 7
DAV:  14    -0.585029902692E+03   -0.19632E-06   -0.42436E-07  2336   0.694E-03
   1 F= -.58502990E+03 E0= -.58502990E+03  d E =-.373414E-78
  in kB      -2.95129    -2.88092    -3.31590     0.82319    -0.07024     0.00262
  largest force 6.3 meV/Å
point 8
DAV:  14    -0.585029930653E+03   -0.15047E-06   -0.33571E-07  2264   0.410E-03
   1 F= -.58502993E+03 E0= -.58502993E+03  d E =-.159550E-77
  in kB      -3.00749    -2.93118    -3.34623     0.84229    -0.05659     0.00056
  largest force 5.2 meV/Å
point 9
DAV:  14    -0.585029919759E+03   -0.16204E-06   -0.30179E-07  2264   0.596E-03
   1 F= -.58502992E+03 E0= -.58502992E+03  d E =-.228288E-77
  in kB      -2.99178    -2.90488    -3.32494     0.83733    -0.07427     0.00208
  largest force 4.6 meV/Å
point 10
DAV:  14    -0.585029920109E+03   -0.14130E-07   -0.20934E-08  2112   0.146E-03
   1 F= -.58502992E+03 E0= -.58502992E+03  d E =-.350912E-77
  in kB      -2.98605    -2.89934    -3.31939     0.83763    -0.07397     0.00238
  largest force 3.0 meV/Å
```

Less the offset, the relaxed stress is 0.010 0.019 -0.008 -0.011 -0.005 0.082 GPa, and the opposite strain's -0.007 -0.015 0.027 0.007 0.000 -0.084. Half their difference is 0.008 0.017 -0.018 -0.009 -0.002 0.083 GPa. Doubled, that is 0.016 0.034 -0.035 -0.018 -0.004 0.165 GPa, against the whole strain's 0.023 0.034 -0.036 -0.015 -0.007 0.159. The difference has a part of 0.0020 GPa that is common to the three normal stresses, and at most 0.0066 GPa besides. The first is read as noise in the pressure, which any strain would have, and over a normal strain of 1% it is 0.20 GPa in a constant. The second holds noise as well as any curvature, and over the whole strain's smallest component, 1.5%, it is 0.44 GPa.

### The tensor

A least-squares fit of a tensor with the crystal's symmetry to all these stresses has 15 to spare. It leaves at most 0.28 GPa unexplained in a constant, and a standard deviation of 0.17 GPa. With the atoms relaxed it is, in GPa:

```
    37.5     20.3     17.3     -1.1      0.2      1.4
    20.3     38.4     18.0     -3.6     -2.5      2.2
    17.3     18.0     33.7     -2.1     -2.6     -2.5
    -1.1     -3.6     -2.1      8.3      0.2     -1.0
     0.2     -2.5     -2.6      0.2      6.7     -0.5
     1.4      2.2     -2.5     -1.0     -0.5     10.6
```

With the atoms clamped it is:

```
   172.2     73.6     58.3     -1.3    -26.5      0.7
    73.6    225.8     58.0    -15.3    -10.1      1.3
    58.3     58.0    193.5    -11.7    -31.2      4.5
    -1.3    -15.3    -11.7     60.1      4.5    -12.5
   -26.5    -10.1    -31.2      4.5     59.2     -2.0
     0.7      1.3      4.5    -12.5     -2.0     72.3
```

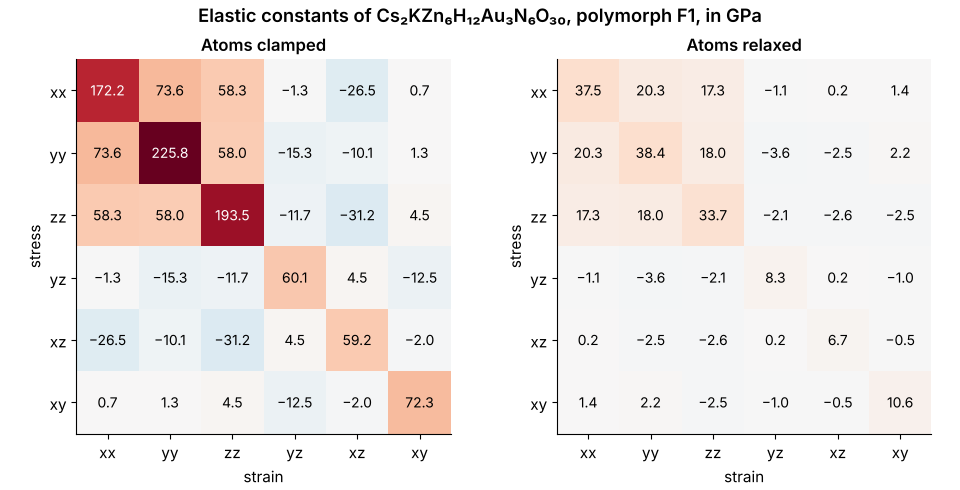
The elastic constants of polymorph F1 in GPa, with the atoms carried along by the strain (left) and after they relax (right). The atoms' own relaxation lowers the six diagonal constants by 78 to 89%.

The error bar of a constant is taken as the root of the summed squares of the fit's scatter, the change with the mesh and the change with the size of the strain, which is √(0.17² + 0.11² + 0.44²) = 0.49 GPa. A constant with an index of 1, 2 or 3 also has the noise in the pressure, which makes √(0.49² + 0.20²) = 0.52 GPa. It covers those alone, as far as the runs here test them. It leaves out the cutoff, the Fourier grids, the limit on forces, the stress left in the unstrained cell, the functional's error and the effect of temperature.

A crystal is mechanically stable if every strain costs energy, which needs all six eigenvalues to be positive in Kelvin's form, where each shear's row and column is multiplied by √2. They are 10.8, 14.8, 15.0, 20.5, 25.2 and 74.7 GPa. It is mechanically stable, since the tensor's least eigenvalue is 10.8 GPa, for a strain in the proportions ε₁ = −0.32, ε₂ = 0.13, ε₃ = 0.32, ε₄ = 0.31, ε₅ = 1, ε₆ = 0.35. This tests uniform strains only. The atoms relax within each strained cell's own size and symmetry, so an unstable vibration need not show.

### A polycrystal's moduli

The compliance is the tensor's inverse. In 1/TPa it is:

```
   42.67   -16.61   -14.92    -5.91   -13.63    -7.03
  -16.61    43.57   -13.81    12.10    10.23    -8.44
  -14.92   -13.81    47.43     5.62    15.06    17.24
   -5.91    12.10     5.62   127.74     3.35    12.21
  -13.63    10.23    15.06     3.35   159.25    11.48
   -7.03    -8.44    17.24    12.21    11.48   102.99
```

Voigt's bound gives every grain the same strain. With A = C₁₁ + C₂₂ + C₃₃ = 109.7, B = C₁₂ + C₁₃ + C₂₃ = 55.6 and D = C₄₄ + C₅₅ + C₆₆ = 25.6 GPa, the bulk modulus is (A + 2B)/9 = 24.5 GPa and the shear modulus (A − B + 3D)/15 = 8.7 GPa. Reuss's bound gives every grain the same stress. The same sums of the compliance are A′ = 133.66, B′ = -45.34 and D′ = 389.98 per TPa, so the bulk modulus is 1/(A′ + 2B′) = 23.3 GPa and the shear modulus 15/(4A′ − 4B′ + 3D′) = 8.0 GPa.

Hill's means of the two bounds are K = 23.9 GPa and G = 8.3 GPa. Young's modulus is then 9KG/(3K + G) = 22.4 GPa, and Poisson's ratio (3K − 2G)/(6K + 2G) = 0.344. The universal index of anisotropy comes from the ratios of the bounds, as 5 × 8.734/7.954 + 24.545/23.266 − 6 = 0.55, where an isotropic solid has 0.

Pugh's ratio K/G is 2.87. The larger it is, the more easily the crystal shears for its resistance to compression.

### How it depends on direction

Written with four indices, C_ijkl is the entry of Voigt's matrix, and S_ijkl is that of the compliance above, halved for each of its two pairs of indices that is a shear. Along a unit vector n, Young's modulus is 1/(S_ijkl n_i n_j n_k n_l), and the linear compressibility, by which a pressure shortens that direction, is S_ijkk n_i n_j. The shear modulus and Poisson's ratio also depend on a second direction at right angles, so the table has their ranges. The squares of the three sound speeds are the eigenvalues of C_ijkl n_j n_l over the density. The directions are those of the conventional cell.

| direction | Young's modulus (GPa) | linear compressibility (1/TPa) | shear modulus (GPa) | Poisson's ratio | sound speeds (km/s) |
| --- | --- | --- | --- | --- | --- |
| [1 0 0] | 23.4 | 11.14 | 6.2 to 9.9 | 0.30 to 0.44 | 1.28, 1.61, 3.04 |
| [0 1 0] | 21.2 | 12.24 | 7.4 to 9.5 | 0.30 to 0.44 | 1.35, 1.60, 2.98 |
| [0 0 1] | 23.1 | 14.86 | 6.2 to 8.6 | 0.16 to 0.50 | 1.26, 1.51, 3.00 |
| [1 1 0] | 30.9 | 13.34 | 6.6 to 9.4 | 0.19 to 0.40 | 1.28, 1.54, 3.28 |
| [1 −1 0] | 21.6 | 10.95 | 6.7 to 8.6 | 0.22 to 0.54 | 1.30, 1.48, 2.98 |
| [1 0 1] | 17.7 | 19.84 | 7.0 to 10.1 | 0.14 to 0.51 | 1.31, 1.58, 2.78 |
| [1 0 −1] | 19.2 | 8.59 | 7.9 to 10.9 | 0.38 to 0.45 | 1.44, 1.69, 3.01 |
| [0 1 1] | 22.7 | 17.35 | 5.5 to 7.6 | 0.13 to 0.47 | 1.17, 1.37, 2.90 |
| [0 1 −1] | 24.0 | 11.26 | 7.6 to 9.4 | 0.25 to 0.49 | 1.37, 1.58, 3.12 |
| [1 1 1] | 15.4 | 24.49 | 7.4 to 10.0 | 0.19 to 0.43 | 1.36, 1.61, 2.60 |
| [1 1 −1] | 26.7 | 7.71 | 7.2 to 10.8 | 0.30 to 0.50 | 1.35, 1.66, 3.26 |
| [1 −1 1] | 21.0 | 14.10 | 6.7 to 10.3 | 0.21 to 0.49 | 1.30, 1.60, 2.95 |
| [1 −1 −1] | 19.2 | 10.92 | 7.7 to 7.9 | 0.26 to 0.53 | 1.41, 1.46, 2.93 |

Over all directions, given as Cartesian unit vectors, Young's modulus runs from 14.9 GPa along (0.42, 0.45, 0.79) to 34.4 GPa along (0.54, 0.81, -0.22), and the linear compressibility runs from 6.95 per TPa along (0.70, 0.44, -0.57) to 24.65 per TPa along (0.38, 0.45, 0.81). The shear modulus runs from 5.4 to 11.7 GPa, and Poisson's ratio from 0.12 to 0.59.

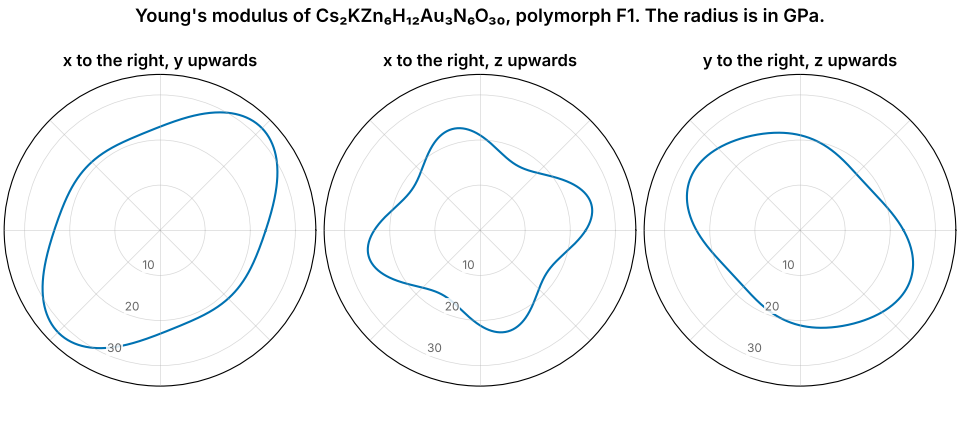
Young's modulus of polymorph F1 along each direction in the three Cartesian planes. An isotropic solid would give three equal circles. Over all directions, in these planes or not, it runs from 14.9 to 34.4 GPa.

### Sound and the Debye temperature

With the standard atomic masses, the cell's 1864.20 u in 759.08 Å³ make a density ρ of 4.078 g/cm³. In a polycrystal the longitudinal speed is √((K + 4G/3)/ρ) = 2.931 km/s and the transverse √(G/ρ) = 1.430 km/s. With these as v_l and v_t, Debye's mean speed is v = [(2/v_t³ + 1/v_l³)/3]^(−1/3) = 1.607 km/s. Averaging the single crystal's own 1/v³ over directions gives 1.591 km/s instead. With 60 atoms in the cell, Debye's wave number is k_D = (6π² N/V)^(1/3) = 1.6728 per Å, and the Debye temperature is ħ k_D v/k_B = 205 K. It governs the lattice's heat capacity at low temperatures, and ignores the optical branches.

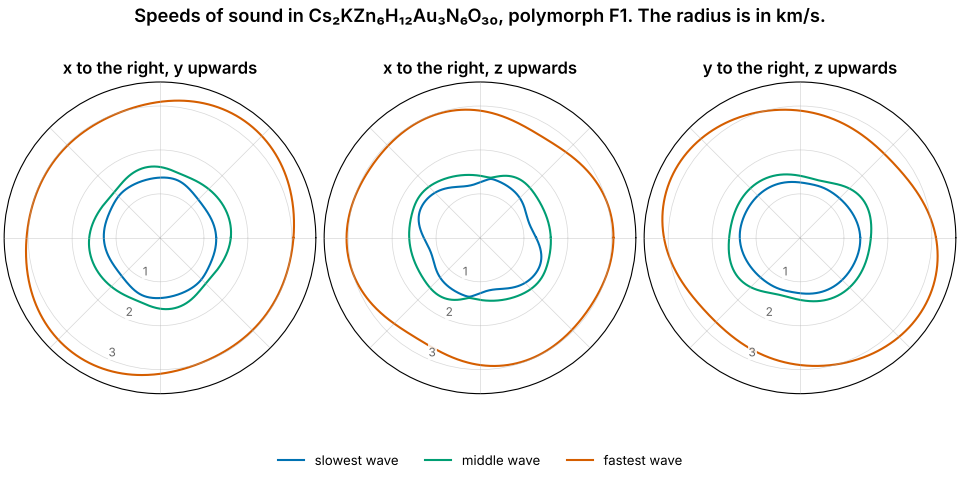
The phase speeds of the three sound waves of polymorph F1 along each direction in the three Cartesian planes. In these planes the slowest falls to 1.16 km/s, and the fastest reaches 3.28 km/s.

For error bars, the working above was repeated on 1,000 tensors. In each, every independent constant was shifted by a Gaussian draw with a standard deviation of 0.49 GPa. The noise in the pressure, 0.20 GPa, was drawn once for all the constants whose indices are both at most 3, and separately for each that has one such index. Half the range that holds the middle 68% of the results gives K = 23.9 ± 0.3 GPa, G = 8.3 ± 0.2 GPa, a Young's modulus of 22.4 ± 0.5 GPa, a Poisson's ratio of 0.344 ± 0.004, a longitudinal speed of 2.93 ± 0.02 km/s, a transverse speed of 1.43 ± 0.02 km/s and a Debye temperature of 205 ± 3 K. These leave out the uncertainty of Hill's mean itself, which the bounds put within ±0.6 GPa for K and ±0.4 GPa for G.

### Films

A film that is held to a substrate has an equal strain e in its plane and no stress on its faces. Its energy per volume is M e², where M is the plane's biaxial modulus, and its strain along the normal is proportional to e. The tensor gives these for the low-index planes:

| plane | biaxial modulus (GPa) | normal strain over e | energy at a misfit of 2% (meV/atom) |
| --- | --- | --- | --- |
| (1 0 0) | 40.9 | -0.86 | 1.3 |
| (0 1 0) | 33.2 | -1.09 | 1.0 |
| (0 0 1) | 39.5 | -1.03 | 1.2 |
| (1 1 0) | 39.8 | -0.97 | 1.3 |
| (1 0 1) | 36.7 | -1.26 | 1.2 |
| (1 0 −1) | 27.0 | -1.08 | 0.9 |
| (1 −1 0) | 33.7 | -1.06 | 1.1 |
| (0 1 1) | 35.4 | -1.25 | 1.1 |
| (0 1 −1) | 33.3 | -0.92 | 1.1 |
| (1 1 1) | 35.1 | -1.27 | 1.1 |
| (1 1 −1) | 39.5 | -0.74 | 1.2 |
| (1 −1 1) | 34.7 | -1.07 | 1.1 |
| (1 −1 −1) | 32.4 | -1.09 | 1.0 |

### How far to trust it

These are the constants of a perfect crystal at 0 K without vibrations. Warming usually softens a crystal, and pores soften a polycrystal much more. No error bar here covers the functional's own error. The cell has no centre of inversion, so a strain may polarise it. These constants are at zero electric field, and the sound speeds leave out the stiffening that such a polarisation would bring.

## Compression and biaxial strain of Cs2KZn6H12Au3N6O30, polymorph F1

The elastic constants hold for small strains. These calculations go further, to see how the crystal stiffens under pressure, which of its bonds give way, and what it would cost to hold it to a substrate. They also follow its gap.

This polymorph has several orderings, and the values are for one of them: F1-1, 60 atoms in P1, standing for 94% of the weight at 300 K.

### The set-up

The settings and the unstrained structure are those of the elastic constants: VASP with plane waves up to 600 eV and r²SCAN+rVV10, in a cell of 60 atoms with a 2×2×2 k-mesh. There is no spin polarisation or spin–orbit coupling. Normal stresses first have the finite basis's offset taken off, which the strained cells put at 0.305 GPa, with tension positive, times the unstrained volume over the cell's own. The unstrained cell keeps a stress of -0.001 0.001 0.011 -0.001 -0.002 0.000 GPa, with tension positive and in the order xx, yy, zz, yz, xz, xy. All pressures, stresses and energies here are counted from the unstrained cell's. A gap is the least over the k-mesh and the two k-points at which an earlier k-mesh had its band edges, so an edge that moved elsewhere, or to another k-point that was equivalent before the strain, would be missed. The k-points are in the calculated cell's reciprocal vectors. A relaxation starts from a guess in the open learned potential PET-OMat, as far as that stays near the start, and DFT takes it to forces under 10 meV/Å, or 20 after eight points. One that doesn't get there may end by repeating its best geometry. For each point the listings have VASP's last cycle, its energy in eV and its stress, and then the largest force. The stress is in kbar, in the order xx, yy, zz, xy, yz, zx, and is positive in compression, so a tenth of the mean of the first three is a pressure in GPa. The unstrained cell's last point was:

```
DAV:  14    -0.585031661379E+03   -0.17848E-07   -0.13401E-08  2048   0.204E-03
   1 F= -.58503166E+03 E0= -.58503166E+03  d E =-.224770E-75
  in kB      -3.04626    -3.05916    -3.15960     0.00002     0.00851     0.02438
```

The levels, in eV, are:

```
on the mesh  k = 0.0000 0.0000 0.5000  highest filled 1.4988  lowest empty 3.9971
on the mesh  k = 0.0000 0.5000 0.0000  highest filled 1.4795  lowest empty 3.9634
at an edge   k = 0.0000 0.0000 0.5000  highest filled 1.4985  lowest empty 3.9973
at an edge   k = -0.3333 0.3333 0.0000  highest filled 1.4038  lowest empty 3.9637
```

The gap is 3.9634 − 1.4988 = 2.4646 eV.

### Under pressure

At each pressure the cell and the atoms relax to the least enthalpy, E + PV. The cell keeps its atoms and whatever symmetry it has, so a transition that needs a larger or less symmetric one would not show. Space groups are those found within 0.01 Å.

At a target of 2.00 GPa the points were:

```
point 1
DAV:  14    -0.584384893285E+03   -0.28981E-05   -0.24410E-05  4712   0.292E-02
   1 F= -.58438489E+03 E0= -.58438489E+03  d E =-.149776E-24
  in kB       5.05982     3.47714     9.38340    -3.73829     2.49550     1.25518
  largest force 1270.1 meV/Å
point 2
DAV:  14    -0.584557196569E+03    0.16978E-05   -0.36159E-06  2952   0.357E-02
   1 F= -.58455720E+03 E0= -.58455720E+03  d E =-.319718E-23
  in kB      11.52456    11.57005    15.09747     0.22711     1.47014     0.69768
  largest force 579.8 meV/Å
point 3
DAV:  13    -0.584599756010E+03   -0.13046E-07   -0.46492E-06  3216   0.506E-02
   1 F= -.58459976E+03 E0= -.58459976E+03  d E =-.207111E-22
  in kB      14.43097    13.61567    14.44477    -1.40407    -0.04937     1.60363
  largest force 661.7 meV/Å
point 4
DAV:  11    -0.584611800113E+03    0.14607E-05   -0.20196E-05  4880   0.609E-02
   1 F= -.58461180E+03 E0= -.58461180E+03  d E =-.230396E-19
  in kB      17.39928    16.20430    18.99477     0.71110     0.40921    -0.98391
  largest force 580.6 meV/Å
point 5
DAV:  13    -0.584637176297E+03   -0.55858E-06   -0.41823E-06  3152   0.283E-02
   1 F= -.58463718E+03 E0= -.58463718E+03  d E =-.356202E-30
  in kB      18.04694    14.77279    13.43937     0.01146     0.90042     3.60130
  largest force 838.2 meV/Å
point 6
DAV:  12    -0.584643199559E+03    0.10679E-05   -0.72575E-06  3496   0.642E-02
   1 F= -.58464320E+03 E0= -.58464320E+03  d E =-.299382E-33
  in kB      19.53301    18.78747    18.72323    -0.02179     0.38005    -0.60775
  largest force 309.4 meV/Å
point 7
DAV:  12    -0.584671031366E+03   -0.20777E-05   -0.16670E-06  2912   0.251E-02
   1 F= -.58467103E+03 E0= -.58467103E+03  d E =-.420248E-28
  in kB      13.56989    13.76110    13.90441    -1.03003     0.12968     1.60589
  largest force 545.7 meV/Å
point 8
DAV:  13    -0.584690778950E+03   -0.11140E-05   -0.42453E-06  3080   0.230E-02
   1 F= -.58469078E+03 E0= -.58469078E+03  d E =-.313472E-26
  in kB      15.81254    13.68200    14.26640    -0.70608    -1.15744     0.65093
  largest force 594.4 meV/Å
point 9
DAV:  11    -0.584687892646E+03    0.26267E-05   -0.17536E-05  4496   0.650E-02
   1 F= -.58468789E+03 E0= -.58468789E+03  d E =-.191928E-27
  in kB      19.01144    18.44668    18.28071     0.64156     0.58020     0.29410
  largest force 285.2 meV/Å
point 10
DAV:  12    -0.584698693416E+03   -0.80142E-06   -0.99878E-07  2832   0.176E-02
   1 F= -.58469869E+03 E0= -.58469869E+03  d E =-.432443E-25
  in kB      17.68611    17.26002    17.02241    -0.61857     0.24570    -0.13846
  largest force 208.0 meV/Å
point 11
DAV:  13    -0.584700540900E+03   -0.32657E-06   -0.10302E-06  2816   0.116E-02
   1 F= -.58470054E+03 E0= -.58470054E+03  d E =-.189516E-26
  in kB      12.78036    12.21469    13.94671     0.65613    -0.00648     1.72237
  largest force 488.9 meV/Å
point 12
DAV:  10    -0.584708363564E+03    0.28493E-05   -0.27235E-05  5536   0.507E-02
   1 F= -.58470836E+03 E0= -.58470836E+03  d E =-.104204E-23
  in kB      16.94794    16.89256    16.54506    -0.17951     0.06081     0.47478
  largest force 110.9 meV/Å
point 13
DAV:  11    -0.584715412222E+03   -0.23746E-05   -0.20436E-06  2792   0.217E-02
   1 F= -.58471541E+03 E0= -.58471541E+03  d E =-.740341E-24
  in kB      17.33020    16.68739    16.68964     0.19145     0.19300     0.19981
  largest force 155.3 meV/Å
point 14
DAV:  12    -0.584726422333E+03   -0.10135E-05   -0.10723E-06  2816   0.199E-02
   1 F= -.58472642E+03 E0= -.58472642E+03  d E =-.759399E-22
  in kB      16.41167    16.86929    16.41788     0.32683    -0.02470     0.39007
  largest force 205.2 meV/Å
point 15
DAV:  12    -0.584732504627E+03   -0.15118E-05   -0.94389E-07  2816   0.208E-02
   1 F= -.58473250E+03 E0= -.58473250E+03  d E =-.172595E-17
  in kB      15.80684    15.33143    15.82295    -1.52938    -0.51968     0.44642
  largest force 515.9 meV/Å
point 16
DAV:  12    -0.584729848964E+03    0.71680E-06   -0.11688E-06  2816   0.189E-02
   1 F= -.58472985E+03 E0= -.58472985E+03  d E =-.270471E-18
  in kB      16.54452    16.72803    16.19614    -0.00305     0.05557     0.04692
  largest force 213.2 meV/Å
point 17
DAV:   9    -0.584728087142E+03   -0.78667E-06   -0.86117E-06  4024   0.626E-02
   1 F= -.58472809E+03 E0= -.58472809E+03  d E =-.165260E-19
  in kB      17.80386    16.94965    17.18905    -0.16815    -0.28141     0.00937
  largest force 273.4 meV/Å
point 18
DAV:   9    -0.584730588578E+03   -0.18592E-05   -0.13160E-05  3992   0.791E-02
   1 F= -.58473059E+03 E0= -.58473059E+03  d E =-.542869E-19
  in kB      16.80560    16.93281    16.65619     0.08003     0.08727     0.20731
  largest force 31.2 meV/Å
point 19
DAV:   9    -0.584732264897E+03   -0.26997E-05   -0.36889E-06  3000   0.366E-02
   1 F= -.58473226E+03 E0= -.58473226E+03  d E =-.123834E-18
  in kB      16.98967    16.59256    16.73562    -0.23960    -0.11723     0.03211
  largest force 59.7 meV/Å
point 20
DAV:   8    -0.584732409494E+03    0.54080E-06   -0.66451E-06  3520   0.406E-02
   1 F= -.58473241E+03 E0= -.58473241E+03  d E =-.575349E-19
  in kB      16.76388    16.80449    16.57881     0.01042    -0.00287     0.11532
  largest force 18.6 meV/Å
point 21
DAV:   7    -0.584732415693E+03    0.40318E-06   -0.71925E-06  3784   0.348E-02
   1 F= -.58473242E+03 E0= -.58473242E+03  d E =-.100768E-18
  in kB      17.18842    16.93414    16.90621    -0.15589    -0.13252    -0.00603
  largest force 57.8 meV/Å
point 22
DAV:   7    -0.584733005063E+03   -0.88025E-06   -0.28588E-06  2960   0.273E-02
   1 F= -.58473301E+03 E0= -.58473301E+03  d E =-.629102E-19
  in kB      16.86858    16.81067    16.70344    -0.02560    -0.01015     0.09648
  largest force 13.4 meV/Å
```

The last point's cell, positions and forces are:

```
  volume of cell :      707.40
      direct lattice vectors                 reciprocal lattice vectors
     8.355664131 -0.017663921 -0.074531575     0.120021361  0.049824260  0.026540341
    -3.196030674  7.732107495 -0.062342243     0.000511463  0.129756625  0.026587435
    -1.499034175 -2.247742727 10.998661951     0.000816214  0.001073112  0.091250701

 POSITION                                       TOTAL-FORCE (eV/Angst)
 -----------------------------------------------------------------------------------
      2.90409      0.73845      7.58882        -0.001607      0.002376     -0.002636
     -0.19197     -0.55026      8.88324        -0.000088     -0.000204      0.001226
      6.99488      0.58362      2.30408        -0.001050      0.000378     -0.000575
      2.42158     -0.16235      2.28446         0.001616     -0.000913     -0.000592
      2.48597      5.43538      8.85592        -0.001082     -0.000139     -0.000793
      4.60757      3.22317      9.79440        -0.000298     -0.000055     -0.000345
      4.22438      4.96090      2.78359         0.000203     -0.000475     -0.000650
      1.90954      0.08822      8.72561        -0.002843      0.001138      0.000802
      2.12302      2.57327      9.26200         0.000065      0.000114     -0.001206
     -1.19763      4.19836      9.10478         0.000419      0.000399      0.000609
      5.60147      1.87416      0.86905         0.002103     -0.002756      0.003308
      1.37073      7.09119      1.66278        -0.001040     -0.001072     -0.000468
      2.57100      2.77085      6.57317         0.001768     -0.001621     -0.001405
      0.91724      3.00391      4.06347         0.001476      0.002609     -0.001846
     -2.15207      1.10909      7.94649         0.002790      0.001444      0.000014
     -3.41645      4.83696      8.04288         0.001155      0.000036      0.000681
      5.83568     -0.43946      4.14955         0.001040      0.001108      0.000564
     -1.67835      5.39138      3.50036         0.003463      0.002184      0.000735
      7.12798      0.75677      1.33798        -0.001532      0.000564     -0.000339
      0.41683      0.03388      9.37710        -0.000712      0.000978      0.001499
      1.58708      5.59269      9.19957         0.000131     -0.000823     -0.000423
      2.90929     -0.20601      1.44398        -0.001675     -0.000511      0.002591
      3.87033      4.22893      2.26006        -0.001281     -0.000172     -0.000961
      4.60095      3.14201     10.77522        -0.001497     -0.000390     -0.000319
      4.60219      3.63513      8.17426         0.001807     -0.000577      0.000593
      5.61808      0.47696      6.99076         0.001715      0.004733     -0.000280
     -1.16139      6.51011      3.70628        -0.001782     -0.013336     -0.000082
      3.17486      6.18610      4.29278         0.000439     -0.004641      0.003801
      3.11450      1.65201      6.32122        -0.000980      0.003424     -0.000193
      1.72961      2.23501      3.53157         0.008040     -0.004966     -0.004540
      6.57007      0.56619      3.87019         0.003284      0.000701     -0.000153
     -2.23857      4.77872      4.42616         0.003005      0.001857     -0.000006
      2.87495      3.75722      5.89373         0.003104     -0.000356     -0.001418
      0.14432      2.66354      4.95941        -0.006361     -0.002715      0.008370
     -1.13340      1.79992      7.74046        -0.000582     -0.002347      0.004102
      4.07570      5.74255      8.02199         0.000552     -0.000869      0.002513
      5.80770      1.01637      9.10274        -0.000174     -0.000404     -0.005172
      0.85864      4.23469      3.67811        -0.000247      0.001689     -0.001701
      4.60895     -0.28767      4.22863        -0.003896      0.001327     -0.001639
     -2.23071      5.12922      7.79490         0.000474      0.000365      0.000999
      1.72939      2.84702      7.49677        -0.000150     -0.001375     -0.000555
     -1.63633      4.88012      2.34339        -0.000381      0.005038      0.003859
     -0.80998      3.79016      9.89636        -0.000176      0.000614      0.000027
      5.05214      2.30583      0.19664        -0.004343      0.002416     -0.005876
      1.76036      2.50992     10.16485        -0.000291      0.000312      0.000157
      2.82356      0.06205      8.32214         0.000876     -0.000530      0.000345
      2.13229      6.51006      1.46564         0.000781      0.001622      0.000875
      0.78265      4.13953      0.71575        -0.001691      0.000130     -0.000133
      4.61181      2.46215      4.16030         0.000758     -0.000816     -0.001151
      2.00455      4.68538      2.15068         0.000230     -0.000596     -0.001213
      1.01896      4.39287     10.58476        -0.000166      0.000309     -0.000654
     -0.42257      5.68636      0.64925        -0.000595      0.001002      0.000305
      4.64070      4.15349      0.49939        -0.000648     -0.000972     -0.001346
     -0.18981      1.86552      9.79907        -0.000132      0.000992     -0.000762
      4.36114     -0.30348      9.50550        -0.000319     -0.001449     -0.002409
      0.36330     -0.12350      5.91427         0.000638     -0.001362      0.000096
      0.44628      5.48695      6.32545         0.000213     -0.000374     -0.000700
      5.08103      7.01833      0.51607         0.000390      0.000578      0.001098
      2.32036      1.09820      0.01322        -0.001542      0.003085      0.004866
     -0.17430      2.44788      1.09961        -0.003374      0.003292     -0.001495
 -----------------------------------------------------------------------------------
    total drift:                               -0.017775      0.013890     -0.003810
```

The levels, in eV, are:

```
on the mesh  k = 0.0000 0.0000 0.5000  highest filled 2.1651  lowest empty 4.4471
on the mesh  k = 0.0000 0.5000 0.0000  highest filled 2.1489  lowest empty 4.4268
at an edge   k = 0.0000 0.0000 0.5000  highest filled 2.1650  lowest empty 4.4472
at an edge   k = -0.3333 0.3333 0.0000  highest filled 2.0302  lowest empty 4.4343
```

The gap is 4.4268 − 2.1651 = 2.2617 eV.

Together, the points are:

| pressure (GPa) | volume (Å³/atom) | energy (meV/atom) | a, b, c (Å) | space group | gap (eV) | Au–O (Å) | Cs–O (Å) | H–O (Å) | K–O (Å) | N–O (Å) | Zn–O (Å) |
| --- | --- | --- | --- | --- | --- | --- | --- | --- | --- | --- | --- |
| 0.000 | 12.651 | 0.00 | 8.5030, 8.5525, 11.5754 | P1 | 2.465 | 2.0283 | 3.2504 | 0.9807 | 2.8216 | 1.2547 | 2.0115 |
| 2.011 | 11.790 | 4.98 | 8.3560, 8.3668, 11.3256 | P1 | 2.262 | 2.0231 | 3.1602 | 0.9801 | 2.7756 | 1.2535 | 2.0029 |

By 2.01 GPa the crystal's lengths have changed by -2.32% on average, and its mean bond lengths by -0.26% for Au–O, -2.78% for Cs–O, -0.06% for H–O, -1.63% for K–O, -0.09% for N–O and -0.43% for Zn–O. The columns of bonds follow the same pairs of atoms at every pressure, those that at rest are within 1.2 times an atom's nearest distance and under 1 Å longer than the sum of the covalent radii, or else under 1.1 times that sum, counting only a cation's distances to anions.

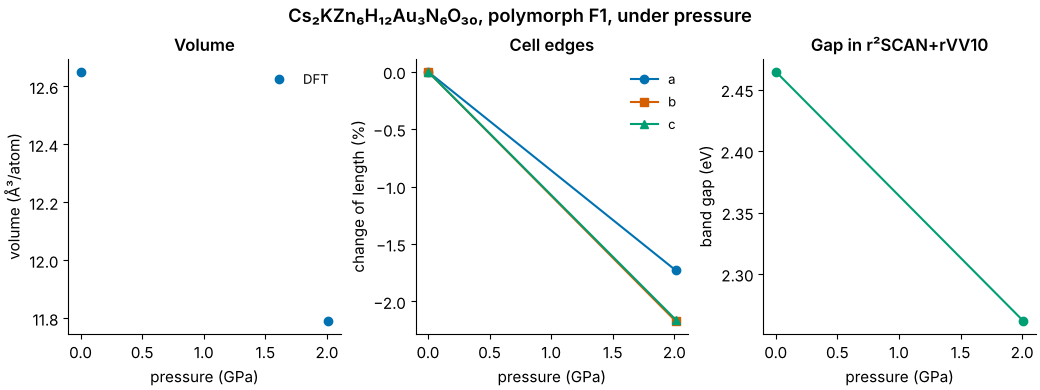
The volume of polymorph F1 against pressure (left), and the change in its cell's edges (middle) and its gap in DFT (right). That is the conventional P1 cell of these runs, whose a, b and c at rest are 8.50, 8.55 and 11.58 Å. At 2.01 GPa the volume is 6.8% smaller than at rest.

### As a strained film

The (0 0 1) planes are the lattice's most widely spaced, with the normal (0.00, 0.00, 1.00), and are the one orientation tried for a film. That plane is stretched or squeezed equally in all directions, as a substrate would hold it, with a positive misfit for a stretch, while the atoms, the thickness and the tilt of the cell's third axis relax. The cell is bulk crystal, with no surface or interface.

At a misfit of -2.0% the points were:

```
point 1
DAV:  14    -0.584487050501E+03   -0.90573E-06   -0.19496E-06  3008   0.405E-02
   1 F= -.58448705E+03 E0= -.58448705E+03  d E =-.875032E-63
  in kB      51.35238    63.71221    22.59361     0.35134    -3.72758    -7.94595
  largest force 1893.6 meV/Å
point 2
DAV:  12    -0.584913061255E+03   -0.14843E-05   -0.90005E-06  3600   0.431E-02
   1 F= -.58491306E+03 E0= -.58491306E+03  d E =-.198551E-32
  in kB      14.94647    16.34784     2.14721     0.01878    -0.57626    -1.02851
  largest force 276.0 meV/Å
point 3
DAV:  13    -0.584908027752E+03   -0.21649E-05   -0.18112E-06  3008   0.283E-02
   1 F= -.58490803E+03 E0= -.58490803E+03  d E =-.138686E-91
  in kB       3.84399     3.53976    -4.35949     0.74328    -0.10920    -0.19466
  largest force 527.4 meV/Å
point 4
DAV:  12    -0.584930533854E+03    0.23329E-05   -0.14358E-05  4248   0.429E-02
   1 F= -.58493053E+03 E0= -.58493053E+03  d E =-.574395E-12
  in kB       9.67394     9.37616    -0.90422     0.42385    -0.35366     0.09373
  largest force 72.6 meV/Å
point 5
DAV:  10    -0.584945468510E+03   -0.22067E-05   -0.13377E-05  4480   0.659E-02
   1 F= -.58494547E+03 E0= -.58494547E+03  d E =-.149225E-92
  in kB       6.80413     6.31931    -2.18783     0.62740    -0.02973     0.32286
  largest force 74.6 meV/Å
point 6
DAV:  12    -0.584942117652E+03   -0.28683E-05   -0.93869E-06  3640   0.343E-02
   1 F= -.58494212E+03 E0= -.58494212E+03  d E =-.553883E-74
  in kB       4.80872     4.01826    -3.97642     0.60888     0.09972     0.01840
  largest force 204.3 meV/Å
point 7
DAV:  12    -0.584950149968E+03    0.27686E-05   -0.50810E-06  3184   0.482E-02
   1 F= -.58495015E+03 E0= -.58495015E+03  d E =-.309321E-71
  in kB       6.58112     6.32469    -2.70803     0.79012    -0.05623     0.10246
  largest force 52.2 meV/Å
point 8
DAV:  12    -0.584953115288E+03   -0.90308E-06   -0.10622E-06  2784   0.173E-02
   1 F= -.58495312E+03 E0= -.58495312E+03  d E =-.164863E-68
  in kB       5.55330     5.47391    -3.31184     0.69673     0.08226     0.07036
  largest force 38.7 meV/Å
point 9
DAV:  12    -0.584951712897E+03   -0.16669E-05   -0.21236E-06  2856   0.235E-02
   1 F= -.58495171E+03 E0= -.58495171E+03  d E =-.205293E-69
  in kB       4.17080     3.79568    -4.22281     1.16168     0.13060     0.14776
  largest force 161.3 meV/Å
point 10
DAV:  12    -0.584954593646E+03    0.28582E-05   -0.18781E-06  2816   0.212E-02
   1 F= -.58495459E+03 E0= -.58495459E+03  d E =-.214836E-68
  in kB       5.35692     5.16442    -3.12101     0.97249     0.04471     0.02376
  largest force 15.7 meV/Å
```

The last point's cell, positions and forces are:

```
  volume of cell :      743.88
      direct lattice vectors                 reciprocal lattice vectors
     8.332930970 -0.001677169  0.002928389     0.120007326  0.049150098  0.023791243
    -3.172613487  7.757780997 -0.023489151     0.000017442  0.128983369  0.024240721
    -1.396445495 -2.163691438 11.513872158    -0.000030487  0.000250635  0.086895157

 POSITION                                       TOTAL-FORCE (eV/Angst)
 -----------------------------------------------------------------------------------
      2.93388      0.80778      8.01696        -0.002055     -0.002440      0.001349
     -0.09653     -0.45464      9.43167        -0.001456      0.000936      0.002048
      6.95594      0.63462      2.41205        -0.000841      0.001549      0.000772
      2.39845     -0.16937      2.35163        -0.001002      0.000263      0.002753
      2.52575      5.50298      9.40367         0.002070     -0.002274     -0.007796
      4.70483      3.36329     10.48555        -0.002132      0.000780      0.000644
      4.33443      4.96080      2.75239         0.000320     -0.009104     -0.006552
      1.95918      0.16087      9.17737        -0.000661      0.001378     -0.000129
      2.20048      2.69165      9.78082        -0.001511     -0.000699      0.001421
     -1.11913      4.24589      9.69720        -0.000951     -0.002692      0.002787
      5.60756      1.85918      0.81228        -0.000959      0.002025     -0.004785
      1.37747      7.12235      1.74325        -0.001798     -0.002570     -0.002748
      2.67840      2.86425      6.99502         0.004066     -0.000676     -0.004731
      1.03247      3.10575      4.31122         0.001220      0.000992     -0.002550
     -2.02379      1.16114      8.43953        -0.000431      0.000066      0.002238
     -3.31649      4.95830      8.57502        -0.001113     -0.000275      0.002424
      5.88555     -0.38835      4.30183         0.003192     -0.001576      0.001583
     -1.63783      5.49221      3.69873        -0.003752      0.000140      0.001580
      7.08487      0.81532      1.44827         0.000492      0.001713     -0.000010
      0.51335      0.10688      9.94967         0.001364      0.000842     -0.000123
      1.61855      5.65142      9.72858        -0.003480      0.001019      0.006623
      2.87446     -0.23028      1.50394        -0.000949      0.000932     -0.001096
      3.89413      4.22787      2.30081        -0.000627      0.009552      0.007614
      4.65823      3.26389     11.46345        -0.002326      0.002151     -0.001225
      4.66163      3.78623      8.83216        -0.001010      0.000322      0.001967
      5.72541      0.58850      7.52767        -0.001743      0.000790      0.000017
     -1.15852      6.62901      3.89440         0.003995      0.002197      0.000726
      3.26089      6.25824      4.41926         0.000294      0.004393     -0.006169
      3.16315      1.72149      6.72431        -0.001937      0.007933     -0.002729
      1.81353      2.33435      3.73925         0.003919      0.001359     -0.001350
      6.60507      0.63193      4.02943        -0.001501     -0.000500      0.002375
     -2.14449      4.85177      4.63643        -0.000963     -0.000855      0.009029
      3.01252      3.83967      6.30581        -0.003345     -0.008967      0.003764
      0.32867      2.77488      5.26737         0.001902      0.000520      0.003723
     -0.98536      1.83121      8.27749         0.001688      0.004632     -0.003972
      4.16561      5.89482      8.61041         0.000846     -0.000168      0.000628
      5.87788      1.05236      9.65942        -0.001863     -0.002316      0.001559
      0.93849      4.32998      3.90398         0.000778      0.001450     -0.002988
      4.66053     -0.24369      4.43746         0.005504     -0.003582      0.002246
     -2.12948      5.22299      8.29953        -0.001907      0.000983     -0.000802
      1.86538      2.97866      7.93694         0.000589      0.000458      0.003340
     -1.62161      4.98488      2.53563        -0.002849      0.002534     -0.000828
     -0.75203      3.83676     10.49799        -0.001390      0.002842     -0.002178
      5.05189      2.29512      0.14435        -0.002199     -0.001141      0.006843
      1.84403      2.61117     10.68468        -0.002515      0.001437     -0.001425
      2.85641      0.11656      8.73663        -0.002314      0.001229     -0.004846
      2.14157      6.54283      1.54790         0.000589      0.003028      0.001630
      0.81754      4.17050      0.85416        -0.000448     -0.000444     -0.000835
      4.60785      2.55408      4.40441        -0.001624     -0.000931      0.001506
      2.02593      4.74100      2.30770         0.008217      0.004684      0.004068
      1.08513      4.47735     11.16101        -0.000890      0.000785     -0.002553
     -0.44480      5.67700      0.77764        -0.001768     -0.000482      0.000446
      4.58383      4.11158      0.50273        -0.000535      0.000971      0.001757
     -0.11209      1.92308     10.41491        -0.002203      0.000034      0.007800
      4.37902     -0.25637      9.93323         0.001008     -0.005181     -0.014752
      0.33982     -0.08903      6.18222        -0.001753     -0.000993      0.000996
      0.54557      5.58307      6.65904        -0.000964     -0.001812      0.002114
      5.02950      7.07145      0.66052         0.008305     -0.002043     -0.010077
      2.29983      1.07153      0.06159         0.007702     -0.005696      0.005182
     -0.15851      2.48261      1.20701         0.003705     -0.009501     -0.008303
 -----------------------------------------------------------------------------------
    total drift:                                0.029827     -0.008881     -0.014729
```

The levels, in eV, are:

```
on the mesh  k = 0.0000 0.0000 0.5000  highest filled 1.7483  lowest empty 4.1241
on the mesh  k = 0.0000 0.5000 0.0000  highest filled 1.7244  lowest empty 4.0944
at an edge   k = 0.0000 0.0000 0.5000  highest filled 1.7483  lowest empty 4.1239
at an edge   k = -0.3333 0.3333 0.0000  highest filled 1.6446  lowest empty 4.0980
```

The gap is 4.0944 − 1.7483 = 2.3461 eV.

At a misfit of +2.0% the points were:

```
point 1
DAV:  14    -0.584539840854E+03   -0.18019E-05   -0.22595E-06  3120   0.251E-02
   1 F= -.58453984E+03 E0= -.58453984E+03  d E =-.963467E-15
  in kB     -47.40111   -56.88227   -24.39305    -0.34317     3.18879     6.65275
  largest force 1569.2 meV/Å
point 2
DAV:  11    -0.584925184448E+03    0.17804E-06   -0.11531E-05  3848   0.733E-02
   1 F= -.58492518E+03 E0= -.58492518E+03  d E =-.139117E-24
  in kB     -15.72950   -16.22162    -7.10904    -0.32300     0.61112     0.44202
  largest force 61.9 meV/Å
point 3
DAV:  12    -0.584954896508E+03    0.22020E-05   -0.45120E-06  3232   0.425E-02
   1 F= -.58495490E+03 E0= -.58495490E+03  d E =-.394464E-22
  in kB     -11.52789   -11.58659    -3.99988    -0.79022    -0.01704     0.19846
  largest force 105.2 meV/Å
point 4
DAV:  12    -0.584957035629E+03    0.21307E-05   -0.28404E-06  2984   0.343E-02
   1 F= -.58495704E+03 E0= -.58495704E+03  d E =-.487748E-17
  in kB     -10.60723   -10.67112    -2.18633    -0.75165     0.06086    -0.20169
  largest force 85.2 meV/Å
point 5
DAV:  10    -0.584957866369E+03    0.80807E-06   -0.15002E-06  3088   0.182E-02
   1 F= -.58495787E+03 E0= -.58495787E+03  d E =-.259449E-16
  in kB     -10.52241   -10.67354    -3.00406    -0.98568     0.09217     0.12950
  largest force 40.6 meV/Å
point 6
DAV:  10    -0.584958774156E+03   -0.25788E-05   -0.26097E-06  2848   0.219E-02
   1 F= -.58495877E+03 E0= -.58495877E+03  d E =-.648482E-13
  in kB     -10.61423   -10.62922    -3.19229    -1.09855    -0.01138     0.11344
  largest force 37.3 meV/Å
point 7
DAV:   8    -0.584958833182E+03   -0.10810E-05   -0.11241E-05  3920   0.798E-02
   1 F= -.58495883E+03 E0= -.58495883E+03  d E =-.718770E-11
  in kB     -10.81796   -10.69876    -3.28985    -1.01727    -0.03681     0.06736
  largest force 25.0 meV/Å
point 8
DAV:   9    -0.584958983469E+03    0.20774E-06   -0.37622E-06  2904   0.288E-02
   1 F= -.58495898E+03 E0= -.58495898E+03  d E =-.777032E-99
  in kB     -10.67612   -10.68164    -3.16846    -1.02173     0.01622     0.02392
  largest force 14.7 meV/Å
point 9
DAV:   7    -0.584958954281E+03   -0.18763E-05   -0.69028E-06  3744   0.628E-02
   1 F= -.58495895E+03 E0= -.58495895E+03  d E =-.651322E-98
  in kB     -10.51344   -10.49005    -2.94714    -0.98965    -0.01511     0.04049
  largest force 3.8 meV/Å
```

The last point's cell, positions and forces are:

```
  volume of cell :      775.36
      direct lattice vectors                 reciprocal lattice vectors
     8.673050321 -0.001744361  0.007722006     0.115287498  0.047055155  0.024321096
    -3.302110718  8.074439141  0.030759340     0.000003262  0.123756404  0.024292528
    -1.447438798 -2.171422979 11.062340539    -0.000080485 -0.000376957  0.090312260

 POSITION                                       TOTAL-FORCE (eV/Angst)
 -----------------------------------------------------------------------------------
      3.10671      0.93987      7.77892        -0.000058      0.000301     -0.000272
      0.04563     -0.33435      9.09805         0.000098     -0.000484     -0.000003
      7.28256      0.62490      2.25601         0.000256     -0.000530      0.000619
      2.56440     -0.43804      2.25029        -0.000286     -0.000277      0.000828
      2.61125      5.93983      9.13653        -0.000472      0.000206      0.000264
      4.87492      3.62094     10.01144         0.000696     -0.000626     -0.000813
      4.31429      5.30481      2.80947        -0.000367      0.001066      0.000226
      2.11315      0.22682      8.87153        -0.001197      0.000294      0.000278
      2.24570      2.87053      9.41208         0.000073     -0.000100     -0.000419
     -1.10893      4.37559      9.25813        -0.000080     -0.000230     -0.000662
      5.91720      2.24349      0.96815        -0.000174      0.000329     -0.000302
      1.40905      7.29245      1.67966        -0.000679      0.000269      0.000360
      2.79849      3.08656      6.77561         0.000160     -0.000614     -0.000589
      1.08012      3.28664      4.17767         0.000628      0.000425      0.000257
     -2.11614      1.15032      8.16585        -0.001866     -0.002281      0.000177
     -3.43483      5.35443      8.26799        -0.001062     -0.000633     -0.000059
      5.99682     -0.28810      4.16364         0.000684     -0.000189      0.000380
     -1.74279      5.58183      3.57333         0.000717      0.000241     -0.000106
      7.51168      0.79780      1.31052         0.001065     -0.000349     -0.001705
      0.65519      0.19291      9.65061         0.000857      0.000840     -0.000541
      1.68710      6.04645      9.42865         0.001043      0.000242     -0.001695
     -0.29571      7.61849      1.41195        -0.000100     -0.000239     -0.000599
      3.98406      4.54366      2.31181        -0.002712     -0.000115      0.000915
      4.86541      3.50782     10.99161         0.000459      0.000567     -0.000670
      4.86880      4.16681      8.42174         0.000387      0.002131     -0.001175
      6.03932      0.56389      7.22984         0.000606      0.000505     -0.001019
     -1.20585      6.69719      3.77910         0.000708      0.001519      0.000870
      3.24008      6.68521      4.40260        -0.000390      0.000505      0.000737
      3.38914      1.97956      6.58883         0.001172      0.001316      0.000681
      1.88623      2.53513      3.61087        -0.000489      0.000052      0.000630
      6.71544      0.71612      3.83615        -0.000451      0.000467      0.001280
     -2.35262      5.00538      4.48823        -0.002135     -0.000782      0.001453
      3.05282      4.04434      6.03638        -0.000226     -0.000992     -0.000036
      0.35470      2.92627      5.10649        -0.000413      0.000035      0.001636
     -1.01858      1.75602      8.05958         0.003569      0.001131     -0.000222
     -4.27393      6.29693      8.37741         0.000891     -0.000482     -0.000535
      6.00624      1.14740      9.33383        -0.001666     -0.001745      0.000409
      0.98186      4.51590      3.79064         0.000179     -0.000105      0.000655
      4.77008     -0.13587      4.28738        -0.000375      0.000517      0.000926
     -2.24082      5.62507      8.02283        -0.000737     -0.000263     -0.001208
      1.95292      3.18670      7.69685         0.000827     -0.000610     -0.001271
     -1.67031      5.04467      2.42838        -0.000029      0.000438      0.001009
     -0.69192      3.98192     10.04108         0.000698     -0.001128      0.000440
      5.31338      2.58975      0.29604         0.000216     -0.000303     -0.000274
      1.91785      2.82444     10.33356        -0.001056      0.000253     -0.001277
      3.00965      0.18479      8.43026         0.000170     -0.000853     -0.001220
      2.22487      6.77344      1.52341         0.000556     -0.001229      0.001737
      0.80364      4.27164      0.84012         0.000202      0.000102      0.000476
      4.73578      2.68605      4.22434         0.000266     -0.000235      0.001108
      2.08158      4.93422      2.19762         0.000190      0.000656      0.000098
      1.13818      4.70324     10.69941        -0.000082     -0.000519      0.000452
     -0.46915      5.77760      0.67872         0.000295     -0.000225      0.000321
      4.80613      4.42868      0.56217         0.000414      0.000146     -0.001020
     -0.01229      2.04076     10.01772         0.000269     -0.000056     -0.000374
      4.51795     -0.19210      9.66617        -0.000658     -0.000362      0.000127
      0.32696     -0.02740      5.81351        -0.001478     -0.000690     -0.000251
      0.55376      5.84550      6.45841         0.000484      0.000472      0.000429
      5.30604      7.33826      0.63693         0.000146      0.002003     -0.000355
      2.46740      1.01138      0.09654        -0.000525     -0.000113     -0.001042
     -0.10575      2.51216      1.13933         0.000780      0.000330     -0.000064
 -----------------------------------------------------------------------------------
    total drift:                                0.013994      0.000733      0.016787
```

The levels, in eV, are:

```
on the mesh  k = 0.0000 0.0000 0.5000  highest filled 1.2339  lowest empty 3.8699
on the mesh  k = 0.5000 0.5000 0.0000  highest filled 1.1217  lowest empty 3.8362
at an edge   k = 0.0000 0.0000 0.5000  highest filled 1.2340  lowest empty 3.8700
at an edge   k = -0.3333 0.3333 0.0000  highest filled 1.1520  lowest empty 3.8343
```

The gap is 3.8343 − 1.2340 = 2.6003 eV.

The stress that the unstrained cell keeps does work on any strain, which would favour one sign. So the strain energy is the energy less V₀ σ₀:ε, where ε is the whole strain of the relaxed cell. Together, the points are:

| misfit (%) | energy (meV/atom) | strain energy (meV/atom) | from the elastic tensor (meV/atom) | mean tension in the plane (GPa) | strain along the normal (%) | space group | gap (eV) |
| --- | --- | --- | --- | --- | --- | --- | --- |
| -2.0 | 1.28 | 1.27 | 1.25 | -0.838 | 2.04 | P1 | 2.346 |
| 0.0 | 0.00 | 0.00 | 0.00 | 0.000 | 0.00 | P1 | 2.465 |
| 2.0 | 1.21 | 1.23 | 1.25 | 0.751 | -1.82 | P1 | 2.600 |

The elastic tensor gives this plane a biaxial modulus M of 39.5 GPa, an energy of M e² per volume, and a strain along the normal of -1.03 e. The strain energies depart from that as the response stops being linear.

A strain can split a band edge or change which band it is, so the gap's slope is given for each side, from the unstrained point and the nearest other. For each 1% by which the misfit rises it is +59 meV when squeezed and +68 meV when stretched.

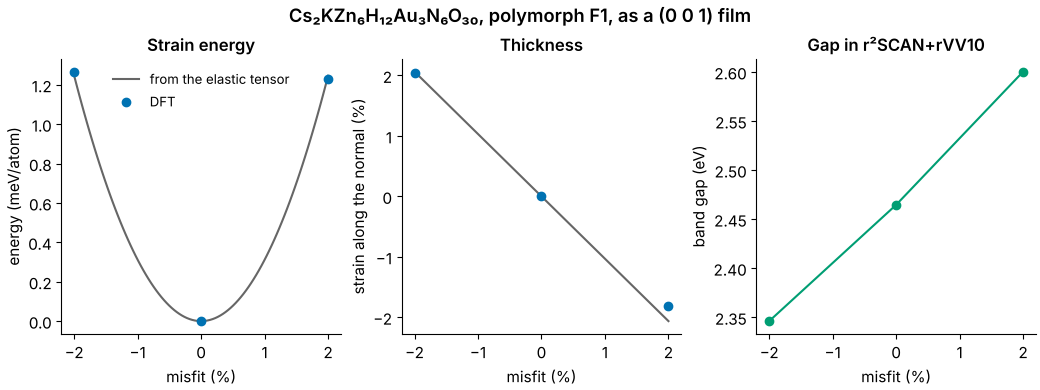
The strain energy of polymorph F1 when its (0 0 1) plane is stretched or squeezed equally in all directions (left), and its strain along the normal (middle) and its gap in DFT (right). The grey lines are what the elastic tensor predicts.

Too few pressures are left for a fit.

### Runs that are left out

The relaxation at 5 GPa is left out, since its atoms were still moving when it stopped, with a force of 143 meV/Å. By then one K–O contact had come from 3.86 Å at rest to a bond's 2.81, so the structure was rearranging. Its last point was:

```
DAV:  12    -0.583595260850E+03    0.11207E-05   -0.16135E-06  2864   0.237E-02
   1 F= -.58359526E+03 E0= -.58359526E+03  d E =-.931685E-18
  in kB      45.96304    45.86502    45.59359    -0.27131    -0.12059     0.43997
```

The last point's cell, positions and forces are:

```
  volume of cell :      651.76
      direct lattice vectors                 reciprocal lattice vectors
     8.348243360 -0.038635700 -0.277067543     0.121020871  0.051040216  0.030099912
    -3.206299971  7.509448396  0.157653134     0.001463435  0.133254803  0.025512613
    -1.765484469 -1.983642622 10.462024465     0.003182963 -0.000656321  0.095996484

 POSITION                                       TOTAL-FORCE (eV/Angst)
 -----------------------------------------------------------------------------------
      2.97312      0.99580      7.33438         0.004847      0.004537     -0.008909
     -0.37708     -0.40733      8.21879        -0.003044      0.000920      0.001526
      7.09113      0.26383      1.91382         0.010444      0.021355     -0.116989
      2.52783     -0.25047      2.09146        -0.001232      0.006142     -0.009099
      2.33543      5.43508      8.39980         0.005360     -0.000895     -0.002497
      4.40059      2.89783      9.11129        -0.003737      0.002322     -0.008975
      4.32009      4.48644      2.94552        -0.067017     -0.055971     -0.062542
      2.04492      0.33624      8.42959         0.012439     -0.011371      0.006204
      1.90261      2.48835      8.84220        -0.018174      0.012973      0.039635
     -1.44108      4.14162      8.56984        -0.000604      0.004157     -0.005969
      5.42663      1.59880      1.22656        -0.013075      0.014586     -0.029541
      1.37655      6.86094      1.58419         0.062506     -0.034032     -0.000101
      2.25284      2.83136      6.15332        -0.005754      0.005484     -0.000311
      0.36494      3.27283      3.95090        -0.006032     -0.020436      0.002475
     -2.37873      1.31146      7.45499        -0.013156     -0.027596     -0.009454
     -3.66958      4.79416      7.64564        -0.027743      0.021931      0.009322
      5.53604     -0.18254      3.71663        -0.019293      0.036788     -0.002845
     -1.94998      5.52033      3.47784         0.000500      0.003482      0.050361
      7.41173      0.41242      0.98725        -0.033622      0.008006      0.139132
      0.25964      0.18888      8.66236         0.004349      0.005249     -0.004877
      1.47570      5.65699      8.80007        -0.011280      0.057122      0.035472
     -0.19913      7.21073      1.39529        -0.000887     -0.002900      0.021352
      3.81688      3.87169      2.38262         0.059795      0.053722      0.049619
      4.43250      2.79428     10.08384         0.010846      0.002772      0.024077
      4.33857      3.56802      7.54548        -0.026950     -0.021271      0.010249
      5.28685      0.55803      6.45330         0.035924      0.023459      0.048852
     -1.41866      6.64315      3.60064        -0.034415     -0.056489      0.009828
      2.82957      6.24486      4.22566        -0.001097      0.013663     -0.002296
      2.83739      1.72539      5.92427        -0.002131     -0.019320     -0.014910
      1.09928      2.35963      3.53906        -0.018410      0.041395      0.007869
      6.29903      0.74137      3.26386        -0.062740     -0.026264      0.027242
     -2.72759      5.11826      4.37254         0.015133      0.076602     -0.055843
      2.56289      3.83027      5.50422         0.014440      0.006135      0.000017
     -0.61594      3.07367      4.67352         0.048173      0.016496     -0.032717
     -1.58498      2.15225      7.03100         0.005784     -0.003915      0.012989
      3.83066      5.68106      7.47634        -0.012171     -0.008564      0.005979
     -2.44190      1.17292      8.74821        -0.013529     -0.006730     -0.028531
      0.63073      4.48364      3.62612        -0.018339     -0.025687      0.001809
      4.32303      0.04373      3.81227         0.078533      0.016302     -0.028615
     -2.49171      5.08039      7.36279         0.067529      0.011723     -0.031333
      1.36489      2.87496      7.03785        -0.009017      0.002876      0.009619
     -1.73413      4.80075      2.47489         0.010844     -0.017753     -0.003668
     -1.02849      3.79212      9.37621        -0.000055     -0.001151      0.006947
      5.11434      1.98840      0.39846         0.010298     -0.010070      0.043159
      1.50150      2.50995      9.72852         0.013721     -0.007720     -0.041803
      2.97788      0.56511      8.23112        -0.017978     -0.006250      0.003252
      2.19224      6.32471      1.44961        -0.054295      0.036696     -0.014529
      0.86326      3.94146      0.83528        -0.010272      0.000081      0.000618
      4.93806      2.61488      4.56736        -0.008725     -0.007846     -0.034584
      2.06225      4.58750      2.29313        -0.002407     -0.019333      0.000218
      0.79565      4.40207     10.04498        -0.000449      0.006072      0.011531
     -0.38269      5.41121      0.65291         0.005854     -0.008182     -0.011625
      4.55501      3.80489      0.60633        -0.008916     -0.014983      0.010733
     -0.41793      1.87870      9.37391         0.007799      0.005301      0.003230
      4.58011     -0.08876      9.39153        -0.012714     -0.058407     -0.025136
      0.12263      0.26854      5.54071         0.008758     -0.005152     -0.001800
      0.18153      5.71592      6.20210        -0.000171     -0.000249      0.003282
      5.25969      6.44370      0.35733         0.009360     -0.017589     -0.027103
      0.66558     -0.99325     10.27876         0.009083     -0.007529     -0.000120
     -0.02441      2.19773      1.07663         0.027113     -0.014696      0.020123
 -----------------------------------------------------------------------------------
    total drift:                                0.004324     -0.011252     -0.012454
```

The relaxation at 10 GPa is left out, since its atoms were still moving when it stopped, with a force of 1835 meV/Å. By then one K–O contact had come from 4.26 Å at rest to a bond's 2.60, so the structure was rearranging. Its last point was:

```
DAV:  12    -0.581317228440E+03    0.93242E-06   -0.18514E-05  4744   0.889E-02
   1 F= -.58131723E+03 E0= -.58131723E+03  d E =-.174325E-54
  in kB     100.01284    92.01586    92.57282    -2.81943    -6.87725    -0.05639
```

The last point's cell, positions and forces are:

```
  volume of cell :      599.27
      direct lattice vectors                 reciprocal lattice vectors
     7.874333183 -0.098963483  0.085601291     0.127381453  0.054353176  0.027277353
    -3.098879345  7.431679037 -0.337114942     0.001364843  0.136596534  0.032369123
    -1.178534681 -2.448602750 10.382708265    -0.001005894  0.003987017  0.097140083

 POSITION                                       TOTAL-FORCE (eV/Angst)
 -----------------------------------------------------------------------------------
      3.07243      0.42066      6.99547        -0.003831      0.159741     -0.203958
     -0.13646     -0.75602      8.22988         0.079626      0.008110      0.087145
      6.11155      0.31133      2.25217        -0.056101      0.040854     -0.272117
      2.27698      0.36894      2.30050         0.021478      0.009513      0.033634
      2.54303      4.97141      8.09897         0.024314      0.008794      0.010482
      4.68901      2.75364      9.20744        -0.024316     -0.004314     -0.001425
      3.73285      4.37632      3.05789        -0.030129      0.241586      0.339120
      1.98317     -0.07513      8.12490        -0.186836      0.022883      0.051770
      2.36001      2.36312      8.71486         0.170963      0.065741     -0.294616
     -1.01248      4.00467      8.51202         0.148425     -0.107258      0.206072
      4.56390      1.78912      0.90214         0.012302      0.385449     -0.425570
      1.50717      6.44595      2.11074         0.298271     -1.174033     -1.216293
      2.65498      2.27251      5.89016        -0.007981      0.013793     -0.010915
      0.52100      2.45009      3.73107        -0.008172     -0.070145     -0.007498
     -1.84799      1.04358      7.27542         0.244012     -0.064729     -0.324326
     -3.13983      4.40161      7.23916        -0.030828     -0.044620      0.019382
      5.99267     -0.95067      4.09596         0.348560      0.177638     -0.528561
     -1.46090      5.12817      3.23812        -0.074319     -0.027927     -0.169064
      5.74987      0.75765      1.43157         0.189016      0.137905      0.593468
      0.49979     -0.15153      8.66036        -0.046005     -0.026029     -0.029284
      1.68621      5.13014      8.53674        -0.061846      0.144511     -0.017265
      2.85771      0.18314      1.55247        -0.070462      0.032293      0.008396
      3.63200      3.75007      2.33265        -0.043005     -0.218873     -0.516856
     -3.23250      2.88417     10.09550        -0.011945      0.332941      0.025708
      4.37970      3.13330      7.56227         0.086852      0.125115      0.001538
      5.53425      0.21730      6.50530         0.305838      0.441983      0.282826
     -0.69222      6.08765      3.41637        -0.184330     -0.236623     -0.255568
      3.17416      5.49392      4.41150         0.398275     -0.871686      0.677015
      3.26841      1.18866      5.68929         0.113183     -0.237706     -0.048702
      1.38173      1.61027      3.41313        -0.206698      0.159346      0.040660
      6.89729     -0.41688      3.37727        -0.130895      0.077062     -0.091449
     -2.06158      4.59172      4.17387         0.096694     -0.068543     -0.082438
      2.93863      3.24797      5.20859         0.015705      0.202430     -0.151352
     -0.45568      2.18743      4.43447         0.202851     -0.066891     -0.006419
     -0.89798      1.83493      7.06078        -0.383352     -0.254454     -0.244701
      3.86228      5.20496      7.17223         0.108638     -0.062857     -0.018520
     -2.22377      0.97398      8.49538        -0.159987     -0.032957      0.148618
      0.64841      3.65386      3.33061         0.038490     -0.049837     -0.027495
      4.84425     -0.50313      4.10789        -0.626421      0.604785     -0.311302
     -1.94050      4.71637      7.17119        -0.084762     -0.084680      0.031904
      1.76725      2.32185      6.76888        -0.108269     -0.026050      0.132098
     -1.62126      4.68001      2.04568         0.256747      0.299471      0.526439
     -0.56670      3.59667      9.27870        -0.193534      0.147243     -0.222216
      4.35546      2.38284      0.13799         0.052466     -0.298976      0.386149
      1.89299      2.28743      9.55313        -0.153349      0.032990      0.307567
      2.91629     -0.13613      7.79992         0.193791     -0.168250      0.059269
      1.72422      5.77560      1.38343        -0.585192      0.962764      1.448722
      0.49387      3.72846      0.44172        -0.015479     -0.078132     -0.010191
      4.91788      2.07062      3.80510        -0.128580     -0.063249      0.004874
      1.84144      3.81470      1.75800         0.130052      0.012780      0.042204
      1.17887      4.16877     10.11763        -0.023480     -0.082010     -0.087786
     -0.27427      5.65240      0.70250        -0.082104     -0.036551      0.043002
      4.40251      4.25366      0.63331        -0.133690     -0.093971      0.165950
      0.01114      1.72429      9.01830         0.092525     -0.019171      0.153499
      4.33264     -0.49187      9.08231         0.014781     -0.068945     -0.018733
      0.63990     -0.22766      5.66660         0.087539      0.007811      0.065532
      0.62017      4.94484      5.87364        -0.062248     -0.039831     -0.006416
     -2.98133      7.24566      0.13756         0.272903     -0.586997     -0.212696
      2.22262      1.28637     -0.01731         0.168465      0.237777     -0.016125
     -0.71337      2.23013      0.88574        -0.254619      0.172989     -0.063186
 -----------------------------------------------------------------------------------
    total drift:                               -0.007536      0.005256     -0.000950
```

### How far to trust it

These runs follow this polymorph alone, in its own cell and symmetry, so they would miss most transitions. These gaps are those of r²SCAN+rVV10, which are usually too small, so their changes mean more than their sizes.

## Ideal strength of Cs2KZn6H12Au3N6O30, polymorph F1

The ideal strength is the highest stress that a perfect crystal bears before it gives way. A real one fails at its flaws far sooner, but the ideal strength sets the limit, and shows which bonds go first and whether shear or tension is the easier way to fail.

This polymorph has several orderings, and the values are for one of them: F1-1, 60 atoms in P1, standing for 94% of the weight at 300 K.

The settings and the unstrained structure are those of the elastic constants: VASP with plane waves up to 600 eV and r²SCAN+rVV10, in a cell of 60 atoms with a 2×2×2 k-mesh. There is no spin polarisation or spin–orbit coupling. A load is applied in steps, each to the last one's relaxed cell. One strain is imposed, and the other five and the atoms relax until those stresses match the unstrained cell's, to forces under 10 meV/Å, or 20 after eight points. A relaxation starts from a guess in the open learned potential PET-OMat, where that stays near the start. That guess could break a bond too soon, so where the stress falls by over 3% straight after its highest, the step is done again without it. A load ends once its stress has fallen by about 2% from its highest, or after twelve steps, or at a step that doesn't settle. So only the first peak is found, which may be a slip or a change of structure rather than a fracture. The first pull is across the most widely spaced planes. The shear slides the most widely spaced planes along their shortest repeat, in one sense only. The cell keeps whatever symmetry the load leaves it, so a weaker way of failing that breaks that symmetry, or needs a larger cell, would be missed. The numbers of k-points and of points in the Fourier grids stay as they were, so along a stretch the k-mesh gets finer and the grids coarser.

For each point the listings have VASP's last cycle, its energy in eV and its stress, and then the largest force. The stress is in kbar, in the order xx, yy, zz, xy, yz, zx, and is positive in compression. In the tables it is multiplied by −0.1 and resolved on the load. It is the true stress, and the strain is the engineering one. Normal stresses first have the finite basis's offset taken off, which is 0.305 GPa, with tension positive, times the unstrained volume over the cell's own. The unstrained cell keeps a stress of -0.001 0.001 0.011 -0.001 -0.002 0.000 GPa, with tension positive and in the order xx, yy, zz, yz, xz, xy. Indices are the conventional cell's, and Cartesian directions refer to the frame that has x along a and y in the plane of a and b. The unstrained cell's last point was:

```
DAV:  14    -0.585031661379E+03   -0.17848E-07   -0.13401E-08  2048   0.204E-03
   1 F= -.58503166E+03 E0= -.58503166E+03  d E =-.224770E-75
  in kB      -3.04626    -3.05916    -3.15960     0.00002     0.00851     0.02438
```

Gaps are followed on the k-mesh alone, whose points are in the calculated cell's reciprocal vectors, so the true one may be smaller.

The levels, in eV, are:

```
on the mesh  k = 0.0000 0.0000 0.5000  highest filled 1.4988  lowest empty 3.9971
on the mesh  k = 0.0000 0.5000 0.0000  highest filled 1.4795  lowest empty 3.9634
```

The gap is 3.9634 − 1.4988 = 2.4646 eV.

### The pull across (0 0 1)

In Cartesian axes the pull is along (0.00, 0.00, 1.00). Each step adds a strain of 4% to the last cell.

Step 1:

```
point 1
DAV:  16    -0.584350686109E+03   -0.66128E-06   -0.19837E-06  2872   0.139E-02
   1 F= -.58435069E+03 E0= -.58435069E+03  d E =-.805596E-71
  in kB     -23.41102   -23.84513   -71.16427    -1.55132     4.24634    10.66460
  largest force 1959.1 meV/Å
point 2
DAV:  14    -0.584931598385E+03   -0.53644E-06   -0.25583E-06  3064   0.249E-02
   1 F= -.58493160E+03 E0= -.58493160E+03  d E =-.564168E-73
  in kB      -4.07153    -4.46602    -8.37092     0.04585     0.04054    -0.24004
  largest force 299.2 meV/Å
point 3
DAV:  12    -0.584941823021E+03    0.24802E-05   -0.45466E-06  3536   0.274E-02
   1 F= -.58494182E+03 E0= -.58494182E+03  d E =-.670947E-47
  in kB      -2.46703    -2.41431   -11.69717     0.10548    -0.39100    -0.03534
  largest force 196.8 meV/Å
point 4
DAV:  12    -0.584949607474E+03   -0.79675E-06   -0.63971E-06  3480   0.292E-02
   1 F= -.58494961E+03 E0= -.58494961E+03  d E =-.240070E-50
  in kB      -3.38575    -3.71203   -14.30580     0.22138     0.04708     0.63786
  largest force 195.2 meV/Å
point 5
DAV:   9    -0.584953116034E+03    0.28923E-05   -0.16452E-05  4560   0.560E-02
   1 F= -.58495312E+03 E0= -.58495312E+03  d E =-.681308E-51
  in kB      -2.99552    -2.84413   -11.29101     0.02579     0.05959    -0.08538
  largest force 55.5 meV/Å
point 6
DAV:   9    -0.584953689484E+03    0.21790E-05   -0.52622E-06  3680   0.419E-02
   1 F= -.58495369E+03 E0= -.58495369E+03  d E =-.384736E-49
  in kB      -3.17977    -3.40687   -11.06060     0.00987    -0.09199     0.03672
  largest force 79.7 meV/Å
point 7
DAV:   9    -0.584953938302E+03    0.29862E-05   -0.43839E-06  3304   0.352E-02
   1 F= -.58495394E+03 E0= -.58495394E+03  d E =-.541759E-48
  in kB      -3.10113    -3.01081   -11.37747    -0.05806    -0.02434     0.02931
  largest force 33.4 meV/Å
point 8
DAV:   9    -0.584953971737E+03   -0.26127E-05   -0.45954E-06  2944   0.313E-02
   1 F= -.58495397E+03 E0= -.58495397E+03  d E =-.413778E-47
  in kB      -2.85399    -2.91197   -11.31053     0.01578    -0.03509     0.05882
  largest force 13.1 meV/Å
point 9
DAV:   7    -0.584953895951E+03   -0.14601E-06   -0.48582E-06  3624   0.448E-02
   1 F= -.58495390E+03 E0= -.58495390E+03  d E =-.131608E-46
  in kB      -2.74306    -2.61794   -11.49646    -0.01204     0.02515     0.05076
  largest force 73.0 meV/Å
point 10
DAV:   7    -0.584954032768E+03   -0.33661E-06   -0.41322E-06  2952   0.449E-02
   1 F= -.58495403E+03 E0= -.58495403E+03  d E =-.379571E-46
  in kB      -3.18744    -3.15056   -11.49825    -0.00404     0.01122     0.00873
  largest force 31.2 meV/Å
point 11
DAV:   8    -0.584953928017E+03    0.19914E-05   -0.25555E-06  2840   0.263E-02
   1 F= -.58495393E+03 E0= -.58495393E+03  d E =-.121155E-45
  in kB      -3.03033    -3.06742   -11.03522     0.02382    -0.00995    -0.02447
  largest force 37.5 meV/Å
point 12
DAV:   7    -0.584954057840E+03   -0.21385E-05   -0.41014E-06  3288   0.284E-02
   1 F= -.58495406E+03 E0= -.58495406E+03  d E =-.198363E-45
  in kB      -2.96416    -3.00156   -11.18491     0.00763     0.00377    -0.01614
  largest force 8.0 meV/Å
```

The last point's cell, positions and forces are:

```
  volume of cell :      771.43
      direct lattice vectors                 reciprocal lattice vectors
     8.401866858  0.048643712  0.057134411     0.118592684  0.047842093  0.022278079
    -3.152016763  7.810205639  0.006712396    -0.000895300  0.127656537  0.022972182
    -1.346072418 -2.117019029 11.711825216    -0.000578024 -0.000306554  0.085261942

 POSITION                                       TOTAL-FORCE (eV/Angst)
 -----------------------------------------------------------------------------------
      3.00271      0.87644      8.21042        -0.000092     -0.000392     -0.000131
     -0.00255     -0.36324      9.67645        -0.000232     -0.000263      0.000505
      7.01372      0.70858      2.45099        -0.000129     -0.000497      0.003509
      2.41657     -0.21751      2.37484        -0.000442      0.000337      0.000794
      2.62425      5.63054      9.65833         0.000162     -0.000528     -0.000009
      4.83186      3.51067     10.78540         0.000216      0.000221     -0.002096
      4.41908      5.04605      2.76843         0.000605     -0.000440     -0.000242
      2.04618      0.22548      9.38040         0.000252     -0.000090      0.000021
      2.29628      2.78777     10.01721         0.001044      0.000069     -0.002068
     -1.04166      4.29072      9.94336        -0.000300      0.000199     -0.000564
      5.68380      1.91770      0.81685         0.000359     -0.000242      0.000612
      1.41620      7.17040      1.76336        -0.000236      0.000548      0.000584
      2.77314      2.95292      7.18788        -0.000261      0.000395     -0.001427
      1.13266      3.21690      4.40154        -0.000680     -0.001028      0.000023
     -1.96281      1.19339      8.66930         0.000314      0.000370     -0.001696
     -3.25013      5.09270      8.81574        -0.000924      0.000102      0.000399
      5.95712     -0.31512      4.36696         0.001559     -0.000891     -0.000193
     -1.61510      5.55810      3.78570        -0.000761      0.001264      0.003067
      7.15986      0.89307      1.49084         0.000512      0.001696     -0.004023
      0.61384      0.17456     10.21127         0.000121      0.001127      0.000972
      1.71092      5.76952      9.96975        -0.000532     -0.000582     -0.001091
     -0.27135      7.52937      1.52612         0.000047      0.000498      0.000928
      3.96311      4.30873      2.33955        -0.000268     -0.000796      0.000357
      4.77276      3.39961     11.76171        -0.000334     -0.000192      0.003573
      4.77673      3.97709      9.13134        -0.001142     -0.000985     -0.000606
      5.86475      0.69943      7.78680        -0.000376      0.000744     -0.001310
     -1.13631      6.69866      3.96947         0.000493     -0.001771      0.001544
      3.37134      6.38991      4.48120         0.001758      0.000022     -0.000556
      3.22804      1.79961      6.90988         0.000535      0.003423      0.000745
      1.90008      2.44590      3.81083         0.000768      0.000019     -0.000596
      6.65536      0.71904      4.08505        -0.000150     -0.001360     -0.000504
     -2.10661      4.92101      4.73325         0.002183      0.001211      0.000082
      3.10985      3.91987      6.48598         0.000124     -0.002365      0.000350
      0.45434      2.88402      5.37650        -0.000037     -0.000063     -0.000438
     -0.90656      1.84468      8.53894        -0.000877     -0.000427      0.001355
     -4.08603      6.04454      8.84863         0.000731     -0.000151      0.000936
      5.97250      1.12542      9.92667         0.000421      0.000483      0.001748
      1.02874      4.44062      3.99396        -0.000060     -0.000591     -0.000547
      4.73522     -0.18536      4.54671        -0.001636      0.000733      0.000981
     -2.05930      5.33595      8.53433         0.000720     -0.000504      0.000884
      1.98481      3.08913      8.14802        -0.000101     -0.001533     -0.000209
     -1.61463      5.04465      2.62397        -0.000583     -0.001182     -0.004195
     -0.66675      3.89346     10.74651         0.000012     -0.000116      0.001119
      5.11798      2.35575      0.15796        -0.000922     -0.000612     -0.000899
      1.94695      2.71314     10.92434        -0.000717     -0.001003      0.002595
      2.93427      0.17831      8.92423        -0.001769      0.000012     -0.000611
      2.20488      6.61834      1.58183        -0.000291      0.000370      0.000905
      0.85833      4.20466      0.93244         0.000541      0.000531      0.000731
      4.66661      2.65819      4.51826         0.000898     -0.000947      0.000340
      2.08768      4.81900      2.35773        -0.000052      0.000069      0.000018
      1.17609      4.57724     11.38790         0.000545      0.000051     -0.000745
     -0.43988      5.68206      0.82717        -0.000559      0.000785      0.001156
      4.64723      4.16567      0.53866        -0.000281     -0.000120     -0.000979
     -0.00810      1.98731     10.68470         0.000053     -0.000052      0.000226
      4.45358     -0.18396     10.13153         0.000078     -0.000263     -0.002287
      0.32745     -0.02691      6.25018         0.000585      0.000338      0.000597
      0.62442      5.67783      6.81232        -0.000022     -0.000976      0.000412
      5.09754      7.17441      0.74305         0.002728     -0.000220     -0.002659
      2.32949      1.05420      0.09956         0.000330      0.002996      0.005070
     -0.12848      2.50865      1.24972        -0.003929      0.002568     -0.006462
 -----------------------------------------------------------------------------------
    total drift:                               -0.003403     -0.001015     -0.011214
```

The levels, in eV, are:

```
on the mesh  k = 0.0000 0.0000 0.5000  highest filled 1.4276  lowest empty 3.9232
on the mesh  k = 0.0000 0.5000 0.0000  highest filled 1.3983  lowest empty 3.8869
```

The gap is 3.8869 − 1.4276 = 2.4593 eV.

Step 2:

```
point 1
DAV:  12    -0.584113698565E+03    0.11321E-05   -0.48576E-06  3272   0.315E-02
   1 F= -.58411370E+03 E0= -.58411370E+03  d E =-.156044E-77
  in kB     -22.42700   -23.16453   -78.07879    -1.46553     4.73830    10.45379
  largest force 1968.1 meV/Å
point 2
DAV:  14    -0.584709344200E+03    0.30367E-06   -0.43993E-06  3208   0.275E-02
   1 F= -.58470934E+03 E0= -.58470934E+03  d E =-.399521E-86
  in kB      -4.15025    -4.38927   -15.56786     0.08536     0.19090    -0.08484
  largest force 299.7 meV/Å
point 3
DAV:  11    -0.584720920377E+03    0.94493E-06   -0.15702E-05  4528   0.461E-02
   1 F= -.58472092E+03 E0= -.58472092E+03  d E =-.354016E-54
  in kB      -2.67463    -2.70162   -18.52689     0.14064    -0.37654     0.05217
  largest force 162.9 meV/Å
point 4
DAV:  12    -0.584725195029E+03    0.64059E-06   -0.49567E-06  3456   0.251E-02
   1 F= -.58472520E+03 E0= -.58472520E+03  d E =-.191072E-45
  in kB      -3.29755    -3.45513   -20.42104     0.23108     0.07054     0.59563
  largest force 214.1 meV/Å
point 5
DAV:  12    -0.584730413518E+03   -0.24008E-05   -0.15495E-06  2944   0.237E-02
   1 F= -.58473041E+03 E0= -.58473041E+03  d E =-.711239E-38
  in kB      -2.92943    -2.67919   -17.86566     0.03344     0.06365     0.02327
  largest force 43.4 meV/Å
point 6
DAV:   9    -0.584729821512E+03   -0.16952E-05   -0.20382E-05  5776   0.475E-02
   1 F= -.58472982E+03 E0= -.58472982E+03  d E =-.287087E-33
  in kB      -3.23077    -3.27289   -17.06189     0.18564    -0.03901    -0.24461
  largest force 82.1 meV/Å
point 7
DAV:  11    -0.584731524925E+03   -0.66528E-06   -0.15958E-06  2832   0.196E-02
   1 F= -.58473152E+03 E0= -.58473152E+03  d E =-.513664E-31
  in kB      -3.03194    -3.02383   -17.85580     0.00127     0.01397     0.01956
  largest force 15.0 meV/Å
point 8
DAV:  11    -0.584732301503E+03    0.22074E-05   -0.12717E-06  2664   0.122E-02
   1 F= -.58473230E+03 E0= -.58473230E+03  d E =-.149510E-31
  in kB      -3.17041    -3.17241   -17.54583    -0.02205    -0.07191    -0.03113
  largest force 57.3 meV/Å
point 9
DAV:  12    -0.584730497514E+03    0.50146E-06   -0.11889E-06  2720   0.154E-02
   1 F= -.58473050E+03 E0= -.58473050E+03  d E =-.206551E-33
  in kB      -3.65420    -3.76418   -17.51509     0.12095    -0.04996     0.00194
  largest force 103.4 meV/Å
point 10
DAV:  12    -0.584732408268E+03   -0.98731E-06   -0.90007E-07  2640   0.193E-02
   1 F= -.58473241E+03 E0= -.58473241E+03  d E =-.976575E-32
  in kB      -3.05661    -3.03339   -17.48941     0.02479     0.01850    -0.07244
  largest force 13.7 meV/Å
```

The last point's cell, positions and forces are:

```
  volume of cell :      785.34
      direct lattice vectors                 reciprocal lattice vectors
     8.299901468  0.091803238  0.138969037     0.119621914  0.047541858  0.020043323
    -3.073161330  7.724854449  0.018136142    -0.001782280  0.128692920  0.021431572
    -1.225555386 -2.041424763 12.156487392    -0.001364820 -0.000735479  0.081999502

 POSITION                                       TOTAL-FORCE (eV/Angst)
 -----------------------------------------------------------------------------------
      3.05632      0.90824      8.59847         0.000575     -0.000157      0.000586
      0.08358     -0.29488     10.11747        -0.000588      0.000625      0.000660
      6.90326      0.76187      2.58309        -0.001123     -0.000429     -0.001189
      2.33891     -0.15450      2.44031         0.000314      0.000808     -0.000490
      2.72333      5.56917     10.10477        -0.001889      0.000553      0.000209
      4.93253      3.56315     11.37145         0.000453     -0.000920      0.002390
      4.53807      4.91186      2.78723         0.002938     -0.002721     -0.001915
      2.13267      0.28413      9.80101        -0.000795      0.000027      0.000056
      2.40251      2.81230     10.49196        -0.001258     -0.001308     -0.000507
     -0.92466      4.27798     10.44136        -0.000745      0.000317     -0.000027
      5.63938      1.84377      0.80340         0.000408     -0.000338     -0.000218
      1.42665      7.14045      1.82846         0.001424     -0.000760     -0.001109
      2.84142      2.95052      7.51736         0.001166      0.000056     -0.000788
      1.17450      3.27562      4.57968         0.000468      0.000844      0.000191
     -1.79690      1.25899      9.05543        -0.000943      0.000511     -0.003386
     -3.06507      5.09247      9.24106         0.001243      0.004064     -0.001613
      5.94524     -0.27849      4.53355         0.000408     -0.002615      0.001265
     -1.58540      5.59529      3.93694        -0.000691      0.001235      0.006834
      7.03974      0.95757      1.62406         0.002448      0.001617     -0.000464
      0.70285      0.22722     10.66375         0.000387      0.000606     -0.000697
      1.81967      5.73596     10.42622         0.001698      0.000215     -0.001666
     -0.25910      7.48400      1.61040        -0.001236      0.001355     -0.000280
      3.98004      4.22728      2.38947        -0.004008      0.003403      0.002575
      6.05736      5.47861      0.18520        -0.000079      0.001548     -0.003316
      4.83016      4.04285      9.69377        -0.003138      0.005688     -0.002488
      5.88323      0.82784      8.26864         0.002171      0.001698      0.001618
     -1.12632      6.74578      4.08883         0.000419      0.000198      0.001261
      3.44871      6.34302      4.59607        -0.004737      0.006366     -0.001315
      3.21518      1.77173      7.22277        -0.001293     -0.005211     -0.001707
      1.91355      2.48023      3.98455         0.000410     -0.000828      0.000394
      6.62236      0.76796      4.24027        -0.000319     -0.004033      0.002004
     -2.01155      4.94799      4.90729        -0.000064      0.001270     -0.000454
      3.20276      3.89677      6.79411        -0.002055      0.004370     -0.000194
      0.52106      2.97084      5.58206        -0.002479     -0.001148      0.001270
     -0.75701      1.91700      8.90175        -0.001577     -0.001296     -0.001966
     -3.88552      6.05713      9.19984         0.010990     -0.003739      0.003289
      6.08061      1.19019     10.41237        -0.000421     -0.000092     -0.000965
      1.07872      4.49139      4.14906        -0.001202      0.000864      0.000063
      4.73471     -0.15706      4.78808         0.007571     -0.001467      0.000539
     -1.86310      5.29868      8.97740        -0.009539     -0.003088      0.000869
      2.10935      3.13616      8.51060        -0.000462      0.003654      0.000013
     -1.63608      5.07522      2.77359         0.001863     -0.002460     -0.003790
     -0.56796      3.88963     11.25806         0.000402      0.000129     -0.001383
      5.08007      2.28404      0.13632        -0.001768      0.002303      0.001885
      2.04946      2.73605     11.39587        -0.000516      0.001551      0.000207
      3.01886      0.24697      9.34510        -0.000278      0.000622     -0.000810
      2.21323      6.58618      1.64284        -0.001885      0.000268      0.001554
      0.89959      4.19119      1.05262        -0.000626      0.000370     -0.000473
      4.64670      2.70487      4.71823         0.000108      0.000160      0.001357
      2.13075      4.81459      2.48506        -0.001163     -0.001724      0.003473
      1.27509      4.59376     11.88174        -0.000602      0.000122     -0.001375
     -0.43274      5.63107      0.94160        -0.000978      0.000096     -0.001095
      4.59747      4.07327      0.56385        -0.001724     -0.000371      0.000513
      0.08634      2.00364     11.21783         0.000255     -0.001404      0.007426
      4.54880     -0.11390     10.53970        -0.000756     -0.002787     -0.003805
      0.32347      0.04602      6.45986         0.000784      0.001264     -0.000074
      0.73031      5.67707      7.12726        -0.000468     -0.000222      0.000259
      5.03410      7.14242      0.86615         0.006264     -0.003967      0.005530
      2.28017      1.05278      0.12598         0.008146      0.003489      0.001204
     -0.12306      2.51558      1.34051        -0.001906     -0.009179     -0.009932
 -----------------------------------------------------------------------------------
    total drift:                                0.009743     -0.011561     -0.001330
```

The levels, in eV, are:

```
on the mesh  k = 0.0000 0.0000 0.5000  highest filled 1.3198  lowest empty 3.8668
on the mesh  k = 0.0000 0.5000 0.0000  highest filled 1.2782  lowest empty 3.8309
```

The gap is 3.8309 − 1.3198 = 2.5111 eV.

Step 3:

```
point 1
DAV:  12    -0.583758656747E+03   -0.47650E-06   -0.59457E-06  3328   0.346E-02
   1 F= -.58375866E+03 E0= -.58375866E+03  d E =-.158531E-67
  in kB     -21.76865   -22.71063   -83.31063    -1.37068     5.25569    10.03670
  largest force 1917.5 meV/Å
point 2
DAV:  14    -0.584372327703E+03    0.42517E-06   -0.12564E-05  4176   0.234E-02
   1 F= -.58437233E+03 E0= -.58437233E+03  d E =-.273539E-50
  in kB      -4.16996    -4.21983   -18.85175    -0.29934     0.37560     0.34642
  largest force 327.2 meV/Å
point 3
DAV:  12    -0.584388678675E+03   -0.13642E-05   -0.53048E-06  3784   0.465E-02
   1 F= -.58438868E+03 E0= -.58438868E+03  d E =-.783069E-38
  in kB      -1.92571    -2.18109   -22.49398     0.39613    -0.44961     0.05112
  largest force 193.0 meV/Å
point 4
DAV:  12    -0.584400133490E+03   -0.19581E-05   -0.46037E-06  3416   0.457E-02
   1 F= -.58440013E+03 E0= -.58440013E+03  d E =-.120835E-30
  in kB      -3.56935    -3.40267   -24.40570     0.17343     0.32836     0.85792
  largest force 203.3 meV/Å
point 5
DAV:  12    -0.584408254338E+03   -0.10777E-05   -0.17550E-06  2952   0.222E-02
   1 F= -.58440825E+03 E0= -.58440825E+03  d E =-.105067E-30
  in kB      -3.41661    -3.31107   -21.31442     0.09973     0.35717     0.29231
  largest force 115.1 meV/Å
point 6
DAV:  12    -0.584409870706E+03   -0.24611E-05   -0.17247E-06  3144   0.339E-02
   1 F= -.58440987E+03 E0= -.58440987E+03  d E =-.255313E-31
  in kB      -4.12560    -3.46246   -17.82239    -0.07280     0.03554    -0.15869
  largest force 247.8 meV/Å
point 7
DAV:  12    -0.584414860097E+03   -0.24744E-05   -0.12544E-06  2816   0.240E-02
   1 F= -.58441486E+03 E0= -.58441486E+03  d E =-.618780E-33
  in kB      -3.18851    -3.46837   -18.30613    -0.27627    -0.21476     0.07654
  largest force 100.2 meV/Å
point 8
DAV:  12    -0.584413738112E+03   -0.18562E-05   -0.15084E-06  2864   0.195E-02
   1 F= -.58441374E+03 E0= -.58441374E+03  d E =-.326351E-34
  in kB      -2.67436    -2.76778   -19.42731     0.29356     0.20698    -0.07405
  largest force 134.7 meV/Å
point 9
DAV:  10    -0.584416703513E+03    0.12253E-05   -0.13027E-05  4168   0.341E-02
   1 F= -.58441670E+03 E0= -.58441670E+03  d E =-.605651E-30
  in kB      -2.88058    -2.74513   -18.99143    -0.11692     0.00247    -0.08974
  largest force 20.6 meV/Å
point 10
DAV:   9    -0.584417286480E+03   -0.10858E-05   -0.11529E-05  3960   0.617E-02
   1 F= -.58441729E+03 E0= -.58441729E+03  d E =-.797045E-29
  in kB      -3.11454    -3.04054   -18.85335     0.14282     0.00438    -0.06644
  largest force 99.1 meV/Å
point 11
DAV:  12    -0.584418139001E+03   -0.87933E-06   -0.12101E-06  2872   0.212E-02
   1 F= -.58441814E+03 E0= -.58441814E+03  d E =-.266804E-27
  in kB      -3.59787    -3.15524   -18.08947    -0.03617     0.12675     0.02720
  largest force 110.5 meV/Å
point 12
DAV:   9    -0.584418534126E+03   -0.18253E-05   -0.19001E-05  4936   0.681E-02
   1 F= -.58441853E+03 E0= -.58441853E+03  d E =-.133206E-26
  in kB      -2.66665    -2.79648   -17.59373     0.10967    -0.18554    -0.23899
  largest force 49.6 meV/Å
point 13
DAV:  10    -0.584419037162E+03   -0.11786E-05   -0.17689E-06  2784   0.161E-02
   1 F= -.58441904E+03 E0= -.58441904E+03  d E =-.167394E-25
  in kB      -3.08348    -3.14644   -17.97731     0.05882    -0.07634    -0.12784
  largest force 64.3 meV/Å
point 14
DAV:   9    -0.584418883982E+03   -0.44853E-06   -0.48837E-06  3312   0.315E-02
   1 F= -.58441888E+03 E0= -.58441888E+03  d E =-.544206E-24
  in kB      -2.92787    -3.14755   -18.33075    -0.02174     0.08531    -0.10643
  largest force 34.9 meV/Å
point 15
DAV:  10    -0.584419143338E+03   -0.21377E-05   -0.24807E-06  2920   0.244E-02
   1 F= -.58441914E+03 E0= -.58441914E+03  d E =-.339626E-24
  in kB      -3.09711    -3.08069   -18.12356     0.02330     0.05013    -0.08416
  largest force 57.3 meV/Å
point 16
DAV:  13    -0.584416677328E+03   -0.14363E-05   -0.26934E-06  2944   0.212E-02
   1 F= -.58441668E+03 E0= -.58441668E+03  d E =-.272776E-26
  in kB      -5.00766    -4.16469   -17.47147     0.44788     0.09663     0.04938
  largest force 466.4 meV/Å
point 17
DAV:  12    -0.584419817515E+03    0.22871E-05   -0.51050E-06  3288   0.332E-02
   1 F= -.58441982E+03 E0= -.58441982E+03  d E =-.126126E-24
  in kB      -3.20209    -2.87824   -17.94784     0.08687    -0.16187    -0.09489
  largest force 43.1 meV/Å
point 18
DAV:  10    -0.584422275089E+03   -0.20741E-05   -0.47708E-06  3448   0.327E-02
   1 F= -.58442228E+03 E0= -.58442228E+03  d E =-.690225E-25
  in kB      -3.23688    -3.04785   -17.64557     0.13856    -0.15402    -0.17231
  largest force 145.1 meV/Å
```

The last point's cell, positions and forces are:

```
  volume of cell :      808.73
      direct lattice vectors                 reciprocal lattice vectors
     8.220866661  0.129180492  0.309883178     0.120283828  0.046851934  0.016491171
    -3.008712183  7.716140349  0.023243836    -0.002756561  0.128464652  0.019575755
    -0.971587100 -1.941042712 12.601155893    -0.002952893 -0.001389130  0.078916145

 POSITION                                       TOTAL-FORCE (eV/Angst)
 -----------------------------------------------------------------------------------
      3.32773      0.97327      9.11934         0.005231     -0.008005      0.007552
      0.39361     -0.16132     10.50813         0.004313      0.006579      0.003746
      6.80454      0.73615      2.81462        -0.000073     -0.001928      0.018219
      2.26160     -0.17129      2.42849         0.001631      0.002707     -0.003534
      3.01473      5.53562     10.63057        -0.022911     -0.002352      0.015713
      5.15982      3.68947     11.99334         0.004864     -0.001628      0.009560
      4.56274      4.83623      2.87089        -0.008295     -0.008836     -0.003467
      2.44717      0.37914     10.34529         0.008694     -0.004939     -0.001472
      2.67008      2.83362     11.03246        -0.005342     -0.007639      0.001047
     -0.66731      4.30694     10.94267         0.001833      0.001112      0.002037
      5.62879      1.78575      0.91646        -0.006192      0.002764     -0.007184
      1.43103      7.10910      1.87604         0.010053     -0.007561      0.001320
      3.01478      2.97114      7.96344        -0.003311      0.005969     -0.004411
      1.16062      3.51273      4.81949        -0.009147      0.014798     -0.005532
     -1.45499      1.36404      9.41171        -0.004989      0.001851     -0.010591
     -2.73791      5.27152      9.67920        -0.028923      0.026736     -0.006523
      5.85777     -0.15353      4.93907         0.025882     -0.024541     -0.006511
     -1.63150      5.67268      3.95429        -0.003695     -0.010754     -0.008902
      6.95831      0.93743      1.85942        -0.000309      0.011428     -0.007038
      0.98248      0.32463     11.11836         0.001884      0.003384     -0.019510
      2.14049      5.79696     10.96245         0.020636     -0.002379     -0.018137
     -0.24271      7.45683      1.61812        -0.003821     -0.012533      0.019738
      3.96378      4.17457      2.48943         0.014654      0.007442      0.003951
      6.01454      5.46205      0.35367        -0.003301     -0.006336     -0.004709
      4.90095      4.35778     10.37476         0.011700      0.080325     -0.033952
      6.09704      0.97230      8.82665         0.009700      0.011227      0.021743
     -1.22152      6.84720      4.04566         0.011715      0.027287     -0.011135
      3.41463      6.45808      5.02250        -0.005804     -0.007438      0.014726
      3.29269      1.76677      7.66660        -0.004815      0.000476      0.011131
      1.85168      2.62954      4.28456         0.028872     -0.037309     -0.015954
      6.49398      0.85375      4.46906         0.056034      0.042245     -0.041979
     -2.04307      5.06028      4.94508        -0.004345     -0.014187      0.014097
      3.34981      3.88031      7.17948         0.000841     -0.006776      0.005641
      0.53775      3.32815      5.86897        -0.017656     -0.017173      0.039904
     -0.43619      2.03020      9.21780        -0.022102     -0.016199      0.010666
     -0.41955     -1.41367      9.40558         0.100731     -0.103258      0.015547
     -1.82536      1.18278     10.65393         0.013131      0.005310     -0.023068
      1.09029      4.67351      4.26620        -0.000530      0.039831     -0.023462
      4.69836      0.02193      5.35448        -0.083978     -0.016623      0.028076
     -1.49683      5.30574      9.55131        -0.077034      0.005392      0.006112
      2.40230      3.22668      9.01974         0.010355     -0.007645     -0.010663
     -1.64725      5.08953      2.81258         0.003838     -0.002549     -0.000855
     -0.29304      3.92103     11.75593        -0.004991      0.003399     -0.003153
      4.14277      0.29267     12.81902         0.006752     -0.000159      0.004198
      2.31406      2.78905     11.93670         0.004900      0.008796     -0.006994
      3.34683      0.37753      9.91588        -0.018006      0.013921     -0.008643
      2.21053      6.54138      1.70054        -0.013516      0.013310      0.009568
      0.89364      4.13917      1.14082         0.001651     -0.003520     -0.012213
      4.59700      2.82608      4.95318         0.003460      0.000570      0.006220
      2.12003      4.77851      2.55489        -0.004605     -0.009057      0.003058
      1.53759      4.64837     12.38710         0.001890      0.009326      0.005522
     -0.42592      5.59189      0.98769        -0.000807      0.007799      0.004359
      4.58671      4.00337      0.65986         0.007575      0.004097     -0.001219
      0.34526      2.04899     11.74978        -0.007545     -0.002638      0.003897
      4.89826     -0.02636     11.07768        -0.008885     -0.004675      0.002781
      0.46181      0.28829      6.49961        -0.000862     -0.001630      0.005295
      1.06052      5.79999      7.71688         0.001908     -0.000083     -0.007782
      4.99431      7.11621      1.07082        -0.003943     -0.002465      0.000017
      2.25860      1.02360      0.11658         0.002539     -0.002596      0.017378
     -0.12672      2.46059      1.42337         0.002468     -0.002665     -0.004226
 -----------------------------------------------------------------------------------
    total drift:                                0.007036      0.006705     -0.053296
```

The levels, in eV, are:

```
on the mesh  k = 0.0000 0.0000 0.5000  highest filled 1.0891  lowest empty 3.6942
on the mesh  k = 0.0000 0.0000 0.0000  highest filled 1.0890  lowest empty 3.6855
```

The gap is 3.6855 − 1.0891 = 2.5964 eV.

The table follows the longest of each kind of bond that the unstrained crystal has, which are the contacts within 1.2 times an atom's nearest distance and under 1 Å longer than the sum of the covalent radii, or else under 1.1 times that sum, counting only a cation's distances to anions. Together, the steps are:

| strain (%) | stress (GPa) | energy (meV/atom) | volume (Å³/atom) | space group | gap on the mesh (eV) | longest Au–O (Å) | longest Cs–O (Å) | longest H–O (Å) | longest K–O (Å) | longest N–O (Å) | longest Zn–O (Å) |
| --- | --- | --- | --- | --- | --- | --- | --- | --- | --- | --- | --- |
| 0.00 | 0.011 | 0.00 | 12.651 | P1 | 2.465 | 2.065 | 3.585 | 1.002 | 2.898 | 1.293 | 2.251 |
| 4.00 | 0.818 | 1.29 | 12.857 | P1 | 2.459 | 2.067 | 3.672 | 1.001 | 2.920 | 1.294 | 2.331 |
| 8.17 | 1.454 | 4.99 | 13.089 | P1 | 2.511 | 2.069 | 3.774 | 0.998 | 3.032 | 1.299 | 2.466 |
| 12.54 | 1.478 | 10.16 | 13.479 | P1 | 2.596 | 2.072 | 4.448 | 0.997 | 3.192 | 1.309 | 2.650 |

At step 3 the atoms were still moving when the relaxation stopped, with a force of 145 meV/Å, so that row is no relaxed state. In the relaxed steps the other five stresses stay within 0.011 GPa of the unstrained cell's. The first step's rise in stress over its strain is 20.2 GPa, where the elastic tensor, calculated separately, gives 21.1 for a very small one. The work of a step is the mean of stress times volume at its two ends, times its logarithmic strain, summed over the components. Up to step 2 that comes to 4.9 meV per atom, against a rise in energy of 5.0.

The stress was at its highest in the last relaxed step, and the next step did not settle, so that stress, 1.45 GPa at a strain of 8.2%, is only a lower bound on this path's strength.

### The shear on (0 0 −1) along [1 0 0]

In Cartesian axes the plane's normal is (0.00, 0.00, -1.00), and the side that it faces slides along (1.00, 0.00, 0.00). Each step adds a strain of 5.3% to the last cell.

Step 1:

```
point 1
DAV:  13    -0.584635100873E+03   -0.22787E-05   -0.17973E-05  4728   0.473E-02
   1 F= -.58463510E+03 E0= -.58463510E+03  d E =-.498825E-23
  in kB     -16.89544    -7.62855   -17.15755    -1.00850     2.37693    31.46987
  largest force 1746.4 meV/Å
point 2
DAV:  12    -0.584966753143E+03    0.21802E-05   -0.81298E-06  3656   0.554E-02
   1 F= -.58496675E+03 E0= -.58496675E+03  d E =-.760599E-15
  in kB      -2.74988    -4.90477    -3.28529    -0.20836    -0.00626     3.90713
  largest force 329.9 meV/Å
point 3
DAV:  11    -0.584956822201E+03    0.16539E-05   -0.13798E-05  4120   0.614E-02
   1 F= -.58495682E+03 E0= -.58495682E+03  d E =-.639002E-15
  in kB      -0.13857    -1.34335    -0.14417     0.34528    -0.36146     2.54981
  largest force 218.1 meV/Å
point 4
DAV:  12    -0.584982466359E+03   -0.14304E-05   -0.12993E-06  2872   0.252E-02
   1 F= -.58498247E+03 E0= -.58498247E+03  d E =-.195644E-93
  in kB      -2.68150    -2.69135    -3.35086     0.12542    -0.08199     4.60820
  largest force 174.9 meV/Å
point 5
DAV:  12    -0.584982514801E+03   -0.27796E-06   -0.14377E-06  2816   0.215E-02
   1 F= -.58498251E+03 E0= -.58498251E+03  d E =-.456703E-92
  in kB      -2.91202    -2.50990    -3.28925     0.00555    -0.18525     3.76828
  largest force 126.0 meV/Å
point 6
DAV:  10    -0.584984668094E+03    0.15906E-05   -0.10013E-05  4144   0.252E-02
   1 F= -.58498467E+03 E0= -.58498467E+03  d E =-.805321E-86
  in kB      -2.97019    -3.19423    -3.38395     0.11626     0.00119     3.96330
  largest force 53.7 meV/Å
point 7
DAV:   9    -0.584985576316E+03    0.28184E-05   -0.13443E-05  4080   0.494E-02
   1 F= -.58498558E+03 E0= -.58498558E+03  d E =-.244543E-85
  in kB      -3.05657    -3.18755    -3.22693     0.00273    -0.08128     3.72153
  largest force 82.4 meV/Å
point 8
DAV:   8    -0.584985858774E+03    0.21260E-05   -0.14651E-05  4552   0.314E-02
   1 F= -.58498586E+03 E0= -.58498586E+03  d E =-.393286E-85
  in kB      -2.99154    -3.02418    -3.20692     0.02613     0.07418     3.82090
  largest force 45.4 meV/Å
point 9
DAV:   7    -0.584985960981E+03    0.48087E-06   -0.63015E-06  3568   0.576E-02
   1 F= -.58498596E+03 E0= -.58498596E+03  d E =-.309389E-84
  in kB      -3.05746    -3.08941    -3.20694    -0.00494     0.00888     3.83805
  largest force 14.6 meV/Å
```

The last point's cell, positions and forces are:

```
  volume of cell :      756.16
      direct lattice vectors                 reciprocal lattice vectors
     8.527663581 -0.011575047  0.000447180     0.117329560  0.048441201  0.030620671
    -3.255941766  7.893763646 -0.011925705     0.000170807  0.126789958  0.024638234
    -2.033217052 -2.181933817 11.242469240    -0.000004486  0.000132569  0.088973349

 POSITION                                       TOTAL-FORCE (eV/Angst)
 -----------------------------------------------------------------------------------
      2.53456      0.85841      7.89324         0.000316      0.001251     -0.000828
     -0.55110     -0.43176      9.20985         0.000782      0.000226      0.001290
      7.08544      0.60732      2.35184        -0.000213      0.000607      0.000744
      2.42765     -0.36325      2.30312         0.000273     -0.000205      0.000128
      2.04106      5.66480      9.25090         0.000122      0.000262     -0.000437
      4.15983      3.46963     10.17182        -0.000140      0.000400      0.000156
      4.26082      5.03882      2.83358        -0.000905     -0.001988      0.000663
      1.53201      0.17055      9.00371         0.000673      0.000297      0.000009
      1.64561      2.74020      9.55511        -0.000317      0.000196      0.000202
     -1.68642      4.27178      9.38329         0.001136     -0.002164     -0.003505
      5.72577      2.01758      0.92037         0.001632      0.001486      0.003888
      1.33834      7.18117      1.66280        -0.000005      0.000432      0.000289
      2.34873      2.96661      6.87796        -0.001413      0.000611      0.001121
      0.86442      3.21644      4.18629        -0.001628      0.001189      0.001600
     -2.58038      1.10488      8.22562        -0.004252      0.000667     -0.003509
     -3.86174      5.11064      8.35316        -0.000657     -0.000205     -0.000997
      5.74325     -0.34768      4.19549        -0.001093     -0.000485     -0.000219
     -1.88630      5.54109      3.57109        -0.000987     -0.000964     -0.000640
      7.29661      0.77591      1.40204         0.000207      0.001236      0.000365
      0.03927      0.12065      9.75981        -0.000364     -0.000566     -0.001851
      1.11923      5.81046      9.53082         0.000447      0.000141     -0.000304
     -0.34001      7.51576      1.44461        -0.000101      0.000510     -0.000820
      3.86375      4.33094      2.30839         0.000716      0.003809      0.001764
      4.14152      3.34711     11.15113        -0.000296      0.000784     -0.001049
      4.36381      3.90452      8.56967        -0.000394      0.000996     -0.000991
      5.41008      0.50287      7.29840         0.003042      0.003264      0.002832
     -1.43442      6.69318      3.77565         0.001188      0.004611     -0.000966
      3.06630      6.45315      4.34217         0.002125     -0.001830     -0.000343
      2.88180      1.83427      6.66698        -0.001249      0.000048      0.000800
      1.68481      2.44385      3.67208        -0.000024      0.001061      0.002036
      6.43188      0.68953      3.91101         0.000916      0.004672     -0.000834
     -2.49545      4.94463      4.47995        -0.001676      0.000760     -0.001959
      2.68304      3.93361      6.18299        -0.001748      0.000644      0.000377
      0.07038      2.87296      5.06530         0.000193      0.001935     -0.003181
     -1.51269      1.74805      8.09281        -0.003704     -0.001297      0.002823
      3.79040      6.00591      8.45886        -0.000382     -0.000195     -0.000127
      5.44771      1.05597      9.41558         0.002222     -0.000091     -0.002989
      0.82445      4.44762      3.79832        -0.000977      0.000852      0.000374
      4.51384     -0.23644      4.32710        -0.003781      0.001588      0.000020
     -2.69233      5.41920      8.04366         0.000826     -0.000585     -0.001094
      1.48170      3.07853      7.77597        -0.000075      0.001380     -0.000179
     -1.73712      4.98815      2.44568        -0.001710     -0.000003      0.000315
     -1.31233      3.88067     10.18926        -0.001677      0.001801      0.003613
      5.21024      2.44085      0.21830         0.000121     -0.002410     -0.000748
      1.28332      2.68448     10.46069        -0.000055     -0.001700      0.000892
      2.42625      0.12131      8.56136        -0.000420      0.000538      0.004941
      2.14395      6.64542      1.50405         0.002052      0.001147     -0.001491
      0.77563      4.19836      0.81510        -0.000204      0.000839     -0.000962
      4.44403      2.58471      4.40949        -0.001127      0.001460      0.001673
      1.99170      4.83920      2.24546         0.000962     -0.000647      0.000368
      0.51195      4.55724     10.86740        -0.000034      0.000285     -0.001144
     -0.48073      5.70205      0.65514        -0.000002      0.000161     -0.000482
      4.68868      4.25606      0.56126        -0.001345      0.001044      0.001738
     -0.64675      1.94467     10.16005        -0.000375     -0.000137      0.001045
      3.94957     -0.23836      9.78866         0.000205     -0.000534     -0.000098
      0.04638     -0.02022      5.98032         0.000148      0.001595     -0.000770
      0.16737      5.70172      6.49648        -0.000021      0.002943     -0.000241
      5.15650      7.16301      0.65419         0.006445     -0.012258     -0.004564
      2.39826      1.02585      0.09454         0.000372     -0.012287     -0.001563
     -0.16258      2.47466      1.16056         0.006232     -0.007177      0.002819
 -----------------------------------------------------------------------------------
    total drift:                               -0.007800     -0.017028     -0.005188
```

The levels, in eV, are:

```
on the mesh  k = 0.0000 0.0000 0.5000  highest filled 1.5227  lowest empty 3.9997
on the mesh  k = 0.0000 0.5000 0.0000  highest filled 1.5072  lowest empty 3.9684
```

The gap is 3.9684 − 1.5227 = 2.4457 eV.

Step 2:

```
point 1
DAV:  15    -0.584481166485E+03   -0.34964E-06   -0.15916E-06  2928   0.185E-02
   1 F= -.58448117E+03 E0= -.58448117E+03  d E =-.154661E-19
  in kB     -18.41273    -8.02984   -16.92659    -1.07483     2.64736    36.28804
  largest force 1784.3 meV/Å
point 2
DAV:  13    -0.584824672771E+03    0.21947E-05   -0.22434E-06  3008   0.177E-02
   1 F= -.58482467E+03 E0= -.58482467E+03  d E =-.115733E-12
  in kB      -1.96623    -4.20334    -2.81840    -0.47451    -0.18384     8.31450
  largest force 362.8 meV/Å
point 3
DAV:  11    -0.584812768345E+03   -0.89212E-06   -0.18205E-05  4848   0.511E-02
   1 F= -.58481277E+03 E0= -.58481277E+03  d E =-.739706E-15
  in kB      -1.86857    -2.92214    -1.12176     0.03100     0.00370     7.53980
  largest force 310.8 meV/Å
point 4
DAV:  12    -0.584838997386E+03   -0.17225E-05   -0.15893E-06  3072   0.202E-02
   1 F= -.58483900E+03 E0= -.58483900E+03  d E =-.241293E-98
  in kB      -2.79657    -2.66055    -3.27255     0.24207     0.02621     8.77367
  largest force 123.1 meV/Å
point 5
DAV:  12    -0.584841087579E+03   -0.12129E-05   -0.88104E-07  2816   0.168E-02
   1 F= -.58484109E+03 E0= -.58484109E+03  d E =-.625063E-95
  in kB      -3.61209    -2.95766    -3.57070    -0.19193    -0.15512     7.97543
  largest force 255.1 meV/Å
point 6
DAV:  10    -0.584843184840E+03   -0.18504E-05   -0.24631E-06  2992   0.260E-02
   1 F= -.58484318E+03 E0= -.58484318E+03  d E =-.141489E-90
  in kB      -3.22138    -3.24548    -3.35265    -0.05715     0.24210     7.62781
  largest force 63.8 meV/Å
point 7
DAV:  11    -0.584843546890E+03    0.28377E-05   -0.22646E-06  2920   0.286E-02
   1 F= -.58484355E+03 E0= -.58484355E+03  d E =-.291546E-93
  in kB      -3.27568    -4.08040    -3.57314    -0.00380    -0.09926     7.54657
  largest force 164.7 meV/Å
point 8
DAV:  11    -0.584845857712E+03   -0.10372E-05   -0.17150E-06  2752   0.153E-02
   1 F= -.58484586E+03 E0= -.58484586E+03  d E =-.698392E-92
  in kB      -3.07347    -3.26818    -3.44703    -0.22738    -0.15280     7.55170
  largest force 137.5 meV/Å
point 9
DAV:  10    -0.584846013783E+03    0.25528E-05   -0.30498E-06  2832   0.226E-02
   1 F= -.58484601E+03 E0= -.58484601E+03  d E =-.121257E-90
  in kB      -3.31353    -3.22772    -3.17557    -0.06124     0.15168     7.66195
  largest force 40.9 meV/Å
point 10
DAV:  10    -0.584846460300E+03   -0.25577E-05   -0.37234E-06  2888   0.231E-02
   1 F= -.58484646E+03 E0= -.58484646E+03  d E =-.160971E-87
  in kB      -2.92675    -2.92208    -3.05006    -0.04686    -0.01386     7.58364
  largest force 27.7 meV/Å
point 11
DAV:   9    -0.584846736879E+03   -0.90791E-06   -0.28533E-06  2648   0.252E-02
   1 F= -.58484674E+03 E0= -.58484674E+03  d E =-.256396E-85
  in kB      -3.06081    -3.01609    -3.08532    -0.01711     0.06198     7.61478
  largest force 22.5 meV/Å
point 12
DAV:   7    -0.584846833155E+03   -0.25374E-05   -0.55061E-06  3424   0.360E-02
   1 F= -.58484683E+03 E0= -.58484683E+03  d E =-.399782E-85
  in kB      -3.07815    -3.04420    -3.10357    -0.00994     0.04572     7.52869
  largest force 27.7 meV/Å
point 13
DAV:   8    -0.584846916837E+03    0.50712E-06   -0.17531E-05  4912   0.536E-02
   1 F= -.58484692E+03 E0= -.58484692E+03  d E =-.101339E-84
  in kB      -3.07722    -3.02230    -3.12318     0.02044    -0.06099     7.43977
  largest force 58.7 meV/Å
point 14
DAV:   8    -0.584846903986E+03    0.20561E-05   -0.67818E-06  3656   0.264E-02
   1 F= -.58484690E+03 E0= -.58484690E+03  d E =-.100238E-83
  in kB      -3.23728    -3.17857    -3.27309    -0.02140     0.02042     7.51463
  largest force 16.4 meV/Å
```

The last point's cell, positions and forces are:

```
  volume of cell :      754.68
      direct lattice vectors                 reciprocal lattice vectors
     8.550067266 -0.029098648  0.000438123     0.117121886  0.048668614  0.036943484
    -3.280195244  7.893953848 -0.000139018     0.000430483  0.126858543  0.024549137
    -2.635202061 -2.157878647 11.197124608    -0.000004577 -0.000000329  0.089307502

 POSITION                                       TOTAL-FORCE (eV/Angst)
 -----------------------------------------------------------------------------------
      2.07294      0.89661      7.92513        -0.000346      0.000735     -0.000119
     -1.05503     -0.42545      9.15449        -0.001315      0.000199     -0.001989
      7.05559      0.55528      2.35316        -0.000323     -0.000109      0.000537
      2.38533     -0.44270      2.28553        -0.000026      0.000285      0.000353
      1.50944      5.66220      9.26572        -0.001070      0.000142     -0.000017
      3.55375      3.47971     10.11476        -0.000319      0.000890     -0.000976
      4.23858      4.80861      2.93939         0.000220     -0.006789     -0.002524
      1.05619      0.18665      9.00554        -0.000787      0.000460      0.000475
      1.07734      2.74009      9.53857        -0.000117      0.000324     -0.000135
     -2.24671      4.24384      9.30470        -0.000284     -0.000262      0.000123
      5.70458      2.00406      0.98113        -0.001737      0.000566     -0.003462
      1.28674      7.15993      1.63179        -0.001285      0.000148      0.000022
      1.95475      3.01727      6.89726         0.000242     -0.001161     -0.000648
      0.63043      3.28797      4.16703         0.000255     -0.000689     -0.001183
      5.48141      1.07372      8.15718        -0.002771      0.000881      0.000997
     -4.35268      5.13998      8.30317        -0.000013      0.000078     -0.000089
      5.51829     -0.31759      4.14934        -0.000063     -0.001082      0.000333
     -2.11760      5.57711      3.51970        -0.002474      0.001942     -0.000741
      7.32458      0.71534      1.41909         0.001011      0.000445     -0.004525
     -0.48468      0.12319      9.72931         0.003488      0.001223      0.004842
      0.58446      5.82861      9.51988         0.002452      0.001267     -0.001590
     -0.38706      7.44795      1.44831         0.001949     -0.000196      0.001236
      3.76868      4.23369      2.31840        -0.000310     -0.003280      0.000764
      3.53794      3.33065     11.09156         0.002204      0.000870      0.001615
      3.95506      3.90678      8.54941        -0.000183      0.000816     -0.000642
      4.93157      0.49323      7.23281         0.001324      0.003497      0.001184
     -1.66207      6.72703      3.72817        -0.000954     -0.003225     -0.000023
      2.84119      6.49876      4.31890        -0.002045      0.000751     -0.000700
      2.48173      1.87746      6.71312        -0.000916      0.000894      0.000272
      1.45877      2.47384      3.73465        -0.003813     -0.000411      0.002900
      6.18171      0.73090      3.84812        -0.001794      0.000965     -0.001918
     -2.83947      5.03600      4.38816        -0.007292      0.002036     -0.002809
      2.32300      3.97456      6.20800        -0.000962      0.000718     -0.000071
     -0.25393      2.98303      4.97344        -0.005919      0.002043      0.000529
     -1.99822      1.73865      8.01888         0.000462      0.000068     -0.000713
      3.29534      5.98443      8.44153        -0.000310      0.001486      0.001249
      4.99385      1.03853      9.35453         0.002415     -0.000327     -0.002279
      0.67835      4.51379      3.77256         0.000504     -0.000266      0.000107
      4.28625     -0.23099      4.28503        -0.003940      0.001255      0.001442
     -3.21013      5.48174      7.93484        -0.001515      0.000948     -0.000020
      1.05910      3.14468      7.76551        -0.001797      0.000899      0.000890
     -1.87060      4.97479      2.44391         0.001085     -0.000644     -0.001082
     -1.88879      3.87439     10.12701         0.001262     -0.001156      0.000523
      5.25676      2.43831      0.24186         0.002529      0.000177      0.000808
      0.69387      2.68963     10.43545         0.000923      0.000442      0.000028
      1.95286      0.14512      8.57205        -0.000231     -0.000774     -0.000104
      2.10439      6.63652      1.49028         0.004058     -0.002864     -0.002713
      0.75088      4.17221      0.81618         0.001934      0.000328      0.002670
      4.18301      2.55291      4.53950        -0.002113     -0.001638      0.000819
      1.93801      4.85558      2.27536         0.001332      0.000420      0.000479
     -0.07875      4.56481     10.82354        -0.000100     -0.000077     -0.000631
     -0.49686      5.66587      0.59592         0.000553      0.000146      0.000071
      4.67315      4.23381      0.60777         0.000227     -0.000948     -0.000439
     -1.21748      1.92901     10.13555        -0.000639     -0.000079      0.002010
      3.48169     -0.21493      9.81340         0.001047     -0.001282      0.000643
     -0.23230      0.07380      5.90838        -0.000610      0.000409     -0.001241
     -0.19650      5.76188      6.46071        -0.000983      0.000779      0.000369
      5.15669      7.10578      0.67847         0.005409     -0.000552     -0.006854
      2.42158      0.98412      0.09867         0.010722     -0.003349      0.012011
     -0.17328      2.44007      1.16350         0.001750      0.001629     -0.000065
 -----------------------------------------------------------------------------------
    total drift:                                0.009946     -0.001543      0.017617
```

The levels, in eV, are:

```
on the mesh  k = 0.0000 0.0000 0.5000  highest filled 1.5196  lowest empty 3.9914
on the mesh  k = 0.0000 0.5000 0.0000  highest filled 1.5062  lowest empty 3.9585
```

The gap is 3.9585 − 1.5196 = 2.4389 eV.

Step 3:

```
point 1
DAV:  13    -0.584234893517E+03   -0.29102E-05   -0.20650E-05  4816   0.371E-02
   1 F= -.58423489E+03 E0= -.58423489E+03  d E =-.154875E-20
  in kB     -20.40965    -8.31685   -16.03582    -1.02740     3.02202    41.14622
  largest force 1776.8 meV/Å
point 2
DAV:  12    -0.584588617636E+03    0.13642E-05   -0.35716E-06  3120   0.326E-02
   1 F= -.58458862E+03 E0= -.58458862E+03  d E =-.394594E-14
  in kB      -1.94301    -3.36411    -2.43834    -0.33118    -0.13514    11.68966
  largest force 434.6 meV/Å
point 3
DAV:  13    -0.584562554688E+03   -0.12434E-05   -0.30891E-06  2984   0.240E-02
   1 F= -.58456255E+03 E0= -.58456255E+03  d E =-.256909E-12
  in kB      -1.71522    -4.07605    -1.24873    -0.69644    -0.31726    10.84770
  largest force 370.7 meV/Å
point 4
DAV:  12    -0.584604569938E+03   -0.29483E-05   -0.22885E-06  3088   0.295E-02
   1 F= -.58460457E+03 E0= -.58460457E+03  d E =-.396454E-96
  in kB      -2.44473    -2.25360    -2.87663     0.26801     0.22007    12.71214
  largest force 253.7 meV/Å
point 5
DAV:  12    -0.584608700098E+03   -0.22511E-05   -0.10825E-06  2816   0.226E-02
   1 F= -.58460870E+03 E0= -.58460870E+03  d E =-.536121E-94
  in kB      -3.66822    -2.95510    -3.56969    -0.28820    -0.01445    12.00889
  largest force 70.1 meV/Å
point 6
DAV:  12    -0.584610666773E+03   -0.10332E-05   -0.89539E-07  2808   0.188E-02
   1 F= -.58461067E+03 E0= -.58461067E+03  d E =-.183056E-89
  in kB      -3.49444    -3.48759    -3.68059    -0.04645     0.19263    11.30426
  largest force 95.6 meV/Å
point 7
DAV:  10    -0.584610910153E+03    0.15799E-05   -0.40023E-06  3248   0.338E-02
   1 F= -.58461091E+03 E0= -.58461091E+03  d E =-.897460E-92
  in kB      -2.92059    -3.72415    -3.30919    -0.03469     0.03220    11.04400
  largest force 81.3 meV/Å
point 8
DAV:  12    -0.584612427081E+03   -0.14411E-05   -0.13794E-06  2648   0.159E-02
   1 F= -.58461243E+03 E0= -.58461243E+03  d E =-.340559E-97
  in kB      -2.82445    -2.94251    -3.06236    -0.08523    -0.10544    11.34793
  largest force 61.9 meV/Å
point 9
DAV:  10    -0.584612839638E+03   -0.18335E-05   -0.25304E-06  2848   0.190E-02
   1 F= -.58461284E+03 E0= -.58461284E+03  d E =-.108291E-94
  in kB      -3.22473    -2.99708    -3.27226     0.01356     0.11960    11.51892
  largest force 64.1 meV/Å
point 10
DAV:  10    -0.584613832150E+03   -0.24081E-05   -0.34227E-06  2816   0.239E-02
   1 F= -.58461383E+03 E0= -.58461383E+03  d E =-.878920E-96
  in kB      -3.26928    -3.24598    -3.35721     0.03782     0.07481    11.33187
  largest force 28.5 meV/Å
point 11
DAV:   7    -0.584613845980E+03   -0.13927E-06   -0.25364E-05  5704   0.864E-02
   1 F= -.58461385E+03 E0= -.58461385E+03  d E =-.559654E-97
  in kB      -2.58127    -2.69896    -2.83250    -0.00767    -0.06121    11.14480
  largest force 32.6 meV/Å
point 12
DAV:  11    -0.584612731320E+03   -0.20915E-05   -0.11106E-06  2808   0.155E-02
   1 F= -.58461273E+03 E0= -.58461273E+03  d E =-.326429E-97
  in kB      -3.05637    -3.18266    -3.25704     0.02896     0.00980    11.03613
  largest force 61.1 meV/Å
point 13
DAV:   9    -0.584613703533E+03    0.89122E-06   -0.78525E-06  4072   0.358E-02
   1 F= -.58461370E+03 E0= -.58461370E+03  d E =-.182301E-95
  in kB      -3.15831    -3.10240    -3.27939     0.01966    -0.00303    11.20748
  largest force 14.4 meV/Å
```

The last point's cell, positions and forces are:

```
  volume of cell :      755.64
      direct lattice vectors                 reciprocal lattice vectors
     8.559558117 -0.052680702  0.000316176     0.117125965  0.048597262  0.043122845
    -3.305581777  7.934179438  0.036872760     0.000776120  0.126248474  0.024068858
    -3.229973810 -2.104913281 11.145062943    -0.000005891 -0.000419064  0.089644974

 POSITION                                       TOTAL-FORCE (eV/Angst)
 -----------------------------------------------------------------------------------
      1.61876      0.96494      7.97055         0.000150      0.000308      0.000035
     -1.54813     -0.37700      9.12338         0.000917     -0.000745     -0.003053
      7.00117      0.48537      2.32170        -0.001203     -0.000530      0.003683
     -0.96046      7.37140      2.30265        -0.001507      0.000052      0.002352
      0.97656      5.74397      9.30470         0.000706     -0.000278     -0.000633
      2.95132      3.54413     10.06878        -0.000801      0.001040     -0.003578
      4.15947      4.63797      3.01070         0.006283      0.003542      0.001591
      0.58714      0.23160      9.01463        -0.001870     -0.000073      0.000582
      0.52600      2.79142      9.52618         0.000196      0.000449     -0.001487
     -2.80466      4.26531      9.23590         0.000245     -0.001980     -0.003275
      5.63446      1.99609      1.06208        -0.000946     -0.001334      0.001489
      1.25573      7.14708      1.62833        -0.000211     -0.000319      0.000688
      1.56761      3.10594      6.92783        -0.001019     -0.000328     -0.000674
      0.38786      3.39125      4.14650        -0.000850      0.002800     -0.001178
      5.01138      1.08969      8.10828         0.004096      0.000166      0.000478
     -4.85616      5.26762      8.28486        -0.002455     -0.000341      0.000505
      5.25843     -0.25014      4.10803        -0.003503      0.000007     -0.001130
     -2.35514      5.61453      3.50726        -0.000550     -0.000677     -0.002109
      7.33761      0.64142      1.41237        -0.000438      0.002084     -0.001714
     -0.99416      0.15588      9.72791        -0.001970      0.001791      0.003841
      0.04691      5.92084      9.53279         0.000917      0.000000     -0.000992
     -0.42942      7.38725      1.47873         0.002307      0.000020     -0.000743
      3.65709      4.15867      2.33140        -0.008115     -0.002619     -0.000249
      2.93937      3.36807     11.04165        -0.000635      0.000502      0.004543
      3.53214      4.00244      8.55851        -0.002378     -0.001942     -0.000363
      4.45372      0.52609      7.18106        -0.004485     -0.002739     -0.004185
     -1.88681      6.76210      3.70136         0.006294      0.001915      0.002508
      2.55922      6.61883      4.36632         0.009676     -0.005873      0.000111
      2.08982      1.96003      6.77604         0.001719     -0.000955     -0.000668
      1.20396      2.52740      3.78831         0.008050     -0.008401     -0.004591
      5.91355      0.78252      3.74101        -0.001258      0.008695     -0.000423
     -3.15105      5.13077      4.35204        -0.004367     -0.000719      0.006359
      1.96182      4.04884      6.23465        -0.000166      0.000177     -0.001462
     -0.56527      3.14035      4.89172        -0.010466     -0.002996      0.009466
     -2.46573      1.76063      7.97252         0.003530      0.001736     -0.000198
      2.77072      6.04701      8.46144        -0.005889      0.001927      0.003958
      4.52429      1.06203      9.30664        -0.004650      0.001413      0.002978
      0.52591      4.60283      3.73913         0.003830      0.008432     -0.004293
      4.02654     -0.15885      4.25711        -0.005314     -0.003269      0.002964
     -3.75053      5.65135      7.85654         0.008444      0.001950     -0.003117
      0.65000      3.25400      7.77082        -0.002640      0.000060      0.001512
     -2.05412      4.96531      2.47931         0.001639      0.000211     -0.005022
     -2.44466      3.91856     10.06559        -0.000301      0.004286      0.005216
      5.27990      2.45042      0.28692         0.003241      0.001259     -0.003813
      0.11747      2.74643     10.41206        -0.001014     -0.000822      0.001420
      1.48514      0.19529      8.58887        -0.001002      0.000594     -0.000551
      2.07375      6.62439      1.48977         0.000792     -0.002217     -0.000171
      0.70972      4.14978      0.80604        -0.001800     -0.000081     -0.000791
      3.90158      2.55740      4.66206         0.002307      0.003760      0.001343
      1.86312      4.85651      2.28745        -0.000349      0.000705      0.000064
     -0.65408      4.62293     10.78404        -0.000722     -0.001023     -0.001353
     -0.49468      5.66290      0.52112         0.003626     -0.002139     -0.002836
      4.65738      4.23189      0.67147         0.001773     -0.000572     -0.000202
     -1.76399      1.95443     10.10954        -0.000102      0.000264     -0.001390
      3.00589     -0.16594      9.86629         0.000345      0.000413      0.002927
     -0.48897      0.19326      5.79980         0.000511     -0.000837     -0.000135
     -0.52814      5.86826      6.44267         0.000153      0.000909     -0.001203
      5.15460      7.07879      0.71110        -0.001078     -0.003140     -0.003716
      2.45109      0.92893      0.12441         0.001030     -0.001827     -0.001003
     -0.19855      2.40762      1.15244         0.001279     -0.002688      0.001689
 -----------------------------------------------------------------------------------
    total drift:                                0.013355      0.002080     -0.007148
```

The levels, in eV, are:

```
on the mesh  k = 0.0000 0.0000 0.5000  highest filled 1.4701  lowest empty 3.9583
on the mesh  k = 0.0000 0.5000 0.0000  highest filled 1.4617  lowest empty 3.9233
```

The gap is 3.9233 − 1.4701 = 2.4532 eV.

Step 4:

```
point 1
DAV:  14    -0.583897345076E+03   -0.25090E-06   -0.11213E-05  3936   0.339E-02
   1 F= -.58389735E+03 E0= -.58389735E+03  d E =-.226240E-28
  in kB     -22.05453    -8.30370   -15.22372    -0.98074     3.55284    45.54461
  largest force 1744.5 meV/Å
point 2
DAV:  11    -0.584263834382E+03    0.56578E-07   -0.93126E-06  4128   0.543E-02
   1 F= -.58426383E+03 E0= -.58426383E+03  d E =-.447683E-30
  in kB      -1.78425    -2.65896    -2.09882    -0.14939     0.11649    15.40386
  largest force 333.5 meV/Å
point 3
DAV:  11    -0.584252258163E+03   -0.21201E-05   -0.87467E-06  3544   0.316E-02
   1 F= -.58425226E+03 E0= -.58425226E+03  d E =-.445605E-26
  in kB      -1.59148    -3.31713    -1.53331    -0.18215     0.14254    14.60440
  largest force 421.8 meV/Å
point 4
DAV:  11    -0.584280535197E+03   -0.24109E-05   -0.35219E-06  3176   0.401E-02
   1 F= -.58428054E+03 E0= -.58428054E+03  d E =-.726970E-18
  in kB      -3.27415    -2.63976    -3.17486    -0.09847     0.32333    16.31505
  largest force 248.3 meV/Å
point 5
DAV:  12    -0.584284440041E+03   -0.17199E-05   -0.17476E-06  2816   0.253E-02
   1 F= -.58428444E+03 E0= -.58428444E+03  d E =-.228830E-12
  in kB      -3.93554    -3.03728    -3.87240     0.02921     0.45527    15.14578
  largest force 205.6 meV/Å
point 6
DAV:  10    -0.584286561636E+03    0.10577E-05   -0.15494E-05  4080   0.569E-02
   1 F= -.58428656E+03 E0= -.58428656E+03  d E =-.458693-100
  in kB      -3.47594    -3.54406    -3.22914    -0.13249     0.30920    13.72282
  largest force 153.0 meV/Å
point 7
DAV:  10    -0.584288952677E+03   -0.17943E-05   -0.71378E-06  3616   0.382E-02
   1 F= -.58428895E+03 E0= -.58428895E+03  d E =-.492219E-95
  in kB      -2.85337    -3.31629    -3.16965    -0.14202    -0.24184    13.71667
  largest force 192.2 meV/Å
point 8
DAV:  10    -0.584292730975E+03   -0.23443E-05   -0.21347E-06  3016   0.231E-02
   1 F= -.58429273E+03 E0= -.58429273E+03  d E =-.179710E-97
  in kB      -3.00271    -2.81060    -3.30191     0.09686     0.02010    14.38724
  largest force 58.1 meV/Å
point 9
DAV:  12    -0.584294173055E+03   -0.15473E-05   -0.12585E-06  2832   0.179E-02
   1 F= -.58429417E+03 E0= -.58429417E+03  d E =-.744107E-97
  in kB      -4.43089    -3.51645    -3.59370    -0.04149     0.22082    14.83323
  largest force 274.4 meV/Å
point 10
DAV:  12    -0.584297083337E+03   -0.12508E-05   -0.16701E-06  2832   0.244E-02
   1 F= -.58429708E+03 E0= -.58429708E+03  d E =-.446580E-98
  in kB      -3.64681    -2.90174    -3.58395    -0.16242     0.19647    14.24077
  largest force 109.9 meV/Å
point 11
DAV:  13    -0.584300205291E+03   -0.30953E-06   -0.31365E-06  2936   0.263E-02
   1 F= -.58430021E+03 E0= -.58430021E+03  d E =-.159395E-86
  in kB      -3.26551    -3.88087    -3.84484     0.03092     0.52743    13.32471
  largest force 154.4 meV/Å
point 12
DAV:  13    -0.584304198899E+03   -0.13728E-05   -0.23332E-06  2960   0.196E-02
   1 F= -.58430420E+03 E0= -.58430420E+03  d E =-.960410E-74
  in kB      -2.80136    -3.71913    -3.16932     0.17031     0.12329    12.87463
  largest force 309.8 meV/Å
point 13
DAV:  12    -0.584310378286E+03   -0.14787E-05   -0.16674E-06  2864   0.232E-02
   1 F= -.58431038E+03 E0= -.58431038E+03  d E =-.120036E-73
  in kB      -2.74252    -2.72823    -2.02922     0.12900    -0.09349    12.44508
  largest force 237.7 meV/Å
point 14
DAV:  13    -0.584314225540E+03   -0.12625E-05   -0.14412E-06  2824   0.196E-02
   1 F= -.58431423E+03 E0= -.58431423E+03  d E =-.497708E-71
  in kB      -4.51658    -4.11422    -3.66887    -0.14899     0.84381    13.09455
  largest force 272.6 meV/Å
point 15
DAV:  11    -0.584312565345E+03   -0.28556E-05   -0.11391E-05  4000   0.413E-02
   1 F= -.58431257E+03 E0= -.58431257E+03  d E =-.250242E-84
  in kB      -1.99359    -1.75413    -2.50881     0.36515    -0.63332    11.86001
  largest force 399.0 meV/Å
point 16
DAV:  12    -0.584319909193E+03   -0.13789E-06   -0.11419E-06  2848   0.234E-02
   1 F= -.58431991E+03 E0= -.58431991E+03  d E =-.517376E-70
  in kB      -3.01542    -2.83631    -3.08927     0.11246    -0.00804    12.18584
  largest force 93.5 meV/Å
point 17
DAV:  12    -0.584321358636E+03   -0.98957E-06   -0.10082E-06  2672   0.195E-02
   1 F= -.58432136E+03 E0= -.58432136E+03  d E =-.171484E-70
  in kB      -2.90679    -3.27540    -2.98030     0.25776    -0.11515    12.17243
  largest force 61.2 meV/Å
point 18
DAV:  12    -0.584321261935E+03   -0.79523E-06   -0.93503E-07  2768   0.182E-02
   1 F= -.58432126E+03 E0= -.58432126E+03  d E =-.110953E-71
  in kB      -3.34924    -3.46052    -3.17329    -0.02598     0.05557    11.81884
  largest force 71.2 meV/Å
```

The last point's cell, positions and forces are:

```
  volume of cell :      771.01
      direct lattice vectors                 reciprocal lattice vectors
     8.454799474 -0.116859760 -0.000733849     0.118929754  0.046994695  0.048284165
    -3.325001014  8.207058082  0.201999124     0.001688124  0.122000516  0.021523299
    -3.761939583 -1.910765616 11.125850482    -0.000022805 -0.002211922  0.089493181

 POSITION                                       TOTAL-FORCE (eV/Angst)
 -----------------------------------------------------------------------------------
      1.02747      1.20953      8.08065        -0.004145     -0.020366      0.009450
     -2.16185     -0.12957      9.24405         0.008174      0.002548      0.000477
      6.78523      0.29914      2.17348         0.012536      0.006020     -0.019102
     -0.90635      7.52873      2.44877        -0.009008      0.001579      0.010484
      0.29346      6.11770      9.48542         0.002562     -0.002959     -0.000082
      2.35736      3.92614     10.15461        -0.001059      0.005119     -0.012461
      4.17257      4.52631      2.99727        -0.019273     -0.009479     -0.017528
     -0.04718      0.42559      9.03271         0.013033     -0.003699     -0.004013
     -0.12166      3.09606      9.54378        -0.002118     -0.001632      0.003406
     -3.55923      4.46017      9.45645         0.013364     -0.006196      0.021658
      5.41958      2.02483      1.11731         0.001302      0.009428     -0.006589
      1.28279      7.20045      1.80285        -0.003582      0.003319      0.002819
      1.23803      3.46295      7.12360         0.003768     -0.009519     -0.002442
      0.29284      3.66056      4.25948        -0.006789     -0.006972      0.010787
      4.39662      1.24912      8.18200        -0.018474     -0.015241     -0.005553
     -5.40300      5.90623      8.39583        -0.005022     -0.004037     -0.000064
      4.78100      0.06793      4.11489        -0.006965      0.017846     -0.019597
     -2.40973      5.77110      3.54744        -0.007865     -0.016998      0.004440
      7.27450      0.50396      1.35402        -0.009543      0.006021      0.018807
     -1.58612      0.36137      9.86114        -0.007032     -0.012921      0.011078
     -0.65160      6.26879      9.66994        -0.004576     -0.013925      0.002158
     -0.39589      7.50945      1.61454         0.010226      0.007896     -0.009517
      3.61078      4.11414      2.31777         0.017740      0.012560      0.015636
      2.27408      3.67647     11.10741         0.000699     -0.012452      0.012658
     -5.32330      4.70035      8.75979        -0.004040     -0.007133      0.001070
      3.87819      0.72314      7.21228         0.015924      0.013633      0.009647
     -1.93968      6.90969      3.75940         0.000752      0.001351      0.004124
      1.95015      7.21422      4.74298         0.007958      0.010971     -0.000642
      1.66592      2.27848      7.00690        -0.002549      0.011786      0.003022
      1.07957      2.74910      3.94465        -0.009062      0.012417      0.006681
      5.52558      0.93418      3.54884        -0.054120     -0.038315      0.024717
     -3.28754      5.32052      4.32893         0.014171      0.006445     -0.011428
      1.71486      4.35126      6.40593        -0.001613     -0.007964      0.003775
     -0.70390      3.46743      4.96306         0.020813      0.003419     -0.017381
     -2.99490      2.02880      8.10240        -0.013808     -0.004570      0.000099
      2.03414      6.47205      8.70157        -0.029061      0.003582      0.013584
      3.88317      1.14360      9.36451         0.012022      0.007191     -0.014477
      0.52615      4.85353      3.84437        -0.000345     -0.002987      0.000971
      3.56262      0.31061      4.25825         0.066996      0.010354     -0.021710
     -4.47407      6.41883      7.76430         0.037038      0.007037     -0.017348
      0.33507      3.72026      7.95380         0.002695      0.004870     -0.008348
     -2.03587      5.08736      2.56563        -0.005030      0.005053      0.010085
     -3.07843      4.14875     10.24108        -0.020213      0.006421     -0.023191
      5.23104      2.49747      0.29693         0.005618     -0.015619     -0.003480
     -0.52846      3.02388     10.43100        -0.000489      0.001883     -0.000809
      0.84238      0.37641      8.58992         0.003423      0.030338     -0.002092
      2.09466      6.67408      1.64060         0.002539     -0.005073      0.004945
      0.62296      4.17540      0.96574        -0.004982     -0.005867      0.000112
      3.69342      2.85710      4.98141        -0.002386      0.002349      0.000689
      1.85466      4.87245      2.35057        -0.003575     -0.012091      0.000988
     -1.29996      4.89078     10.86954         0.003367      0.004044     -0.011283
     -0.55744      5.73566      0.74335         0.002069     -0.002768     -0.001483
      4.56115      4.26346      0.63090        -0.004797     -0.005558      0.008099
     -2.38807      2.16949     10.24526         0.002865     -0.000608     -0.002984
      2.32782     -0.10660      9.87886         0.000898      0.016586      0.013736
     -0.54843      0.35475      5.42106         0.000731      0.007501     -0.010065
     -0.64449      6.27228      6.49418        -0.008860      0.002103      0.009117
      5.04685      7.20101      0.80615        -0.004624     -0.001071      0.012859
      2.46638      0.84080      0.17483        -0.001667      0.010362     -0.008824
     -0.21929      2.38556      1.25479        -0.006614     -0.006011      0.000314
 -----------------------------------------------------------------------------------
    total drift:                                0.017973     -0.006778      0.002879
```

The levels, in eV, are:

```
on the mesh  k = 0.0000 0.0000 0.5000  highest filled 1.3136  lowest empty 3.8470
on the mesh  k = 0.0000 0.5000 0.0000  highest filled 1.3097  lowest empty 3.8147
```

The gap is 3.8147 − 1.3136 = 2.5011 eV.

The table follows the longest of each kind of bond that the unstrained crystal has, which are the contacts within 1.2 times an atom's nearest distance and under 1 Å longer than the sum of the covalent radii, or else under 1.1 times that sum, counting only a cation's distances to anions. Together, the steps are:

| strain (%) | stress (GPa) | energy (meV/atom) | volume (Å³/atom) | space group | gap on the mesh (eV) | longest Au–O (Å) | longest Cs–O (Å) | longest H–O (Å) | longest K–O (Å) | longest N–O (Å) | longest Zn–O (Å) |
| --- | --- | --- | --- | --- | --- | --- | --- | --- | --- | --- | --- |
| 0.00 | 0.002 | 0.00 | 12.651 | P1 | 2.465 | 2.065 | 3.585 | 1.002 | 2.898 | 1.293 | 2.251 |
| 5.35 | 0.384 | 0.76 | 12.603 | P1 | 2.446 | 2.065 | 3.689 | 1.001 | 2.860 | 1.291 | 2.301 |
| 10.69 | 0.751 | 3.08 | 12.578 | P1 | 2.439 | 2.065 | 3.789 | 0.999 | 2.895 | 1.293 | 2.404 |
| 16.00 | 1.121 | 6.97 | 12.594 | P1 | 2.453 | 2.067 | 3.891 | 0.996 | 2.953 | 1.294 | 2.599 |
| 21.02 | 1.182 | 11.84 | 12.850 | P1 | 2.501 | 2.065 | 4.457 | 0.995 | 3.018 | 1.293 | 2.434 |

At step 4 the atoms were still moving when the relaxation stopped, with a force of 71 meV/Å, so that row is no relaxed state. In the relaxed steps the other five stresses stay within 0.017 GPa of the unstrained cell's. The first step's rise in stress over its strain is 7.1 GPa, where the elastic tensor, calculated separately, gives 6.3 for a very small one. The work of a step is the mean of stress times volume at its two ends, times its logarithmic strain, summed over the components. Up to step 3 that comes to 7.1 meV per atom, against a rise in energy of 7.0.

The stress was at its highest in the last relaxed step, and the next step did not settle, so that stress, 1.12 GPa at a strain of 16.0%, is only a lower bound on this path's strength.

### All the loads

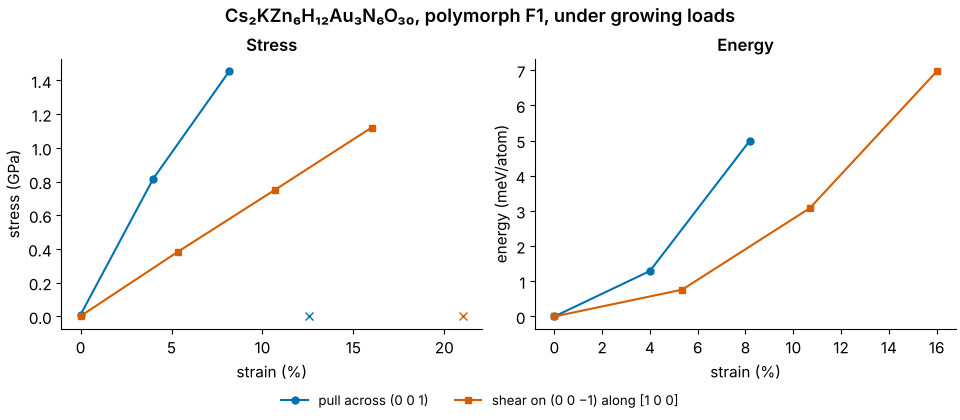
The stress (left) and the energy (right) of polymorph F1 along each load, with the other strains and the atoms relaxed at every step. A curve that ends without a peak gives only a lower bound on its strength. A cross at zero stress marks the strain of a further step, which isn't drawn since its atoms didn't settle.

In the pull across (0 0 1), the atoms were still moving when the last step stopped, with a force of 145 meV/Å. In the shear on (0 0 −1) along [1 0 0], the atoms were still moving when the last step stopped, with a force of 71 meV/Å. By then one K–O contact had come from 3.86 Å at rest to a bond's 3.09, so the structure may have been changing into another. These strengths are for a perfect crystal at 0 K, with its symmetry kept, and along these loads alone. The weakest direction may be another, and vibrations and flaws would lower them all. Their ranges come from the steps' size alone, and leave out the k-mesh and the functional's error.

## Vibrations at the zone centre, in DFT: polymorph F1 of Cs2KZn6H12Au3N6O30

Polymorph F1 of Cs2KZn6H12Au3N6O30 has several orderings, and each that is calculated stands for those nearest to it. At 300 K, ordering F1-1 (P1) stands for 94% of the polymorph. Orderings that stand for the other 6% weren't taken further.

### The relaxed cell

Frequencies are curvatures of the energy at its minimum, and a low one moves a lot with a small error in the structure. So the cell and the atoms were relaxed again with the settings that give the forces: r²SCAN+rVV10 in our DFT code, with projector-augmented waves up to 500 eV and a mesh of 3×3×2 k-points through Γ. All the runs here are without spin polarisation or spin–orbit coupling. Our DFT code's steps follow, between which the energy can also shift slightly as the basis follows the cell. The aim was forces under 0.004 eV/Å and stresses under 0.01 GPa.

| Step | Energy above the lowest (meV/atom) | Largest force component (eV/Å) | Pressure (GPa) |
| --- | --- | --- | --- |
| 1 | 0.044 | 0.0452 | -0.180 |
| 2 | 0.011 | 0.0698 | 0.008 |
| 3 | 0.001 | 0.0074 | 0.002 |
| 4 | 0.000 | 0.0036 | -0.003 |

The volume went from 12.659 to 12.635 Å³ per atom. The total energy at rest is -1531.0389 eV per atom, which compares only with runs of the same build and settings. The space group is P1 and the point group 1. The gap on this mesh is 2.45 eV. The primitive cell that it returned, averaged over that symmetry, has these vectors, as rows in Å. They fix the Cartesian axes x, y and z of every tensor below:

```
 8.5009  -0.0033  -0.0014
-3.2380   7.9089  -0.0070
-1.4300  -2.1831  11.2801
```

| Atom | Fractional coordinates in the primitive cell |
| --- | --- |
| H1 | 0.58492 0.30055 0.69847 |
| H2 | 0.19942 0.17489 0.82075 |
| H3 | 0.92427 0.13703 0.20640 |
| H4 | 0.33375 0.01859 0.20399 |
| H5 | 0.79959 0.94753 0.82008 |
| H6 | 0.97717 0.68951 0.90701 |
| H7 | 0.82256 0.71782 0.24696 |
| H8 | 0.46454 0.24280 0.79880 |
| H9 | 0.62627 0.58397 0.85009 |
| H10 | 0.30463 0.77488 0.83949 |
| H11 | 0.79381 0.27837 0.07793 |
| H12 | 0.55249 0.95245 0.15145 |
| N1 | 0.62881 0.54164 0.60958 |
| N2 | 0.38073 0.50620 0.37480 |
| N3 | 0.01076 0.34724 0.73521 |
| N4 | 0.05261 0.85443 0.74543 |
| N5 | 0.78592 0.06021 0.37552 |
| N6 | 0.15642 0.78796 0.32184 |
| O1 | 0.92991 0.13599 0.12160 |
| O2 | 0.31039 0.25686 0.86822 |
| O3 | 0.70591 0.97142 0.84800 |
| O4 | 0.36439 0.99239 0.12766 |
| O5 | 0.73044 0.61124 0.20417 |
| O6 | 0.99322 0.70098 0.99388 |
| O7 | 0.95860 0.70996 0.76319 |
| O8 | 0.89611 0.25155 0.65229 |
| O9 | 0.27585 0.93515 0.33989 |
| O10 | 0.80138 0.92462 0.39094 |
| O11 | 0.63151 0.39332 0.58835 |
| O12 | 0.42412 0.39630 0.32437 |
| O13 | 0.91183 0.18103 0.34895 |
| O14 | 0.08396 0.73355 0.40414 |
| O15 | 0.69330 0.64726 0.54692 |
| O16 | 0.30229 0.48498 0.45809 |
| O17 | 0.16429 0.42486 0.72373 |
| O18 | -0.00029 0.97472 0.75178 |
| O19 | 0.97838 0.36916 0.84047 |
| O20 | 0.41881 0.65166 0.33990 |
| O21 | 0.65185 0.08180 0.38705 |
| O22 | 0.19932 0.88251 0.72229 |
| O23 | 0.55916 0.57757 0.69243 |
| O24 | 0.10812 0.69414 0.21934 |
| O25 | 0.35098 0.74361 0.90961 |
| O26 | 0.73134 0.31448 0.01853 |
| O27 | 0.60514 0.59854 0.93097 |
| O28 | 0.55674 0.22622 0.75949 |
| O29 | 0.61468 0.87870 0.13569 |
| O30 | 0.31847 0.55411 0.07438 |
| K1 | 0.78042 0.43619 0.38257 |
| Zn1 | 0.52849 0.66589 0.19866 |
| Zn2 | 0.61543 0.84560 0.96815 |
| Zn3 | 0.23972 0.74181 0.06374 |
| Zn4 | 0.77181 0.55356 0.04738 |
| Zn5 | 0.33438 0.49891 0.90451 |
| Zn6 | 0.74670 0.20925 0.86697 |
| Cs1 | 0.18307 0.13895 0.53220 |
| Cs2 | 0.49614 0.87982 0.58028 |
| Au1 | 0.96975 0.92663 0.05652 |
| Au2 | 0.33202 0.13410 0.00698 |
| Au3 | 0.13242 0.34435 0.10331 |

### Displaced cells and force constants

Each atom that symmetry doesn't relate to an earlier one was moved by 0.015 Å, in as many directions as its site's symmetry needs, and in both senses unless symmetry turns one into the other. That takes 360 cells, where there would be 360 without symmetry. Our DFT code returned these energies in eV (at zero smearing) and forces along x, y and z in eV/Å, with the shifts in Å:

```
at rest; energy -91862.332397
H1 0.00065 0.00128 -0.00002
H2 -0.00093 -0.00147 -0.00088
H3 -0.00142 -0.00069 0.00132
H4 0.00040 -0.00070 0.00049
H5 0.00151 -0.00025 0.00006
H6 -0.00050 0.00069 -0.00139
H7 -0.00043 0.00020 0.00077
H8 0.00058 0.00062 0.00056
H9 0.00043 -0.00037 -0.00143
H10 -0.00005 -0.00003 -0.00059
H11 -0.00055 0.00068 0.00001
H12 0.00081 0.00014 -0.00027
N1 -0.00064 0.00073 -0.00044
N2 -0.00134 -0.00208 0.00008
N3 0.00137 0.00325 -0.00273
N4 -0.00027 -0.00058 0.00152
N5 0.00049 -0.00022 -0.00219
N6 0.00060 0.00030 -0.00363
O1 0.00161 -0.00016 -0.00010
O2 0.00195 -0.00027 -0.00022
O3 0.00030 -0.00177 0.00080
O4 -0.00065 0.00188 -0.00097
O5 0.00058 -0.00060 -0.00014
O6 -0.00056 0.00077 0.00194
O7 -0.00017 -0.00079 0.00126
O8 0.00051 -0.00049 -0.00009
O9 -0.00021 -0.00075 0.00017
O10 0.00005 -0.00088 0.00034
O11 0.00016 -0.00144 -0.00012
O12 -0.00063 0.00135 0.00056
O13 0.00001 0.00066 -0.00116
O14 -0.00005 0.00029 -0.00126
O15 0.00001 -0.00071 -0.00036
O16 0.00183 0.00024 -0.00037
O17 -0.00113 -0.00127 0.00061
O18 -0.00018 0.00167 0.00156
O19 0.00027 0.00070 0.00174
O20 0.00040 0.00073 -0.00108
O21 -0.00011 -0.00002 0.00045
O22 0.00058 -0.00007 0.00012
O23 -0.00046 -0.00005 0.00090
O24 -0.00118 -0.00007 0.00295
O25 0.00019 -0.00029 0.00154
O26 -0.00063 -0.00021 -0.00103
O27 -0.00067 -0.00094 0.00086
O28 -0.00063 -0.00073 0.00118
O29 0.00087 0.00122 -0.00079
O30 -0.00017 -0.00053 -0.00123
K1 -0.00011 -0.00075 0.00057
Zn1 -0.00115 0.00028 0.00107
Zn2 0.00020 0.00034 -0.00019
Zn3 -0.00042 -0.00008 0.00107
Zn4 0.00085 -0.00014 -0.00013
Zn5 -0.00123 -0.00059 0.00051
Zn6 -0.00104 0.00119 -0.00008
Cs1 -0.00078 0.00059 0.00038
Cs2 -0.00049 0.00000 0.00011
Au1 -0.00125 0.00089 -0.00103
Au2 0.00186 -0.00101 -0.00065
Au3 0.00090 0.00030 -0.00094

H1 moved by 0.01500 -0.00001 0.00000; energy -91862.331710
H1 -0.09249 -0.01776 0.03268
H2 -0.00050 -0.00146 -0.00105
H3 -0.00136 -0.00067 0.00115
H4 0.00036 -0.00072 0.00045
H5 0.00120 -0.00079 0.00062
H6 -0.00049 0.00088 -0.00099
H7 -0.00043 0.00022 0.00072
H8 -0.00365 0.03730 -0.02685
H9 -0.00009 -0.00122 -0.00156
H10 0.00007 0.00013 -0.00048
H11 -0.00076 0.00106 0.00032
H12 0.00082 0.00015 -0.00031
N1 -0.00979 0.00566 0.01337
N2 -0.00165 -0.00205 0.00006
N3 0.00591 0.00663 0.00103
N4 0.00051 0.00097 0.00104
N5 0.00155 -0.00025 -0.00238
N6 0.00075 0.00059 -0.00373
O1 0.00168 -0.00020 0.00003
O2 0.00524 -0.00160 -0.00099
O3 0.00256 -0.00365 0.00097
O4 -0.00061 0.00184 -0.00094
O5 0.00048 -0.00055 0.00015
O6 -0.00037 0.00069 0.00162
O7 -0.00055 -0.00186 0.00116
O8 -0.00282 -0.00126 -0.00236
O9 -0.00017 -0.00099 0.00013
O10 -0.00030 -0.00079 0.00026
O11 0.02076 -0.00711 -0.00410
O12 -0.00046 0.00133 0.00062
O13 -0.00043 0.00049 -0.00111
O14 -0.00010 0.00009 -0.00117
O15 -0.00056 -0.00543 -0.00202
O16 0.00190 0.00041 -0.00040
O17 -0.00334 -0.00294 0.00005
O18 -0.00005 0.00112 0.00155
O19 -0.00020 0.00095 0.00044
O20 0.00045 0.00076 -0.00106
O21 -0.00070 0.00013 0.00087
O22 0.00004 -0.00052 0.00046
O23 0.00415 0.00103 -0.00365
O24 -0.00122 -0.00011 0.00297
O25 -0.00010 -0.00066 0.00134
O26 0.00004 0.00018 0.00127
O27 -0.00066 -0.00060 0.00101
O28 0.08004 -0.00501 -0.01507
O29 0.00080 0.00114 -0.00063
O30 -0.00019 -0.00053 -0.00134
K1 0.00012 -0.00061 -0.00011
Zn1 -0.00106 0.00037 0.00088
Zn2 0.00050 0.00079 -0.00059
Zn3 -0.00041 0.00003 0.00119
Zn4 0.00078 -0.00079 -0.00025
Zn5 -0.00002 -0.00040 0.00072
Zn6 -0.00685 -0.00536 0.00397
Cs1 0.00145 0.00129 0.00209
Cs2 -0.00117 -0.00047 0.00033
Au1 -0.00129 0.00098 -0.00099
Au2 0.00184 -0.00109 -0.00047
Au3 0.00082 0.00024 -0.00094

H1 moved by -0.01500 0.00001 0.00000; energy -91862.331698
H1 0.09232 0.01625 -0.02883
H2 -0.00136 -0.00149 -0.00070
H3 -0.00147 -0.00072 0.00149
H4 0.00043 -0.00068 0.00053
H5 0.00182 0.00027 -0.00050
H6 -0.00050 0.00049 -0.00179
H7 -0.00043 0.00018 0.00081
H8 0.00469 -0.03637 0.02912
H9 0.00096 0.00045 -0.00131
H10 -0.00017 -0.00018 -0.00070
H11 -0.00034 0.00030 -0.00029
H12 0.00081 0.00013 -0.00023
N1 0.00873 -0.00437 -0.01419
N2 -0.00103 -0.00211 0.00009
N3 -0.00308 -0.00005 -0.00639
N4 -0.00102 -0.00213 0.00199
N5 -0.00058 -0.00020 -0.00200
N6 0.00046 0.00002 -0.00353
O1 0.00154 -0.00012 -0.00024
O2 -0.00129 0.00109 0.00047
O3 -0.00195 0.00013 0.00062
O4 -0.00070 0.00191 -0.00100
O5 0.00067 -0.00064 -0.00043
O6 -0.00074 0.00085 0.00225
O7 0.00021 0.00029 0.00136
O8 0.00376 0.00027 0.00212
O9 -0.00025 -0.00052 0.00021
O10 0.00041 -0.00097 0.00042
O11 -0.02034 0.00424 0.00368
O12 -0.00080 0.00136 0.00051
O13 0.00046 0.00083 -0.00121
O14 0.00001 0.00049 -0.00135
O15 0.00056 0.00411 0.00129
O16 0.00176 0.00007 -0.00033
O17 0.00105 0.00036 0.00115
O18 -0.00031 0.00224 0.00158
O19 0.00074 0.00045 0.00298
O20 0.00035 0.00071 -0.00110
O21 0.00049 -0.00017 0.00003
O22 0.00110 0.00039 -0.00023
O23 -0.00516 -0.00113 0.00547
O24 -0.00115 -0.00002 0.00293
O25 0.00048 0.00007 0.00173
O26 -0.00128 -0.00060 -0.00331
O27 -0.00069 -0.00126 0.00070
O28 -0.07986 0.00807 0.01240
O29 0.00094 0.00131 -0.00095
O30 -0.00015 -0.00053 -0.00114
K1 -0.00036 -0.00090 0.00125
Zn1 -0.00124 0.00019 0.00127
Zn2 -0.00010 -0.00010 0.00020
Zn3 -0.00043 -0.00019 0.00096
Zn4 0.00091 0.00050 -0.00002
Zn5 -0.00242 -0.00075 0.00033
Zn6 0.00472 0.00761 -0.00390
Cs1 -0.00303 -0.00014 -0.00137
Cs2 0.00016 0.00049 -0.00010
Au1 -0.00120 0.00080 -0.00108
Au2 0.00190 -0.00094 -0.00081
Au3 0.00098 0.00035 -0.00094

H1 moved by -0.00568 0.01388 -0.00001; energy -91862.330631
H1 0.02237 -0.24484 0.17192
H2 -0.00057 -0.00046 -0.00016
H3 -0.00127 -0.00064 0.00059
H4 0.00051 -0.00079 0.00000
H5 0.00120 0.00027 0.00062
H6 -0.00028 0.00054 -0.00087
H7 -0.00041 0.00037 0.00048
H8 0.01368 -0.01910 0.01612
H9 0.00029 -0.00048 0.00348
H10 -0.00003 0.00020 -0.00042
H11 -0.00090 0.00123 0.00025
H12 0.00060 0.00021 -0.00045
N1 -0.01413 0.04425 -0.00319
N2 -0.00192 -0.00004 -0.00151
N3 -0.00093 0.00161 -0.00155
N4 0.00216 0.00328 0.00062
N5 0.00062 0.00038 -0.00215
N6 0.00107 0.00086 -0.00499
O1 0.00165 -0.00040 0.00040
O2 -0.00665 0.00034 0.00368
O3 0.00124 -0.00411 0.00078
O4 -0.00056 0.00138 -0.00016
O5 0.00033 -0.00072 0.00100
O6 -0.00059 0.00089 0.00176
O7 -0.00161 -0.00362 0.00101
O8 0.00220 0.00029 -0.00041
O9 -0.00041 -0.00112 0.00046
O10 0.00005 -0.00114 0.00043
O11 -0.00319 -0.02054 0.02405
O12 0.00031 0.00091 0.00139
O13 -0.00043 0.00043 -0.00073
O14 -0.00065 -0.00027 -0.00056
O15 0.00068 -0.01371 0.00297
O16 0.00194 -0.00035 0.00077
O17 0.00054 0.00012 0.00005
O18 -0.00037 0.00027 0.00101
O19 0.00249 0.00158 0.00087
O20 0.00047 -0.00059 -0.00052
O21 -0.00016 0.00014 0.00044
O22 -0.00133 -0.00128 0.00047
O23 0.00612 -0.00580 -0.00461
O24 -0.00132 -0.00003 0.00383
O25 0.00045 -0.00056 0.00135
O26 0.00005 0.00018 0.00271
O27 -0.00043 0.00004 -0.00165
O28 -0.01170 0.25223 -0.20819
O29 0.00100 0.00091 -0.00033
O30 0.00004 0.00000 -0.00052
K1 0.00173 -0.00078 -0.00204
Zn1 -0.00127 0.00065 -0.00038
Zn2 0.00004 0.00164 -0.00017
Zn3 -0.00034 0.00011 0.00075
Zn4 0.00171 -0.00211 -0.00108
Zn5 -0.00201 -0.00307 0.00069
Zn6 -0.01005 0.00556 -0.00804
Cs1 -0.00066 -0.00086 0.00137
Cs2 -0.00281 0.00512 0.00258
Au1 -0.00116 0.00101 -0.00106
Au2 0.00179 0.00018 -0.00221
Au3 0.00077 0.00017 -0.00098

H1 moved by 0.00568 -0.01388 0.00001; energy -91862.330568
H1 -0.01574 0.25715 -0.19060
H2 -0.00128 -0.00247 -0.00159
H3 -0.00156 -0.00075 0.00202
H4 0.00029 -0.00062 0.00097
H5 0.00181 -0.00079 -0.00048
H6 -0.00071 0.00083 -0.00191
H7 -0.00045 0.00003 0.00104
H8 -0.01243 0.02045 -0.01570
H9 0.00057 -0.00030 -0.00625
H10 -0.00007 -0.00026 -0.00075
H11 -0.00021 0.00014 -0.00022
H12 0.00103 0.00007 -0.00009
N1 0.01276 -0.04184 0.00187
N2 -0.00076 -0.00409 0.00163
N3 0.00364 0.00490 -0.00378
N4 -0.00267 -0.00439 0.00240
N5 0.00041 -0.00081 -0.00223
N6 0.00014 -0.00026 -0.00232
O1 0.00157 0.00006 -0.00059
O2 0.01058 -0.00087 -0.00409
O3 -0.00057 0.00049 0.00080
O4 -0.00074 0.00236 -0.00176
O5 0.00082 -0.00047 -0.00125
O6 -0.00052 0.00066 0.00211
O7 0.00125 0.00201 0.00150
O8 -0.00120 -0.00128 0.00018
O9 -0.00001 -0.00039 -0.00011
O10 0.00004 -0.00062 0.00025
O11 0.00289 0.01745 -0.02304
O12 -0.00155 0.00178 -0.00024
O13 0.00043 0.00088 -0.00157
O14 0.00055 0.00083 -0.00195
O15 -0.00066 0.01221 -0.00366
O16 0.00171 0.00083 -0.00147
O17 -0.00278 -0.00266 0.00113
O18 0.00001 0.00307 0.00210
O19 -0.00187 -0.00017 0.00255
O20 0.00032 0.00204 -0.00163
O21 -0.00008 -0.00018 0.00047
O22 0.00247 0.00112 -0.00024
O23 -0.00698 0.00567 0.00633
O24 -0.00105 -0.00010 0.00210
O25 -0.00007 -0.00002 0.00172
O26 -0.00129 -0.00059 -0.00466
O27 -0.00092 -0.00188 0.00333
O28 0.00584 -0.26413 0.22906
O29 0.00074 0.00152 -0.00124
O30 -0.00038 -0.00104 -0.00193
K1 -0.00193 -0.00071 0.00313
Zn1 -0.00103 -0.00008 0.00248
Zn2 0.00037 -0.00093 -0.00023
Zn3 -0.00050 -0.00027 0.00138
Zn4 0.00000 0.00179 0.00078
Zn5 -0.00045 0.00186 0.00034
Zn6 0.00765 -0.00314 0.00781
Cs1 -0.00089 0.00202 -0.00058
Cs2 0.00181 -0.00513 -0.00235
Au1 -0.00133 0.00077 -0.00101
Au2 0.00194 -0.00219 0.00090
Au3 0.00102 0.00042 -0.00090

H1 moved by -0.00185 -0.00283 0.01461; energy -91862.329862
H1 0.04719 0.27631 -0.29231
H2 -0.00189 -0.00238 -0.00189
H3 -0.00179 -0.00085 0.00301
H4 0.00022 -0.00068 0.00155
H5 0.00208 -0.00033 -0.00126
H6 -0.00038 0.00120 -0.00195
H7 -0.00045 0.00005 0.00133
H8 -0.01132 -0.01297 0.01845
H9 -0.00068 0.00377 -0.00568
H10 -0.00015 -0.00053 -0.00101
H11 0.00007 0.00017 0.00012
H12 0.00105 0.00010 0.00009
N1 0.03475 -0.04848 -0.02861
N2 -0.00102 -0.00477 0.00263
N3 0.00262 0.00217 -0.01107
N4 -0.00333 -0.00397 0.00257
N5 -0.00152 -0.00115 -0.00205
N6 0.00014 0.00052 -0.00052
O1 0.00171 0.00009 -0.00132
O2 0.00902 0.00016 -0.00471
O3 -0.00287 0.00258 0.00103
O4 -0.00081 0.00253 -0.00249
O5 0.00099 -0.00044 -0.00240
O6 -0.00093 0.00032 0.00176
O7 0.00146 0.00183 0.00171
O8 0.00098 0.00012 0.00382
O9 -0.00024 -0.00082 -0.00081
O10 0.00043 -0.00089 -0.00004
O11 -0.01531 0.03814 0.00031
O12 -0.00162 0.00188 -0.00077
O13 0.00114 0.00149 -0.00229
O14 0.00078 0.00093 -0.00269
O15 -0.00488 0.02210 -0.00278
O16 0.00192 0.00104 -0.00219
O17 -0.00171 -0.00160 0.00271
O18 0.00020 0.00281 0.00259
O19 -0.00414 -0.00028 0.00546
O20 0.00036 0.00251 -0.00225
O21 0.00113 -0.00036 -0.00031
O22 0.00283 0.00111 0.00030
O23 -0.01374 0.00518 0.01862
O24 -0.00098 -0.00055 0.00070
O25 0.00039 0.00026 0.00175
O26 -0.00139 -0.00071 -0.00533
O27 0.00026 -0.00399 0.00211
O28 -0.05461 -0.28045 0.28544
O29 0.00092 0.00154 -0.00217
O30 -0.00023 -0.00109 -0.00264
K1 -0.00255 -0.00115 0.00444
Zn1 -0.00120 -0.00030 0.00395
Zn2 -0.00018 -0.00051 0.00084
Zn3 -0.00054 -0.00040 0.00222
Zn4 0.00051 0.00218 0.00318
Zn5 -0.00261 0.00190 0.00059
Zn6 0.01589 -0.00460 0.01206
Cs1 0.00086 0.00224 -0.00075
Cs2 0.00158 -0.00179 -0.00284
Au1 -0.00154 0.00097 -0.00084
Au2 0.00207 -0.00255 0.00147
Au3 0.00109 0.00036 -0.00088

H1 moved by 0.00185 0.00283 -0.01461; energy -91862.330020
H1 -0.04221 -0.23919 0.26898
H2 0.00005 -0.00053 0.00015
H3 -0.00103 -0.00054 -0.00042
H4 0.00058 -0.00073 -0.00059
H5 0.00092 -0.00018 0.00141
H6 -0.00061 0.00017 -0.00082
H7 -0.00042 0.00035 0.00019
H8 0.01287 0.01313 -0.01697
H9 0.00154 -0.00454 0.00294
H10 0.00005 0.00048 -0.00016
H11 -0.00118 0.00121 -0.00008
H12 0.00058 0.00018 -0.00064
N1 -0.03724 0.05121 0.02887
N2 -0.00169 0.00069 -0.00254
N3 0.00007 0.00433 0.00573
N4 0.00290 0.00294 0.00043
N5 0.00255 0.00073 -0.00234
N6 0.00109 0.00009 -0.00681
O1 0.00151 -0.00042 0.00115
O2 -0.00536 -0.00066 0.00441
O3 0.00356 -0.00625 0.00057
O4 -0.00049 0.00120 0.00059
O5 0.00015 -0.00076 0.00217
O6 -0.00018 0.00122 0.00211
O7 -0.00185 -0.00349 0.00079
O8 0.00006 -0.00108 -0.00408
O9 -0.00018 -0.00070 0.00116
O10 -0.00034 -0.00088 0.00072
O11 0.01630 -0.04303 -0.00065
O12 0.00040 0.00080 0.00193
O13 -0.00115 -0.00020 0.00000
O14 -0.00089 -0.00038 0.00021
O15 0.00511 -0.02427 0.00213
O16 0.00174 -0.00058 0.00151
O17 -0.00051 -0.00093 -0.00153
O18 -0.00057 0.00049 0.00051
O19 0.00477 0.00170 -0.00204
O20 0.00043 -0.00109 0.00012
O21 -0.00137 0.00033 0.00122
O22 -0.00174 -0.00129 -0.00006
O23 0.01322 -0.00551 -0.01725
O24 -0.00139 0.00042 0.00525
O25 -0.00001 -0.00085 0.00132
O26 0.00016 0.00032 0.00344
O27 -0.00158 0.00214 -0.00046
O28 0.04978 0.24725 -0.26091
O29 0.00083 0.00089 0.00062
O30 -0.00009 0.00005 0.00021
K1 0.00240 -0.00035 -0.00343
Zn1 -0.00110 0.00088 -0.00188
Zn2 0.00059 0.00126 -0.00125
Zn3 -0.00030 0.00025 -0.00010
Zn4 0.00122 -0.00253 -0.00349
Zn5 0.00015 -0.00316 0.00043
Zn6 -0.01844 0.00695 -0.01249
Cs1 -0.00243 -0.00111 0.00157
Cs2 -0.00265 0.00192 0.00317
Au1 -0.00095 0.00081 -0.00123
Au2 0.00165 0.00058 -0.00282
Au3 0.00071 0.00023 -0.00100

H2 moved by 0.01500 -0.00001 0.00000; energy -91862.330271
H1 0.00108 0.00185 -0.00086
H2 -0.28365 -0.21013 -0.22810
H3 -0.00136 -0.00068 0.00147
H4 -0.00008 -0.00087 0.00084
H5 0.00357 0.00047 -0.00071
H6 -0.00029 0.00108 -0.00330
H7 -0.00043 0.00024 0.00080
H8 0.00660 0.00562 0.00516
H9 0.00069 -0.00014 -0.00183
H10 -0.00048 -0.00005 -0.00120
H11 -0.00057 0.00066 -0.00006
H12 0.00120 0.00006 -0.00022
N1 -0.00007 0.00160 -0.00086
N2 -0.00166 -0.00221 0.00051
N3 0.00182 -0.00050 0.00053
N4 -0.02466 0.00678 0.00218
N5 0.00048 -0.00045 -0.00205
N6 0.00035 0.00000 -0.00300
O1 0.00188 0.00017 -0.00026
O2 0.27691 0.21717 0.22420
O3 -0.00145 -0.00235 0.00186
O4 -0.00112 0.00286 -0.00211
O5 0.00040 -0.00069 -0.00033
O6 -0.00073 0.00087 0.00326
O7 0.00297 -0.00703 0.00255
O8 0.00099 0.00055 0.00035
O9 -0.00010 -0.00052 -0.00009
O10 0.00002 -0.00076 0.00018
O11 -0.00003 -0.00191 0.00011
O12 -0.00047 0.00125 0.00036
O13 0.00011 0.00073 -0.00126
O14 0.00013 0.00056 -0.00171
O15 -0.00039 -0.00136 -0.00019
O16 0.00206 0.00034 -0.00072
O17 0.00035 -0.00139 0.00145
O18 0.01309 -0.00925 -0.00213
O19 0.00009 0.00162 0.00039
O20 0.00044 0.00083 -0.00140
O21 -0.00010 0.00000 0.00027
O22 0.01002 0.00200 -0.00012
O23 -0.00082 -0.00035 0.00127
O24 -0.00090 -0.00012 0.00253
O25 0.00031 -0.00007 0.00240
O26 -0.00116 -0.00017 -0.00060
O27 -0.00299 -0.00291 0.00068
O28 -0.00181 -0.00193 -0.00038
O29 0.00051 0.00111 -0.00072
O30 0.00130 -0.00191 -0.00349
K1 -0.00004 -0.00074 0.00096
Zn1 -0.00085 0.00053 0.00182
Zn2 0.00044 0.00135 -0.00104
Zn3 -0.00114 -0.00041 0.00046
Zn4 0.00165 0.00007 -0.00006
Zn5 -0.00615 -0.00031 -0.00309
Zn6 0.00163 0.00105 -0.00058
Cs1 -0.00184 0.00041 -0.00039
Cs2 -0.00021 -0.00010 0.00038
Au1 -0.00122 0.00071 -0.00129
Au2 0.00514 -0.00294 0.00778
Au3 0.00056 -0.00031 -0.00062

H2 moved by -0.01500 0.00001 0.00000; energy -91862.330330
H1 0.00021 0.00073 0.00080
H2 0.27552 0.19037 0.20991
H3 -0.00147 -0.00071 0.00115
H4 0.00088 -0.00053 0.00014
H5 -0.00059 -0.00099 0.00084
H6 -0.00070 0.00028 0.00056
H7 -0.00043 0.00016 0.00073
H8 -0.00522 -0.00418 -0.00393
H9 0.00015 -0.00061 -0.00102
H10 0.00039 -0.00003 0.00004
H11 -0.00052 0.00070 0.00008
H12 0.00042 0.00023 -0.00031
N1 -0.00122 -0.00014 0.00000
N2 -0.00101 -0.00196 -0.00037
N3 0.00103 0.00715 -0.00607
N4 0.02439 -0.00791 0.00096
N5 0.00051 0.00001 -0.00233
N6 0.00086 0.00061 -0.00428
O1 0.00135 -0.00050 0.00006
O2 -0.26656 -0.20166 -0.20822
O3 0.00206 -0.00116 -0.00029
O4 -0.00017 0.00084 0.00019
O5 0.00075 -0.00051 0.00006
O6 -0.00037 0.00066 0.00058
O7 -0.00333 0.00559 -0.00008
O8 0.00000 -0.00157 -0.00056
O9 -0.00032 -0.00100 0.00044
O10 0.00008 -0.00100 0.00051
O11 0.00035 -0.00098 -0.00034
O12 -0.00079 0.00145 0.00078
O13 -0.00010 0.00058 -0.00106
O14 -0.00022 0.00001 -0.00080
O15 0.00043 -0.00005 -0.00054
O16 0.00159 0.00014 0.00000
O17 -0.00271 -0.00113 -0.00026
O18 -0.01388 0.01286 0.00534
O19 0.00043 -0.00024 0.00312
O20 0.00035 0.00064 -0.00075
O21 -0.00012 -0.00004 0.00063
O22 -0.00891 -0.00205 0.00038
O23 -0.00009 0.00026 0.00052
O24 -0.00147 -0.00001 0.00339
O25 0.00006 -0.00048 0.00065
O26 -0.00007 -0.00025 -0.00146
O27 0.00168 0.00110 0.00104
O28 0.00052 0.00040 0.00271
O29 0.00124 0.00134 -0.00086
O30 -0.00164 0.00086 0.00100
K1 -0.00018 -0.00077 0.00016
Zn1 -0.00144 0.00004 0.00032
Zn2 -0.00003 -0.00069 0.00067
Zn3 0.00031 0.00027 0.00169
Zn4 0.00002 -0.00036 -0.00021
Zn5 0.00375 -0.00108 0.00400
Zn6 -0.00371 0.00133 0.00048
Cs1 0.00026 0.00077 0.00116
Cs2 -0.00077 0.00011 -0.00017
Au1 -0.00127 0.00107 -0.00077
Au2 -0.00152 0.00112 -0.00917
Au3 0.00123 0.00090 -0.00126

H2 moved by -0.00568 0.01388 -0.00001; energy -91862.331685
H1 0.00049 0.00206 -0.00037
H2 -0.08058 -0.13357 -0.07660
H3 -0.00141 -0.00070 0.00143
H4 0.00041 -0.00039 0.00075
H5 0.00411 -0.00057 -0.00123
H6 -0.00055 0.00180 -0.00379
H7 -0.00040 0.00021 0.00076
H8 0.00368 -0.00135 -0.00474
H9 0.00058 -0.00007 -0.00132
H10 -0.00107 0.00083 -0.00156
H11 -0.00063 0.00044 0.00006
H12 0.00102 0.00004 -0.00019
N1 -0.00038 0.00245 -0.00070
N2 -0.00148 -0.00198 0.00034
N3 -0.00717 0.00129 -0.00670
N4 -0.00601 0.02161 0.00406
N5 0.00056 -0.00074 -0.00220
N6 0.00029 -0.00008 -0.00299
O1 0.00155 0.00021 -0.00008
O2 0.09105 0.12429 0.08682
O3 -0.00122 -0.00072 0.00168
O4 0.00016 0.00462 -0.00179
O5 0.00050 -0.00071 -0.00014
O6 -0.00047 0.00036 0.00361
O7 -0.00041 -0.00803 0.00415
O8 0.00140 0.00143 0.00143
O9 -0.00014 -0.00050 -0.00009
O10 -0.00004 -0.00064 0.00021
O11 0.00040 -0.00237 0.00012
O12 -0.00061 0.00125 0.00041
O13 0.00010 0.00090 -0.00122
O14 0.00014 0.00054 -0.00170
O15 -0.00043 -0.00169 -0.00019
O16 0.00187 0.00028 -0.00050
O17 0.00340 -0.00182 0.00105
O18 -0.00388 -0.00777 -0.00397
O19 0.00187 0.00048 0.00216
O20 0.00039 0.00068 -0.00120
O21 -0.00016 0.00010 0.00043
O22 0.00326 -0.00256 -0.00147
O23 -0.00077 -0.00051 0.00082
O24 -0.00092 -0.00009 0.00261
O25 0.00069 -0.00165 0.00217
O26 -0.00091 -0.00037 -0.00148
O27 0.00102 0.00052 0.00182
O28 -0.00357 -0.00042 0.00431
O29 0.00064 0.00125 -0.00065
O30 -0.00087 -0.00073 -0.00061
K1 -0.00020 -0.00056 0.00075
Zn1 -0.00094 0.00040 0.00125
Zn2 0.00060 0.00020 -0.00079
Zn3 -0.00099 -0.00013 0.00052
Zn4 0.00079 0.00104 -0.00033
Zn5 0.00526 0.00972 0.00794
Zn6 -0.00169 -0.00068 0.00015
Cs1 -0.00023 -0.00100 0.00011
Cs2 -0.00086 -0.00019 0.00060
Au1 -0.00097 0.00054 -0.00141
Au2 -0.00749 -0.00736 -0.01138
Au3 0.00120 0.00040 -0.00109

H2 moved by 0.00568 -0.01388 0.00001; energy -91862.331690
H1 0.00080 0.00047 0.00036
H2 0.07753 0.13569 0.07561
H3 -0.00142 -0.00069 0.00120
H4 0.00039 -0.00100 0.00023
H5 -0.00112 0.00006 0.00137
H6 -0.00045 -0.00043 0.00103
H7 -0.00046 0.00019 0.00077
H8 -0.00265 0.00265 0.00590
H9 0.00026 -0.00068 -0.00153
H10 0.00098 -0.00090 0.00039
H11 -0.00046 0.00092 -0.00003
H12 0.00061 0.00024 -0.00034
N1 -0.00091 -0.00101 -0.00017
N2 -0.00119 -0.00218 -0.00019
N3 0.00970 0.00514 0.00119
N4 0.00537 -0.02317 -0.00117
N5 0.00043 0.00030 -0.00219
N6 0.00093 0.00069 -0.00428
O1 0.00168 -0.00054 -0.00012
O2 -0.08598 -0.12995 -0.08837
O3 0.00182 -0.00281 -0.00010
O4 -0.00141 -0.00090 -0.00015
O5 0.00065 -0.00048 -0.00013
O6 -0.00063 0.00117 0.00025
O7 0.00010 0.00647 -0.00164
O8 -0.00036 -0.00236 -0.00159
O9 -0.00027 -0.00102 0.00043
O10 0.00014 -0.00113 0.00047
O11 -0.00008 -0.00049 -0.00036
O12 -0.00064 0.00145 0.00072
O13 -0.00009 0.00042 -0.00110
O14 -0.00024 0.00003 -0.00081
O15 0.00046 0.00029 -0.00053
O16 0.00178 0.00020 -0.00023
O17 -0.00554 -0.00071 0.00019
O18 0.00381 0.01116 0.00722
O19 -0.00129 0.00093 0.00129
O20 0.00040 0.00079 -0.00096
O21 -0.00006 -0.00014 0.00047
O22 -0.00208 0.00243 0.00172
O23 -0.00015 0.00043 0.00098
O24 -0.00145 -0.00004 0.00330
O25 -0.00032 0.00108 0.00088
O26 -0.00033 -0.00006 -0.00057
O27 -0.00233 -0.00231 -0.00010
O28 0.00240 -0.00108 -0.00197
O29 0.00111 0.00120 -0.00093
O30 0.00052 -0.00031 -0.00185
K1 -0.00003 -0.00094 0.00038
Zn1 -0.00136 0.00017 0.00089
Zn2 -0.00017 0.00047 0.00041
Zn3 0.00015 -0.00003 0.00165
Zn4 0.00087 -0.00132 0.00006
Zn5 -0.00754 -0.01059 -0.00665
Zn6 -0.00042 0.00304 -0.00030
Cs1 -0.00133 0.00217 0.00069
Cs2 -0.00013 0.00021 -0.00038
Au1 -0.00153 0.00123 -0.00065
Au2 0.01093 0.00537 0.01010
Au3 0.00059 0.00019 -0.00078

H2 moved by -0.00185 -0.00283 0.01461; energy -91862.331447
H1 0.00043 0.00169 -0.00068
H2 -0.14344 -0.10294 -0.16665
H3 -0.00153 -0.00079 0.00209
H4 0.00000 -0.00088 0.00094
H5 0.00291 -0.00055 -0.00116
H6 -0.00046 0.00096 -0.00284
H7 -0.00042 0.00018 0.00100
H8 0.00378 -0.00324 -0.00721
H9 0.00083 0.00027 -0.00204
H10 -0.00045 0.00007 -0.00138
H11 -0.00062 0.00071 0.00001
H12 0.00118 0.00004 -0.00021
N1 -0.00023 0.00088 -0.00069
N2 -0.00211 -0.00251 0.00117
N3 0.00600 0.00329 -0.00711
N4 -0.00438 0.00536 0.00169
N5 0.00084 -0.00067 -0.00209
N6 0.00047 0.00071 -0.00197
O1 0.00177 -0.00007 -0.00050
O2 0.13456 0.10779 0.14276
O3 -0.00054 -0.00172 0.00194
O4 -0.00197 0.00005 -0.00268
O5 0.00059 -0.00050 -0.00062
O6 -0.00084 0.00103 0.00284
O7 0.00054 -0.00491 0.00177
O8 0.00013 0.00040 0.00116
O9 -0.00005 -0.00112 -0.00052
O10 -0.00025 -0.00071 -0.00008
O11 0.00017 -0.00155 0.00021
O12 -0.00034 0.00124 0.00004
O13 -0.00013 0.00084 -0.00180
O14 0.00029 0.00038 -0.00203
O15 -0.00029 -0.00107 -0.00034
O16 0.00229 0.00073 -0.00107
O17 -0.00305 -0.00158 0.00228
O18 -0.00115 -0.00435 0.00529
O19 -0.00012 -0.00050 0.00435
O20 0.00049 0.00113 -0.00161
O21 -0.00027 0.00008 0.00037
O22 0.00204 -0.00178 0.00044
O23 -0.00056 -0.00004 0.00143
O24 -0.00111 -0.00046 0.00182
O25 0.00049 -0.00026 0.00235
O26 -0.00081 -0.00033 -0.00074
O27 -0.00179 -0.00280 0.00005
O28 -0.00492 0.00038 0.00563
O29 0.00081 0.00129 -0.00101
O30 -0.00050 -0.00082 -0.00127
K1 -0.00010 -0.00077 0.00103
Zn1 -0.00111 0.00028 0.00182
Zn2 -0.00010 0.00082 -0.00074
Zn3 -0.00054 -0.00042 0.00118
Zn4 0.00119 -0.00012 0.00023
Zn5 -0.00269 0.00296 0.00021
Zn6 -0.00051 0.00122 -0.00091
Cs1 -0.00137 -0.00015 0.00500
Cs2 -0.00069 0.00009 0.00030
Au1 -0.00125 0.00056 -0.00111
Au2 0.01816 0.00175 0.02052
Au3 0.00072 0.00041 -0.00085

H2 moved by 0.00185 0.00283 -0.01461; energy -91862.331433
H1 0.00088 0.00086 0.00065
H2 0.13851 0.09710 0.16966
H3 -0.00130 -0.00060 0.00055
H4 0.00079 -0.00053 0.00005
H5 0.00011 0.00005 0.00128
H6 -0.00054 0.00042 0.00003
H7 -0.00044 0.00021 0.00054
H8 -0.00253 0.00440 0.00835
H9 0.00002 -0.00101 -0.00081
H10 0.00034 -0.00013 0.00020
H11 -0.00048 0.00065 0.00001
H12 0.00046 0.00024 -0.00032
N1 -0.00105 0.00058 -0.00018
N2 -0.00057 -0.00165 -0.00101
N3 -0.00323 0.00323 0.00172
N4 0.00386 -0.00636 0.00133
N5 0.00013 0.00022 -0.00229
N6 0.00073 -0.00011 -0.00528
O1 0.00146 -0.00026 0.00030
O2 -0.12819 -0.10517 -0.14817
O3 0.00113 -0.00182 -0.00033
O4 0.00065 0.00367 0.00078
O5 0.00056 -0.00069 0.00035
O6 -0.00027 0.00052 0.00106
O7 -0.00089 0.00329 0.00081
O8 0.00088 -0.00139 -0.00136
O9 -0.00037 -0.00038 0.00086
O10 0.00036 -0.00105 0.00076
O11 0.00015 -0.00133 -0.00045
O12 -0.00091 0.00145 0.00109
O13 0.00015 0.00048 -0.00052
O14 -0.00038 0.00020 -0.00049
O15 0.00031 -0.00034 -0.00038
O16 0.00137 -0.00025 0.00033
O17 0.00076 -0.00095 -0.00109
O18 0.00083 0.00771 -0.00233
O19 0.00066 0.00191 -0.00090
O20 0.00030 0.00034 -0.00055
O21 0.00006 -0.00011 0.00052
O22 -0.00086 0.00162 -0.00025
O23 -0.00035 -0.00005 0.00037
O24 -0.00126 0.00032 0.00408
O25 -0.00011 -0.00030 0.00074
O26 -0.00044 -0.00011 -0.00129
O27 0.00050 0.00099 0.00167
O28 0.00360 -0.00182 -0.00326
O29 0.00093 0.00115 -0.00057
O30 0.00014 -0.00023 -0.00115
K1 -0.00013 -0.00073 0.00011
Zn1 -0.00118 0.00028 0.00031
Zn2 0.00050 -0.00015 0.00033
Zn3 -0.00030 0.00025 0.00094
Zn4 0.00048 -0.00017 -0.00051
Zn5 0.00027 -0.00427 0.00076
Zn6 -0.00155 0.00117 0.00074
Cs1 -0.00019 0.00133 -0.00432
Cs2 -0.00030 -0.00008 -0.00006
Au1 -0.00124 0.00120 -0.00096
Au2 -0.01396 -0.00399 -0.02141
Au3 0.00111 0.00020 -0.00104

H3 moved by 0.01500 -0.00001 0.00000; energy -91862.331938
H1 0.00071 0.00146 -0.00036
H2 -0.00088 -0.00144 -0.00098
H3 -0.05920 -0.01557 0.08901
H4 0.00115 -0.00073 0.00063
H5 0.00166 -0.00023 -0.00040
H6 -0.00058 0.00113 -0.00170
H7 -0.00099 0.00019 0.00127
H8 0.00070 0.00062 0.00046
H9 0.00039 -0.00048 -0.00172
H10 -0.00008 -0.00016 -0.00069
H11 -0.00283 0.00061 0.00278
H12 0.00314 0.00118 0.00064
N1 -0.00008 0.00072 -0.00104
N2 -0.00213 -0.00047 0.00069
N3 0.00138 0.00281 -0.00431
N4 0.00019 -0.00044 0.00141
N5 0.01148 0.01447 -0.01059
N6 0.00010 -0.00019 -0.00217
O1 0.03869 0.01148 -0.06663
O2 0.00183 -0.00015 -0.00014
O3 0.00080 -0.00170 0.00213
O4 -0.00183 0.00178 -0.00142
O5 0.00112 -0.00069 -0.00112
O6 -0.00112 -0.00055 0.00373
O7 -0.00029 -0.00094 0.00154
O8 0.00075 -0.00014 0.00082
O9 -0.00058 -0.00031 -0.00021
O10 0.00111 -0.00672 0.00026
O11 -0.00003 -0.00143 0.00020
O12 -0.00060 0.00043 -0.00021
O13 -0.00149 -0.00423 0.00927
O14 0.00053 0.00061 -0.00187
O15 -0.00022 -0.00086 -0.00006
O16 0.00195 -0.00001 -0.00051
O17 -0.00109 -0.00119 0.00093
O18 -0.00036 0.00169 0.00183
O19 0.00001 0.00060 0.00272
O20 0.00039 -0.00007 -0.00107
O21 -0.00227 -0.00019 0.00179
O22 0.00026 -0.00014 0.00022
O23 -0.00079 0.00000 0.00148
O24 -0.00118 -0.00014 0.00210
O25 0.00000 -0.00045 0.00139
O26 0.00178 -0.00151 -0.00128
O27 -0.00029 -0.00077 0.00093
O28 -0.00059 -0.00089 0.00160
O29 0.00040 -0.00200 -0.00404
O30 -0.00143 -0.00093 0.00050
K1 0.00085 -0.00224 -0.00019
Zn1 -0.00040 0.00264 0.00167
Zn2 -0.00158 -0.00058 0.00152
Zn3 0.00057 0.00060 0.00143
Zn4 0.00035 -0.00075 0.00050
Zn5 -0.00109 -0.00042 0.00004
Zn6 -0.00185 0.00210 -0.00127
Cs1 -0.00145 0.00036 0.00072
Cs2 -0.00015 0.00037 -0.00048
Au1 0.00577 -0.00232 -0.01674
Au2 0.00242 -0.00114 -0.00053
Au3 0.00695 0.00729 -0.01454

H3 moved by -0.01500 0.00001 0.00000; energy -91862.331962
H1 0.00060 0.00109 0.00033
H2 -0.00098 -0.00150 -0.00077
H3 0.06007 0.01526 -0.09153
H4 -0.00035 -0.00068 0.00035
H5 0.00136 -0.00028 0.00053
H6 -0.00042 0.00025 -0.00108
H7 0.00013 0.00022 0.00026
H8 0.00047 0.00061 0.00067
H9 0.00047 -0.00026 -0.00114
H10 -0.00003 0.00009 -0.00049
H11 0.00172 0.00083 -0.00278
H12 -0.00155 -0.00093 -0.00118
N1 -0.00120 0.00074 0.00017
N2 -0.00057 -0.00367 -0.00053
N3 0.00135 0.00370 -0.00115
N4 -0.00074 -0.00072 0.00163
N5 -0.01045 -0.01498 0.00643
N6 0.00110 0.00077 -0.00511
O1 -0.03877 -0.01292 0.07227
O2 0.00208 -0.00040 -0.00029
O3 -0.00024 -0.00183 -0.00056
O4 0.00054 0.00198 -0.00051
O5 0.00002 -0.00051 0.00084
O6 0.00007 0.00204 0.00017
O7 -0.00004 -0.00063 0.00097
O8 0.00027 -0.00084 -0.00100
O9 0.00017 -0.00118 0.00055
O10 -0.00099 0.00495 0.00043
O11 0.00036 -0.00145 -0.00044
O12 -0.00065 0.00225 0.00134
O13 0.00142 0.00553 -0.01196
O14 -0.00062 -0.00003 -0.00065
O15 0.00024 -0.00056 -0.00067
O16 0.00171 0.00049 -0.00023
O17 -0.00116 -0.00135 0.00028
O18 0.00000 0.00165 0.00128
O19 0.00054 0.00080 0.00074
O20 0.00041 0.00153 -0.00109
O21 0.00196 0.00014 -0.00096
O22 0.00090 0.00000 0.00001
O23 -0.00012 -0.00009 0.00032
O24 -0.00119 0.00002 0.00381
O25 0.00038 -0.00012 0.00169
O26 -0.00303 0.00105 -0.00075
O27 -0.00104 -0.00111 0.00078
O28 -0.00066 -0.00058 0.00077
O29 0.00131 0.00450 0.00248
O30 0.00117 -0.00006 -0.00293
K1 -0.00109 0.00075 0.00134
Zn1 -0.00189 -0.00209 0.00048
Zn2 0.00201 0.00126 -0.00194
Zn3 -0.00142 -0.00078 0.00070
Zn4 0.00134 0.00050 -0.00076
Zn5 -0.00137 -0.00077 0.00098
Zn6 -0.00019 0.00026 0.00111
Cs1 -0.00012 0.00081 0.00005
Cs2 -0.00083 -0.00036 0.00070
Au1 -0.00843 0.00397 0.01436
Au2 0.00130 -0.00087 -0.00076
Au3 -0.00531 -0.00651 0.01242

H3 moved by -0.00568 0.01388 -0.00001; energy -91862.331859
H1 0.00065 0.00127 -0.00002
H2 -0.00094 -0.00148 -0.00093
H3 0.00705 -0.07409 0.05034
H4 0.00010 -0.00070 0.00058
H5 0.00157 -0.00026 -0.00009
H6 -0.00013 0.00027 -0.00184
H7 -0.00052 0.00086 0.00057
H8 0.00058 0.00061 0.00053
H9 0.00042 -0.00039 -0.00144
H10 -0.00004 -0.00009 -0.00060
H11 0.00026 0.00109 -0.00309
H12 0.00116 -0.00053 -0.00056
N1 -0.00071 0.00072 -0.00037
N2 -0.00083 -0.00183 -0.00023
N3 0.00136 0.00330 -0.00272
N4 -0.00018 -0.00046 0.00148
N5 0.00235 -0.00355 -0.00837
N6 0.00082 0.00139 -0.00355
O1 0.00126 0.05654 -0.05724
O2 0.00195 -0.00040 -0.00006
O3 0.00073 -0.00208 0.00133
O4 -0.00101 0.00232 -0.00121
O5 0.00090 -0.00110 -0.00004
O6 -0.00238 0.00416 -0.00025
O7 -0.00019 -0.00088 0.00133
O8 0.00048 -0.00050 -0.00011
O9 -0.00019 -0.00144 0.00012
O10 -0.00074 0.00314 0.00202
O11 0.00021 -0.00143 -0.00016
O12 -0.00061 0.00143 0.00075
O13 -0.00113 0.00949 0.00463
O14 -0.00011 -0.00007 -0.00117
O15 0.00006 -0.00072 -0.00042
O16 0.00152 0.00010 -0.00023
O17 -0.00116 -0.00129 0.00061
O18 -0.00022 0.00166 0.00161
O19 0.00023 0.00067 0.00170
O20 0.00034 0.00058 -0.00091
O21 -0.00038 0.00004 -0.00028
O22 0.00050 -0.00009 0.00014
O23 -0.00041 -0.00005 0.00086
O24 -0.00117 -0.00038 0.00286
O25 0.00001 -0.00024 0.00129
O26 -0.00238 0.00050 -0.00070
O27 -0.00036 -0.00080 0.00076
O28 -0.00060 -0.00074 0.00127
O29 -0.00053 0.00082 -0.00216
O30 0.00147 0.00072 0.00026
K1 -0.00112 -0.00015 0.00159
Zn1 -0.00104 0.00116 0.00046
Zn2 -0.00044 0.00023 0.00089
Zn3 0.00037 -0.00018 0.00144
Zn4 0.00034 0.00011 0.00021
Zn5 -0.00144 -0.00043 0.00088
Zn6 -0.00068 0.00119 0.00022
Cs1 -0.00087 0.00053 -0.00022
Cs2 -0.00052 0.00001 0.00005
Au1 -0.00659 -0.00058 0.02217
Au2 0.00167 -0.00135 -0.00055
Au3 0.00123 0.00338 -0.01346

H3 moved by 0.00568 -0.01388 0.00001; energy -91862.331850
H1 0.00065 0.00128 -0.00001
H2 -0.00093 -0.00146 -0.00083
H3 -0.00942 0.07541 -0.05435
H4 0.00070 -0.00070 0.00041
H5 0.00145 -0.00024 0.00021
H6 -0.00086 0.00111 -0.00095
H7 -0.00035 -0.00047 0.00098
H8 0.00059 0.00062 0.00059
H9 0.00043 -0.00035 -0.00143
H10 -0.00006 0.00003 -0.00058
H11 -0.00140 0.00028 0.00304
H12 0.00049 0.00082 0.00004
N1 -0.00056 0.00074 -0.00051
N2 -0.00185 -0.00234 0.00039
N3 0.00138 0.00320 -0.00275
N4 -0.00035 -0.00069 0.00156
N5 -0.00133 0.00348 0.00393
N6 0.00039 -0.00077 -0.00368
O1 0.00089 -0.05930 0.06408
O2 0.00196 -0.00014 -0.00037
O3 -0.00014 -0.00147 0.00026
O4 -0.00030 0.00143 -0.00074
O5 0.00026 -0.00009 -0.00025
O6 0.00126 -0.00266 0.00412
O7 -0.00014 -0.00070 0.00119
O8 0.00053 -0.00047 -0.00006
O9 -0.00023 -0.00008 0.00021
O10 0.00091 -0.00500 -0.00134
O11 0.00011 -0.00145 -0.00008
O12 -0.00064 0.00127 0.00038
O13 0.00123 -0.00840 -0.00686
O14 0.00002 0.00064 -0.00136
O15 -0.00004 -0.00069 -0.00031
O16 0.00214 0.00039 -0.00050
O17 -0.00109 -0.00126 0.00061
O18 -0.00014 0.00169 0.00151
O19 0.00031 0.00073 0.00178
O20 0.00045 0.00089 -0.00125
O21 0.00004 -0.00010 0.00116
O22 0.00066 -0.00005 0.00009
O23 -0.00051 -0.00005 0.00095
O24 -0.00120 0.00024 0.00303
O25 0.00037 -0.00032 0.00178
O26 0.00112 -0.00092 -0.00132
O27 -0.00096 -0.00107 0.00096
O28 -0.00065 -0.00072 0.00111
O29 0.00229 0.00157 0.00056
O30 -0.00182 -0.00168 -0.00272
K1 0.00087 -0.00135 -0.00043
Zn1 -0.00128 -0.00059 0.00169
Zn2 0.00082 0.00048 -0.00128
Zn3 -0.00119 0.00001 0.00071
Zn4 0.00134 -0.00039 -0.00047
Zn5 -0.00104 -0.00075 0.00014
Zn6 -0.00137 0.00117 -0.00037
Cs1 -0.00071 0.00065 0.00097
Cs2 -0.00046 0.00001 0.00016
Au1 0.00443 0.00216 -0.02450
Au2 0.00206 -0.00068 -0.00074
Au3 0.00086 -0.00290 0.01144

H3 moved by -0.00185 -0.00283 0.01461; energy -91862.328434
H1 0.00047 0.00041 0.00162
H2 -0.00078 -0.00128 -0.00001
H3 0.09020 0.10259 -0.50121
H4 -0.00019 -0.00052 -0.00157
H5 0.00118 -0.00019 0.00138
H6 -0.00042 0.00016 0.00064
H7 0.00059 -0.00061 -0.00136
H8 -0.00038 0.00059 0.00158
H9 0.00053 -0.00034 0.00005
H10 0.00007 0.00008 0.00004
H11 0.00290 -0.00213 0.00115
H12 0.00028 -0.00007 -0.00201
N1 -0.00270 0.00076 0.00207
N2 0.00138 -0.00152 -0.00224
N3 0.00168 0.00514 0.00349
N4 -0.00157 -0.00151 0.00199
N5 -0.03330 -0.05196 0.00953
N6 0.00140 -0.00211 -0.01052
O1 -0.08731 -0.09745 0.51006
O2 0.00226 0.00045 -0.00252
O3 -0.00056 -0.00130 -0.00240
O4 0.00091 0.00117 0.00168
O5 -0.00024 -0.00056 0.00381
O6 0.00182 -0.00286 -0.00048
O7 0.00020 0.00005 0.00006
O8 -0.00043 -0.00199 -0.00364
O9 0.00046 0.00060 0.00223
O10 -0.00131 0.01621 -0.00284
O11 0.00069 -0.00155 -0.00146
O12 -0.00125 0.00205 0.00223
O13 0.02109 0.02562 -0.02876
O14 -0.00160 -0.00016 0.00122
O15 0.00072 0.00005 -0.00162
O16 0.00003 -0.00076 0.00048
O17 -0.00143 -0.00179 -0.00108
O18 0.00016 0.00171 0.00035
O19 0.00135 0.00098 -0.00214
O20 0.00063 0.00044 0.00045
O21 0.01774 0.00675 -0.00075
O22 0.00145 0.00036 -0.00076
O23 0.00073 -0.00017 -0.00162
O24 -0.00150 0.00121 0.00785
O25 0.00032 -0.00028 0.00045
O26 -0.00265 0.00166 -0.00216
O27 -0.00127 -0.00160 -0.00038
O28 -0.00044 -0.00016 -0.00126
O29 -0.00067 -0.00022 0.00432
O30 0.00250 0.00498 -0.00144
K1 -0.00191 0.00258 -0.00011
Zn1 -0.00315 -0.00131 -0.00474
Zn2 0.00293 0.00206 0.00110
Zn3 -0.00103 -0.00083 -0.00053
Zn4 0.00258 0.00064 -0.00234
Zn5 -0.00113 -0.00091 0.00318
Zn6 -0.00044 -0.00005 0.00351
Cs1 0.00216 0.00031 0.00371
Cs2 -0.00155 -0.00114 0.00264
Au1 -0.00885 0.01202 0.00680
Au2 0.00164 -0.00056 -0.00062
Au3 -0.00502 -0.01375 0.00288

H3 moved by 0.00185 0.00283 -0.01461; energy -91862.328035
H1 0.00083 0.00211 -0.00159
H2 -0.00108 -0.00165 -0.00172
H3 -0.10676 -0.11589 0.57187
H4 0.00096 -0.00087 0.00248
H5 0.00181 -0.00031 -0.00121
H6 -0.00058 0.00121 -0.00336
H7 -0.00142 0.00099 0.00282
H8 0.00152 0.00064 -0.00041
H9 0.00032 -0.00040 -0.00286
H10 -0.00017 -0.00014 -0.00119
H11 -0.00389 0.00341 -0.00113
H12 0.00135 0.00035 0.00143
N1 0.00135 0.00070 -0.00286
N2 -0.00397 -0.00265 0.00231
N3 0.00108 0.00144 -0.00872
N4 0.00099 0.00032 0.00106
N5 0.03291 0.04918 -0.01350
N6 -0.00016 0.00263 0.00302
O1 0.10408 0.10918 -0.57596
O2 0.00165 -0.00097 0.00201
O3 0.00112 -0.00222 0.00386
O4 -0.00217 0.00256 -0.00354
O5 0.00137 -0.00063 -0.00395
O6 -0.00285 0.00429 0.00432
O7 -0.00052 -0.00159 0.00242
O8 0.00141 0.00096 0.00332
O9 -0.00084 -0.00207 -0.00181
O10 0.00137 -0.01730 0.00338
O11 -0.00035 -0.00133 0.00118
O12 -0.00003 0.00067 -0.00104
O13 -0.01963 -0.02311 0.02373
O14 0.00145 0.00072 -0.00366
O15 -0.00067 -0.00143 0.00085
O16 0.00357 0.00121 -0.00117
O17 -0.00084 -0.00078 0.00223
O18 -0.00051 0.00163 0.00273
O19 -0.00077 0.00043 0.00547
O20 0.00018 0.00103 -0.00256
O21 -0.01728 -0.00646 0.00160
O22 -0.00025 -0.00048 0.00096
O23 -0.00160 0.00007 0.00333
O24 -0.00088 -0.00130 -0.00178
O25 0.00007 -0.00030 0.00259
O26 0.00131 -0.00200 0.00007
O27 -0.00008 -0.00030 0.00205
O28 -0.00081 -0.00128 0.00353
O29 0.00237 0.00262 -0.00574
O30 -0.00274 -0.00587 -0.00098
K1 0.00162 -0.00395 0.00120
Zn1 0.00079 0.00184 0.00668
Zn2 -0.00243 -0.00130 -0.00145
Zn3 0.00018 0.00065 0.00262
Zn4 -0.00083 -0.00090 0.00201
Zn5 -0.00133 -0.00028 -0.00207
Zn6 -0.00160 0.00236 -0.00352
Cs1 -0.00362 0.00085 -0.00284
Cs2 0.00052 0.00110 -0.00233
Au1 0.00594 -0.00967 -0.00870
Au2 0.00208 -0.00145 -0.00067
Au3 0.00645 0.01372 -0.00483

H4 moved by 0.01500 -0.00001 0.00000; energy -91862.331105
H1 0.00062 0.00138 -0.00019
H2 -0.00141 -0.00165 -0.00138
H3 -0.00066 -0.00071 0.00082
H4 -0.17188 0.02699 0.26801
H5 0.00144 -0.00034 0.00034
H6 -0.00070 0.00051 -0.00120
H7 0.00007 0.00013 0.00079
H8 0.00113 0.00073 0.00015
H9 0.00048 -0.00027 -0.00145
H10 -0.00002 -0.00019 -0.00092
H11 -0.00017 0.00064 -0.00002
H12 0.00268 -0.00042 -0.00657
N1 -0.00066 0.00098 -0.00061
N2 -0.00097 -0.00256 -0.00001
N3 0.00096 0.00300 -0.00279
N4 -0.00061 -0.00093 0.00157
N5 0.00543 -0.00073 -0.00296
N6 0.00692 0.01174 -0.00180
O1 0.00122 0.00032 -0.00002
O2 0.00328 -0.00444 0.00114
O3 -0.00024 -0.00141 0.00042
O4 0.16471 -0.02635 -0.27697
O5 0.00009 -0.00085 -0.00030
O6 0.00086 0.00164 0.00154
O7 -0.00007 -0.00060 0.00107
O8 0.00059 -0.00032 0.00003
O9 0.00262 -0.00972 0.00161
O10 -0.00137 0.00045 0.00050
O11 0.00023 -0.00158 -0.00004
O12 -0.00055 0.00181 0.00081
O13 -0.00150 -0.00017 -0.00057
O14 -0.00345 -0.00208 -0.00024
O15 0.00000 -0.00088 -0.00026
O16 0.00200 0.00035 -0.00041
O17 -0.00069 -0.00119 0.00093
O18 -0.00007 0.00187 0.00164
O19 0.00036 0.00076 0.00169
O20 0.00048 0.00106 -0.00124
O21 -0.00336 0.00018 -0.00045
O22 0.00090 0.00002 0.00049
O23 -0.00046 -0.00013 0.00101
O24 -0.00061 -0.00240 0.00016
O25 -0.00134 0.00082 0.00253
O26 -0.00116 -0.00045 -0.00097
O27 -0.00125 -0.00148 0.00059
O28 -0.00097 -0.00079 0.00153
O29 0.00301 -0.00011 0.00158
O30 0.00030 -0.00034 -0.00174
K1 0.00041 0.00046 0.00105
Zn1 -0.00077 -0.00030 0.00129
Zn2 0.00142 0.00077 0.00012
Zn3 -0.00300 -0.00088 0.00377
Zn4 0.00120 0.00056 0.00038
Zn5 -0.00139 -0.00014 0.00097
Zn6 -0.00069 0.00093 -0.00014
Cs1 -0.00020 0.00020 -0.00069
Cs2 -0.00092 -0.00014 -0.00021
Au1 -0.00050 0.00081 -0.00011
Au2 -0.00248 0.00564 0.00660
Au3 0.00070 -0.00020 -0.00090

H4 moved by -0.01500 0.00001 0.00000; energy -91862.331076
H1 0.00068 0.00117 0.00016
H2 -0.00045 -0.00128 -0.00038
H3 -0.00217 -0.00068 0.00181
H4 0.17622 -0.02776 -0.25597
H5 0.00158 -0.00017 -0.00023
H6 -0.00030 0.00087 -0.00159
H7 -0.00093 0.00027 0.00075
H8 0.00003 0.00051 0.00098
H9 0.00037 -0.00048 -0.00141
H10 -0.00008 0.00012 -0.00026
H11 -0.00093 0.00073 0.00004
H12 -0.00084 0.00064 0.00589
N1 -0.00061 0.00048 -0.00027
N2 -0.00169 -0.00162 0.00015
N3 0.00179 0.00352 -0.00267
N4 0.00009 -0.00023 0.00147
N5 -0.00437 0.00027 -0.00143
N6 -0.00571 -0.01118 -0.00551
O1 0.00200 -0.00067 -0.00019
O2 0.00058 0.00389 -0.00159
O3 0.00084 -0.00212 0.00118
O4 -0.16981 0.02929 0.26400
O5 0.00105 -0.00033 0.00002
O6 -0.00198 -0.00008 0.00234
O7 -0.00026 -0.00098 0.00145
O8 0.00042 -0.00066 -0.00022
O9 -0.00311 0.00833 -0.00137
O10 0.00146 -0.00220 0.00018
O11 0.00010 -0.00130 -0.00020
O12 -0.00072 0.00090 0.00033
O13 0.00150 0.00148 -0.00175
O14 0.00333 0.00262 -0.00225
O15 0.00002 -0.00053 -0.00047
O16 0.00165 0.00014 -0.00031
O17 -0.00157 -0.00136 0.00028
O18 -0.00029 0.00147 0.00149
O19 0.00019 0.00064 0.00178
O20 0.00031 0.00043 -0.00092
O21 0.00309 -0.00021 0.00133
O22 0.00025 -0.00016 -0.00027
O23 -0.00045 0.00004 0.00079
O24 -0.00179 0.00224 0.00578
O25 0.00176 -0.00143 0.00051
O26 -0.00009 0.00003 -0.00108
O27 -0.00007 -0.00039 0.00113
O28 -0.00028 -0.00068 0.00083
O29 -0.00129 0.00259 -0.00308
O30 -0.00062 -0.00072 -0.00071
K1 -0.00064 -0.00195 0.00010
Zn1 -0.00154 0.00082 0.00086
Zn2 -0.00106 -0.00008 -0.00055
Zn3 0.00216 0.00088 -0.00152
Zn4 0.00049 -0.00085 -0.00064
Zn5 -0.00108 -0.00104 0.00004
Zn6 -0.00139 0.00145 -0.00002
Cs1 -0.00135 0.00098 0.00145
Cs2 -0.00007 0.00014 0.00043
Au1 -0.00199 0.00096 -0.00195
Au2 0.00646 -0.00758 -0.00777
Au3 0.00110 0.00081 -0.00098

H4 moved by -0.00568 0.01388 -0.00001; energy -91862.331727
H1 0.00064 0.00114 0.00005
H2 -0.00091 -0.00116 -0.00082
H3 -0.00172 -0.00070 0.00167
H4 0.09322 -0.05850 -0.13790
H5 0.00159 -0.00026 -0.00006
H6 -0.00054 0.00075 -0.00151
H7 0.00001 0.00009 0.00099
H8 0.00036 0.00053 0.00077
H9 0.00043 -0.00041 -0.00151
H10 -0.00048 0.00040 -0.00053
H11 -0.00066 0.00081 -0.00003
H12 0.00155 -0.00007 0.00304
N1 -0.00060 0.00086 -0.00040
N2 -0.00474 0.00132 0.00198
N3 0.00162 0.00335 -0.00307
N4 -0.00005 -0.00030 0.00139
N5 -0.00063 -0.00056 -0.00187
N6 0.00591 0.01308 -0.00538
O1 0.00167 -0.00023 -0.00016
O2 -0.00074 0.00337 -0.00125
O3 0.00031 -0.00201 0.00114
O4 -0.09150 0.05503 0.13537
O5 -0.00019 -0.00065 -0.00035
O6 -0.00031 0.00117 0.00183
O7 -0.00023 -0.00098 0.00139
O8 0.00051 -0.00046 0.00006
O9 -0.00536 -0.00450 0.00584
O10 0.00008 -0.00084 0.00023
O11 0.00013 -0.00147 -0.00024
O12 0.00137 -0.00106 -0.00119
O13 0.00057 0.00119 -0.00169
O14 -0.00213 -0.00382 0.00090
O15 -0.00006 -0.00081 -0.00043
O16 0.00301 -0.00008 -0.00149
O17 -0.00143 -0.00111 0.00063
O18 -0.00025 0.00153 0.00155
O19 0.00020 0.00065 0.00199
O20 0.00135 -0.00167 -0.00074
O21 0.00052 0.00017 0.00059
O22 0.00047 -0.00020 0.00028
O23 -0.00045 -0.00007 0.00097
O24 -0.00187 -0.00288 0.00083
O25 -0.00052 -0.00004 0.00394
O26 -0.00013 0.00001 -0.00087
O27 -0.00068 -0.00052 0.00100
O28 -0.00045 -0.00062 0.00114
O29 -0.00232 0.00223 -0.00246
O30 0.00012 -0.00015 -0.00129
K1 0.00076 0.00002 0.00099
Zn1 -0.00134 0.00059 0.00137
Zn2 0.00078 0.00054 -0.00074
Zn3 -0.00620 0.00100 0.01182
Zn4 0.00122 -0.00028 0.00024
Zn5 -0.00093 -0.00163 0.00000
Zn6 -0.00132 0.00128 -0.00023
Cs1 -0.00063 -0.00027 0.00049
Cs2 -0.00090 0.00026 -0.00040
Au1 -0.00140 0.00046 -0.00124
Au2 0.01240 -0.00406 -0.01572
Au3 0.00086 0.00053 -0.00089

H4 moved by 0.00568 -0.01388 0.00001; energy -91862.331775
H1 0.00066 0.00141 -0.00008
H2 -0.00095 -0.00179 -0.00092
H3 -0.00111 -0.00069 0.00096
H4 -0.08884 0.05330 0.13518
H5 0.00143 -0.00025 0.00019
H6 -0.00045 0.00062 -0.00127
H7 -0.00088 0.00032 0.00055
H8 0.00082 0.00071 0.00035
H9 0.00042 -0.00033 -0.00135
H10 0.00037 -0.00047 -0.00065
H11 -0.00044 0.00055 0.00006
H12 0.00005 0.00047 -0.00362
N1 -0.00068 0.00060 -0.00047
N2 0.00201 -0.00546 -0.00179
N3 0.00112 0.00315 -0.00239
N4 -0.00048 -0.00087 0.00165
N5 0.00158 0.00012 -0.00250
N6 -0.00472 -0.01243 -0.00167
O1 0.00155 -0.00009 -0.00005
O2 0.00465 -0.00387 0.00082
O3 0.00028 -0.00151 0.00045
O4 0.08667 -0.04711 -0.13287
O5 0.00133 -0.00055 0.00008
O6 -0.00082 0.00035 0.00204
O7 -0.00011 -0.00059 0.00113
O8 0.00051 -0.00051 -0.00024
O9 0.00508 0.00277 -0.00563
O10 0.00004 -0.00094 0.00045
O11 0.00019 -0.00140 0.00000
O12 -0.00259 0.00373 0.00229
O13 -0.00054 0.00014 -0.00063
O14 0.00197 0.00436 -0.00343
O15 0.00008 -0.00060 -0.00030
O16 0.00067 0.00057 0.00074
O17 -0.00082 -0.00144 0.00059
O18 -0.00011 0.00182 0.00157
O19 0.00034 0.00075 0.00149
O20 -0.00055 0.00312 -0.00142
O21 -0.00071 -0.00021 0.00032
O22 0.00070 0.00007 -0.00004
O23 -0.00047 -0.00002 0.00083
O24 -0.00046 0.00272 0.00502
O25 0.00094 -0.00058 -0.00090
O26 -0.00113 -0.00043 -0.00118
O27 -0.00065 -0.00136 0.00072
O28 -0.00081 -0.00085 0.00123
O29 0.00408 0.00014 0.00091
O30 -0.00046 -0.00089 -0.00116
K1 -0.00099 -0.00154 0.00014
Zn1 -0.00093 -0.00002 0.00077
Zn2 -0.00038 0.00015 0.00035
Zn3 0.00531 -0.00133 -0.01004
Zn4 0.00047 0.00001 -0.00050
Zn5 -0.00152 0.00047 0.00100
Zn6 -0.00075 0.00109 0.00007
Cs1 -0.00093 0.00144 0.00027
Cs2 -0.00008 -0.00025 0.00063
Au1 -0.00108 0.00130 -0.00081
Au2 -0.00878 0.00208 0.01409
Au3 0.00092 0.00006 -0.00099

H4 moved by -0.00185 -0.00283 0.01461; energy -91862.328413
H1 0.00062 0.00074 0.00098
H2 -0.00049 -0.00107 -0.00021
H3 -0.00137 -0.00054 -0.00066
H4 0.25594 -0.03241 -0.51090
H5 0.00138 -0.00021 0.00045
H6 -0.00046 0.00054 -0.00061
H7 -0.00146 0.00049 -0.00012
H8 -0.00051 0.00049 0.00152
H9 0.00041 -0.00047 -0.00060
H10 0.00010 -0.00005 0.00003
H11 -0.00067 0.00036 -0.00014
H12 -0.00590 0.00321 -0.00244
N1 -0.00164 0.00058 0.00097
N2 -0.00086 -0.00253 -0.00004
N3 0.00153 0.00382 -0.00057
N4 -0.00096 -0.00060 0.00180
N5 0.00269 0.00041 -0.00307
N6 -0.01364 -0.03413 -0.02380
O1 0.00093 0.00015 0.00132
O2 0.00205 0.00079 -0.00315
O3 0.00044 -0.00133 -0.00048
O4 -0.25307 0.02110 0.49821
O5 0.00179 -0.00093 0.00179
O6 -0.00137 -0.00078 0.00191
O7 -0.00002 -0.00055 0.00087
O8 0.00023 -0.00106 -0.00126
O9 0.00679 0.02351 0.01023
O10 -0.00033 -0.00060 0.00070
O11 0.00031 -0.00149 -0.00095
O12 -0.00082 0.00159 0.00110
O13 -0.00103 -0.00030 0.00029
O14 0.00775 0.01233 -0.00372
O15 0.00031 -0.00017 -0.00102
O16 0.00112 0.00008 -0.00012
O17 -0.00135 -0.00154 -0.00035
O18 0.00003 0.00138 0.00091
O19 0.00064 0.00080 0.00050
O20 -0.00001 0.00061 -0.00068
O21 -0.00160 -0.00014 0.00064
O22 0.00085 0.00007 -0.00088
O23 0.00007 -0.00001 -0.00046
O24 -0.00133 0.00665 0.01684
O25 0.00124 -0.00150 -0.00055
O26 -0.00001 0.00065 -0.00117
O27 -0.00049 -0.00128 0.00032
O28 -0.00010 -0.00042 -0.00037
O29 0.00577 -0.00230 0.00082
O30 -0.00036 -0.00085 -0.00012
K1 -0.00067 -0.00148 0.00002
Zn1 -0.00113 0.00163 -0.00202
Zn2 -0.00053 0.00057 0.00121
Zn3 0.00139 0.00987 0.00040
Zn4 0.00051 -0.00023 -0.00216
Zn5 -0.00083 -0.00075 0.00114
Zn6 -0.00139 0.00082 0.00112
Cs1 -0.00232 0.00185 0.00293
Cs2 0.00053 -0.00028 0.00234
Au1 0.00034 0.00097 -0.00099
Au2 0.00023 -0.00643 0.01323
Au3 0.00072 0.00037 -0.00100

H4 moved by 0.00185 0.00283 -0.01461; energy -91862.328135
H1 0.00069 0.00179 -0.00098
H2 -0.00136 -0.00185 -0.00152
H3 -0.00146 -0.00084 0.00325
H4 -0.28823 0.03578 0.56234
H5 0.00163 -0.00030 -0.00033
H6 -0.00053 0.00084 -0.00216
H7 0.00055 -0.00007 0.00162
H8 0.00164 0.00074 -0.00035
H9 0.00044 -0.00027 -0.00224
H10 -0.00020 -0.00002 -0.00118
H11 -0.00044 0.00099 0.00016
H12 0.00734 -0.00288 0.00191
N1 0.00033 0.00087 -0.00180
N2 -0.00176 -0.00168 0.00016
N3 0.00123 0.00271 -0.00483
N4 0.00040 -0.00055 0.00124
N5 -0.00172 -0.00082 -0.00132
N6 0.01428 0.03330 0.01542
O1 0.00229 -0.00047 -0.00150
O2 0.00177 -0.00119 0.00262
O3 0.00016 -0.00219 0.00204
O4 0.28424 -0.02334 -0.54992
O5 -0.00058 -0.00027 -0.00200
O6 0.00022 0.00227 0.00198
O7 -0.00031 -0.00101 0.00163
O8 0.00078 0.00006 0.00104
O9 -0.00663 -0.02339 -0.00992
O10 0.00045 -0.00118 -0.00001
O11 0.00001 -0.00139 0.00069
O12 -0.00047 0.00114 0.00008
O13 0.00103 0.00160 -0.00258
O14 -0.00750 -0.01120 0.00112
O15 -0.00028 -0.00122 0.00027
O16 0.00249 0.00040 -0.00059
O17 -0.00092 -0.00102 0.00153
O18 -0.00038 0.00195 0.00219
O19 -0.00008 0.00060 0.00294
O20 0.00078 0.00088 -0.00147
O21 0.00139 0.00010 0.00029
O22 0.00032 -0.00020 0.00107
O23 -0.00097 -0.00008 0.00222
O24 -0.00104 -0.00650 -0.01041
O25 -0.00080 0.00086 0.00354
O26 -0.00121 -0.00104 -0.00089
O27 -0.00082 -0.00060 0.00138
O28 -0.00113 -0.00104 0.00269
O29 -0.00394 0.00467 -0.00238
O30 0.00001 -0.00021 -0.00231
K1 0.00040 -0.00008 0.00109
Zn1 -0.00118 -0.00099 0.00408
Zn2 0.00087 0.00012 -0.00155
Zn3 -0.00209 -0.00956 0.00178
Zn4 0.00116 -0.00006 0.00183
Zn5 -0.00162 -0.00043 -0.00012
Zn6 -0.00069 0.00155 -0.00124
Cs1 0.00069 -0.00062 -0.00208
Cs2 -0.00147 0.00028 -0.00204
Au1 -0.00278 0.00082 -0.00106
Au2 0.00388 0.00403 -0.01456
Au3 0.00109 0.00022 -0.00088

H5 moved by 0.01500 -0.00001 0.00000; energy -91862.328213
H1 0.00033 0.00080 0.00046
H2 0.00119 0.00228 0.00159
H3 -0.00126 -0.00057 0.00102
H4 0.00032 -0.00064 0.00036
H5 -0.55003 0.08203 0.17900
H6 -0.00039 -0.00091 0.00225
H7 -0.00060 0.00016 0.00077
H8 0.00202 0.00115 0.00014
H9 -0.00022 0.00024 -0.00103
H10 0.00178 -0.00092 0.00095
H11 -0.00071 0.00034 -0.00068
H12 0.00144 -0.00001 -0.00048
N1 -0.00307 -0.00040 0.00164
N2 -0.00123 -0.00150 -0.00030
N3 -0.00033 0.00319 -0.00074
N4 0.02002 -0.02654 0.00065
N5 -0.00009 0.00013 -0.00222
N6 0.00098 0.00065 -0.00431
O1 0.00216 0.00001 0.00091
O2 0.00009 -0.00245 -0.00220
O3 0.55144 -0.08165 -0.18344
O4 -0.00087 0.00204 -0.00113
O5 0.00075 -0.00044 0.00023
O6 0.00004 0.00120 -0.00041
O7 -0.00115 0.00818 -0.00008
O8 0.00084 -0.00056 -0.00090
O9 -0.00051 -0.00081 0.00031
O10 0.00036 -0.00106 0.00062
O11 0.00093 -0.00157 -0.00079
O12 -0.00060 0.00119 0.00070
O13 0.00015 0.00059 -0.00078
O14 -0.00035 0.00009 -0.00078
O15 0.00108 0.00050 -0.00094
O16 0.00164 -0.00018 -0.00012
O17 0.00039 -0.00084 0.00002
O18 -0.01436 0.01175 0.00630
O19 0.00165 0.00258 0.00040
O20 0.00036 0.00023 -0.00098
O21 0.00023 -0.00004 0.00037
O22 -0.01272 0.00362 0.00073
O23 0.00061 -0.00072 -0.00083
O24 -0.00127 -0.00003 0.00336
O25 -0.00289 -0.00102 0.00043
O26 -0.00215 0.00273 0.00132
O27 -0.00025 -0.00329 0.00110
O28 -0.00272 0.00007 0.00025
O29 0.00034 -0.00022 0.00124
O30 -0.00031 -0.00069 -0.00147
K1 -0.00018 -0.00090 0.00015
Zn1 -0.00104 0.00115 0.00071
Zn2 0.00373 0.00788 -0.00573
Zn3 0.00052 -0.00001 0.00126
Zn4 0.00012 -0.00162 -0.00048
Zn5 -0.00069 0.00092 0.00104
Zn6 0.00211 -0.00799 -0.00029
Cs1 -0.00043 0.00178 -0.00089
Cs2 0.00141 0.00013 0.00280
Au1 -0.00152 0.00139 -0.00030
Au2 0.00221 -0.00149 0.00011
Au3 0.00069 0.00005 -0.00091

H5 moved by -0.01500 0.00001 0.00000; energy -91862.327881
H1 0.00095 0.00173 -0.00047
H2 -0.00298 -0.00507 -0.00323
H3 -0.00156 -0.00082 0.00159
H4 0.00046 -0.00076 0.00061
H5 0.61052 -0.09295 -0.20552
H6 -0.00061 0.00223 -0.00489
H7 -0.00027 0.00024 0.00076
H8 -0.00080 0.00011 0.00097
H9 0.00106 -0.00096 -0.00181
H10 -0.00181 0.00083 -0.00205
H11 -0.00039 0.00101 0.00068
H12 0.00020 0.00028 -0.00006
N1 0.00174 0.00183 -0.00247
N2 -0.00143 -0.00265 0.00043
N3 0.00300 0.00330 -0.00462
N4 -0.01981 0.02406 0.00243
N5 0.00107 -0.00056 -0.00216
N6 0.00024 -0.00004 -0.00300
O1 0.00107 -0.00033 -0.00109
O2 0.00375 0.00182 0.00169
O3 -0.60761 0.08883 0.21141
O4 -0.00043 0.00172 -0.00081
O5 0.00040 -0.00075 -0.00049
O6 -0.00112 0.00034 0.00419
O7 0.00084 -0.00936 0.00251
O8 0.00018 -0.00042 0.00068
O9 0.00009 -0.00070 0.00005
O10 -0.00025 -0.00071 0.00007
O11 -0.00060 -0.00130 0.00053
O12 -0.00066 0.00150 0.00044
O13 -0.00014 0.00071 -0.00152
O14 0.00024 0.00048 -0.00171
O15 -0.00103 -0.00187 0.00020
O16 0.00201 0.00065 -0.00059
O17 -0.00259 -0.00169 0.00118
O18 0.01281 -0.00797 -0.00268
O19 -0.00107 -0.00112 0.00302
O20 0.00043 0.00122 -0.00117
O21 -0.00045 0.00000 0.00054
O22 0.01336 -0.00354 -0.00049
O23 -0.00151 0.00062 0.00260
O24 -0.00110 -0.00009 0.00258
O25 0.00314 0.00038 0.00261
O26 0.00087 -0.00308 -0.00333
O27 -0.00108 0.00135 0.00061
O28 0.00139 -0.00149 0.00205
O29 0.00139 0.00263 -0.00278
O30 -0.00003 -0.00036 -0.00100
K1 -0.00004 -0.00061 0.00097
Zn1 -0.00126 -0.00056 0.00141
Zn2 -0.00317 -0.00679 0.00502
Zn3 -0.00134 -0.00015 0.00088
Zn4 0.00155 0.00131 0.00021
Zn5 -0.00176 -0.00204 0.00001
Zn6 -0.00403 0.00981 0.00014
Cs1 -0.00112 -0.00056 0.00160
Cs2 -0.00236 -0.00012 -0.00255
Au1 -0.00101 0.00042 -0.00181
Au2 0.00153 -0.00055 -0.00138
Au3 0.00110 0.00053 -0.00096

H5 moved by -0.00568 0.01388 -0.00001; energy -91862.330885
H1 0.00028 0.00178 -0.00026
H2 -0.00104 -0.00290 -0.00199
H3 -0.00145 -0.00074 0.00148
H4 0.00034 -0.00076 0.00056
H5 0.30629 -0.09121 -0.09185
H6 -0.00128 0.00159 -0.00284
H7 -0.00038 0.00019 0.00079
H8 0.00059 0.00062 0.00044
H9 0.00099 0.00109 -0.00181
H10 -0.00113 0.00026 -0.00131
H11 -0.00071 0.00094 0.00011
H12 0.00046 0.00029 -0.00005
N1 -0.00222 0.00227 0.00170
N2 -0.00136 -0.00246 0.00044
N3 0.00397 0.00514 -0.00454
N4 -0.01133 0.00087 0.00463
N5 0.00071 -0.00043 -0.00222
N6 0.00048 0.00015 -0.00336
O1 0.00132 -0.00015 -0.00043
O2 0.00199 0.00053 0.00053
O3 -0.29716 0.07368 0.09412
O4 -0.00035 0.00175 -0.00104
O5 0.00030 -0.00049 -0.00008
O6 -0.00018 0.00065 0.00278
O7 0.00239 -0.00116 0.00078
O8 0.00014 -0.00162 0.00023
O9 -0.00010 -0.00070 0.00011
O10 -0.00007 -0.00078 0.00026
O11 0.00097 -0.00242 -0.00035
O12 -0.00073 0.00141 0.00040
O13 0.00001 0.00075 -0.00131
O14 0.00009 0.00040 -0.00146
O15 -0.00011 -0.00095 -0.00101
O16 0.00189 0.00044 -0.00062
O17 -0.00290 -0.00165 0.00097
O18 0.00639 0.00771 -0.00125
O19 -0.00065 -0.00158 0.00311
O20 0.00037 0.00105 -0.00124
O21 -0.00024 -0.00001 0.00048
O22 0.00414 0.00011 -0.00028
O23 -0.00039 -0.00102 -0.00080
O24 -0.00106 -0.00011 0.00281
O25 0.00375 0.00240 0.00129
O26 -0.00049 0.00051 -0.00029
O27 -0.00196 -0.00089 0.00149
O28 -0.00083 0.00011 0.00065
O29 0.00097 0.00241 -0.00203
O30 -0.00034 -0.00035 -0.00142
K1 -0.00028 -0.00060 0.00084
Zn1 -0.00088 -0.00029 0.00140
Zn2 0.00782 -0.00433 -0.00233
Zn3 -0.00149 -0.00013 0.00160
Zn4 0.00084 0.00033 -0.00049
Zn5 0.00018 -0.00124 0.00072
Zn6 -0.01666 0.01014 0.00510
Cs1 -0.00057 0.00023 0.00067
Cs2 -0.00092 -0.00076 -0.00075
Au1 -0.00110 0.00048 -0.00128
Au2 0.00177 -0.00087 -0.00081
Au3 0.00094 0.00033 -0.00100

H5 moved by 0.00568 -0.01388 0.00001; energy -91862.330898
H1 0.00102 0.00077 0.00022
H2 -0.00082 -0.00004 0.00025
H3 -0.00138 -0.00065 0.00115
H4 0.00045 -0.00064 0.00042
H5 -0.29386 0.09696 0.08763
H6 0.00030 -0.00022 0.00007
H7 -0.00048 0.00021 0.00075
H8 0.00057 0.00061 0.00070
H9 -0.00015 -0.00185 -0.00105
H10 0.00103 -0.00031 0.00013
H11 -0.00039 0.00042 -0.00009
H12 0.00117 -0.00001 -0.00049
N1 0.00096 -0.00079 -0.00261
N2 -0.00132 -0.00169 -0.00029
N3 -0.00117 0.00141 -0.00098
N4 0.01086 -0.00182 -0.00165
N5 0.00028 -0.00002 -0.00216
N6 0.00073 0.00046 -0.00390
O1 0.00191 -0.00017 0.00024
O2 0.00191 -0.00106 -0.00097
O3 0.28868 -0.08380 -0.08846
O4 -0.00096 0.00200 -0.00091
O5 0.00085 -0.00071 -0.00020
O6 -0.00092 0.00087 0.00108
O7 -0.00277 -0.00048 0.00176
O8 0.00087 0.00063 -0.00040
O9 -0.00032 -0.00081 0.00023
O10 0.00018 -0.00098 0.00042
O11 -0.00064 -0.00046 0.00012
O12 -0.00052 0.00128 0.00073
O13 0.00001 0.00057 -0.00100
O14 -0.00018 0.00018 -0.00107
O15 0.00013 -0.00047 0.00029
O16 0.00177 0.00003 -0.00010
O17 0.00061 -0.00091 0.00025
O18 -0.00677 -0.00462 0.00440
O19 0.00117 0.00293 0.00040
O20 0.00042 0.00041 -0.00092
O21 0.00002 -0.00003 0.00042
O22 -0.00295 -0.00028 0.00052
O23 -0.00052 0.00092 0.00262
O24 -0.00130 -0.00003 0.00309
O25 -0.00335 -0.00299 0.00177
O26 -0.00077 -0.00090 -0.00175
O27 0.00063 -0.00098 0.00020
O28 -0.00041 -0.00156 0.00170
O29 0.00078 0.00002 0.00048
O30 0.00000 -0.00070 -0.00105
K1 0.00005 -0.00090 0.00030
Zn1 -0.00141 0.00087 0.00075
Zn2 -0.00736 0.00518 0.00193
Zn3 0.00065 -0.00003 0.00056
Zn4 0.00086 -0.00061 0.00025
Zn5 -0.00263 0.00007 0.00031
Zn6 0.01410 -0.00741 -0.00501
Cs1 -0.00099 0.00093 0.00008
Cs2 -0.00005 0.00076 0.00101
Au1 -0.00141 0.00130 -0.00082
Au2 0.00196 -0.00116 -0.00047
Au3 0.00086 0.00026 -0.00088

H5 moved by -0.00185 -0.00283 0.01461; energy -91862.331379
H1 0.00133 0.00206 -0.00117
H2 -0.00208 -0.00358 -0.00276
H3 -0.00189 -0.00106 0.00252
H4 0.00070 -0.00072 0.00092
H5 0.24645 -0.01766 -0.11058
H6 -0.00004 0.00120 -0.00414
H7 -0.00053 0.00001 0.00118
H8 0.00002 0.00037 0.00063
H9 0.00052 -0.00093 -0.00272
H10 -0.00107 0.00009 -0.00148
H11 -0.00081 0.00078 0.00011
H12 0.00096 0.00016 -0.00029
N1 -0.00034 0.00362 -0.00087
N2 -0.00200 -0.00227 0.00109
N3 0.00106 0.00158 -0.00672
N4 -0.00881 0.01591 0.00209
N5 -0.00002 -0.00130 -0.00188
N6 0.00016 0.00035 -0.00139
O1 0.00220 -0.00072 -0.00122
O2 0.00311 0.00074 0.00150
O3 -0.24248 0.01811 0.10015
O4 -0.00126 0.00184 -0.00109
O5 0.00092 -0.00028 -0.00083
O6 -0.00166 0.00148 0.00362
O7 0.00005 -0.00641 0.00340
O8 0.00096 0.00132 0.00160
O9 -0.00028 -0.00074 -0.00046
O10 -0.00001 -0.00049 -0.00025
O11 0.00041 -0.00281 0.00036
O12 -0.00037 0.00119 0.00008
O13 0.00046 0.00122 -0.00200
O14 0.00040 0.00061 -0.00231
O15 -0.00059 -0.00245 -0.00043
O16 0.00215 0.00044 -0.00107
O17 -0.00113 -0.00121 0.00150
O18 0.00829 -0.00599 0.00521
O19 -0.00067 -0.00027 0.00380
O20 0.00050 0.00095 -0.00158
O21 0.00020 0.00014 0.00020
O22 0.00808 -0.00294 -0.00144
O23 -0.00082 -0.00097 0.00154
O24 -0.00130 -0.00020 0.00151
O25 0.00063 -0.00074 0.00234
O26 -0.00043 -0.00039 -0.00122
O27 -0.00012 0.00097 0.00139
O28 0.00112 -0.00281 0.00364
O29 0.00120 0.00062 -0.00050
O30 -0.00042 -0.00085 -0.00109
K1 -0.00024 -0.00073 0.00122
Zn1 -0.00145 0.00022 0.00186
Zn2 -0.01283 -0.00229 0.00754
Zn3 0.00024 -0.00023 0.00082
Zn4 0.00087 -0.00072 0.00021
Zn5 -0.00207 -0.00105 -0.00064
Zn6 -0.00069 0.00627 -0.00268
Cs1 -0.00107 -0.00004 0.00138
Cs2 0.00151 -0.00019 0.00170
Au1 -0.00023 0.00027 -0.00004
Au2 0.00182 -0.00060 -0.00128
Au3 0.00137 0.00107 -0.00101

H5 moved by 0.00185 0.00283 -0.01461; energy -91862.331357
H1 -0.00003 0.00049 0.00115
H2 0.00022 0.00067 0.00103
H3 -0.00095 -0.00034 0.00013
H4 0.00010 -0.00068 0.00006
H5 -0.23723 0.01513 0.11606
H6 -0.00096 0.00017 0.00136
H7 -0.00033 0.00039 0.00036
H8 0.00116 0.00087 0.00050
H9 0.00033 0.00020 -0.00015
H10 0.00099 -0.00015 0.00031
H11 -0.00030 0.00059 -0.00010
H12 0.00067 0.00012 -0.00025
N1 -0.00098 -0.00220 0.00006
N2 -0.00068 -0.00190 -0.00093
N3 0.00167 0.00494 0.00135
N4 0.00830 -0.01742 0.00092
N5 0.00099 0.00086 -0.00251
N6 0.00105 0.00026 -0.00586
O1 0.00105 0.00038 0.00100
O2 0.00078 -0.00131 -0.00194
O3 0.23757 -0.01937 -0.10389
O4 -0.00006 0.00190 -0.00084
O5 0.00023 -0.00090 0.00055
O6 0.00053 0.00008 0.00026
O7 -0.00036 0.00491 -0.00091
O8 0.00005 -0.00232 -0.00182
O9 -0.00014 -0.00077 0.00080
O10 0.00012 -0.00128 0.00093
O11 -0.00007 -0.00006 -0.00062
O12 -0.00088 0.00151 0.00105
O13 -0.00044 0.00010 -0.00032
O14 -0.00049 -0.00003 -0.00021
O15 0.00062 0.00107 -0.00032
O16 0.00150 0.00004 0.00034
O17 -0.00110 -0.00134 -0.00030
O18 -0.00888 0.00956 -0.00224
O19 0.00124 0.00171 -0.00037
O20 0.00029 0.00052 -0.00058
O21 -0.00041 -0.00018 0.00070
O22 -0.00701 0.00287 0.00172
O23 -0.00008 0.00086 0.00021
O24 -0.00107 0.00008 0.00439
O25 -0.00032 0.00010 0.00075
O26 -0.00084 0.00003 -0.00077
O27 -0.00121 -0.00285 0.00034
O28 -0.00238 0.00135 -0.00130
O29 0.00056 0.00182 -0.00106
O30 0.00008 -0.00020 -0.00136
K1 0.00001 -0.00078 -0.00009
Zn1 -0.00085 0.00035 0.00028
Zn2 0.01283 0.00286 -0.00787
Zn3 -0.00105 0.00007 0.00130
Zn4 0.00082 0.00039 -0.00048
Zn5 -0.00040 -0.00011 0.00164
Zn6 -0.00133 -0.00411 0.00253
Cs1 -0.00049 0.00123 -0.00062
Cs2 -0.00253 0.00018 -0.00147
Au1 -0.00226 0.00151 -0.00202
Au2 0.00191 -0.00142 -0.00001
Au3 0.00044 -0.00047 -0.00087

H6 moved by 0.01500 -0.00001 0.00000; energy -91862.331995
H1 0.00066 0.00151 0.00015
H2 -0.00073 -0.00145 -0.00081
H3 -0.00149 -0.00033 0.00146
H4 0.00019 -0.00083 0.00048
H5 0.00163 -0.00106 0.00039
H6 -0.05329 -0.00196 0.01748
H7 -0.00035 0.00031 0.00104
H8 0.00092 0.00078 0.00050
H9 0.00310 0.00051 0.00010
H10 0.00160 0.00125 -0.00179
H11 -0.00072 0.00059 -0.00005
H12 0.00072 0.00025 -0.00014
N1 -0.00156 0.00072 0.00097
N2 -0.00138 -0.00208 0.00018
N3 0.00169 0.00266 -0.00525
N4 0.00038 0.00128 -0.00170
N5 0.00045 -0.00020 -0.00221
N6 0.00039 -0.00085 -0.00418
O1 0.00183 -0.00214 0.00122
O2 0.00152 -0.00055 -0.00035
O3 -0.00021 -0.00121 0.00076
O4 0.00033 0.00285 -0.00093
O5 0.00161 -0.00018 -0.00112
O6 0.04196 0.00210 -0.01151
O7 0.00130 -0.00005 0.00450
O8 0.00091 -0.00027 0.00098
O9 -0.00003 -0.00052 0.00036
O10 0.00007 -0.00093 0.00032
O11 0.00038 -0.00167 -0.00030
O12 -0.00061 0.00134 0.00049
O13 0.00002 0.00067 -0.00112
O14 -0.00044 0.00038 -0.00041
O15 0.00032 -0.00039 -0.00066
O16 0.00185 0.00025 -0.00044
O17 -0.00131 -0.00091 0.00084
O18 0.00020 0.00011 0.00006
O19 -0.00006 0.00189 0.00270
O20 0.00048 0.00075 -0.00116
O21 -0.00008 -0.00002 0.00047
O22 0.00275 0.00158 0.00160
O23 -0.00041 -0.00019 -0.00027
O24 -0.00115 0.00045 0.00547
O25 -0.00423 -0.00061 0.00050
O26 -0.00016 -0.00025 -0.00070
O27 -0.00475 -0.00127 0.00153
O28 -0.00068 -0.00111 0.00110
O29 0.00074 0.00116 -0.00097
O30 0.00006 -0.00049 -0.00157
K1 -0.00013 -0.00072 0.00062
Zn1 -0.00136 0.00039 0.00102
Zn2 0.00278 -0.00031 -0.00026
Zn3 -0.00040 -0.00123 0.01273
Zn4 0.00164 0.00221 -0.00868
Zn5 0.00164 -0.00140 0.00121
Zn6 -0.00191 0.00100 0.00009
Cs1 -0.00059 0.00052 0.00023
Cs2 -0.00044 -0.00002 0.00005
Au1 0.00149 -0.00115 -0.01350
Au2 0.00187 -0.00129 -0.00056
Au3 0.00103 0.00013 -0.00099

H6 moved by -0.01500 0.00001 0.00000; energy -91862.332012
H1 0.00065 0.00104 -0.00018
H2 -0.00114 -0.00151 -0.00096
H3 -0.00133 -0.00105 0.00118
H4 0.00059 -0.00058 0.00051
H5 0.00141 0.00056 -0.00027
H6 0.05170 0.00257 -0.01221
H7 -0.00050 0.00009 0.00049
H8 0.00025 0.00045 0.00062
H9 -0.00229 -0.00128 -0.00301
H10 -0.00169 -0.00128 0.00056
H11 -0.00038 0.00077 0.00007
H12 0.00091 0.00003 -0.00039
N1 0.00031 0.00073 -0.00188
N2 -0.00130 -0.00209 -0.00002
N3 0.00102 0.00382 -0.00020
N4 -0.00110 -0.00265 0.00470
N5 0.00054 -0.00025 -0.00217
N6 0.00083 0.00144 -0.00309
O1 0.00135 0.00183 -0.00142
O2 0.00239 0.00003 -0.00006
O3 0.00077 -0.00234 0.00085
O4 -0.00162 0.00088 -0.00103
O5 -0.00048 -0.00101 0.00085
O6 -0.04287 0.00023 0.00666
O7 -0.00152 -0.00146 -0.00187
O8 0.00011 -0.00069 -0.00116
O9 -0.00038 -0.00098 -0.00003
O10 0.00004 -0.00083 0.00036
O11 -0.00006 -0.00120 0.00007
O12 -0.00064 0.00135 0.00063
O13 0.00000 0.00065 -0.00120
O14 0.00034 0.00020 -0.00211
O15 -0.00031 -0.00103 -0.00006
O16 0.00182 0.00024 -0.00029
O17 -0.00092 -0.00161 0.00038
O18 -0.00062 0.00332 0.00308
O19 0.00064 -0.00049 0.00076
O20 0.00032 0.00072 -0.00101
O21 -0.00014 -0.00002 0.00043
O22 -0.00146 -0.00169 -0.00134
O23 -0.00051 0.00010 0.00211
O24 -0.00118 -0.00059 0.00048
O25 0.00453 0.00001 0.00257
O26 -0.00110 -0.00018 -0.00136
O27 0.00349 -0.00058 0.00018
O28 -0.00058 -0.00035 0.00126
O29 0.00099 0.00127 -0.00062
O30 -0.00041 -0.00054 -0.00093
K1 -0.00009 -0.00078 0.00052
Zn1 -0.00093 0.00018 0.00115
Zn2 -0.00235 0.00105 -0.00011
Zn3 -0.00024 0.00111 -0.01024
Zn4 0.00010 -0.00265 0.00859
Zn5 -0.00411 0.00016 -0.00021
Zn6 -0.00015 0.00140 -0.00024
Cs1 -0.00097 0.00064 0.00054
Cs2 -0.00056 0.00003 0.00017
Au1 -0.00378 0.00306 0.01152
Au2 0.00186 -0.00073 -0.00075
Au3 0.00075 0.00044 -0.00089

H6 moved by -0.00568 0.01388 -0.00001; energy -91862.332002
H1 0.00083 0.00112 0.00042
H2 -0.00063 -0.00022 -0.00036
H3 -0.00098 -0.00108 0.00077
H4 0.00030 -0.00066 0.00033
H5 0.00001 0.00036 0.00030
H6 0.01743 -0.05109 0.03220
H7 -0.00048 0.00020 0.00062
H8 0.00095 0.00084 0.00047
H9 0.00027 -0.00126 -0.00123
H10 0.00047 -0.00121 0.00021
H11 -0.00056 0.00043 0.00002
H12 0.00084 0.00014 -0.00029
N1 -0.00065 -0.00072 -0.00043
N2 -0.00117 -0.00199 -0.00021
N3 -0.00145 0.00263 0.00454
N4 0.00461 0.01922 -0.00614
N5 0.00049 0.00017 -0.00222
N6 0.00073 0.00029 -0.00466
O1 -0.00043 0.00376 -0.00219
O2 0.00189 -0.00129 -0.00058
O3 0.00124 -0.00250 0.00025
O4 -0.00016 0.00246 -0.00084
O5 0.00054 -0.00076 0.00035
O6 -0.01597 0.04197 -0.04934
O7 -0.00132 -0.00775 0.01265
O8 0.00009 -0.00111 -0.00266
O9 -0.00023 -0.00085 0.00020
O10 0.00013 -0.00102 0.00049
O11 -0.00018 -0.00082 -0.00029
O12 -0.00067 0.00137 0.00071
O13 -0.00007 0.00047 -0.00098
O14 -0.00021 0.00018 -0.00103
O15 0.00041 -0.00001 -0.00041
O16 0.00174 0.00014 -0.00017
O17 0.00057 -0.00045 -0.00022
O18 0.00182 -0.00144 0.00240
O19 0.00300 -0.00132 -0.00184
O20 0.00035 0.00065 -0.00089
O21 -0.00012 -0.00010 0.00046
O22 -0.00465 -0.00310 -0.00010
O23 -0.00033 0.00030 0.00102
O24 -0.00087 -0.00080 0.00304
O25 0.00113 0.00109 0.00136
O26 -0.00086 -0.00011 -0.00034
O27 -0.00081 -0.00033 0.00033
O28 -0.00137 -0.00114 0.00079
O29 0.00086 0.00124 -0.00070
O30 -0.00007 -0.00035 -0.00102
K1 -0.00006 -0.00089 0.00037
Zn1 -0.00114 0.00029 0.00078
Zn2 -0.00050 0.00005 0.00029
Zn3 -0.00103 -0.00080 -0.00282
Zn4 0.00180 0.00018 -0.00434
Zn5 -0.00287 -0.00015 0.00005
Zn6 -0.00003 0.00406 0.00007
Cs1 -0.00096 0.00116 0.00011
Cs2 -0.00024 0.00015 -0.00016
Au1 -0.00392 0.00137 0.02234
Au2 0.00198 -0.00124 -0.00060
Au3 0.00049 0.00028 -0.00087

H6 moved by 0.00568 -0.01388 0.00001; energy -91862.331988
H1 0.00047 0.00144 -0.00045
H2 -0.00123 -0.00274 -0.00140
H3 -0.00185 -0.00031 0.00187
H4 0.00049 -0.00074 0.00065
H5 0.00300 -0.00086 -0.00019
H6 -0.01810 0.05028 -0.02765
H7 -0.00038 0.00020 0.00091
H8 0.00022 0.00039 0.00066
H9 0.00061 0.00052 -0.00161
H10 -0.00059 0.00115 -0.00138
H11 -0.00054 0.00094 0.00001
H12 0.00079 0.00014 -0.00024
N1 -0.00064 0.00219 -0.00044
N2 -0.00151 -0.00217 0.00037
N3 0.00427 0.00391 -0.01016
N4 -0.00507 -0.02047 0.00891
N5 0.00048 -0.00062 -0.00216
N6 0.00049 0.00026 -0.00263
O1 0.00365 -0.00407 0.00200
O2 0.00201 0.00076 0.00016
O3 -0.00064 -0.00102 0.00135
O4 -0.00114 0.00133 -0.00110
O5 0.00058 -0.00044 -0.00059
O6 0.01489 -0.03903 0.04543
O7 0.00091 0.00640 -0.00985
O8 0.00093 0.00014 0.00253
O9 -0.00018 -0.00063 0.00015
O10 -0.00003 -0.00074 0.00019
O11 0.00050 -0.00207 0.00006
O12 -0.00059 0.00132 0.00042
O13 0.00010 0.00085 -0.00135
O14 0.00011 0.00040 -0.00147
O15 -0.00038 -0.00140 -0.00032
O16 0.00191 0.00034 -0.00056
O17 -0.00286 -0.00212 0.00145
O18 -0.00223 0.00488 0.00079
O19 -0.00251 0.00275 0.00540
O20 0.00044 0.00082 -0.00127
O21 -0.00009 0.00007 0.00044
O22 0.00588 0.00300 0.00033
O23 -0.00058 -0.00039 0.00077
O24 -0.00147 0.00067 0.00297
O25 -0.00071 -0.00167 0.00171
O26 -0.00037 -0.00031 -0.00173
O27 -0.00058 -0.00155 0.00138
O28 0.00013 -0.00033 0.00158
O29 0.00090 0.00121 -0.00088
O30 -0.00027 -0.00071 -0.00145
K1 -0.00017 -0.00061 0.00076
Zn1 -0.00115 0.00028 0.00137
Zn2 0.00088 0.00061 -0.00069
Zn3 0.00007 0.00070 0.00495
Zn4 -0.00008 -0.00033 0.00409
Zn5 0.00045 -0.00100 0.00098
Zn6 -0.00208 -0.00173 -0.00022
Cs1 -0.00060 0.00000 0.00064
Cs2 -0.00075 -0.00014 0.00038
Au1 0.00117 0.00072 -0.02421
Au2 0.00175 -0.00080 -0.00068
Au3 0.00130 0.00033 -0.00100

H6 moved by -0.00185 -0.00283 0.01461; energy -91862.327920
H1 0.00100 0.00195 -0.00051
H2 -0.00287 -0.00497 -0.00327
H3 -0.00178 -0.00127 0.00321
H4 0.00064 -0.00073 0.00130
H5 0.00519 -0.00033 -0.00233
H6 0.02086 0.05162 -0.61102
H7 -0.00062 0.00016 0.00167
H8 0.00066 -0.00003 -0.00023
H9 0.00084 0.00010 -0.00394
H10 -0.00280 0.00099 -0.00325
H11 -0.00069 0.00097 0.00011
H12 0.00120 0.00014 -0.00019
N1 0.00082 0.00230 -0.00024
N2 -0.00259 -0.00304 0.00221
N3 0.00150 0.00410 -0.00506
N4 -0.01590 -0.05542 0.00574
N5 -0.00012 -0.00141 -0.00188
N6 -0.00041 0.00149 0.00218
O1 0.00330 -0.00282 -0.00255
O2 0.00327 0.00136 0.00357
O3 -0.00133 -0.00248 0.00432
O4 -0.00220 0.00018 -0.00168
O5 0.00213 0.00016 -0.00238
O6 -0.01669 -0.06100 0.60824
O7 0.00782 0.03538 -0.01082
O8 0.00078 0.00046 0.00151
O9 -0.00023 -0.00156 -0.00139
O10 -0.00008 -0.00054 -0.00051
O11 -0.00016 -0.00196 -0.00019
O12 -0.00012 0.00126 -0.00034
O13 0.00047 0.00131 -0.00253
O14 0.00128 0.00105 -0.00440
O15 -0.00114 -0.00193 -0.00065
O16 0.00254 0.00089 -0.00191
O17 -0.00150 -0.00199 0.00158
O18 -0.00682 0.01951 0.00331
O19 -0.00046 0.00008 0.00386
O20 0.00066 0.00152 -0.00223
O21 0.00031 0.00016 0.00003
O22 0.01490 0.00968 -0.00241
O23 -0.00108 -0.00041 0.00137
O24 -0.00158 -0.00030 -0.00238
O25 0.00010 -0.00149 0.00569
O26 -0.00068 0.00232 0.00031
O27 0.00358 -0.00053 0.00400
O28 -0.00027 -0.00059 0.00266
O29 0.00139 0.00116 -0.00102
O30 -0.00165 -0.00021 -0.00071
K1 -0.00030 -0.00079 0.00224
Zn1 -0.00202 0.00007 0.00261
Zn2 -0.00184 0.00145 -0.00291
Zn3 0.01027 0.00094 0.00497
Zn4 -0.00818 -0.00783 0.00526
Zn5 -0.00246 -0.00168 -0.00258
Zn6 -0.00025 0.00054 -0.00394
Cs1 -0.00090 -0.00050 0.00249
Cs2 -0.00109 -0.00016 0.00158
Au1 -0.00760 0.01174 0.00685
Au2 0.00138 0.00005 -0.00240
Au3 0.00152 0.00087 -0.00103

H6 moved by 0.00185 0.00283 -0.01461; energy -91862.328310
H1 0.00029 0.00058 0.00050
H2 0.00109 0.00217 0.00161
H3 -0.00103 -0.00011 -0.00064
H4 0.00014 -0.00067 -0.00034
H5 -0.00233 -0.00019 0.00255
H6 -0.02168 -0.04392 0.53817
H7 -0.00024 0.00024 -0.00017
H8 0.00052 0.00129 0.00139
H9 0.00002 -0.00085 0.00117
H10 0.00278 -0.00112 0.00219
H11 -0.00040 0.00039 -0.00009
H12 0.00041 0.00015 -0.00035
N1 -0.00216 -0.00092 -0.00062
N2 -0.00004 -0.00108 -0.00214
N3 0.00121 0.00238 -0.00024
N4 0.01615 0.05687 -0.00269
N5 0.00112 0.00101 -0.00252
N6 0.00167 -0.00099 -0.00972
O1 -0.00013 0.00259 0.00238
O2 0.00058 -0.00198 -0.00414
O3 0.00199 -0.00103 -0.00285
O4 0.00094 0.00363 -0.00025
O5 -0.00106 -0.00138 0.00220
O6 0.01514 0.05755 -0.53634
O7 -0.00861 -0.03945 0.01543
O8 0.00022 -0.00148 -0.00178
O9 -0.00018 0.00010 0.00180
O10 0.00019 -0.00123 0.00122
O11 0.00049 -0.00089 -0.00004
O12 -0.00115 0.00144 0.00150
O13 -0.00047 -0.00001 0.00025
O14 -0.00144 -0.00050 0.00202
O15 0.00122 0.00058 -0.00007
O16 0.00109 -0.00043 0.00124
O17 -0.00072 -0.00052 -0.00041
O18 0.00673 -0.01694 -0.00026
O19 0.00105 0.00132 -0.00048
O20 0.00012 -0.00008 0.00011
O21 -0.00053 -0.00020 0.00089
O22 -0.01433 -0.01026 0.00275
O23 0.00018 0.00033 0.00041
O24 -0.00075 0.00022 0.00858
O25 0.00033 0.00097 -0.00276
O26 -0.00058 -0.00283 -0.00242
O27 -0.00502 -0.00136 -0.00239
O28 -0.00100 -0.00089 -0.00035
O29 0.00035 0.00129 -0.00055
O30 0.00137 -0.00086 -0.00177
K1 0.00008 -0.00071 -0.00117
Zn1 -0.00024 0.00050 -0.00052
Zn2 0.00230 -0.00081 0.00262
Zn3 -0.01167 -0.00117 -0.00302
Zn4 0.01027 0.00785 -0.00554
Zn5 0.00001 0.00055 0.00371
Zn6 -0.00184 0.00188 0.00392
Cs1 -0.00066 0.00173 -0.00182
Cs2 0.00012 0.00018 -0.00142
Au1 0.00545 -0.01052 -0.00909
Au2 0.00237 -0.00212 0.00118
Au3 0.00027 -0.00029 -0.00084

H7 moved by 0.01500 -0.00001 0.00000; energy -91862.331253
H1 0.00065 0.00130 -0.00003
H2 -0.00093 -0.00144 -0.00086
H3 -0.00197 -0.00102 0.00222
H4 0.00090 -0.00001 -0.00035
H5 0.00135 -0.00027 -0.00006
H6 -0.00042 0.00067 -0.00158
H7 -0.15297 -0.21488 -0.13403
H8 0.00074 0.00067 0.00056
H9 0.00025 -0.00044 -0.00144
H10 -0.00006 -0.00014 -0.00057
H11 -0.00097 0.00070 0.00001
H12 0.00181 0.00007 -0.00086
N1 -0.00056 0.00106 -0.00056
N2 -0.00171 -0.00055 -0.00009
N3 0.00114 0.00306 -0.00284
N4 -0.00051 -0.00052 0.00160
N5 0.00408 -0.00695 -0.00020
N6 0.00839 0.00787 0.00152
O1 0.00234 -0.00005 -0.00064
O2 0.00187 -0.00036 -0.00013
O3 0.00070 -0.00198 0.00068
O4 -0.00183 0.00125 -0.00036
O5 0.13700 0.20421 0.12929
O6 -0.00006 0.00066 0.00239
O7 -0.00013 -0.00080 0.00137
O8 0.00063 -0.00039 0.00004
O9 -0.00115 -0.00440 -0.00047
O10 -0.00165 0.00422 0.00191
O11 0.00019 -0.00161 -0.00013
O12 -0.00006 0.00143 -0.00004
O13 0.00098 0.00319 -0.00224
O14 -0.00251 -0.00073 -0.00155
O15 0.00004 -0.00088 -0.00017
O16 0.00172 -0.00018 -0.00010
O17 -0.00092 -0.00119 0.00057
O18 -0.00005 0.00160 0.00160
O19 0.00038 0.00078 0.00175
O20 -0.00033 -0.00054 -0.00095
O21 -0.00273 0.00106 0.00010
O22 0.00067 -0.00006 -0.00006
O23 -0.00062 -0.00010 0.00096
O24 -0.00430 -0.00126 0.00107
O25 -0.00032 -0.00048 0.00145
O26 0.00082 -0.00230 -0.00328
O27 -0.00082 -0.00075 0.00007
O28 -0.00077 -0.00079 0.00105
O29 -0.00120 0.00287 -0.00265
O30 0.00069 -0.00075 -0.00023
K1 -0.00126 -0.00199 0.00088
Zn1 0.01744 0.01176 0.01022
Zn2 -0.00014 0.00033 0.00123
Zn3 0.00124 0.00087 -0.00084
Zn4 -0.00266 -0.00437 -0.00444
Zn5 -0.00086 -0.00035 0.00010
Zn6 -0.00129 0.00123 0.00056
Cs1 -0.00144 0.00113 0.00071
Cs2 0.00020 0.00015 0.00022
Au1 -0.00156 0.00137 -0.00070
Au2 0.00188 -0.00083 -0.00076
Au3 0.00067 -0.00016 -0.00091

H7 moved by -0.01500 0.00001 0.00000; energy -91862.331293
H1 0.00065 0.00125 -0.00001
H2 -0.00093 -0.00150 -0.00089
H3 -0.00085 -0.00037 0.00042
H4 -0.00010 -0.00138 0.00133
H5 0.00167 -0.00024 0.00019
H6 -0.00057 0.00070 -0.00120
H7 0.14687 0.21991 0.13845
H8 0.00043 0.00057 0.00057
H9 0.00060 -0.00030 -0.00142
H10 -0.00004 0.00007 -0.00061
H11 -0.00012 0.00066 0.00001
H12 -0.00020 0.00021 0.00035
N1 -0.00072 0.00041 -0.00032
N2 -0.00095 -0.00370 0.00026
N3 0.00161 0.00344 -0.00263
N4 -0.00004 -0.00065 0.00144
N5 -0.00310 0.00648 -0.00417
N6 -0.00703 -0.00714 -0.00854
O1 0.00088 -0.00027 0.00043
O2 0.00203 -0.00018 -0.00030
O3 -0.00011 -0.00155 0.00092
O4 0.00054 0.00248 -0.00157
O5 -0.12988 -0.21008 -0.13232
O6 -0.00103 0.00088 0.00148
O7 -0.00020 -0.00076 0.00114
O8 0.00039 -0.00058 -0.00023
O9 0.00072 0.00284 0.00078
O10 0.00174 -0.00597 -0.00123
O11 0.00013 -0.00127 -0.00010
O12 -0.00122 0.00129 0.00118
O13 -0.00097 -0.00187 -0.00006
O14 0.00244 0.00132 -0.00101
O15 -0.00002 -0.00053 -0.00056
O16 0.00194 0.00068 -0.00064
O17 -0.00133 -0.00135 0.00065
O18 -0.00030 0.00174 0.00152
O19 0.00017 0.00062 0.00172
O20 0.00115 0.00206 -0.00124
O21 0.00248 -0.00108 0.00078
O22 0.00049 -0.00008 0.00029
O23 -0.00030 0.00001 0.00084
O24 0.00192 0.00110 0.00477
O25 0.00070 -0.00010 0.00163
O26 -0.00206 0.00190 0.00125
O27 -0.00053 -0.00111 0.00161
O28 -0.00048 -0.00068 0.00132
O29 0.00297 -0.00048 0.00110
O30 -0.00104 -0.00028 -0.00223
K1 0.00101 0.00054 0.00023
Zn1 -0.02047 -0.01133 -0.00837
Zn2 0.00057 0.00034 -0.00165
Zn3 -0.00208 -0.00101 0.00294
Zn4 0.00420 0.00418 0.00427
Zn5 -0.00158 -0.00083 0.00091
Zn6 -0.00078 0.00114 -0.00071
Cs1 -0.00014 0.00004 0.00005
Cs2 -0.00119 -0.00014 0.00001
Au1 -0.00094 0.00040 -0.00136
Au2 0.00185 -0.00118 -0.00054
Au3 0.00112 0.00074 -0.00096

H7 moved by -0.00568 0.01388 -0.00001; energy -91862.330585
H1 0.00067 0.00145 -0.00012
H2 -0.00089 -0.00146 -0.00089
H3 -0.00121 0.00009 0.00033
H4 0.00014 -0.00110 0.00104
H5 0.00153 -0.00027 -0.00008
H6 -0.00042 0.00073 -0.00133
H7 -0.13815 -0.31776 -0.19446
H8 0.00058 0.00066 0.00059
H9 0.00018 -0.00022 -0.00152
H10 -0.00002 0.00002 -0.00057
H11 -0.00048 0.00096 -0.00009
H12 0.00036 0.00051 -0.00001
N1 -0.00059 0.00123 -0.00078
N2 -0.00074 -0.00184 -0.00046
N3 0.00161 0.00349 -0.00250
N4 0.00011 -0.00099 0.00140
N5 -0.00449 0.00985 -0.00428
N6 -0.00285 -0.00716 -0.00548
O1 0.00129 -0.00085 0.00057
O2 0.00194 -0.00051 -0.00021
O3 0.00040 -0.00171 0.00110
O4 -0.00005 0.00236 -0.00135
O5 0.14230 0.31863 0.20013
O6 -0.00071 0.00150 0.00143
O7 -0.00018 -0.00059 0.00125
O8 0.00041 -0.00067 -0.00030
O9 0.00049 0.00332 0.00054
O10 0.00292 -0.00685 -0.00092
O11 0.00011 -0.00170 0.00005
O12 -0.00097 0.00098 0.00074
O13 -0.00054 -0.00235 -0.00067
O14 0.00265 0.00195 -0.00085
O15 -0.00011 -0.00092 -0.00007
O16 0.00174 0.00011 -0.00015
O17 -0.00130 -0.00140 0.00057
O18 -0.00041 0.00188 0.00164
O19 0.00022 0.00063 0.00161
O20 0.00016 0.00097 -0.00068
O21 0.00357 -0.00206 0.00103
O22 0.00043 -0.00001 0.00018
O23 -0.00058 -0.00013 0.00096
O24 0.00203 0.00131 0.00387
O25 0.00039 0.00006 0.00160
O26 -0.00096 -0.00024 -0.00013
O27 -0.00104 -0.00009 -0.00076
O28 -0.00058 -0.00088 0.00127
O29 0.00200 0.00178 0.00053
O30 -0.00226 -0.00075 -0.00246
K1 0.00005 0.00427 -0.00151
Zn1 -0.00886 -0.00795 -0.00338
Zn2 0.00011 -0.00057 -0.00131
Zn3 -0.00113 -0.00111 0.00216
Zn4 0.00151 0.00117 0.00341
Zn5 -0.00090 -0.00051 0.00116
Zn6 -0.00112 0.00142 -0.00026
Cs1 -0.00002 0.00058 0.00075
Cs2 -0.00098 -0.00038 0.00013
Au1 -0.00064 0.00083 -0.00079
Au2 0.00189 -0.00102 -0.00062
Au3 0.00139 0.00130 -0.00108

H7 moved by 0.00568 -0.01388 0.00001; energy -91862.330566
H1 0.00063 0.00110 0.00009
H2 -0.00097 -0.00148 -0.00086
H3 -0.00161 -0.00147 0.00227
H4 0.00065 -0.00030 -0.00006
H5 0.00148 -0.00024 0.00021
H6 -0.00057 0.00064 -0.00144
H7 0.15102 0.32574 0.20821
H8 0.00059 0.00058 0.00054
H9 0.00067 -0.00052 -0.00134
H10 -0.00008 -0.00009 -0.00061
H11 -0.00062 0.00040 0.00010
H12 0.00126 -0.00023 -0.00053
N1 -0.00070 0.00025 -0.00009
N2 -0.00194 -0.00231 0.00060
N3 0.00114 0.00302 -0.00295
N4 -0.00065 -0.00017 0.00164
N5 0.00540 -0.01011 -0.00014
N6 0.00401 0.00776 -0.00179
O1 0.00193 0.00053 -0.00075
O2 0.00196 -0.00003 -0.00022
O3 0.00019 -0.00182 0.00049
O4 -0.00125 0.00139 -0.00058
O5 -0.15498 -0.32732 -0.21283
O6 -0.00039 0.00004 0.00243
O7 -0.00015 -0.00098 0.00127
O8 0.00060 -0.00031 0.00010
O9 -0.00090 -0.00484 -0.00020
O10 -0.00276 0.00498 0.00156
O11 0.00021 -0.00118 -0.00030
O12 -0.00029 0.00171 0.00040
O13 0.00054 0.00363 -0.00165
O14 -0.00273 -0.00139 -0.00169
O15 0.00014 -0.00050 -0.00066
O16 0.00191 0.00036 -0.00057
O17 -0.00096 -0.00116 0.00065
O18 0.00005 0.00147 0.00148
O19 0.00033 0.00077 0.00186
O20 0.00063 0.00048 -0.00148
O21 -0.00375 0.00200 -0.00012
O22 0.00073 -0.00013 0.00005
O23 -0.00033 0.00004 0.00083
O24 -0.00442 -0.00147 0.00206
O25 0.00000 -0.00063 0.00148
O26 -0.00026 -0.00022 -0.00195
O27 -0.00030 -0.00178 0.00246
O28 -0.00067 -0.00058 0.00109
O29 -0.00027 0.00069 -0.00211
O30 0.00193 -0.00030 -0.00001
K1 -0.00030 -0.00582 0.00271
Zn1 0.00683 0.00849 0.00568
Zn2 0.00031 0.00125 0.00092
Zn3 0.00028 0.00095 -0.00002
Zn4 0.00006 -0.00140 -0.00359
Zn5 -0.00155 -0.00067 -0.00014
Zn6 -0.00096 0.00096 0.00012
Cs1 -0.00154 0.00059 0.00001
Cs2 -0.00001 0.00038 0.00010
Au1 -0.00185 0.00093 -0.00124
Au2 0.00184 -0.00100 -0.00067
Au3 0.00041 -0.00070 -0.00080

H7 moved by -0.00185 -0.00283 0.01461; energy -91862.331725
H1 0.00060 0.00092 0.00051
H2 -0.00090 -0.00146 -0.00064
H3 -0.00085 -0.00080 -0.00069
H4 0.00037 -0.00052 -0.00027
H5 0.00154 -0.00022 0.00053
H6 -0.00026 0.00064 -0.00043
H7 -0.07372 -0.15666 -0.13353
H8 0.00025 0.00059 0.00085
H9 0.00078 -0.00064 -0.00084
H10 -0.00005 -0.00007 -0.00041
H11 -0.00039 0.00059 0.00023
H12 0.00091 -0.00004 -0.00103
N1 -0.00135 -0.00042 0.00080
N2 -0.00046 -0.00287 -0.00084
N3 0.00147 0.00358 -0.00146
N4 -0.00088 -0.00085 0.00178
N5 -0.00138 0.00713 -0.00542
N6 0.00558 0.00240 -0.01543
O1 0.00074 0.00096 0.00105
O2 0.00202 0.00006 -0.00082
O3 -0.00005 -0.00141 0.00000
O4 -0.00071 0.00179 -0.00025
O5 0.06915 0.14884 0.12291
O6 0.00007 0.00061 0.00107
O7 -0.00005 -0.00049 0.00069
O8 0.00029 -0.00077 -0.00078
O9 -0.00082 -0.00171 0.00181
O10 0.00147 -0.00589 0.00214
O11 0.00024 -0.00093 -0.00056
O12 -0.00152 0.00132 0.00171
O13 -0.00119 -0.00227 0.00062
O14 -0.00550 -0.00156 0.00221
O15 0.00041 0.00023 -0.00121
O16 0.00123 0.00017 0.00022
O17 -0.00122 -0.00140 0.00024
O18 -0.00003 0.00166 0.00110
O19 0.00048 0.00072 0.00101
O20 0.00009 0.00113 -0.00027
O21 0.00262 -0.00175 0.00101
O22 0.00095 0.00006 -0.00016
O23 0.00017 0.00015 -0.00014
O24 0.00049 0.00078 0.00863
O25 0.00030 -0.00043 0.00109
O26 -0.00169 0.00132 -0.00023
O27 -0.00073 -0.00168 0.00201
O28 -0.00051 -0.00049 0.00055
O29 -0.00056 0.00234 -0.00032
O30 -0.00009 -0.00040 -0.00141
K1 0.00009 -0.00433 0.00089
Zn1 0.00100 0.00014 -0.00255
Zn2 0.00082 0.00055 0.00111
Zn3 -0.00094 0.00015 0.00061
Zn4 0.00398 0.01044 0.01171
Zn5 -0.00134 -0.00054 0.00103
Zn6 -0.00089 0.00086 0.00028
Cs1 -0.00038 0.00116 0.00104
Cs2 -0.00074 -0.00013 0.00074
Au1 -0.00141 0.00033 -0.00122
Au2 0.00180 -0.00101 -0.00047
Au3 0.00071 0.00010 -0.00081

H7 moved by 0.00185 0.00283 -0.01461; energy -91862.331733
H1 0.00070 0.00163 -0.00054
H2 -0.00096 -0.00147 -0.00111
H3 -0.00198 -0.00059 0.00333
H4 0.00043 -0.00089 0.00126
H5 0.00147 -0.00029 -0.00041
H6 -0.00074 0.00074 -0.00237
H7 0.07284 0.15750 0.12871
H8 0.00092 0.00065 0.00028
H9 0.00008 -0.00010 -0.00203
H10 -0.00005 0.00000 -0.00077
H11 -0.00072 0.00078 -0.00021
H12 0.00072 0.00032 0.00050
N1 0.00007 0.00186 -0.00167
N2 -0.00223 -0.00127 0.00099
N3 0.00128 0.00292 -0.00400
N4 0.00036 -0.00030 0.00125
N5 0.00239 -0.00757 0.00101
N6 -0.00442 -0.00183 0.00803
O1 0.00249 -0.00130 -0.00127
O2 0.00188 -0.00061 0.00039
O3 0.00065 -0.00213 0.00160
O4 -0.00060 0.00197 -0.00170
O5 -0.06820 -0.15005 -0.11645
O6 -0.00119 0.00092 0.00281
O7 -0.00028 -0.00109 0.00183
O8 0.00073 -0.00020 0.00060
O9 0.00039 0.00020 -0.00145
O10 -0.00140 0.00412 -0.00134
O11 0.00008 -0.00194 0.00032
O12 0.00029 0.00137 -0.00057
O13 0.00121 0.00358 -0.00294
O14 0.00538 0.00213 -0.00470
O15 -0.00038 -0.00162 0.00047
O16 0.00243 0.00030 -0.00095
O17 -0.00103 -0.00115 0.00098
O18 -0.00033 0.00168 0.00202
O19 0.00006 0.00068 0.00246
O20 0.00071 0.00032 -0.00188
O21 -0.00284 0.00170 -0.00011
O22 0.00021 -0.00020 0.00040
O23 -0.00108 -0.00024 0.00194
O24 -0.00283 -0.00089 -0.00268
O25 0.00008 -0.00014 0.00197
O26 0.00045 -0.00175 -0.00184
O27 -0.00059 -0.00019 -0.00028
O28 -0.00074 -0.00097 0.00182
O29 0.00230 0.00013 -0.00130
O30 -0.00029 -0.00066 -0.00109
K1 -0.00030 0.00279 0.00022
Zn1 -0.00311 0.00045 0.00473
Zn2 -0.00043 0.00014 -0.00149
Zn3 0.00012 -0.00032 0.00156
Zn4 -0.00221 -0.01109 -0.01238
Zn5 -0.00113 -0.00064 0.00000
Zn6 -0.00119 0.00152 -0.00043
Cs1 -0.00119 0.00002 -0.00029
Cs2 -0.00025 0.00014 -0.00053
Au1 -0.00108 0.00143 -0.00083
Au2 0.00193 -0.00102 -0.00082
Au3 0.00109 0.00050 -0.00107

H8 moved by 0.01500 -0.00001 0.00000; energy -91862.329281
H1 -0.00354 0.01342 -0.01028
H2 0.00484 0.00426 0.00416
H3 -0.00130 -0.00065 0.00039
H4 0.00094 -0.00073 -0.00053
H5 0.00290 0.00032 -0.00023
H6 -0.00017 0.00122 -0.00119
H7 -0.00028 0.00026 0.00046
H8 -0.42343 0.02840 0.18159
H9 -0.00088 0.00143 0.00022
H10 -0.00039 -0.00008 -0.00017
H11 0.00064 -0.00018 -0.00039
H12 -0.00017 0.00023 -0.00048
N1 -0.00397 0.00956 0.00064
N2 -0.00052 -0.00178 -0.00149
N3 0.00911 0.00803 -0.00155
N4 -0.00192 0.00502 0.00128
N5 0.00176 0.00040 -0.00245
N6 0.00085 0.00017 -0.00576
O1 0.00065 -0.00051 0.00041
O2 -0.02281 -0.00020 0.02331
O3 -0.00206 0.00112 -0.00101
O4 0.00005 -0.00011 0.00145
O5 0.00094 -0.00102 0.00011
O6 -0.00108 -0.00043 0.00163
O7 -0.00031 -0.00344 0.00170
O8 -0.00266 -0.00289 -0.00185
O9 -0.00005 -0.00091 0.00111
O10 -0.00019 -0.00098 0.00065
O11 0.00176 -0.01110 0.00621
O12 -0.00086 0.00166 0.00137
O13 -0.00065 0.00009 -0.00060
O14 -0.00040 -0.00015 -0.00019
O15 -0.00039 -0.00488 0.00070
O16 0.00145 0.00018 0.00081
O17 -0.00717 -0.00301 -0.00074
O18 -0.00037 -0.00307 -0.00047
O19 -0.00410 -0.00021 0.00170
O20 0.00038 0.00051 0.00009
O21 -0.00087 -0.00006 0.00112
O22 0.00132 -0.00152 -0.00078
O23 0.00173 -0.00215 -0.00017
O24 -0.00173 0.00035 0.00440
O25 0.00127 0.00007 0.00080
O26 -0.00149 0.00015 -0.00661
O27 0.00340 -0.00077 -0.00035
O28 0.43281 -0.02839 -0.19875
O29 0.00175 0.00136 -0.00073
O30 -0.00076 0.00153 0.00147
K1 0.00042 -0.00060 -0.00043
Zn1 -0.00217 -0.00001 -0.00085
Zn2 -0.00079 -0.00102 0.00189
Zn3 0.00063 0.00047 0.00138
Zn4 0.00042 0.00255 0.00177
Zn5 0.00190 -0.01508 -0.00175
Zn6 0.02030 -0.00376 0.01101
Cs1 -0.00195 0.00036 0.00153
Cs2 -0.00022 -0.00212 -0.00218
Au1 -0.00115 0.00114 -0.00105
Au2 -0.00230 0.00669 -0.01159
Au3 0.00088 0.00083 -0.00075

H8 moved by -0.01500 0.00001 0.00000; energy -91862.329479
H1 0.00482 -0.01136 0.01080
H2 -0.00699 -0.00743 -0.00607
H3 -0.00154 -0.00074 0.00229
H4 -0.00016 -0.00068 0.00155
H5 0.00008 -0.00085 0.00035
H6 -0.00083 0.00015 -0.00162
H7 -0.00059 0.00014 0.00108
H8 0.38143 -0.02421 -0.15217
H9 0.00175 -0.00222 -0.00316
H10 0.00030 0.00002 -0.00103
H11 -0.00176 0.00155 0.00042
H12 0.00183 0.00005 -0.00004
N1 0.00277 -0.00835 -0.00153
N2 -0.00220 -0.00240 0.00171
N3 -0.00664 -0.00170 -0.00400
N4 0.00153 -0.00634 0.00175
N5 -0.00081 -0.00087 -0.00192
N6 0.00035 0.00045 -0.00140
O1 0.00261 0.00020 -0.00064
O2 0.02838 -0.00034 -0.02545
O3 0.00273 -0.00477 0.00271
O4 -0.00138 0.00392 -0.00346
O5 0.00020 -0.00016 -0.00041
O6 -0.00003 0.00200 0.00226
O7 -0.00004 0.00193 0.00082
O8 0.00382 0.00201 0.00173
O9 -0.00037 -0.00060 -0.00081
O10 0.00030 -0.00078 0.00001
O11 -0.00149 0.00843 -0.00655
O12 -0.00038 0.00102 -0.00027
O13 0.00068 0.00125 -0.00175
O14 0.00033 0.00074 -0.00238
O15 0.00042 0.00358 -0.00147
O16 0.00223 0.00031 -0.00159
O17 0.00513 0.00052 0.00202
O18 0.00000 0.00659 0.00367
O19 0.00482 0.00165 0.00182
O20 0.00042 0.00097 -0.00230
O21 0.00067 0.00003 -0.00024
O22 -0.00024 0.00140 0.00104
O23 -0.00268 0.00213 0.00200
O24 -0.00062 -0.00050 0.00144
O25 -0.00092 -0.00065 0.00231
O26 0.00022 -0.00057 0.00466
O27 -0.00484 -0.00114 0.00211
O28 -0.39242 0.02425 0.17427
O29 -0.00003 0.00107 -0.00085
O30 0.00044 -0.00265 -0.00403
K1 -0.00066 -0.00091 0.00161
Zn1 -0.00010 0.00059 0.00307
Zn2 0.00123 0.00176 -0.00235
Zn3 -0.00150 -0.00064 0.00076
Zn4 0.00128 -0.00286 -0.00206
Zn5 -0.00446 0.01443 0.00281
Zn6 -0.02256 0.00619 -0.01169
Cs1 0.00045 0.00082 -0.00076
Cs2 -0.00079 0.00221 0.00249
Au1 -0.00134 0.00063 -0.00102
Au2 0.00624 -0.00895 0.01059
Au3 0.00093 -0.00026 -0.00114

H8 moved by -0.00568 0.01388 -0.00001; energy -91862.331407
H1 0.03616 -0.00939 -0.00541
H2 0.00139 -0.00381 -0.00597
H3 -0.00146 -0.00071 0.00166
H4 0.00029 -0.00074 0.00077
H5 0.00145 -0.00027 0.00003
H6 -0.00047 0.00077 -0.00202
H7 -0.00045 0.00023 0.00087
H8 0.17559 -0.07175 -0.05012
H9 0.00148 0.00208 -0.00196
H10 -0.00008 0.00056 -0.00103
H11 -0.00090 0.00106 0.00023
H12 0.00098 0.00017 -0.00027
N1 0.00432 -0.00401 -0.00520
N2 -0.00150 -0.00228 0.00050
N3 -0.00180 0.00138 -0.00280
N4 0.00508 -0.00144 0.00053
N5 0.00018 -0.00037 -0.00213
N6 0.00050 0.00044 -0.00275
O1 0.00184 -0.00009 -0.00031
O2 0.00870 0.01525 -0.00493
O3 0.00075 -0.00206 0.00101
O4 -0.00125 0.00244 -0.00161
O5 0.00045 -0.00048 -0.00049
O6 -0.00077 0.00087 0.00228
O7 -0.00142 -0.00150 0.00195
O8 0.00173 0.00024 0.00054
O9 -0.00025 -0.00079 -0.00016
O10 0.00010 -0.00089 0.00019
O11 -0.00267 0.00607 -0.00454
O12 -0.00059 0.00133 0.00035
O13 0.00014 0.00081 -0.00140
O14 0.00008 0.00042 -0.00170
O15 -0.00059 0.00103 0.00036
O16 0.00195 0.00035 -0.00064
O17 0.00113 -0.00040 0.00071
O18 -0.00142 0.00412 0.00269
O19 0.00231 0.00115 0.00153
O20 0.00041 0.00086 -0.00144
O21 0.00009 0.00000 0.00026
O22 -0.00276 -0.00099 0.00038
O23 -0.00289 -0.00047 0.00401
O24 -0.00103 -0.00026 0.00234
O25 0.00053 -0.00111 0.00203
O26 -0.00057 0.00015 0.00061
O27 -0.00149 -0.00394 -0.00067
O28 -0.21120 0.05950 0.06865
O29 0.00083 0.00101 -0.00100
O30 0.00023 -0.00097 -0.00200
K1 -0.00024 -0.00082 0.00092
Zn1 -0.00103 0.00031 0.00187
Zn2 -0.00039 0.00218 -0.00059
Zn3 -0.00076 -0.00011 0.00102
Zn4 0.00233 -0.00095 0.00084
Zn5 -0.00683 0.00475 0.00317
Zn6 -0.00956 0.00204 -0.00211
Cs1 -0.00015 -0.00010 0.00041
Cs2 -0.00145 0.00132 0.00153
Au1 -0.00121 0.00089 -0.00111
Au2 0.00517 -0.00318 0.00120
Au3 0.00098 0.00005 -0.00106

H8 moved by 0.00568 -0.01388 0.00001; energy -91862.331416
H1 -0.03521 0.01168 0.00501
H2 -0.00319 0.00091 0.00407
H3 -0.00138 -0.00068 0.00098
H4 0.00050 -0.00066 0.00022
H5 0.00156 -0.00023 0.00009
H6 -0.00052 0.00060 -0.00076
H7 -0.00042 0.00017 0.00067
H8 -0.17705 0.06777 0.05293
H9 -0.00060 -0.00279 -0.00089
H10 -0.00002 -0.00064 -0.00015
H11 -0.00021 0.00031 -0.00020
H12 0.00066 0.00011 -0.00027
N1 -0.00559 0.00547 0.00431
N2 -0.00118 -0.00188 -0.00034
N3 0.00447 0.00507 -0.00265
N4 -0.00568 0.00027 0.00253
N5 0.00080 -0.00007 -0.00225
N6 0.00071 0.00017 -0.00450
O1 0.00139 -0.00025 0.00010
O2 -0.00479 -0.01532 0.00453
O3 -0.00017 -0.00152 0.00061
O4 -0.00006 0.00131 -0.00033
O5 0.00070 -0.00071 0.00021
O6 -0.00034 0.00068 0.00159
O7 0.00110 -0.00005 0.00055
O8 -0.00066 -0.00119 -0.00072
O9 -0.00016 -0.00072 0.00049
O10 0.00000 -0.00088 0.00049
O11 0.00299 -0.00901 0.00443
O12 -0.00066 0.00136 0.00077
O13 -0.00012 0.00050 -0.00092
O14 -0.00017 0.00016 -0.00082
O15 0.00061 -0.00245 -0.00108
O16 0.00171 0.00014 -0.00009
O17 -0.00333 -0.00212 0.00051
O18 0.00108 -0.00078 0.00043
O19 -0.00170 0.00028 0.00194
O20 0.00039 0.00061 -0.00073
O21 -0.00031 -0.00003 0.00064
O22 0.00397 0.00086 -0.00014
O23 0.00196 0.00039 -0.00219
O24 -0.00134 0.00012 0.00356
O25 -0.00015 0.00055 0.00104
O26 -0.00067 -0.00058 -0.00261
O27 0.00014 0.00205 0.00236
O28 0.21276 -0.05621 -0.06754
O29 0.00091 0.00143 -0.00059
O30 -0.00057 -0.00008 -0.00047
K1 0.00002 -0.00068 0.00021
Zn1 -0.00126 0.00026 0.00029
Zn2 0.00080 -0.00148 0.00020
Zn3 -0.00008 -0.00006 0.00113
Zn4 -0.00063 0.00063 -0.00111
Zn5 0.00426 -0.00590 -0.00210
Zn6 0.00748 0.00051 0.00181
Cs1 -0.00140 0.00128 0.00037
Cs2 0.00047 -0.00129 -0.00132
Au1 -0.00129 0.00089 -0.00096
Au2 -0.00135 0.00121 -0.00255
Au3 0.00082 0.00054 -0.00082

H8 moved by -0.00185 -0.00283 0.01461; energy -91862.330898
H1 -0.03223 0.00665 0.01842
H2 0.00195 -0.00606 -0.00896
H3 -0.00154 -0.00077 0.00241
H4 -0.00010 -0.00063 0.00154
H5 0.00082 -0.00068 0.00008
H6 -0.00063 0.00044 -0.00216
H7 -0.00047 0.00020 0.00110
H8 0.19968 0.02212 -0.17552
H9 0.00093 -0.00082 -0.00373
H10 0.00003 -0.00011 -0.00125
H11 -0.00116 0.00045 0.00031
H12 0.00155 -0.00002 -0.00004
N1 -0.00067 -0.00428 0.00171
N2 -0.00253 -0.00263 0.00192
N3 -0.00357 0.00007 -0.00390
N4 0.00244 -0.00336 0.00132
N5 0.00014 -0.00082 -0.00200
N6 0.00036 0.00079 -0.00106
O1 0.00213 0.00019 -0.00075
O2 0.02319 -0.00099 0.00460
O3 0.00208 -0.00545 0.00353
O4 -0.00053 0.00341 -0.00321
O5 0.00053 -0.00049 -0.00091
O6 -0.00056 0.00144 0.00252
O7 -0.00063 0.00009 0.00142
O8 0.00299 0.00140 0.00094
O9 -0.00017 -0.00097 -0.00098
O10 -0.00009 -0.00077 -0.00019
O11 0.00110 0.00045 -0.00168
O12 -0.00019 0.00108 -0.00032
O13 0.00017 0.00108 -0.00203
O14 0.00039 0.00057 -0.00250
O15 0.00047 0.00114 -0.00169
O16 0.00245 0.00068 -0.00173
O17 0.00255 -0.00002 0.00195
O18 -0.00048 0.00490 0.00344
O19 0.00487 0.00163 0.00294
O20 0.00055 0.00122 -0.00221
O21 0.00015 0.00009 0.00003
O22 -0.00074 -0.00009 0.00125
O23 -0.00044 0.00210 0.00097
O24 -0.00083 -0.00055 0.00115
O25 -0.00036 -0.00022 0.00253
O26 -0.00174 0.00005 0.00098
O27 -0.00221 -0.00315 0.00182
O28 -0.19386 -0.02817 0.16034
O29 0.00041 0.00116 -0.00111
O30 0.00031 -0.00188 -0.00295
K1 -0.00041 -0.00090 0.00157
Zn1 -0.00081 0.00044 0.00289
Zn2 0.00070 0.00187 -0.00189
Zn3 -0.00101 -0.00079 0.00092
Zn4 0.00180 0.00016 0.00024
Zn5 -0.00420 0.00848 0.00003
Zn6 -0.00274 0.00411 -0.01452
Cs1 0.00145 0.00102 0.00287
Cs2 -0.00105 0.00184 0.00206
Au1 -0.00154 0.00058 -0.00095
Au2 0.00061 -0.00731 0.00930
Au3 0.00072 -0.00001 -0.00087

H8 moved by 0.00185 0.00283 -0.01461; energy -91862.330875
H1 0.03517 -0.00385 -0.01861
H2 -0.00360 0.00292 0.00696
H3 -0.00130 -0.00062 0.00023
H4 0.00089 -0.00077 -0.00055
H5 0.00218 0.00016 0.00004
H6 -0.00037 0.00093 -0.00064
H7 -0.00039 0.00020 0.00044
H8 -0.21398 -0.01964 0.17739
H9 -0.00007 0.00002 0.00085
H10 -0.00013 0.00005 0.00007
H11 0.00005 0.00091 -0.00028
H12 0.00009 0.00030 -0.00049
N1 -0.00059 0.00568 -0.00260
N2 -0.00017 -0.00153 -0.00175
N3 0.00619 0.00635 -0.00162
N4 -0.00290 0.00214 0.00170
N5 0.00082 0.00037 -0.00237
N6 0.00085 -0.00019 -0.00617
O1 0.00110 -0.00052 0.00053
O2 -0.01849 0.00052 -0.00456
O3 -0.00148 0.00189 -0.00190
O4 -0.00075 0.00036 0.00123
O5 0.00062 -0.00070 0.00063
O6 -0.00055 0.00011 0.00137
O7 0.00029 -0.00164 0.00110
O8 -0.00191 -0.00233 -0.00109
O9 -0.00024 -0.00054 0.00131
O10 0.00020 -0.00099 0.00087
O11 -0.00086 -0.00324 0.00136
O12 -0.00105 0.00160 0.00144
O13 -0.00014 0.00025 -0.00029
O14 -0.00048 0.00001 -0.00004
O15 -0.00043 -0.00251 0.00096
O16 0.00121 -0.00020 0.00098
O17 -0.00471 -0.00251 -0.00071
O18 0.00011 -0.00148 -0.00028
O19 -0.00428 -0.00022 0.00055
O20 0.00025 0.00025 0.00004
O21 -0.00035 -0.00012 0.00086
O22 0.00187 -0.00005 -0.00101
O23 -0.00049 -0.00219 0.00083
O24 -0.00154 0.00041 0.00474
O25 0.00073 -0.00035 0.00056
O26 0.00048 -0.00047 -0.00298
O27 0.00084 0.00129 -0.00006
O28 0.20573 0.02523 -0.15880
O29 0.00133 0.00128 -0.00047
O30 -0.00064 0.00081 0.00046
K1 0.00018 -0.00061 -0.00041
Zn1 -0.00148 0.00013 -0.00072
Zn2 -0.00028 -0.00118 0.00147
Zn3 0.00017 0.00062 0.00121
Zn4 -0.00010 -0.00045 -0.00052
Zn5 0.00175 -0.00951 0.00097
Zn6 0.00049 -0.00169 0.01417
Cs1 -0.00303 0.00015 -0.00213
Cs2 0.00006 -0.00179 -0.00180
Au1 -0.00096 0.00119 -0.00111
Au2 0.00303 0.00513 -0.01035
Au3 0.00107 0.00059 -0.00101

H9 moved by 0.01500 -0.00001 0.00000; energy -91862.331398
H1 0.00012 0.00092 -0.00130
H2 -0.00067 -0.00119 -0.00037
H3 -0.00146 -0.00072 0.00142
H4 0.00045 -0.00068 0.00049
H5 0.00086 0.00009 0.00015
H6 0.00222 0.00162 -0.00044
H7 -0.00061 -0.00013 0.00104
H8 -0.00071 0.00122 0.00102
H9 -0.13452 -0.00888 0.20735
H10 0.00077 -0.00044 -0.00034
H11 -0.00035 0.00064 -0.00007
H12 0.00076 0.00011 -0.00038
N1 -0.00234 0.00304 -0.00459
N2 -0.00127 -0.00212 0.00000
N3 0.00311 0.00407 -0.00387
N4 0.00041 0.00434 0.00078
N5 0.00052 -0.00041 -0.00213
N6 0.00057 0.00036 -0.00344
O1 0.00168 -0.00002 -0.00011
O2 0.00179 -0.00164 -0.00013
O3 0.00072 -0.00064 0.00062
O4 -0.00078 0.00174 -0.00082
O5 0.00071 -0.00056 0.00302
O6 -0.00117 -0.00001 0.00013
O7 -0.00115 -0.00418 0.00200
O8 0.00003 -0.00084 -0.00015
O9 -0.00024 -0.00077 0.00015
O10 0.00001 -0.00074 0.00041
O11 0.00153 -0.00254 -0.00013
O12 -0.00072 0.00132 0.00060
O13 0.00008 0.00074 -0.00122
O14 0.00007 0.00031 -0.00134
O15 0.00130 -0.00020 -0.00171
O16 0.00181 0.00023 -0.00028
O17 -0.00225 -0.00188 0.00084
O18 0.00033 0.00000 0.00148
O19 -0.00068 0.00087 0.00240
O20 0.00030 0.00073 -0.00108
O21 -0.00015 0.00001 0.00044
O22 -0.00113 -0.00146 0.00048
O23 0.00545 -0.00249 0.00514
O24 -0.00111 -0.00012 0.00270
O25 -0.00088 -0.00020 0.00342
O26 -0.00020 -0.00046 -0.00136
O27 0.11692 0.00904 -0.20489
O28 0.00023 0.00015 0.00171
O29 0.00082 0.00114 -0.00101
O30 0.00136 0.00008 -0.00229
K1 -0.00019 -0.00064 0.00040
Zn1 0.00018 0.00015 0.00128
Zn2 0.00137 -0.00244 -0.00493
Zn3 0.00050 0.00040 0.00087
Zn4 -0.00337 -0.00152 0.00855
Zn5 0.00929 0.00328 -0.00869
Zn6 -0.00033 -0.00022 0.00037
Cs1 -0.00079 0.00083 0.00036
Cs2 -0.00035 -0.00024 0.00020
Au1 -0.00155 0.00183 -0.00060
Au2 0.00177 -0.00087 -0.00107
Au3 0.00094 -0.00004 -0.00107

H9 moved by -0.01500 0.00001 0.00000; energy -91862.331412
H1 0.00117 0.00166 0.00126
H2 -0.00120 -0.00175 -0.00139
H3 -0.00138 -0.00067 0.00122
H4 0.00034 -0.00073 0.00050
H5 0.00214 -0.00062 -0.00003
H6 -0.00318 -0.00022 -0.00233
H7 -0.00026 0.00053 0.00050
H8 0.00192 0.00006 0.00011
H9 0.12996 0.00834 -0.21288
H10 -0.00087 0.00038 -0.00086
H11 -0.00075 0.00073 0.00009
H12 0.00088 0.00017 -0.00014
N1 0.00080 -0.00157 0.00386
N2 -0.00141 -0.00205 0.00017
N3 -0.00040 0.00240 -0.00162
N4 -0.00097 -0.00543 0.00225
N5 0.00046 -0.00005 -0.00225
N6 0.00063 0.00025 -0.00380
O1 0.00155 -0.00031 -0.00010
O2 0.00210 0.00113 -0.00029
O3 -0.00014 -0.00287 0.00099
O4 -0.00052 0.00201 -0.00114
O5 0.00045 -0.00063 -0.00332
O6 0.00005 0.00152 0.00373
O7 0.00083 0.00255 0.00053
O8 0.00100 -0.00012 -0.00001
O9 -0.00017 -0.00075 0.00018
O10 0.00009 -0.00102 0.00027
O11 -0.00115 -0.00041 -0.00012
O12 -0.00053 0.00137 0.00053
O13 -0.00005 0.00059 -0.00110
O14 -0.00016 0.00027 -0.00119
O15 -0.00120 -0.00113 0.00093
O16 0.00185 0.00026 -0.00046
O17 0.00003 -0.00065 0.00039
O18 -0.00067 0.00332 0.00164
O19 0.00123 0.00055 0.00108
O20 0.00049 0.00074 -0.00109
O21 -0.00006 -0.00004 0.00046
O22 0.00228 0.00131 -0.00023
O23 -0.00627 0.00239 -0.00355
O24 -0.00125 -0.00001 0.00319
O25 0.00133 -0.00043 -0.00038
O26 -0.00106 0.00005 -0.00070
O27 -0.11254 -0.01082 0.20908
O28 -0.00147 -0.00167 0.00066
O29 0.00090 0.00133 -0.00055
O30 -0.00173 -0.00114 -0.00020
K1 -0.00005 -0.00086 0.00075
Zn1 -0.00246 0.00042 0.00085
Zn2 -0.00084 0.00315 0.00461
Zn3 -0.00134 -0.00057 0.00132
Zn4 0.00509 0.00115 -0.00873
Zn5 -0.01219 -0.00473 0.00990
Zn6 -0.00177 0.00257 -0.00054
Cs1 -0.00077 0.00035 0.00039
Cs2 -0.00063 0.00025 0.00002
Au1 -0.00096 -0.00005 -0.00145
Au2 0.00197 -0.00115 -0.00022
Au3 0.00085 0.00063 -0.00080

H9 moved by -0.00568 0.01388 -0.00001; energy -91862.332047
H1 0.00008 0.00103 0.00419
H2 -0.00081 -0.00119 -0.00036
H3 -0.00150 -0.00075 0.00128
H4 0.00047 -0.00071 0.00041
H5 0.00232 0.00132 -0.00012
H6 -0.00071 -0.00022 -0.00131
H7 -0.00043 0.00045 0.00043
H8 0.00274 0.00350 0.00081
H9 0.04057 -0.03293 -0.04463
H10 -0.00062 0.00008 -0.00056
H11 -0.00091 0.00080 0.00014
H12 0.00127 0.00009 0.00043
N1 0.00441 -0.00068 -0.00059
N2 -0.00141 -0.00198 -0.00003
N3 0.00094 0.00321 -0.00191
N4 0.00068 -0.00014 0.00126
N5 0.00040 -0.00005 -0.00225
N6 0.00071 0.00045 -0.00375
O1 0.00168 -0.00018 -0.00019
O2 0.00082 -0.00098 0.00043
O3 0.00102 -0.00550 0.00043
O4 -0.00085 0.00180 -0.00092
O5 0.00040 -0.00120 -0.00170
O6 -0.00021 0.00141 0.00227
O7 -0.00104 -0.00080 0.00147
O8 0.00063 -0.00060 -0.00033
O9 -0.00023 -0.00086 0.00021
O10 0.00009 -0.00100 0.00036
O11 -0.00247 0.00166 -0.00048
O12 -0.00054 0.00136 0.00062
O13 -0.00004 0.00058 -0.00114
O14 -0.00013 0.00020 -0.00118
O15 -0.00033 -0.00098 0.00040
O16 0.00184 0.00022 -0.00027
O17 -0.00102 -0.00099 0.00040
O18 -0.00069 0.00146 0.00153
O19 0.00085 0.00039 0.00141
O20 0.00044 0.00065 -0.00102
O21 -0.00002 -0.00004 0.00054
O22 0.00012 -0.00024 0.00016
O23 -0.00551 0.00322 -0.00030
O24 -0.00125 -0.00007 0.00303
O25 0.00060 0.00028 -0.00005
O26 -0.00057 -0.00025 -0.00030
O27 -0.03265 0.02264 0.03859
O28 -0.00013 -0.00399 -0.00115
O29 -0.00070 0.00258 0.00104
O30 0.00010 -0.00090 -0.00126
K1 0.00002 -0.00089 0.00046
Zn1 -0.00165 0.00127 0.00072
Zn2 -0.00569 0.00389 0.01237
Zn3 -0.00047 -0.00003 0.00135
Zn4 0.00336 0.00041 -0.00744
Zn5 -0.00014 -0.00308 0.00031
Zn6 -0.00393 0.00452 -0.00113
Cs1 -0.00068 0.00062 0.00066
Cs2 -0.00086 0.00058 -0.00019
Au1 -0.00097 0.00081 -0.00104
Au2 0.00176 -0.00061 -0.00121
Au3 0.00082 0.00034 -0.00092

H9 moved by 0.00568 -0.01388 0.00001; energy -91862.332053
H1 0.00123 0.00157 -0.00432
H2 -0.00105 -0.00176 -0.00140
H3 -0.00133 -0.00064 0.00136
H4 0.00032 -0.00069 0.00058
H5 0.00073 -0.00181 0.00022
H6 -0.00032 0.00159 -0.00149
H7 -0.00044 -0.00005 0.00111
H8 -0.00163 -0.00231 0.00031
H9 -0.04336 0.03284 0.05004
H10 0.00052 -0.00014 -0.00063
H11 -0.00019 0.00057 -0.00011
H12 0.00035 0.00019 -0.00096
N1 -0.00587 0.00228 -0.00014
N2 -0.00127 -0.00219 0.00020
N3 0.00182 0.00330 -0.00359
N4 -0.00123 -0.00110 0.00178
N5 0.00059 -0.00040 -0.00213
N6 0.00049 0.00015 -0.00350
O1 0.00154 -0.00015 -0.00003
O2 0.00311 0.00043 -0.00086
O3 -0.00044 0.00189 0.00116
O4 -0.00046 0.00195 -0.00103
O5 0.00075 0.00000 0.00147
O6 -0.00087 0.00015 0.00163
O7 0.00072 -0.00072 0.00103
O8 0.00038 -0.00038 0.00015
O9 -0.00018 -0.00064 0.00012
O10 0.00001 -0.00075 0.00032
O11 0.00280 -0.00462 0.00025
O12 -0.00071 0.00133 0.00050
O13 0.00006 0.00074 -0.00119
O14 0.00005 0.00038 -0.00135
O15 0.00043 -0.00037 -0.00119
O16 0.00182 0.00027 -0.00047
O17 -0.00125 -0.00157 0.00083
O18 0.00031 0.00191 0.00160
O19 -0.00033 0.00099 0.00209
O20 0.00035 0.00083 -0.00115
O21 -0.00019 0.00000 0.00036
O22 0.00107 0.00012 0.00007
O23 0.00462 -0.00347 0.00194
O24 -0.00112 -0.00006 0.00287
O25 -0.00016 -0.00082 0.00312
O26 -0.00071 -0.00016 -0.00180
O27 0.03503 -0.02560 -0.04542
O28 -0.00111 0.00256 0.00358
O29 0.00245 -0.00012 -0.00265
O30 -0.00049 -0.00016 -0.00119
K1 -0.00026 -0.00061 0.00069
Zn1 -0.00063 -0.00072 0.00139
Zn2 0.00588 -0.00288 -0.01242
Zn3 -0.00038 -0.00015 0.00081
Zn4 -0.00162 -0.00055 0.00730
Zn5 -0.00220 0.00192 0.00069
Zn6 0.00190 -0.00213 0.00099
Cs1 -0.00089 0.00056 0.00010
Cs2 -0.00012 -0.00058 0.00039
Au1 -0.00153 0.00095 -0.00104
Au2 0.00197 -0.00141 -0.00008
Au3 0.00098 0.00027 -0.00096

H9 moved by -0.00185 -0.00283 0.01461; energy -91862.327661
H1 0.00074 0.00637 -0.00387
H2 -0.00139 -0.00163 -0.00175
H3 -0.00166 -0.00079 0.00268
H4 0.00035 -0.00080 0.00129
H5 0.00184 -0.00089 -0.00118
H6 0.00050 0.00149 -0.00378
H7 -0.00041 0.00011 0.00135
H8 0.00202 0.00004 -0.00161
H9 0.23706 0.04249 -0.61993
H10 0.00013 0.00009 -0.00167
H11 -0.00042 0.00106 0.00046
H12 0.00057 0.00030 -0.00030
N1 -0.02907 0.00588 0.02458
N2 -0.00225 -0.00377 0.00305
N3 0.00068 0.00225 -0.00596
N4 -0.00112 -0.00316 0.00216
N5 -0.00033 -0.00110 -0.00196
N6 0.00020 0.00075 -0.00032
O1 0.00185 -0.00042 -0.00108
O2 0.00250 0.00181 0.00194
O3 -0.00006 -0.00328 0.00375
O4 -0.00064 0.00181 -0.00185
O5 0.00079 -0.00007 -0.00294
O6 -0.00362 -0.00063 0.00168
O7 0.00081 0.00070 0.00276
O8 0.00137 0.00013 0.00166
O9 -0.00026 -0.00094 -0.00086
O10 0.00010 -0.00071 -0.00029
O11 0.00573 -0.01022 -0.00354
O12 -0.00057 0.00136 -0.00073
O13 0.00061 0.00128 -0.00212
O14 0.00059 0.00082 -0.00285
O15 0.00709 0.00528 -0.00880
O16 0.00234 0.00091 -0.00266
O17 -0.00063 -0.00092 0.00174
O18 -0.00020 0.00281 0.00232
O19 -0.00021 0.00052 0.00366
O20 0.00056 0.00207 -0.00262
O21 0.00041 0.00000 -0.00011
O22 0.00142 0.00044 0.00018
O23 0.01136 -0.00532 -0.01532
O24 -0.00105 -0.00060 0.00057
O25 0.00273 -0.00160 0.00310
O26 -0.00198 0.00161 -0.00119
O27 -0.22949 -0.04561 0.61455
O28 -0.00115 -0.00256 0.00611
O29 0.00198 0.00022 -0.00340
O30 0.00142 0.00014 -0.00310
K1 -0.00128 -0.00070 0.00279
Zn1 -0.00214 -0.00063 0.00491
Zn2 -0.00356 0.00890 0.00035
Zn3 -0.00035 -0.00016 0.00243
Zn4 0.00538 -0.00310 0.01156
Zn5 -0.01048 -0.00352 -0.00226
Zn6 -0.00076 0.00105 -0.00288
Cs1 -0.00007 0.00133 0.00082
Cs2 0.00082 -0.00147 0.00037
Au1 -0.00142 0.00192 -0.00059
Au2 0.00181 -0.00124 -0.00045
Au3 0.00083 -0.00010 -0.00088

H9 moved by 0.00185 0.00283 -0.01461; energy -91862.328027
H1 0.00055 -0.00402 0.00405
H2 -0.00045 -0.00130 0.00002
H3 -0.00116 -0.00059 -0.00010
H4 0.00044 -0.00060 -0.00034
H5 0.00116 0.00038 0.00135
H6 -0.00153 -0.00014 0.00105
H7 -0.00046 0.00028 0.00017
H8 -0.00090 0.00124 0.00280
H9 -0.20934 -0.04122 0.55435
H10 -0.00023 -0.00017 0.00054
H11 -0.00067 0.00030 -0.00045
H12 0.00109 -0.00003 -0.00023
N1 0.02933 -0.00479 -0.02658
N2 -0.00039 -0.00031 -0.00302
N3 0.00209 0.00430 0.00064
N4 0.00061 0.00205 0.00086
N5 0.00135 0.00069 -0.00244
N6 0.00102 -0.00016 -0.00707
O1 0.00136 0.00010 0.00091
O2 0.00139 -0.00241 -0.00244
O3 0.00066 -0.00018 -0.00225
O4 -0.00067 0.00195 -0.00005
O5 0.00037 -0.00113 0.00283
O6 0.00255 0.00219 0.00218
O7 -0.00116 -0.00230 -0.00031
O8 -0.00039 -0.00113 -0.00192
O9 -0.00015 -0.00056 0.00124
O10 0.00000 -0.00106 0.00100
O11 -0.00566 0.00775 0.00346
O12 -0.00068 0.00133 0.00191
O13 -0.00062 0.00001 -0.00016
O14 -0.00070 -0.00026 0.00039
O15 -0.00743 -0.00693 0.00845
O16 0.00130 -0.00045 0.00203
O17 -0.00164 -0.00164 -0.00057
O18 -0.00015 0.00051 0.00077
O19 0.00078 0.00088 -0.00026
O20 0.00023 -0.00066 0.00052
O21 -0.00065 -0.00003 0.00103
O22 -0.00027 -0.00058 0.00004
O23 -0.01292 0.00545 0.01900
O24 -0.00133 0.00049 0.00542
O25 -0.00244 0.00107 -0.00006
O26 0.00077 -0.00207 -0.00087
O27 0.20083 0.04193 -0.55136
O28 -0.00008 0.00115 -0.00393
O29 -0.00028 0.00226 0.00190
O30 -0.00183 -0.00121 0.00070
K1 0.00111 -0.00080 -0.00175
Zn1 -0.00009 0.00123 -0.00294
Zn2 0.00416 -0.00868 -0.00086
Zn3 -0.00047 0.00000 -0.00034
Zn4 -0.00403 0.00292 -0.01194
Zn5 0.00850 0.00253 0.00337
Zn6 -0.00131 0.00131 0.00281
Cs1 -0.00153 -0.00019 -0.00008
Cs2 -0.00187 0.00155 -0.00015
Au1 -0.00106 -0.00016 -0.00149
Au2 0.00192 -0.00078 -0.00085
Au3 0.00097 0.00072 -0.00100

H10 moved by 0.01500 -0.00001 0.00000; energy -91862.331322
H1 0.00077 0.00135 -0.00009
H2 -0.00137 -0.00275 -0.00159
H3 -0.00144 -0.00070 0.00144
H4 0.00043 -0.00115 0.00056
H5 0.00330 -0.00069 -0.00086
H6 0.00114 0.00192 -0.00380
H7 -0.00044 0.00023 0.00077
H8 0.00024 0.00044 0.00057
H9 0.00125 -0.00066 -0.00119
H10 -0.14236 0.11036 -0.21993
H11 -0.00059 0.00069 0.00004
H12 0.00113 0.00022 0.00008
N1 0.00065 0.00125 -0.00184
N2 -0.00140 -0.00247 0.00030
N3 0.00012 0.00333 -0.00223
N4 0.01796 -0.00520 0.00209
N5 0.00090 -0.00037 -0.00221
N6 0.00033 0.00003 -0.00303
O1 0.00184 0.00029 -0.00017
O2 0.00219 0.00074 0.00059
O3 -0.00304 -0.00285 0.00102
O4 -0.00015 0.00039 -0.00227
O5 0.00029 -0.00068 -0.00012
O6 -0.00019 0.00049 0.00387
O7 -0.00340 -0.00144 0.00090
O8 0.00101 0.00002 0.00031
O9 -0.00003 -0.00063 0.00002
O10 -0.00013 -0.00077 0.00026
O11 -0.00034 -0.00107 0.00031
O12 -0.00072 0.00147 0.00046
O13 -0.00013 0.00063 -0.00128
O14 0.00019 0.00048 -0.00167
O15 -0.00064 -0.00132 0.00003
O16 0.00197 0.00049 -0.00045
O17 -0.00018 -0.00060 0.00106
O18 -0.00515 0.00569 0.00346
O19 0.00080 0.00036 0.00157
O20 0.00038 0.00095 -0.00130
O21 -0.00035 -0.00005 0.00057
O22 -0.00647 0.00322 -0.00459
O23 -0.00154 -0.00012 0.00168
O24 -0.00105 -0.00015 0.00270
O25 0.13599 -0.11055 0.21960
O26 -0.00034 -0.00065 -0.00113
O27 0.00085 -0.00184 0.00048
O28 -0.00027 -0.00099 0.00135
O29 0.00036 0.00134 0.00041
O30 -0.00226 0.00455 -0.00484
K1 -0.00004 -0.00066 0.00078
Zn1 -0.00034 0.00072 0.00170
Zn2 0.00493 -0.00312 0.00652
Zn3 -0.00605 0.00083 0.00202
Zn4 0.00123 0.00032 -0.00055
Zn5 0.00147 -0.00448 0.00177
Zn6 -0.00089 0.00284 -0.00005
Cs1 -0.00087 -0.00012 0.00097
Cs2 -0.00044 0.00084 -0.00161
Au1 -0.00083 0.00038 -0.00137
Au2 0.00175 -0.00041 -0.00117
Au3 -0.00003 -0.00038 -0.00094

H10 moved by -0.01500 0.00001 0.00000; energy -91862.331297
H1 0.00053 0.00120 0.00006
H2 -0.00049 -0.00017 -0.00016
H3 -0.00139 -0.00069 0.00119
H4 0.00037 -0.00026 0.00042
H5 -0.00029 0.00017 0.00098
H6 -0.00215 -0.00057 0.00104
H7 -0.00042 0.00017 0.00077
H8 0.00093 0.00079 0.00056
H9 -0.00039 -0.00009 -0.00166
H10 0.14756 -0.10734 0.21264
H11 -0.00050 0.00067 -0.00002
H12 0.00050 0.00006 -0.00062
N1 -0.00191 0.00020 0.00094
N2 -0.00128 -0.00169 -0.00016
N3 0.00271 0.00323 -0.00324
N4 -0.01877 0.00419 0.00083
N5 0.00009 -0.00007 -0.00218
N6 0.00088 0.00057 -0.00423
O1 0.00138 -0.00064 -0.00004
O2 0.00170 -0.00128 -0.00103
O3 0.00359 -0.00073 0.00057
O4 -0.00116 0.00335 0.00033
O5 0.00087 -0.00051 -0.00016
O6 -0.00090 0.00105 -0.00002
O7 0.00309 -0.00014 0.00164
O8 -0.00003 -0.00101 -0.00052
O9 -0.00039 -0.00088 0.00032
O10 0.00023 -0.00100 0.00043
O11 0.00065 -0.00179 -0.00054
O12 -0.00053 0.00123 0.00068
O13 0.00014 0.00068 -0.00103
O14 -0.00028 0.00009 -0.00084
O15 0.00066 -0.00009 -0.00075
O16 0.00168 -0.00001 -0.00027
O17 -0.00212 -0.00200 0.00014
O18 0.00481 -0.00237 -0.00034
O19 -0.00028 0.00103 0.00192
O20 0.00041 0.00051 -0.00086
O21 0.00013 0.00001 0.00033
O22 0.00764 -0.00350 0.00498
O23 0.00062 0.00003 0.00014
O24 -0.00132 0.00002 0.00321
O25 -0.14073 0.10697 -0.21096
O26 -0.00091 0.00022 -0.00093
O27 -0.00213 -0.00001 0.00121
O28 -0.00098 -0.00048 0.00101
O29 0.00143 0.00112 -0.00193
O30 0.00186 -0.00564 0.00244
K1 -0.00019 -0.00084 0.00035
Zn1 -0.00197 -0.00015 0.00042
Zn2 -0.00441 0.00378 -0.00660
Zn3 0.00526 -0.00099 0.00020
Zn4 0.00045 -0.00061 0.00030
Zn5 -0.00401 0.00338 -0.00070
Zn6 -0.00119 -0.00043 -0.00010
Cs1 -0.00070 0.00131 -0.00021
Cs2 -0.00055 -0.00083 0.00182
Au1 -0.00167 0.00140 -0.00068
Au2 0.00199 -0.00162 -0.00013
Au3 0.00184 0.00099 -0.00093

H10 moved by -0.00568 0.01388 -0.00001; energy -91862.330751
H1 0.00075 0.00153 -0.00039
H2 -0.00077 -0.00011 -0.00034
H3 -0.00152 -0.00080 0.00134
H4 0.00024 -0.00016 0.00050
H5 0.00000 -0.00013 0.00042
H6 0.00007 -0.00049 0.00056
H7 -0.00053 0.00021 0.00073
H8 0.00067 0.00127 0.00060
H9 -0.00026 -0.00031 -0.00145
H10 0.15363 -0.17386 0.28055
H11 -0.00059 0.00056 -0.00002
H12 0.00111 -0.00042 -0.00096
N1 -0.00171 0.00011 0.00091
N2 -0.00149 -0.00203 0.00014
N3 0.00693 0.00642 -0.00256
N4 -0.02196 -0.00730 0.00583
N5 0.00022 -0.00012 -0.00221
N6 0.00082 0.00042 -0.00415
O1 0.00182 0.00012 -0.00003
O2 0.00232 -0.00232 -0.00062
O3 0.00170 -0.00084 0.00006
O4 -0.00156 0.00381 0.00025
O5 0.00083 -0.00079 -0.00013
O6 -0.00192 0.00120 0.00105
O7 0.00290 0.00549 -0.00085
O8 -0.00153 -0.00166 -0.00163
O9 -0.00030 -0.00085 0.00031
O10 0.00016 -0.00091 0.00055
O11 0.00040 -0.00177 -0.00035
O12 -0.00053 0.00124 0.00050
O13 0.00009 0.00062 -0.00113
O14 -0.00020 0.00016 -0.00088
O15 0.00051 -0.00002 -0.00081
O16 0.00189 0.00018 -0.00041
O17 -0.00323 -0.00525 0.00065
O18 0.00591 -0.00116 -0.00068
O19 -0.00097 -0.00031 0.00279
O20 0.00038 0.00065 -0.00109
O21 0.00008 -0.00006 0.00048
O22 0.01349 0.00303 0.00336
O23 0.00047 0.00011 0.00016
O24 -0.00123 -0.00002 0.00324
O25 -0.15056 0.16925 -0.27390
O26 -0.00085 -0.00024 -0.00096
O27 -0.00118 -0.00161 0.00094
O28 -0.00132 -0.00147 0.00133
O29 0.00267 0.00115 0.00305
O30 0.00114 -0.00156 -0.00320
K1 -0.00009 -0.00088 0.00052
Zn1 -0.00123 0.00158 0.00056
Zn2 -0.00461 -0.00140 -0.00041
Zn3 0.00360 0.00101 -0.00248
Zn4 0.00070 0.00002 -0.00017
Zn5 -0.00639 0.00663 -0.00682
Zn6 0.00026 0.00181 -0.00001
Cs1 -0.00104 0.00152 -0.00007
Cs2 0.00008 -0.00062 -0.00010
Au1 -0.00150 0.00067 -0.00096
Au2 0.00215 -0.00155 -0.00022
Au3 0.00105 0.00022 -0.00139

H10 moved by 0.00568 -0.01388 0.00001; energy -91862.330750
H1 0.00055 0.00102 0.00036
H2 -0.00108 -0.00281 -0.00140
H3 -0.00131 -0.00059 0.00129
H4 0.00055 -0.00124 0.00047
H5 0.00298 -0.00037 -0.00028
H6 -0.00103 0.00186 -0.00330
H7 -0.00034 0.00019 0.00081
H8 0.00050 -0.00002 0.00054
H9 0.00112 -0.00044 -0.00140
H10 -0.15806 0.17235 -0.29841
H11 -0.00050 0.00079 0.00004
H12 0.00052 0.00069 0.00043
N1 0.00043 0.00135 -0.00179
N2 -0.00118 -0.00212 0.00000
N3 -0.00430 0.00004 -0.00285
N4 0.02096 0.00590 -0.00267
N5 0.00075 -0.00032 -0.00217
N6 0.00039 0.00018 -0.00313
O1 0.00140 -0.00045 -0.00017
O2 0.00157 0.00178 0.00016
O3 -0.00105 -0.00266 0.00152
O4 0.00025 -0.00005 -0.00220
O5 0.00033 -0.00041 -0.00014
O6 0.00077 0.00033 0.00281
O7 -0.00317 -0.00690 0.00330
O8 0.00259 0.00070 0.00146
O9 -0.00012 -0.00065 0.00003
O10 -0.00005 -0.00086 0.00014
O11 -0.00008 -0.00111 0.00011
O12 -0.00072 0.00145 0.00064
O13 -0.00007 0.00070 -0.00118
O14 0.00010 0.00042 -0.00162
O15 -0.00048 -0.00139 0.00009
O16 0.00176 0.00029 -0.00031
O17 0.00104 0.00279 0.00058
O18 -0.00616 0.00448 0.00376
O19 0.00154 0.00173 0.00065
O20 0.00041 0.00080 -0.00106
O21 -0.00029 0.00002 0.00042
O22 -0.01195 -0.00308 -0.00297
O23 -0.00139 -0.00021 0.00163
O24 -0.00114 -0.00011 0.00268
O25 0.15502 -0.16801 0.29325
O26 -0.00040 -0.00019 -0.00110
O27 -0.00009 -0.00031 0.00075
O28 0.00006 0.00000 0.00103
O29 -0.00092 0.00131 -0.00459
O30 -0.00148 0.00037 0.00083
K1 -0.00014 -0.00063 0.00061
Zn1 -0.00107 -0.00100 0.00156
Zn2 0.00485 0.00202 -0.00006
Zn3 -0.00436 -0.00117 0.00446
Zn4 0.00099 -0.00029 -0.00010
Zn5 0.00409 -0.00799 0.00815
Zn6 -0.00234 0.00052 -0.00013
Cs1 -0.00052 -0.00034 0.00081
Cs2 -0.00107 0.00062 0.00034
Au1 -0.00100 0.00109 -0.00110
Au2 0.00159 -0.00048 -0.00107
Au3 0.00076 0.00038 -0.00048

H10 moved by -0.00185 -0.00283 0.01461; energy -91862.328687
H1 0.00071 0.00143 -0.00029
H2 -0.00147 -0.00275 -0.00195
H3 -0.00149 -0.00072 0.00188
H4 0.00010 -0.00079 0.00103
H5 0.00289 -0.00034 -0.00056
H6 -0.00208 0.00103 -0.00408
H7 -0.00039 0.00022 0.00097
H8 0.00106 0.00023 -0.00010
H9 0.00065 -0.00019 -0.00252
H10 -0.22742 0.24274 -0.49474
H11 -0.00057 0.00077 0.00011
H12 0.00097 0.00013 0.00002
N1 -0.00018 0.00130 -0.00055
N2 -0.00221 -0.00238 0.00120
N3 0.00167 0.00267 -0.00478
N4 0.01865 0.00786 -0.00465
N5 0.00023 -0.00063 -0.00205
N6 0.00016 0.00035 -0.00155
O1 0.00169 -0.00015 -0.00050
O2 0.00237 0.00002 0.00127
O3 -0.00126 -0.00266 0.00285
O4 -0.00037 0.00208 -0.00165
O5 0.00057 -0.00050 -0.00078
O6 0.00120 0.00086 0.00240
O7 -0.00385 -0.00680 0.00437
O8 0.00085 0.00022 0.00093
O9 -0.00016 -0.00069 -0.00054
O10 0.00002 -0.00078 -0.00003
O11 0.00013 -0.00173 -0.00013
O12 -0.00020 0.00114 0.00005
O13 0.00019 0.00092 -0.00158
O14 0.00032 0.00072 -0.00245
O15 -0.00027 -0.00128 -0.00028
O16 0.00233 0.00051 -0.00123
O17 -0.00069 -0.00094 0.00263
O18 -0.00741 0.00425 0.00378
O19 0.00006 0.00102 0.00294
O20 0.00054 0.00100 -0.00176
O21 0.00007 0.00013 0.00011
O22 -0.01294 -0.00109 0.00132
O23 -0.00034 -0.00020 0.00144
O24 -0.00087 -0.00038 0.00148
O25 0.23102 -0.24156 0.49045
O26 -0.00087 -0.00001 -0.00077
O27 -0.00523 0.00072 0.00074
O28 -0.00056 -0.00029 0.00209
O29 0.00076 0.00144 -0.00260
O30 0.00048 -0.00188 -0.00282
K1 -0.00010 -0.00071 0.00115
Zn1 -0.00117 -0.00024 0.00234
Zn2 0.00464 0.00299 0.00053
Zn3 0.00014 -0.00253 0.00742
Zn4 0.00116 -0.00060 0.00077
Zn5 -0.00116 -0.00498 -0.00055
Zn6 -0.00104 0.00112 -0.00133
Cs1 -0.00067 -0.00007 0.00110
Cs2 -0.00196 -0.00083 0.00206
Au1 -0.00154 0.00128 -0.00081
Au2 0.00158 -0.00055 -0.00102
Au3 0.00125 0.00008 -0.00076

H10 moved by 0.00185 0.00283 -0.01461; energy -91862.328870
H1 0.00059 0.00112 0.00026
H2 -0.00038 -0.00016 0.00021
H3 -0.00134 -0.00067 0.00075
H4 0.00069 -0.00061 -0.00005
H5 0.00008 -0.00016 0.00070
H6 0.00109 0.00033 0.00132
H7 -0.00048 0.00018 0.00057
H8 0.00012 0.00101 0.00124
H9 0.00019 -0.00056 -0.00034
H10 0.20022 -0.22066 0.46029
H11 -0.00053 0.00059 -0.00009
H12 0.00068 0.00014 -0.00057
N1 -0.00112 0.00014 -0.00030
N2 -0.00046 -0.00178 -0.00106
N3 0.00114 0.00388 -0.00066
N4 -0.01966 -0.00940 0.00791
N5 0.00076 0.00019 -0.00234
N6 0.00106 0.00026 -0.00574
O1 0.00153 -0.00019 0.00030
O2 0.00153 -0.00059 -0.00172
O3 0.00192 -0.00086 -0.00128
O4 -0.00094 0.00169 -0.00028
O5 0.00059 -0.00070 0.00051
O6 -0.00229 0.00069 0.00144
O7 0.00360 0.00539 -0.00191
O8 0.00013 -0.00122 -0.00115
O9 -0.00026 -0.00082 0.00089
O10 0.00008 -0.00099 0.00072
O11 0.00019 -0.00114 -0.00011
O12 -0.00106 0.00155 0.00109
O13 -0.00017 0.00039 -0.00073
O14 -0.00042 -0.00015 -0.00006
O15 0.00031 -0.00012 -0.00045
O16 0.00132 -0.00003 0.00051
O17 -0.00160 -0.00167 -0.00144
O18 0.00729 -0.00094 -0.00073
O19 0.00047 0.00037 0.00054
O20 0.00025 0.00046 -0.00039
O21 -0.00029 -0.00017 0.00080
O22 0.01470 0.00094 -0.00107
O23 -0.00056 0.00011 0.00034
O24 -0.00150 0.00025 0.00443
O25 -0.20383 0.21908 -0.45427
O26 -0.00039 -0.00040 -0.00128
O27 0.00391 -0.00259 0.00097
O28 -0.00070 -0.00118 0.00026
O29 0.00101 0.00101 0.00110
O30 -0.00082 0.00072 0.00045
K1 -0.00012 -0.00080 -0.00002
Zn1 -0.00114 0.00082 -0.00023
Zn2 -0.00449 -0.00235 -0.00103
Zn3 -0.00084 0.00228 -0.00519
Zn4 0.00051 0.00031 -0.00103
Zn5 -0.00143 0.00407 0.00153
Zn6 -0.00103 0.00123 0.00118
Cs1 -0.00091 0.00127 -0.00035
Cs2 0.00100 0.00085 -0.00185
Au1 -0.00096 0.00051 -0.00125
Au2 0.00216 -0.00149 -0.00027
Au3 0.00057 0.00053 -0.00111

H11 moved by 0.01500 -0.00001 0.00000; energy -91862.330602
H1 0.00043 0.00081 0.00052
H2 -0.00096 -0.00157 -0.00098
H3 -0.00375 -0.00071 0.00455
H4 0.00077 -0.00067 0.00043
H5 0.00134 -0.00050 -0.00028
H6 -0.00067 0.00061 -0.00158
H7 -0.00086 0.00010 0.00087
H8 0.00181 0.00074 0.00012
H9 0.00062 -0.00069 -0.00133
H10 -0.00010 -0.00010 -0.00063
H11 -0.23813 0.16669 -0.26019
H12 0.00113 0.00158 -0.00063
N1 -0.00045 0.00025 -0.00043
N2 -0.00172 -0.00206 0.00052
N3 0.00152 0.00304 -0.00195
N4 -0.00014 -0.00080 0.00150
N5 -0.00125 -0.00134 -0.00202
N6 0.00049 0.00018 -0.00281
O1 -0.00128 0.00266 0.00187
O2 0.00124 -0.00054 0.00086
O3 0.00154 -0.00253 0.00118
O4 -0.00183 0.00149 -0.00142
O5 -0.00046 0.00113 0.00051
O6 0.00007 0.00370 0.00319
O7 -0.00017 -0.00067 0.00136
O8 0.00060 -0.00033 -0.00013
O9 -0.00035 -0.00071 0.00003
O10 0.00017 -0.00053 0.00023
O11 0.00005 -0.00105 -0.00032
O12 -0.00092 0.00112 0.00002
O13 0.00134 0.00135 -0.00267
O14 0.00025 0.00048 -0.00161
O15 -0.00004 -0.00046 -0.00043
O16 0.00196 0.00033 -0.00047
O17 -0.00051 -0.00091 0.00022
O18 -0.00021 0.00183 0.00164
O19 0.00197 0.00095 0.00051
O20 0.00022 0.00076 -0.00129
O21 0.00097 -0.00003 0.00062
O22 0.00054 -0.00004 0.00013
O23 -0.00057 0.00006 0.00090
O24 -0.00092 -0.00022 0.00253
O25 0.00002 -0.00056 0.00192
O26 0.23518 -0.17142 0.26434
O27 -0.00206 -0.00017 0.00095
O28 -0.00263 -0.00102 -0.00148
O29 0.00131 0.00042 -0.00080
O30 -0.00173 -0.00274 -0.00090
K1 -0.00019 -0.00101 -0.00108
Zn1 0.00072 0.00078 0.00176
Zn2 -0.00086 0.00062 -0.00060
Zn3 -0.00075 0.00119 0.00088
Zn4 0.00322 -0.00595 0.00047
Zn5 -0.00057 -0.00006 -0.00090
Zn6 -0.00626 0.00410 -0.00311
Cs1 -0.00069 0.00057 0.00070
Cs2 -0.00048 0.00015 0.00037
Au1 0.00139 -0.00251 -0.00479
Au2 0.00342 -0.00071 -0.00061
Au3 0.00722 0.00489 -0.00024

H11 moved by -0.01500 0.00001 0.00000; energy -91862.330604
H1 0.00086 0.00172 -0.00054
H2 -0.00091 -0.00137 -0.00078
H3 0.00081 -0.00064 -0.00184
H4 0.00002 -0.00074 0.00056
H5 0.00166 -0.00002 0.00039
H6 -0.00033 0.00077 -0.00121
H7 -0.00001 0.00030 0.00068
H8 -0.00059 0.00051 0.00102
H9 0.00023 -0.00006 -0.00152
H10 -0.00001 0.00003 -0.00055
H11 0.24002 -0.17679 0.27779
H12 0.00052 -0.00130 0.00010
N1 -0.00083 0.00120 -0.00044
N2 -0.00098 -0.00209 -0.00034
N3 0.00120 0.00346 -0.00350
N4 -0.00040 -0.00036 0.00154
N5 0.00222 0.00088 -0.00236
N6 0.00072 0.00041 -0.00445
O1 0.00447 -0.00297 -0.00205
O2 0.00264 -0.00002 -0.00126
O3 -0.00091 -0.00105 0.00041
O4 0.00052 0.00229 -0.00052
O5 0.00158 -0.00230 -0.00076
O6 -0.00117 -0.00212 0.00071
O7 -0.00016 -0.00090 0.00116
O8 0.00042 -0.00064 -0.00005
O9 -0.00006 -0.00079 0.00031
O10 -0.00006 -0.00122 0.00044
O11 0.00028 -0.00182 0.00007
O12 -0.00033 0.00156 0.00109
O13 -0.00130 -0.00003 0.00032
O14 -0.00033 0.00010 -0.00092
O15 0.00007 -0.00094 -0.00030
O16 0.00171 0.00016 -0.00027
O17 -0.00173 -0.00163 0.00100
O18 -0.00014 0.00152 0.00149
O19 -0.00142 0.00045 0.00298
O20 0.00057 0.00070 -0.00088
O21 -0.00118 0.00000 0.00028
O22 0.00062 -0.00009 0.00010
O23 -0.00034 -0.00015 0.00089
O24 -0.00144 0.00009 0.00337
O25 0.00034 -0.00001 0.00117
O26 -0.23937 0.18249 -0.28420
O27 0.00064 -0.00162 0.00073
O28 0.00135 -0.00044 0.00376
O29 0.00043 0.00202 -0.00077
O30 0.00136 0.00165 -0.00155
K1 -0.00002 -0.00049 0.00221
Zn1 -0.00298 -0.00020 0.00040
Zn2 0.00127 0.00008 0.00017
Zn3 -0.00011 -0.00135 0.00125
Zn4 -0.00142 0.00540 -0.00083
Zn5 -0.00185 -0.00110 0.00189
Zn6 0.00406 -0.00172 0.00336
Cs1 -0.00088 0.00061 0.00007
Cs2 -0.00051 -0.00014 -0.00013
Au1 -0.00382 0.00422 0.00263
Au2 0.00033 -0.00129 -0.00070
Au3 -0.00535 -0.00418 -0.00162

H11 moved by -0.00568 0.01388 -0.00001; energy -91862.330259
H1 0.00108 0.00213 -0.00052
H2 -0.00094 -0.00168 -0.00086
H3 -0.00071 -0.00031 -0.00240
H4 0.00022 -0.00060 0.00023
H5 0.00126 -0.00003 0.00026
H6 -0.00051 0.00043 -0.00112
H7 -0.00025 0.00052 0.00070
H8 -0.00066 0.00063 0.00043
H9 0.00031 -0.00016 -0.00109
H10 -0.00002 -0.00012 -0.00051
H11 0.25609 -0.20506 0.29253
H12 0.00191 0.00054 -0.00049
N1 -0.00106 0.00132 -0.00020
N2 -0.00150 -0.00185 0.00006
N3 0.00154 0.00323 -0.00385
N4 -0.00056 -0.00055 0.00160
N5 0.00172 0.00177 -0.00282
N6 0.00073 0.00122 -0.00290
O1 0.01068 -0.00335 -0.00224
O2 0.00265 -0.00025 -0.00042
O3 -0.00044 -0.00059 -0.00022
O4 -0.00071 0.00227 -0.00110
O5 0.00272 -0.00267 -0.00089
O6 -0.00015 -0.00096 0.00128
O7 -0.00010 -0.00073 0.00107
O8 0.00044 -0.00042 0.00025
O9 -0.00036 -0.00161 -0.00006
O10 0.00017 -0.00163 0.00047
O11 0.00032 -0.00207 0.00015
O12 -0.00038 0.00132 0.00060
O13 -0.00106 -0.00026 0.00091
O14 -0.00024 0.00004 -0.00130
O15 0.00009 -0.00095 -0.00037
O16 0.00188 0.00018 -0.00036
O17 -0.00173 -0.00162 0.00098
O18 -0.00001 0.00165 0.00148
O19 -0.00082 0.00045 0.00288
O20 0.00053 0.00050 -0.00099
O21 -0.00085 -0.00018 0.00062
O22 0.00077 -0.00001 0.00008
O23 -0.00028 -0.00022 0.00062
O24 -0.00141 -0.00053 0.00253
O25 -0.00023 -0.00035 0.00109
O26 -0.25458 0.20356 -0.29177
O27 -0.00150 -0.00065 0.00010
O28 0.00095 -0.00143 0.00494
O29 0.00025 -0.00109 -0.00018
O30 0.00009 -0.00010 -0.00152
K1 -0.00026 -0.00121 0.00189
Zn1 -0.00243 0.00182 0.00044
Zn2 0.00098 0.00234 0.00182
Zn3 0.00009 0.00035 0.00093
Zn4 -0.00816 0.01237 -0.00849
Zn5 -0.00106 0.00009 0.00118
Zn6 0.00349 -0.00370 0.00240
Cs1 -0.00099 0.00057 0.00002
Cs2 -0.00039 -0.00009 -0.00006
Au1 -0.00348 0.00484 0.00296
Au2 0.00089 -0.00174 -0.00049
Au3 -0.00402 -0.00535 -0.00029

H11 moved by 0.00568 -0.01388 0.00001; energy -91862.330272
H1 0.00022 0.00041 0.00051
H2 -0.00092 -0.00126 -0.00089
H3 -0.00222 -0.00106 0.00517
H4 0.00058 -0.00080 0.00075
H5 0.00175 -0.00048 -0.00015
H6 -0.00048 0.00094 -0.00168
H7 -0.00061 -0.00012 0.00084
H8 0.00185 0.00062 0.00071
H9 0.00054 -0.00059 -0.00177
H10 -0.00008 0.00005 -0.00067
H11 -0.24338 0.20401 -0.27160
H12 -0.00029 -0.00024 -0.00004
N1 -0.00022 0.00012 -0.00067
N2 -0.00118 -0.00232 0.00011
N3 0.00119 0.00328 -0.00156
N4 0.00003 -0.00060 0.00143
N5 -0.00078 -0.00225 -0.00156
N6 0.00047 -0.00061 -0.00433
O1 -0.00794 0.00329 0.00199
O2 0.00123 -0.00030 -0.00001
O3 0.00105 -0.00299 0.00184
O4 -0.00061 0.00145 -0.00083
O5 -0.00154 0.00148 0.00060
O6 -0.00095 0.00255 0.00265
O7 -0.00023 -0.00084 0.00145
O8 0.00057 -0.00056 -0.00045
O9 -0.00006 0.00009 0.00039
O10 -0.00006 -0.00013 0.00020
O11 0.00000 -0.00080 -0.00039
O12 -0.00087 0.00138 0.00053
O13 0.00111 0.00159 -0.00328
O14 0.00016 0.00055 -0.00123
O15 -0.00006 -0.00045 -0.00036
O16 0.00178 0.00030 -0.00037
O17 -0.00051 -0.00092 0.00022
O18 -0.00035 0.00169 0.00164
O19 0.00140 0.00095 0.00056
O20 0.00026 0.00098 -0.00118
O21 0.00066 0.00015 0.00028
O22 0.00039 -0.00013 0.00015
O23 -0.00063 0.00013 0.00117
O24 -0.00097 0.00040 0.00335
O25 0.00061 -0.00022 0.00200
O26 0.24027 -0.20228 0.26894
O27 0.00010 -0.00113 0.00160
O28 -0.00223 -0.00005 -0.00262
O29 0.00152 0.00355 -0.00140
O30 -0.00043 -0.00097 -0.00093
K1 0.00003 -0.00031 -0.00076
Zn1 0.00012 -0.00126 0.00170
Zn2 -0.00060 -0.00170 -0.00228
Zn3 -0.00092 -0.00050 0.00120
Zn4 0.00956 -0.01243 0.00790
Zn5 -0.00137 -0.00128 -0.00019
Zn6 -0.00560 0.00623 -0.00216
Cs1 -0.00057 0.00060 0.00076
Cs2 -0.00060 0.00010 0.00029
Au1 0.00105 -0.00319 -0.00517
Au2 0.00287 -0.00026 -0.00081
Au3 0.00587 0.00612 -0.00163

H11 moved by -0.00185 -0.00283 0.01461; energy -91862.329687
H1 0.00090 0.00156 0.00019
H2 -0.00099 -0.00139 -0.00087
H3 0.00162 -0.00289 0.00253
H4 0.00033 -0.00079 0.00039
H5 0.00094 -0.00041 0.00007
H6 -0.00052 0.00074 -0.00132
H7 -0.00038 0.00005 0.00096
H8 0.00021 0.00066 0.00095
H9 0.00034 -0.00026 -0.00105
H10 -0.00002 -0.00002 -0.00050
H11 -0.25333 0.19035 -0.36378
H12 0.00029 -0.00063 -0.00053
N1 -0.00129 0.00083 0.00029
N2 -0.00107 -0.00198 -0.00002
N3 0.00089 0.00345 -0.00125
N4 -0.00056 -0.00052 0.00155
N5 -0.00028 -0.00270 -0.00144
N6 0.00078 0.00037 -0.00395
O1 -0.00279 0.00107 0.00618
O2 0.00176 -0.00045 -0.00047
O3 0.00104 -0.00364 -0.00006
O4 -0.00030 0.00193 -0.00023
O5 0.00057 -0.00041 0.00144
O6 -0.00015 0.00231 0.00233
O7 -0.00011 -0.00076 0.00116
O8 0.00043 -0.00062 -0.00077
O9 -0.00025 -0.00077 0.00022
O10 -0.00018 0.00040 0.00026
O11 0.00035 -0.00166 -0.00038
O12 -0.00046 0.00137 0.00082
O13 0.00019 0.00212 -0.00244
O14 -0.00020 0.00008 -0.00112
O15 0.00025 -0.00061 -0.00072
O16 0.00165 0.00014 -0.00044
O17 -0.00075 -0.00123 0.00025
O18 0.00006 0.00160 0.00144
O19 0.00050 0.00088 0.00102
O20 0.00040 0.00068 -0.00101
O21 0.00012 0.00043 0.00000
O22 0.00080 -0.00003 -0.00001
O23 -0.00012 -0.00014 0.00023
O24 -0.00133 -0.00021 0.00333
O25 -0.00005 -0.00032 0.00179
O26 0.24853 -0.18755 0.34004
O27 -0.00199 0.00078 -0.00011
O28 0.00012 -0.00082 0.00278
O29 0.00108 0.00220 0.00006
O30 0.00001 -0.00027 -0.00072
K1 -0.00098 0.00000 0.00256
Zn1 -0.00127 -0.00037 0.00052
Zn2 0.00039 0.00117 -0.00177
Zn3 -0.00058 -0.00052 0.00031
Zn4 0.00051 -0.00280 -0.00271
Zn5 -0.00078 -0.00052 0.00047
Zn6 0.00368 -0.00157 0.01756
Cs1 -0.00069 0.00061 0.00077
Cs2 -0.00048 -0.00007 0.00061
Au1 -0.00053 -0.00072 -0.00285
Au2 0.00253 -0.00016 -0.00089
Au3 0.00115 0.00200 -0.00169

H11 moved by 0.00185 0.00283 -0.01461; energy -91862.329624
H1 0.00040 0.00099 -0.00023
H2 -0.00086 -0.00155 -0.00089
H3 -0.00440 0.00147 0.00012
H4 0.00047 -0.00061 0.00059
H5 0.00209 -0.00009 0.00005
H6 -0.00048 0.00064 -0.00146
H7 -0.00048 0.00034 0.00057
H8 0.00097 0.00058 0.00020
H9 0.00052 -0.00049 -0.00180
H10 -0.00008 -0.00005 -0.00068
H11 0.27679 -0.20272 0.37754
H12 0.00135 0.00092 -0.00002
N1 0.00001 0.00063 -0.00117
N2 -0.00161 -0.00218 0.00017
N3 0.00187 0.00306 -0.00426
N4 0.00003 -0.00065 0.00148
N5 0.00124 0.00222 -0.00294
N6 0.00043 0.00023 -0.00333
O1 0.00592 -0.00132 -0.00633
O2 0.00214 -0.00009 0.00003
O3 -0.00046 0.00017 0.00167
O4 -0.00101 0.00182 -0.00171
O5 0.00056 -0.00077 -0.00172
O6 -0.00094 -0.00076 0.00154
O7 -0.00022 -0.00081 0.00135
O8 0.00058 -0.00036 0.00060
O9 -0.00017 -0.00074 0.00012
O10 0.00028 -0.00215 0.00042
O11 -0.00003 -0.00122 0.00014
O12 -0.00080 0.00132 0.00031
O13 -0.00017 -0.00078 0.00010
O14 0.00010 0.00049 -0.00139
O15 -0.00022 -0.00080 0.00000
O16 0.00200 0.00034 -0.00029
O17 -0.00153 -0.00133 0.00098
O18 -0.00043 0.00175 0.00169
O19 0.00003 0.00051 0.00250
O20 0.00040 0.00078 -0.00115
O21 -0.00033 -0.00046 0.00090
O22 0.00036 -0.00010 0.00024
O23 -0.00079 0.00005 0.00157
O24 -0.00104 0.00008 0.00259
O25 0.00043 -0.00025 0.00127
O26 -0.27411 0.20098 -0.35526
O27 0.00063 -0.00262 0.00181
O28 -0.00137 -0.00066 -0.00046
O29 0.00067 0.00023 -0.00162
O30 -0.00035 -0.00079 -0.00175
K1 0.00075 -0.00149 -0.00141
Zn1 -0.00101 0.00094 0.00162
Zn2 0.00001 -0.00049 0.00142
Zn3 -0.00027 0.00037 0.00184
Zn4 0.00130 0.00232 0.00246
Zn5 -0.00166 -0.00066 0.00056
Zn6 -0.00591 0.00391 -0.01837
Cs1 -0.00088 0.00057 -0.00001
Cs2 -0.00051 0.00008 -0.00039
Au1 -0.00196 0.00248 0.00077
Au2 0.00121 -0.00186 -0.00039
Au3 0.00052 -0.00142 -0.00020

H12 moved by 0.01500 -0.00001 0.00000; energy -91862.329321
H1 0.00066 0.00105 0.00018
H2 -0.00055 -0.00110 -0.00040
H3 0.00094 0.00063 0.00134
H4 0.00216 0.00078 -0.00562
H5 0.00212 -0.00039 0.00026
H6 -0.00059 0.00068 -0.00101
H7 0.00054 0.00013 0.00096
H8 -0.00040 0.00039 0.00113
H9 0.00037 0.00009 -0.00161
H10 0.00026 0.00040 -0.00032
H11 -0.00025 0.00199 -0.00024
H12 -0.41616 0.28359 0.10711
N1 -0.00041 0.00051 -0.00049
N2 -0.00040 -0.00381 -0.00004
N3 0.00195 0.00364 -0.00243
N4 -0.00009 -0.00036 0.00150
N5 0.00064 -0.00005 0.00081
N6 0.00261 0.00351 -0.00506
O1 -0.00198 -0.00082 0.00120
O2 0.00179 0.00209 -0.00209
O3 -0.00068 -0.00204 0.00178
O4 -0.01113 0.00361 -0.01105
O5 -0.00356 0.00187 -0.00067
O6 -0.00228 -0.00061 0.00115
O7 -0.00021 -0.00087 0.00116
O8 0.00030 -0.00071 -0.00038
O9 -0.00136 -0.00340 0.00187
O10 0.00032 -0.00179 -0.00032
O11 0.00010 -0.00119 -0.00019
O12 -0.00108 0.00215 0.00085
O13 0.00018 0.00103 -0.00213
O14 -0.00145 -0.00117 0.00028
O15 -0.00006 -0.00068 -0.00044
O16 0.00179 0.00079 -0.00066
O17 -0.00168 -0.00131 0.00042
O18 -0.00041 0.00145 0.00134
O19 0.00024 0.00055 0.00166
O20 0.00054 0.00253 -0.00159
O21 0.00005 -0.00024 -0.00078
O22 0.00042 -0.00019 0.00004
O23 -0.00045 0.00001 0.00114
O24 -0.00218 -0.00129 0.00379
O25 0.00391 -0.00084 0.00200
O26 -0.00010 -0.00057 -0.00075
O27 -0.00218 0.00111 0.00323
O28 0.00009 -0.00052 0.00087
O29 0.41918 -0.28808 -0.10216
O30 0.00395 0.00222 0.00038
K1 -0.00034 -0.00047 0.00069
Zn1 -0.00459 -0.00707 0.00400
Zn2 0.00347 -0.00203 -0.01133
Zn3 0.00208 0.01347 0.00807
Zn4 0.00316 -0.00020 -0.00108
Zn5 -0.00176 -0.00253 -0.00067
Zn6 -0.00139 0.00197 -0.00045
Cs1 -0.00026 0.00036 0.00051
Cs2 -0.00095 -0.00004 0.00018
Au1 0.00169 -0.00021 -0.00232
Au2 0.00253 -0.00892 0.00691
Au3 0.00087 0.00085 -0.00058

H12 moved by -0.01500 0.00001 0.00000; energy -91862.329457
H1 0.00064 0.00151 -0.00022
H2 -0.00132 -0.00186 -0.00138
H3 -0.00376 -0.00202 0.00133
H4 -0.00136 -0.00227 0.00693
H5 0.00088 -0.00012 -0.00015
H6 -0.00040 0.00070 -0.00179
H7 -0.00146 0.00028 0.00054
H8 0.00160 0.00086 -0.00002
H9 0.00048 -0.00085 -0.00124
H10 -0.00036 -0.00049 -0.00087
H11 -0.00086 -0.00064 0.00026
H12 0.38580 -0.25106 -0.09755
N1 -0.00088 0.00096 -0.00038
N2 -0.00231 -0.00026 0.00019
N3 0.00078 0.00285 -0.00305
N4 -0.00045 -0.00081 0.00154
N5 0.00027 -0.00049 -0.00520
N6 -0.00147 -0.00302 -0.00216
O1 0.00520 0.00051 -0.00141
O2 0.00211 -0.00271 0.00171
O3 0.00130 -0.00148 -0.00021
O4 0.01136 -0.00028 0.00970
O5 0.00487 -0.00319 0.00041
O6 0.00122 0.00219 0.00275
O7 -0.00012 -0.00070 0.00136
O8 0.00071 -0.00026 0.00020
O9 0.00097 0.00200 -0.00160
O10 -0.00021 0.00006 0.00103
O11 0.00023 -0.00170 -0.00005
O12 -0.00015 0.00050 0.00027
O13 -0.00013 0.00033 -0.00021
O14 0.00141 0.00180 -0.00285
O15 0.00009 -0.00074 -0.00029
O16 0.00186 -0.00034 -0.00005
O17 -0.00056 -0.00125 0.00080
O18 0.00006 0.00191 0.00179
O19 0.00031 0.00085 0.00182
O20 0.00025 -0.00115 -0.00054
O21 -0.00024 0.00022 0.00172
O22 0.00075 0.00006 0.00019
O23 -0.00047 -0.00011 0.00065
O24 -0.00016 0.00121 0.00208
O25 -0.00366 0.00028 0.00105
O26 -0.00116 0.00014 -0.00131
O27 0.00090 -0.00305 -0.00160
O28 -0.00137 -0.00096 0.00151
O29 -0.38687 0.25853 0.08979
O30 -0.00438 -0.00337 -0.00290
K1 0.00011 -0.00103 0.00044
Zn1 0.00232 0.00829 -0.00202
Zn2 -0.00323 0.00266 0.01151
Zn3 -0.00281 -0.01411 -0.00615
Zn4 -0.00157 -0.00006 0.00088
Zn5 -0.00068 0.00144 0.00173
Zn6 -0.00067 0.00037 0.00030
Cs1 -0.00132 0.00082 0.00025
Cs2 -0.00002 0.00004 0.00004
Au1 -0.00421 0.00197 0.00027
Au2 0.00121 0.00724 -0.00853
Au3 0.00095 -0.00024 -0.00131

H12 moved by -0.00568 0.01388 -0.00001; energy -91862.329103
H1 0.00066 0.00144 -0.00011
H2 -0.00116 -0.00175 -0.00120
H3 -0.00135 -0.00149 0.00119
H4 -0.00073 -0.00176 0.00572
H5 0.00113 -0.00011 0.00000
H6 -0.00036 0.00073 -0.00153
H7 -0.00089 0.00058 0.00057
H8 0.00106 0.00077 0.00021
H9 0.00042 -0.00062 -0.00122
H10 -0.00010 -0.00073 -0.00080
H11 0.00067 0.00111 -0.00028
H12 0.37872 -0.31356 -0.09003
N1 -0.00103 0.00099 -0.00017
N2 -0.00227 0.00058 0.00009
N3 0.00129 0.00321 -0.00279
N4 -0.00024 -0.00084 0.00153
N5 0.00178 -0.00307 -0.00267
N6 -0.00011 -0.00130 -0.00349
O1 0.00206 0.00172 0.00009
O2 0.00237 -0.00188 0.00073
O3 0.00086 -0.00110 -0.00028
O4 0.01170 0.00937 0.00506
O5 0.00090 -0.00096 -0.00025
O6 0.00042 0.00136 0.00250
O7 -0.00017 -0.00069 0.00124
O8 0.00049 -0.00044 -0.00009
O9 0.00003 0.00096 -0.00088
O10 -0.00064 0.00086 0.00113
O11 0.00030 -0.00171 -0.00019
O12 0.00008 0.00030 0.00028
O13 -0.00033 0.00109 -0.00143
O14 0.00062 0.00092 -0.00184
O15 0.00016 -0.00074 -0.00042
O16 0.00172 -0.00058 0.00003
O17 -0.00101 -0.00148 0.00063
O18 -0.00010 0.00191 0.00169
O19 0.00013 0.00069 0.00180
O20 0.00037 -0.00156 -0.00003
O21 -0.00091 0.00099 0.00075
O22 0.00057 0.00009 0.00007
O23 -0.00030 -0.00012 0.00056
O24 -0.00093 0.00088 0.00263
O25 -0.00270 -0.00001 0.00011
O26 -0.00150 -0.00128 -0.00002
O27 0.00064 -0.00289 -0.00052
O28 -0.00097 -0.00086 0.00149
O29 -0.38200 0.29727 0.07967
O30 -0.00150 -0.00344 -0.00232
K1 -0.00005 -0.00020 0.00129
Zn1 -0.00725 0.01382 -0.00092
Zn2 -0.00180 -0.00043 0.00829
Zn3 0.00651 -0.00523 0.00035
Zn4 -0.00052 0.00110 -0.00026
Zn5 -0.00127 0.00130 0.00175
Zn6 -0.00035 0.00038 -0.00081
Cs1 -0.00099 0.00071 0.00041
Cs2 -0.00029 -0.00011 0.00008
Au1 -0.00272 0.00026 -0.00050
Au2 -0.00045 0.00469 -0.00575
Au3 0.00131 0.00081 -0.00118

H12 moved by 0.00568 -0.01388 0.00001; energy -91862.328941
H1 0.00064 0.00112 0.00008
H2 -0.00071 -0.00120 -0.00057
H3 -0.00153 0.00007 0.00144
H4 0.00157 0.00033 -0.00452
H5 0.00187 -0.00040 0.00012
H6 -0.00063 0.00065 -0.00126
H7 -0.00001 -0.00017 0.00095
H8 0.00013 0.00047 0.00091
H9 0.00043 -0.00013 -0.00164
H10 -0.00001 0.00065 -0.00039
H11 -0.00176 0.00023 0.00030
H12 -0.41957 0.33253 0.09947
N1 -0.00026 0.00047 -0.00071
N2 -0.00043 -0.00473 0.00007
N3 0.00145 0.00328 -0.00268
N4 -0.00031 -0.00033 0.00151
N5 -0.00083 0.00262 -0.00177
N6 0.00128 0.00186 -0.00374
O1 0.00124 -0.00202 -0.00033
O2 0.00154 0.00130 -0.00113
O3 -0.00025 -0.00243 0.00186
O4 -0.01166 -0.00548 -0.00678
O5 0.00036 -0.00034 0.00000
O6 -0.00148 0.00020 0.00139
O7 -0.00016 -0.00088 0.00128
O8 0.00053 -0.00053 -0.00009
O9 -0.00044 -0.00242 0.00117
O10 0.00074 -0.00261 -0.00043
O11 0.00002 -0.00117 -0.00005
O12 -0.00132 0.00238 0.00084
O13 0.00035 0.00023 -0.00088
O14 -0.00068 -0.00032 -0.00072
O15 -0.00013 -0.00067 -0.00031
O16 0.00195 0.00106 -0.00077
O17 -0.00123 -0.00107 0.00059
O18 -0.00026 0.00144 0.00143
O19 0.00041 0.00072 0.00168
O20 0.00042 0.00301 -0.00214
O21 0.00072 -0.00102 0.00018
O22 0.00059 -0.00022 0.00016
O23 -0.00061 0.00002 0.00124
O24 -0.00141 -0.00099 0.00324
O25 0.00300 -0.00057 0.00296
O26 0.00022 0.00085 -0.00203
O27 -0.00193 0.00096 0.00217
O28 -0.00029 -0.00062 0.00088
O29 0.42469 -0.31358 -0.09180
O30 0.00113 0.00240 -0.00015
K1 -0.00017 -0.00131 -0.00015
Zn1 0.00525 -0.01333 0.00303
Zn2 0.00206 0.00120 -0.00821
Zn3 -0.00728 0.00494 0.00171
Zn4 0.00215 -0.00135 0.00002
Zn5 -0.00117 -0.00243 -0.00072
Zn6 -0.00172 0.00197 0.00066
Cs1 -0.00059 0.00046 0.00035
Cs2 -0.00069 0.00012 0.00014
Au1 0.00018 0.00153 -0.00154
Au2 0.00410 -0.00653 0.00429
Au3 0.00048 -0.00024 -0.00069

H12 moved by -0.00185 -0.00283 0.01461; energy -91862.331804
H1 0.00061 0.00108 0.00028
H2 -0.00092 -0.00139 -0.00083
H3 -0.00103 -0.00076 -0.00028
H4 -0.00580 0.00024 -0.00205
H5 0.00126 -0.00011 0.00002
H6 -0.00038 0.00070 -0.00134
H7 -0.00113 0.00017 -0.00007
H8 0.00047 0.00055 0.00071
H9 0.00032 0.00026 -0.00135
H10 0.00024 -0.00057 -0.00038
H11 -0.00121 -0.00005 -0.00025
H12 0.10211 -0.04790 -0.07771
N1 -0.00090 0.00073 -0.00007
N2 -0.00103 -0.00254 0.00000
N3 0.00170 0.00368 -0.00181
N4 -0.00009 -0.00057 0.00150
N5 0.01057 -0.00118 -0.00104
N6 -0.00007 -0.00158 -0.00472
O1 0.00221 -0.00061 0.00041
O2 0.00176 -0.00030 -0.00048
O3 0.00123 -0.00146 0.00032
O4 -0.00080 -0.00007 0.01168
O5 0.00396 -0.00364 0.00069
O6 -0.00090 0.00111 0.00197
O7 -0.00022 -0.00079 0.00118
O8 0.00025 -0.00076 -0.00067
O9 0.00086 -0.00014 0.00083
O10 -0.00169 0.00125 0.00110
O11 0.00024 -0.00146 -0.00037
O12 -0.00081 0.00159 0.00080
O13 -0.00187 -0.00046 -0.00009
O14 0.00001 0.00075 -0.00120
O15 0.00008 -0.00061 -0.00055
O16 0.00167 0.00025 -0.00034
O17 -0.00133 -0.00157 0.00020
O18 -0.00017 0.00170 0.00144
O19 0.00039 0.00071 0.00118
O20 0.00036 0.00093 -0.00105
O21 -0.00536 -0.00010 -0.00172
O22 0.00044 0.00001 -0.00013
O23 -0.00026 -0.00008 0.00061
O24 -0.00102 0.00038 0.00407
O25 -0.00034 -0.00160 0.00013
O26 -0.00048 0.00089 -0.00148
O27 -0.00133 0.00039 0.00253
O28 -0.00067 -0.00053 0.00072
O29 -0.09221 0.04638 0.05816
O30 -0.00077 -0.00158 -0.00111
K1 -0.00025 0.00008 0.00046
Zn1 0.00413 -0.00319 -0.00136
Zn2 -0.01426 0.00848 0.01040
Zn3 0.00326 0.00238 -0.00089
Zn4 0.00091 -0.00083 0.00072
Zn5 -0.00194 0.00016 0.00073
Zn6 -0.00123 0.00070 0.00087
Cs1 -0.00062 0.00064 0.00081
Cs2 -0.00067 -0.00028 0.00090
Au1 -0.00225 0.00103 -0.00094
Au2 0.00371 -0.00097 -0.00009
Au3 0.00123 0.00041 -0.00109

H12 moved by 0.00185 0.00283 -0.01461; energy -91862.331835
H1 0.00069 0.00147 -0.00031
H2 -0.00094 -0.00154 -0.00092
H3 -0.00182 -0.00063 0.00287
H4 0.00657 -0.00161 0.00301
H5 0.00177 -0.00040 0.00011
H6 -0.00061 0.00067 -0.00144
H7 0.00027 0.00023 0.00160
H8 0.00069 0.00069 0.00043
H9 0.00053 -0.00101 -0.00151
H10 -0.00034 0.00052 -0.00080
H11 0.00011 0.00141 0.00028
H12 -0.09515 0.04526 0.07337
N1 -0.00038 0.00073 -0.00081
N2 -0.00163 -0.00164 0.00015
N3 0.00104 0.00283 -0.00364
N4 -0.00045 -0.00060 0.00154
N5 -0.00939 0.00081 -0.00334
N6 0.00127 0.00216 -0.00258
O1 0.00101 0.00030 -0.00060
O2 0.00214 -0.00023 0.00001
O3 -0.00067 -0.00207 0.00129
O4 -0.00074 0.00385 -0.01375
O5 -0.00280 0.00243 -0.00092
O6 -0.00022 0.00041 0.00188
O7 -0.00011 -0.00078 0.00133
O8 0.00076 -0.00022 0.00047
O9 -0.00126 -0.00136 -0.00048
O10 0.00175 -0.00301 -0.00044
O11 0.00009 -0.00142 0.00013
O12 -0.00046 0.00112 0.00033
O13 0.00184 0.00172 -0.00218
O14 -0.00010 -0.00017 -0.00131
O15 -0.00005 -0.00080 -0.00018
O16 0.00198 0.00023 -0.00039
O17 -0.00093 -0.00097 0.00102
O18 -0.00019 0.00164 0.00168
O19 0.00015 0.00069 0.00228
O20 0.00043 0.00056 -0.00110
O21 0.00505 0.00005 0.00260
O22 0.00072 -0.00014 0.00036
O23 -0.00066 -0.00002 0.00118
O24 -0.00135 -0.00051 0.00186
O25 0.00077 0.00106 0.00296
O26 -0.00077 -0.00132 -0.00059
O27 0.00000 -0.00227 -0.00085
O28 -0.00057 -0.00093 0.00164
O29 0.08851 -0.04079 -0.05532
O30 0.00042 0.00050 -0.00137
K1 0.00003 -0.00158 0.00066
Zn1 -0.00644 0.00361 0.00334
Zn2 0.01502 -0.00802 -0.01126
Zn3 -0.00404 -0.00246 0.00314
Zn4 0.00077 0.00057 -0.00097
Zn5 -0.00051 -0.00137 0.00031
Zn6 -0.00085 0.00169 -0.00101
Cs1 -0.00094 0.00054 -0.00005
Cs2 -0.00033 0.00028 -0.00067
Au1 -0.00027 0.00074 -0.00112
Au2 0.00000 -0.00108 -0.00114
Au3 0.00056 0.00019 -0.00079

N1 moved by 0.01500 -0.00001 0.00000; energy -91862.327160
H1 -0.00860 -0.01693 0.03213
H2 -0.00035 -0.00095 -0.00028
H3 -0.00086 -0.00055 -0.00066
H4 0.00037 -0.00067 -0.00052
H5 -0.00090 -0.00297 -0.00044
H6 -0.00144 0.00029 -0.00004
H7 -0.00036 0.00029 0.00007
H8 -0.00278 0.00460 0.00087
H9 -0.00116 0.00459 -0.03084
H10 0.00123 -0.00066 -0.00006
H11 -0.00036 0.00031 -0.00071
H12 0.00106 -0.00018 -0.00056
N1 -0.69484 0.08542 0.31945
N2 -0.01128 -0.00176 0.01123
N3 0.00927 0.00836 0.00292
N4 0.00239 0.00424 0.00127
N5 0.00247 0.00052 -0.00243
N6 0.00152 0.00027 -0.00711
O1 0.00114 -0.00006 0.00139
O2 0.00270 -0.00287 -0.00072
O3 -0.00018 0.00433 0.00270
O4 -0.00062 0.00204 0.00038
O5 0.00096 -0.00133 0.00372
O6 0.00072 0.00131 0.00191
O7 0.00348 -0.00163 0.00121
O8 -0.00322 -0.00244 -0.00431
O9 -0.00045 -0.00094 0.00094
O10 -0.00056 -0.00075 0.00100
O11 0.20686 -0.11418 -0.06022
O12 0.00685 -0.00219 -0.00116
O13 -0.00146 -0.00005 0.00018
O14 -0.00134 -0.00070 0.00036
O15 0.18237 0.06563 -0.08324
O16 0.00533 0.00102 -0.00583
O17 -0.00538 -0.00419 -0.00036
O18 0.00061 -0.00031 0.00094
O19 -0.00128 0.00021 0.00079
O20 0.00204 0.00265 -0.00245
O21 -0.00137 0.00083 0.00101
O22 -0.00033 -0.00014 -0.00039
O23 0.29850 -0.03246 -0.17442
O24 -0.00152 0.00043 0.00550
O25 -0.00268 0.00040 0.00266
O26 -0.00037 -0.00064 -0.00069
O27 -0.00399 -0.00270 0.02390
O28 0.00389 0.01098 -0.01968
O29 0.00032 0.00160 0.00158
O30 -0.00120 -0.00113 0.00059
K1 0.00643 -0.00073 -0.01073
Zn1 -0.00156 0.00090 -0.00236
Zn2 0.00275 -0.00470 -0.00584
Zn3 0.00043 0.00004 -0.00106
Zn4 -0.00353 0.00172 -0.00562
Zn5 0.00657 0.00323 -0.00288
Zn6 0.00147 -0.00201 0.00274
Cs1 -0.00158 0.00353 0.00238
Cs2 0.00218 -0.00964 0.00536
Au1 -0.00098 0.00048 -0.00133
Au2 0.00160 -0.00065 -0.00135
Au3 0.00103 0.00089 -0.00092

N1 moved by -0.01500 0.00001 0.00000; energy -91862.327099
H1 0.00993 0.01969 -0.03237
H2 -0.00150 -0.00199 -0.00146
H3 -0.00197 -0.00084 0.00330
H4 0.00042 -0.00073 0.00150
H5 0.00390 0.00243 0.00056
H6 0.00043 0.00107 -0.00271
H7 -0.00052 0.00011 0.00147
H8 0.00396 -0.00336 0.00027
H9 0.00199 -0.00518 0.02760
H10 -0.00133 0.00060 -0.00110
H11 -0.00074 0.00105 0.00073
H12 0.00058 0.00046 0.00003
N1 0.70953 -0.07888 -0.34116
N2 0.00884 -0.00237 -0.01135
N3 -0.00658 -0.00186 -0.00826
N4 -0.00297 -0.00518 0.00173
N5 -0.00149 -0.00104 -0.00195
N6 -0.00029 0.00036 -0.00018
O1 0.00209 -0.00027 -0.00160
O2 0.00117 0.00233 0.00027
O3 0.00077 -0.00782 -0.00111
O4 -0.00068 0.00171 -0.00232
O5 0.00020 0.00013 -0.00399
O6 -0.00180 0.00024 0.00194
O7 -0.00375 -0.00005 0.00134
O8 0.00419 0.00150 0.00406
O9 0.00003 -0.00060 -0.00059
O10 0.00066 -0.00097 -0.00033
O11 -0.20407 0.10061 0.05616
O12 -0.00823 0.00495 0.00236
O13 0.00150 0.00142 -0.00250
O14 0.00124 0.00126 -0.00285
O15 -0.18355 -0.06509 0.07991
O16 -0.00179 -0.00057 0.00524
O17 0.00318 0.00168 0.00155
O18 -0.00092 0.00359 0.00219
O19 0.00188 0.00121 0.00262
O20 -0.00128 -0.00126 0.00035
O21 0.00116 -0.00085 -0.00011
O22 0.00150 -0.00004 0.00060
O23 -0.31659 0.03586 0.20352
O24 -0.00086 -0.00057 0.00041
O25 0.00304 -0.00098 0.00037
O26 -0.00087 0.00021 -0.00135
O27 0.00258 0.00074 -0.02170
O28 -0.00516 -0.01268 0.02226
O29 0.00142 0.00085 -0.00316
O30 0.00084 0.00008 -0.00306
K1 -0.00672 -0.00079 0.01176
Zn1 -0.00070 -0.00033 0.00451
Zn2 -0.00229 0.00532 0.00542
Zn3 -0.00127 -0.00020 0.00322
Zn4 0.00516 -0.00199 0.00533
Zn5 -0.00894 -0.00439 0.00397
Zn6 -0.00360 0.00437 -0.00288
Cs1 0.00004 -0.00240 -0.00167
Cs2 -0.00313 0.00978 -0.00519
Au1 -0.00152 0.00130 -0.00074
Au2 0.00214 -0.00137 0.00006
Au3 0.00076 -0.00030 -0.00095

N1 moved by -0.00568 0.01388 -0.00001; energy -91862.324466
H1 0.00880 0.05271 -0.04995
H2 -0.00034 0.00039 -0.00046
H3 -0.00163 -0.00076 0.00208
H4 0.00064 -0.00049 0.00080
H5 0.00140 0.00187 0.00311
H6 -0.00016 -0.00062 -0.00066
H7 -0.00016 0.00078 0.00011
H8 0.01004 -0.00221 -0.00345
H9 0.00315 -0.00278 0.01469
H10 -0.00005 -0.00022 -0.00026
H11 -0.00106 0.00124 0.00040
H12 0.00052 0.00044 -0.00015
N1 0.32525 -1.00298 0.02942
N2 0.00328 -0.01244 -0.00772
N3 -0.00899 -0.00514 -0.01143
N4 0.00789 0.00195 0.00252
N5 -0.00692 0.00634 -0.00270
N6 0.00201 0.00406 -0.00510
O1 0.00199 -0.00038 -0.00069
O2 -0.00212 -0.00028 0.00259
O3 0.00260 -0.00670 -0.00140
O4 -0.00069 0.00128 -0.00107
O5 -0.00043 -0.00014 0.00059
O6 -0.00110 0.00127 0.00144
O7 -0.00449 -0.00134 -0.00169
O8 0.00755 0.00041 0.00642
O9 -0.00047 -0.00350 0.00018
O10 0.00270 -0.00608 0.00143
O11 -0.17519 0.38272 0.05676
O12 -0.00490 0.00612 0.00056
O13 0.00032 -0.00122 -0.00211
O14 -0.00099 -0.00116 0.00030
O15 0.00044 0.39745 -0.15590
O16 0.00009 0.00268 0.00443
O17 0.00437 0.00379 0.00159
O18 -0.00340 0.00195 -0.00052
O19 0.00204 0.00115 0.00454
O20 0.00094 0.00610 0.00051
O21 0.00486 -0.00270 -0.00121
O22 -0.00184 -0.00091 0.00144
O23 -0.14836 0.18799 0.08492
O24 -0.00164 -0.00078 0.00305
O25 0.00119 -0.00006 0.00131
O26 -0.00051 0.00027 0.00174
O27 0.00033 0.00008 -0.01229
O28 -0.00643 -0.02828 0.03335
O29 0.00124 0.00048 -0.00124
O30 0.00064 0.00024 -0.00066
K1 -0.00222 -0.01116 0.00810
Zn1 -0.00139 0.00108 -0.00121
Zn2 -0.00103 0.00255 0.00142
Zn3 -0.00058 0.00011 0.00124
Zn4 0.00349 -0.00269 -0.00001
Zn5 -0.00620 -0.00403 0.00072
Zn6 -0.00840 0.00797 -0.00826
Cs1 0.00599 0.00562 0.00189
Cs2 -0.01329 0.01728 -0.00041
Au1 -0.00134 0.00116 -0.00083
Au2 0.00188 -0.00036 -0.00141
Au3 0.00068 -0.00015 -0.00090

N1 moved by 0.00568 -0.01388 0.00001; energy -91862.324220
H1 -0.00751 -0.05099 0.05061
H2 -0.00152 -0.00334 -0.00130
H3 -0.00119 -0.00062 0.00053
H4 0.00016 -0.00091 0.00018
H5 0.00164 -0.00239 -0.00297
H6 -0.00085 0.00200 -0.00214
H7 -0.00070 -0.00038 0.00143
H8 -0.00909 0.00351 0.00465
H9 -0.00231 0.00212 -0.01785
H10 -0.00005 0.00015 -0.00092
H11 -0.00003 0.00012 -0.00038
H12 0.00111 -0.00016 -0.00039
N1 -0.35803 1.03899 -0.00455
N2 -0.00603 0.00818 0.00795
N3 0.01188 0.01172 0.00607
N4 -0.00842 -0.00333 0.00060
N5 0.00795 -0.00676 -0.00170
N6 -0.00081 -0.00348 -0.00219
O1 0.00123 0.00005 0.00049
O2 0.00609 -0.00029 -0.00305
O3 -0.00203 0.00320 0.00293
O4 -0.00061 0.00248 -0.00086
O5 0.00159 -0.00106 -0.00084
O6 0.00000 0.00027 0.00245
O7 0.00420 -0.00011 0.00421
O8 -0.00667 -0.00140 -0.00670
O9 0.00008 0.00201 0.00018
O10 -0.00261 0.00430 -0.00072
O11 0.20246 -0.44401 -0.06981
O12 0.00366 -0.00345 0.00057
O13 -0.00032 0.00252 -0.00020
O14 0.00091 0.00173 -0.00281
O15 0.00878 -0.37453 0.13629
O16 0.00357 -0.00217 -0.00525
O17 -0.00670 -0.00638 -0.00039
O18 0.00297 0.00145 0.00360
O19 -0.00154 0.00024 -0.00107
O20 -0.00012 -0.00456 -0.00266
O21 -0.00513 0.00267 0.00214
O22 0.00307 0.00083 -0.00126
O23 0.14293 -0.18809 -0.07750
O24 -0.00073 0.00066 0.00287
O25 -0.00083 -0.00048 0.00178
O26 -0.00074 -0.00071 -0.00382
O27 -0.00168 -0.00199 0.01434
O28 0.00529 0.02690 -0.03125
O29 0.00050 0.00197 -0.00032
O30 -0.00099 -0.00130 -0.00179
K1 0.00206 0.00971 -0.00711
Zn1 -0.00090 -0.00052 0.00334
Zn2 0.00145 -0.00196 -0.00183
Zn3 -0.00025 -0.00027 0.00088
Zn4 -0.00185 0.00245 -0.00030
Zn5 0.00384 0.00292 0.00023
Zn6 0.00645 -0.00561 0.00823
Cs1 -0.00758 -0.00443 -0.00113
Cs2 0.01218 -0.01718 0.00060
Au1 -0.00115 0.00060 -0.00124
Au2 0.00185 -0.00167 0.00012
Au3 0.00112 0.00076 -0.00098

N1 moved by -0.00185 -0.00283 0.01461; energy -91862.324851
H1 0.01429 -0.00286 -0.02291
H2 -0.00159 -0.00240 -0.00149
H3 -0.00207 -0.00087 0.00392
H4 0.00019 -0.00078 0.00199
H5 0.00403 0.00296 -0.00008
H6 0.00102 0.00161 -0.00135
H7 -0.00062 -0.00034 0.00218
H8 0.00036 -0.00419 0.00273
H9 -0.00389 -0.00275 0.02594
H10 -0.00166 0.00099 -0.00090
H11 -0.00047 0.00089 0.00085
H12 0.00077 0.00041 0.00018
N1 0.40340 0.32172 -0.92005
N2 0.01183 -0.00362 0.00121
N3 -0.00479 -0.00185 -0.00831
N4 -0.00402 0.00197 -0.00017
N5 0.00251 -0.00494 -0.00166
N6 -0.00152 -0.00232 0.00279
O1 0.00213 -0.00038 -0.00214
O2 0.00258 0.00308 -0.00189
O3 0.00015 -0.00732 -0.00126
O4 -0.00071 0.00196 -0.00331
O5 0.00105 0.00043 -0.00607
O6 -0.00178 -0.00012 0.00066
O7 -0.00003 -0.00213 0.00676
O8 0.00418 0.00191 0.00424
O9 0.00044 0.00126 -0.00105
O10 -0.00081 0.00182 -0.00125
O11 -0.05556 -0.03083 0.18068
O12 -0.00829 0.00406 0.00005
O13 0.00163 0.00231 -0.00253
O14 0.00258 0.00280 -0.00481
O15 -0.11209 -0.26315 0.32968
O16 0.00038 -0.00030 0.00390
O17 0.00336 0.00163 0.00163
O18 0.00132 -0.00026 0.00368
O19 0.00108 0.00176 0.00216
O20 -0.00146 -0.00063 -0.00227
O21 -0.00194 0.00031 0.00099
O22 -0.00021 -0.00189 0.00097
O23 -0.24038 -0.01515 0.38462
O24 -0.00057 -0.00024 -0.00118
O25 0.00336 -0.00119 -0.00132
O26 -0.00092 -0.00009 -0.00340
O27 0.00350 -0.00098 -0.01598
O28 -0.00655 -0.00416 0.01623
O29 0.00137 0.00149 -0.00439
O30 0.00046 -0.00001 -0.00519
K1 -0.01011 0.00524 0.01218
Zn1 -0.00106 -0.00194 0.00856
Zn2 -0.00199 0.00512 0.00736
Zn3 -0.00128 -0.00068 0.00516
Zn4 0.00417 -0.00141 0.00802
Zn5 -0.00890 -0.00430 0.00759
Zn6 -0.00068 0.00186 0.00086
Cs1 -0.00239 -0.00361 -0.00399
Cs2 0.00478 0.00057 -0.00880
Au1 -0.00184 0.00173 -0.00038
Au2 0.00232 -0.00210 0.00122
Au3 0.00093 -0.00014 -0.00089

N1 moved by 0.00185 0.00283 -0.01461; energy -91862.324897
H1 -0.01295 0.00529 0.02252
H2 -0.00028 -0.00054 -0.00029
H3 -0.00076 -0.00052 -0.00127
H4 0.00060 -0.00062 -0.00100
H5 -0.00099 -0.00344 0.00018
H6 -0.00199 -0.00023 -0.00147
H7 -0.00024 0.00076 -0.00065
H8 0.00079 0.00539 -0.00161
H9 0.00481 0.00201 -0.02852
H10 0.00156 -0.00107 -0.00030
H11 -0.00062 0.00047 -0.00083
H12 0.00085 -0.00012 -0.00071
N1 -0.38351 -0.35940 0.90786
N2 -0.01474 -0.00060 -0.00097
N3 0.00749 0.00829 0.00269
N4 0.00347 -0.00311 0.00327
N5 -0.00158 0.00450 -0.00272
N6 0.00273 0.00297 -0.01001
O1 0.00110 0.00005 0.00192
O2 0.00135 -0.00361 0.00150
O3 0.00043 0.00373 0.00288
O4 -0.00059 0.00180 0.00137
O5 0.00009 -0.00164 0.00581
O6 0.00064 0.00165 0.00322
O7 -0.00030 0.00055 -0.00420
O8 -0.00312 -0.00288 -0.00434
O9 -0.00085 -0.00280 0.00137
O10 0.00093 -0.00362 0.00191
O11 0.05620 0.02778 -0.18089
O12 0.00717 -0.00140 0.00106
O13 -0.00161 -0.00098 0.00019
O14 -0.00268 -0.00224 0.00227
O15 0.12508 0.29783 -0.35208
O16 0.00329 0.00080 -0.00471
O17 -0.00559 -0.00415 -0.00038
O18 -0.00169 0.00361 -0.00055
O19 -0.00058 -0.00037 0.00141
O20 0.00230 0.00218 0.00010
O21 0.00174 -0.00035 -0.00011
O22 0.00139 0.00175 -0.00076
O23 0.20491 0.01852 -0.34994
O24 -0.00180 0.00009 0.00704
O25 -0.00296 0.00062 0.00445
O26 -0.00035 -0.00032 0.00136
O27 -0.00484 -0.00091 0.01762
O28 0.00528 0.00264 -0.01363
O29 0.00039 0.00094 0.00280
O30 -0.00077 -0.00104 0.00274
K1 0.01005 -0.00686 -0.01109
Zn1 -0.00127 0.00253 -0.00644
Zn2 0.00234 -0.00435 -0.00774
Zn3 0.00044 0.00052 -0.00303
Zn4 -0.00239 0.00111 -0.00824
Zn5 0.00633 0.00311 -0.00669
Zn6 -0.00136 0.00054 -0.00106
Cs1 0.00086 0.00481 0.00479
Cs2 -0.00582 -0.00051 0.00905
Au1 -0.00066 0.00004 -0.00168
Au2 0.00141 0.00008 -0.00252
Au3 0.00087 0.00072 -0.00098

N2 moved by 0.01500 -0.00001 0.00000; energy -91862.326414
H1 0.00034 0.00050 0.00016
H2 -0.00125 -0.00176 -0.00177
H3 -0.00219 -0.00046 0.00400
H4 0.00075 -0.00418 0.00032
H5 0.00160 -0.00024 -0.00060
H6 -0.00054 0.00085 -0.00267
H7 -0.00082 0.00070 0.00172
H8 0.00142 0.00079 -0.00050
H9 0.00049 -0.00042 -0.00238
H10 -0.00011 -0.00023 -0.00153
H11 -0.00092 0.00035 0.00017
H12 0.00177 -0.00047 0.00005
N1 -0.01075 0.00161 0.01224
N2 -0.79711 0.13540 0.39983
N3 0.00479 0.00390 -0.00702
N4 0.00199 0.00043 0.00111
N5 0.00427 -0.00032 -0.00367
N6 -0.00349 -0.00847 0.00481
O1 0.00304 0.00143 -0.00112
O2 0.00206 -0.00087 0.00185
O3 0.00041 -0.00188 0.00288
O4 -0.00079 0.00413 -0.00036
O5 -0.00200 -0.00465 0.00126
O6 -0.00074 0.00080 0.00291
O7 -0.00077 -0.00179 0.00201
O8 0.00008 0.00015 0.00175
O9 0.00254 0.00297 -0.00106
O10 0.00022 -0.00011 0.00065
O11 0.00028 -0.00243 -0.00464
O12 0.33376 -0.18292 -0.15349
O13 -0.00216 -0.00090 -0.00271
O14 -0.00021 0.00506 -0.00705
O15 0.00387 -0.00003 -0.00299
O16 0.30386 0.05919 -0.20984
O17 -0.00264 -0.00236 0.00244
O18 -0.00085 0.00194 0.00238
O19 -0.00150 -0.00010 0.00527
O20 0.15502 -0.02809 -0.03549
O21 -0.00276 0.00079 0.00067
O22 -0.00069 -0.00050 0.00161
O23 0.00849 0.00031 -0.00300
O24 -0.00037 0.00050 -0.00087
O25 -0.00016 -0.00039 0.00354
O26 -0.00018 0.00017 0.00064
O27 -0.00048 -0.00119 0.00248
O28 -0.00090 0.00014 0.00279
O29 0.00127 0.00187 -0.00330
O30 -0.00005 -0.00395 -0.00144
K1 0.01313 -0.00136 0.00322
Zn1 -0.00534 0.02412 -0.00138
Zn2 -0.00005 0.00096 -0.00129
Zn3 -0.00133 -0.00014 0.00130
Zn4 0.00175 0.00044 -0.00261
Zn5 -0.00145 -0.00023 -0.00302
Zn6 -0.00103 0.00090 -0.00326
Cs1 -0.00306 0.00580 0.00131
Cs2 -0.00238 -0.00697 -0.00391
Au1 -0.00116 0.00004 -0.00140
Au2 0.00185 -0.00054 -0.00223
Au3 0.00116 0.00170 0.00123

N2 moved by -0.01500 0.00001 0.00000; energy -91862.326482
H1 0.00096 0.00202 -0.00016
H2 -0.00061 -0.00118 0.00001
H3 -0.00063 -0.00093 -0.00139
H4 0.00004 0.00282 0.00066
H5 0.00141 -0.00027 0.00072
H6 -0.00045 0.00052 -0.00011
H7 -0.00005 -0.00028 -0.00018
H8 -0.00026 0.00045 0.00164
H9 0.00036 -0.00033 -0.00047
H10 0.00001 0.00016 0.00035
H11 -0.00017 0.00101 -0.00016
H12 -0.00014 0.00073 -0.00058
N1 0.00937 -0.00023 -0.01283
N2 0.78888 -0.11131 -0.40552
N3 -0.00202 0.00262 0.00160
N4 -0.00252 -0.00156 0.00193
N5 -0.00337 -0.00025 -0.00067
N6 0.00484 0.00928 -0.01222
O1 0.00016 -0.00178 0.00092
O2 0.00184 0.00032 -0.00229
O3 0.00019 -0.00165 -0.00128
O4 -0.00052 -0.00039 -0.00159
O5 0.00316 0.00338 -0.00145
O6 -0.00038 0.00073 0.00097
O7 0.00043 0.00021 0.00050
O8 0.00092 -0.00113 -0.00196
O9 -0.00303 -0.00455 0.00141
O10 -0.00010 -0.00160 0.00003
O11 0.00005 -0.00042 0.00431
O12 -0.31792 0.16344 0.13602
O13 0.00222 0.00231 0.00039
O14 0.00010 -0.00464 0.00466
O15 -0.00377 -0.00132 0.00217
O16 -0.31202 -0.06575 0.23321
O17 0.00037 -0.00019 -0.00124
O18 0.00049 0.00140 0.00074
O19 0.00204 0.00149 -0.00180
O20 -0.15396 0.03045 0.03348
O21 0.00257 -0.00077 0.00023
O22 0.00184 0.00036 -0.00139
O23 -0.00928 -0.00039 0.00469
O24 -0.00203 -0.00065 0.00682
O25 0.00054 -0.00017 -0.00048
O26 -0.00108 -0.00058 -0.00267
O27 -0.00083 -0.00069 -0.00077
O28 -0.00034 -0.00158 -0.00044
O29 0.00053 0.00063 0.00165
O30 -0.00034 0.00290 -0.00124
K1 -0.01322 -0.00018 -0.00206
Zn1 0.00259 -0.02347 0.00356
Zn2 0.00044 -0.00027 0.00092
Zn3 0.00055 -0.00003 0.00085
Zn4 -0.00005 -0.00072 0.00229
Zn5 -0.00103 -0.00094 0.00407
Zn6 -0.00104 0.00146 0.00310
Cs1 0.00150 -0.00464 -0.00052
Cs2 0.00144 0.00696 0.00410
Au1 -0.00133 0.00175 -0.00066
Au2 0.00188 -0.00148 0.00095
Au3 0.00078 -0.00107 -0.00284

N2 moved by -0.00568 0.01388 -0.00001; energy -91862.324863
H1 0.00080 0.00360 -0.00227
H2 -0.00092 -0.00131 -0.00095
H3 0.00036 0.00008 0.00119
H4 -0.00016 0.00383 0.00070
H5 0.00200 -0.00043 0.00017
H6 -0.00047 0.00071 -0.00183
H7 0.00117 0.00086 0.00000
H8 0.00055 0.00047 0.00047
H9 0.00037 -0.00026 -0.00271
H10 -0.00039 -0.00007 -0.00059
H11 -0.00039 0.00105 0.00009
H12 -0.00118 0.00235 -0.00063
N1 0.00339 -0.00968 -0.00853
N2 0.39695 -0.92250 -0.04597
N3 0.00152 0.00347 -0.00332
N4 -0.00144 -0.00113 0.00175
N5 0.00044 0.01477 -0.00517
N6 -0.00387 0.00921 0.00204
O1 0.00054 -0.00123 -0.00056
O2 0.00156 0.00049 0.00040
O3 -0.00059 -0.00221 0.00008
O4 0.00033 -0.00232 -0.00072
O5 -0.00467 0.00667 0.00278
O6 0.00001 0.00047 0.00272
O7 0.00032 -0.00023 0.00163
O8 0.00047 -0.00096 -0.00002
O9 0.00160 -0.00487 -0.00027
O10 -0.00089 -0.01117 -0.00088
O11 -0.00003 0.00473 0.00589
O12 -0.26447 0.37204 0.13004
O13 -0.00308 -0.00689 0.00114
O14 0.00088 -0.00105 -0.00121
O15 -0.00119 0.00352 0.00102
O16 -0.05534 0.17762 -0.01436
O17 -0.00133 -0.00125 0.00112
O18 0.00005 0.00136 0.00174
O19 0.00024 0.00088 0.00190
O20 -0.09353 0.36234 -0.05015
O21 0.00003 -0.00433 0.00048
O22 0.00159 -0.00001 -0.00016
O23 -0.00357 0.00148 0.00319
O24 0.00258 -0.00473 0.00011
O25 0.00088 -0.00126 0.00275
O26 -0.00123 0.00018 -0.00137
O27 -0.00161 -0.00060 0.00226
O28 -0.00030 -0.00289 0.00189
O29 -0.00137 -0.00381 0.00634
O30 0.00337 0.00711 0.01406
K1 -0.01199 -0.00286 -0.00040
Zn1 0.03159 -0.00734 -0.04374
Zn2 0.00151 0.00016 -0.00321
Zn3 -0.00291 0.00368 -0.00389
Zn4 0.00091 -0.00170 -0.00136
Zn5 -0.00037 -0.00171 -0.00304
Zn6 -0.00082 0.00268 0.00077
Cs1 0.00286 0.00991 -0.00514
Cs2 -0.00245 0.00638 0.01363
Au1 -0.00137 0.00220 -0.00068
Au2 0.00172 -0.00061 -0.00020
Au3 0.00133 -0.00492 0.00098

N2 moved by 0.00568 -0.01388 0.00001; energy -91862.324923
H1 0.00051 -0.00104 0.00224
H2 -0.00094 -0.00163 -0.00080
H3 -0.00319 -0.00146 0.00144
H4 0.00097 -0.00526 0.00024
H5 0.00101 -0.00008 -0.00005
H6 -0.00052 0.00066 -0.00096
H7 -0.00204 -0.00044 0.00155
H8 0.00061 0.00077 0.00066
H9 0.00048 -0.00048 -0.00017
H10 0.00029 0.00000 -0.00059
H11 -0.00070 0.00031 -0.00007
H12 0.00282 -0.00208 0.00011
N1 -0.00477 0.01141 0.00772
N2 -0.43162 0.90162 0.08799
N3 0.00125 0.00306 -0.00214
N4 0.00089 -0.00006 0.00129
N5 0.00060 -0.01517 0.00076
N6 0.00498 -0.00867 -0.00938
O1 0.00266 0.00086 0.00035
O2 0.00235 -0.00105 -0.00084
O3 0.00118 -0.00132 0.00150
O4 -0.00163 0.00607 -0.00118
O5 0.00589 -0.00788 -0.00307
O6 -0.00112 0.00106 0.00116
O7 -0.00064 -0.00133 0.00089
O8 0.00054 -0.00004 -0.00018
O9 -0.00198 0.00348 0.00065
O10 0.00098 0.00938 0.00159
O11 0.00034 -0.00773 -0.00624
O12 0.29716 -0.39989 -0.15426
O13 0.00307 0.00816 -0.00345
O14 -0.00096 0.00164 -0.00129
O15 0.00123 -0.00500 -0.00173
O16 0.06029 -0.17636 0.01187
O17 -0.00093 -0.00132 0.00011
O18 -0.00041 0.00200 0.00138
O19 0.00028 0.00052 0.00158
O20 0.09073 -0.31488 0.03334
O21 -0.00031 0.00430 0.00045
O22 -0.00042 -0.00011 0.00038
O23 0.00271 -0.00159 -0.00141
O24 -0.00493 0.00460 0.00584
O25 -0.00050 0.00070 0.00032
O26 -0.00003 -0.00060 -0.00068
O27 0.00028 -0.00127 -0.00053
O28 -0.00095 0.00141 0.00046
O29 0.00315 0.00628 -0.00796
O30 -0.00372 -0.00809 -0.01657
K1 0.01193 0.00139 0.00157
Zn1 -0.03372 0.00816 0.04554
Zn2 -0.00110 0.00052 0.00282
Zn3 0.00210 -0.00385 0.00602
Zn4 0.00078 0.00141 0.00107
Zn5 -0.00210 0.00052 0.00403
Zn6 -0.00124 -0.00029 -0.00092
Cs1 -0.00452 -0.00869 0.00597
Cs2 0.00149 -0.00637 -0.01329
Au1 -0.00114 -0.00041 -0.00138
Au2 0.00201 -0.00138 -0.00109
Au3 0.00053 0.00550 -0.00269

N2 moved by -0.00185 -0.00283 0.01461; energy -91862.324796
H1 0.00067 -0.00071 0.00268
H2 -0.00044 -0.00099 0.00055
H3 -0.00103 -0.00098 -0.00139
H4 0.00037 0.00105 0.00076
H5 0.00103 0.00002 0.00119
H6 -0.00040 0.00038 0.00109
H7 -0.00086 -0.00066 -0.00031
H8 -0.00115 0.00042 0.00240
H9 0.00034 -0.00054 0.00203
H10 0.00025 0.00018 0.00079
H11 -0.00009 0.00081 -0.00005
H12 0.00092 -0.00023 -0.00034
N1 0.01173 -0.00106 0.00040
N2 0.48150 0.25468 -0.93801
N3 -0.00310 0.00253 0.00443
N4 -0.00223 -0.00079 0.00180
N5 -0.00510 -0.01019 0.00210
N6 0.00897 0.00449 -0.01827
O1 0.00073 -0.00153 0.00067
O2 0.00240 0.00033 -0.00415
O3 0.00072 -0.00149 -0.00218
O4 -0.00112 0.00139 -0.00205
O5 0.00824 0.00064 -0.00430
O6 -0.00057 0.00081 -0.00040
O7 0.00007 -0.00021 -0.00036
O8 0.00084 -0.00120 -0.00314
O9 -0.00444 -0.00275 0.00248
O10 0.00207 0.00538 0.00188
O11 -0.00101 -0.00032 0.00017
O12 -0.14533 0.05052 0.23564
O13 0.00497 0.00758 -0.00057
O14 -0.00078 -0.00489 0.00678
O15 -0.00143 0.00017 0.00217
O16 -0.29017 -0.16094 0.47839
O17 0.00082 0.00005 -0.00247
O18 0.00058 0.00117 0.00016
O19 0.00260 0.00173 -0.00354
O20 -0.04082 -0.12065 0.18292
O21 0.00344 0.00196 0.00078
O22 0.00145 0.00033 -0.00168
O23 -0.00820 -0.00017 0.00054
O24 -0.00376 0.00258 0.00991
O25 0.00034 0.00028 -0.00228
O26 -0.00074 -0.00093 -0.00367
O27 -0.00028 -0.00083 -0.00352
O28 -0.00017 0.00047 -0.00275
O29 0.00134 0.00357 -0.00270
O30 -0.00319 -0.00002 -0.00974
K1 -0.00863 -0.00010 -0.00447
Zn1 -0.01643 -0.03109 0.03642
Zn2 -0.00030 -0.00009 0.00411
Zn3 0.00202 -0.00237 0.00400
Zn4 -0.00032 -0.00003 0.00503
Zn5 -0.00184 -0.00074 0.00812
Zn6 -0.00086 0.00052 0.00458
Cs1 -0.00028 -0.01228 0.00123
Cs2 0.00074 0.01132 0.00027
Au1 -0.00168 0.00164 -0.00047
Au2 0.00199 -0.00204 0.00158
Au3 0.00559 0.00382 0.00475

N2 moved by 0.00185 0.00283 -0.01461; energy -91862.324990
H1 0.00063 0.00324 -0.00270
H2 -0.00142 -0.00195 -0.00229
H3 -0.00181 -0.00040 0.00407
H4 0.00043 -0.00242 0.00026
H5 0.00198 -0.00053 -0.00106
H6 -0.00060 0.00099 -0.00386
H7 -0.00002 0.00106 0.00187
H8 0.00230 0.00082 -0.00126
H9 0.00051 -0.00020 -0.00486
H10 -0.00036 -0.00025 -0.00197
H11 -0.00101 0.00054 0.00008
H12 0.00071 0.00050 -0.00018
N1 -0.01264 0.00250 -0.00140
N2 -0.45317 -0.24654 0.90070
N3 0.00577 0.00393 -0.00989
N4 0.00168 -0.00037 0.00124
N5 0.00602 0.00966 -0.00646
N6 -0.00770 -0.00384 0.01097
O1 0.00250 0.00121 -0.00091
O2 0.00150 -0.00086 0.00369
O3 -0.00013 -0.00204 0.00375
O4 -0.00019 0.00236 0.00005
O5 -0.00706 -0.00185 0.00393
O6 -0.00054 0.00073 0.00425
O7 -0.00040 -0.00136 0.00286
O8 0.00020 0.00023 0.00296
O9 0.00398 0.00123 -0.00212
O10 -0.00190 -0.00710 -0.00115
O11 0.00129 -0.00254 -0.00037
O12 0.15370 -0.05592 -0.23802
O13 -0.00490 -0.00622 -0.00178
O14 0.00069 0.00544 -0.00926
O15 0.00140 -0.00159 -0.00281
O16 0.25251 0.14254 -0.43433
O17 -0.00301 -0.00256 0.00367
O18 -0.00093 0.00218 0.00295
O19 -0.00203 -0.00031 0.00699
O20 0.04181 0.13599 -0.18875
O21 -0.00363 -0.00198 0.00016
O22 -0.00028 -0.00046 0.00190
O23 0.00704 0.00007 0.00130
O24 0.00139 -0.00271 -0.00401
O25 0.00004 -0.00087 0.00532
O26 -0.00051 0.00051 0.00158
O27 -0.00106 -0.00105 0.00519
O28 -0.00109 -0.00193 0.00508
O29 0.00043 -0.00107 0.00101
O30 0.00290 -0.00103 0.00735
K1 0.00835 -0.00141 0.00557
Zn1 0.01450 0.03239 -0.03443
Zn2 0.00071 0.00079 -0.00443
Zn3 -0.00288 0.00225 -0.00179
Zn4 0.00202 -0.00025 -0.00524
Zn5 -0.00061 -0.00044 -0.00708
Zn6 -0.00121 0.00184 -0.00470
Cs1 -0.00132 0.01331 -0.00053
Cs2 -0.00168 -0.01118 -0.00016
Au1 -0.00082 0.00014 -0.00158
Au2 0.00175 0.00001 -0.00282
Au3 -0.00384 -0.00326 -0.00658

N3 moved by 0.01500 -0.00001 0.00000; energy -91862.325421
H1 0.00511 0.00066 0.00173
H2 -0.00058 -0.01048 0.00218
H3 -0.00140 -0.00070 0.00163
H4 -0.00002 -0.00060 0.00062
H5 -0.00016 0.00186 -0.00006
H6 -0.00015 -0.00228 -0.00178
H7 -0.00067 0.00036 0.00086
H8 0.00845 0.00045 -0.00346
H9 0.00218 -0.00012 -0.00188
H10 -0.00135 0.00550 0.00057
H11 -0.00038 0.00094 -0.00043
H12 0.00140 0.00029 0.00018
N1 0.00729 -0.00724 -0.00731
N2 0.00209 -0.00053 -0.00377
N3 -0.93785 -0.35116 -0.02831
N4 -0.00883 -0.00218 0.00441
N5 -0.00145 0.00060 -0.00009
N6 0.00062 -0.00054 -0.00524
O1 0.00199 -0.00029 -0.00014
O2 -0.00804 0.01389 -0.01025
O3 -0.00202 -0.01112 0.00418
O4 -0.00003 0.00218 -0.00310
O5 0.00010 -0.00046 -0.00024
O6 -0.00066 0.00325 0.00308
O7 0.00358 0.00126 -0.00042
O8 0.26266 0.11564 0.14557
O9 -0.00075 0.00024 0.00073
O10 0.00066 -0.00096 -0.00021
O11 -0.00536 0.00399 -0.00041
O12 -0.00237 0.00210 0.00251
O13 0.00080 0.00045 -0.00153
O14 -0.00019 0.00051 -0.00056
O15 -0.00093 0.00053 0.00101
O16 -0.00007 -0.00118 0.00218
O17 0.43294 0.19602 -0.05262
O18 0.00425 0.00183 0.00171
O19 0.20347 0.03408 -0.07282
O20 -0.00033 -0.00122 -0.00007
O21 0.00129 -0.00063 -0.00090
O22 0.00687 -0.00017 -0.00107
O23 -0.00632 0.00067 0.00526
O24 -0.00089 0.00035 0.00406
O25 -0.00033 -0.01251 -0.00957
O26 -0.00235 0.00082 0.00039
O27 -0.00556 -0.00249 -0.00102
O28 -0.01128 -0.00137 0.00255
O29 -0.00020 0.00093 -0.00228
O30 0.00213 0.00214 -0.00328
K1 0.00020 -0.00229 0.00198
Zn1 -0.00046 0.00040 0.00150
Zn2 0.00593 0.00558 -0.00043
Zn3 -0.00404 -0.00298 0.00324
Zn4 0.00371 -0.00168 -0.00040
Zn5 0.01730 0.00357 0.04755
Zn6 0.02567 0.01832 -0.02285
Cs1 0.00118 -0.00564 -0.00715
Cs2 0.00327 0.00507 0.00099
Au1 -0.00154 0.00093 -0.00096
Au2 0.00167 -0.00275 0.00417
Au3 -0.00030 -0.00188 -0.00025

N3 moved by -0.01500 0.00001 0.00000; energy -91862.325563
H1 -0.00387 0.00192 -0.00179
H2 -0.00137 0.00742 -0.00393
H3 -0.00143 -0.00069 0.00100
H4 0.00081 -0.00080 0.00037
H5 0.00317 -0.00232 0.00017
H6 -0.00082 0.00364 -0.00102
H7 -0.00020 0.00005 0.00067
H8 -0.00729 0.00079 0.00463
H9 -0.00133 -0.00061 -0.00097
H10 0.00124 -0.00558 -0.00180
H11 -0.00070 0.00042 0.00044
H12 0.00024 -0.00001 -0.00071
N1 -0.00855 0.00883 0.00639
N2 -0.00473 -0.00361 0.00387
N3 0.90406 0.33782 0.03113
N4 0.00824 0.00101 -0.00136
N5 0.00243 -0.00105 -0.00427
N6 0.00058 0.00112 -0.00204
O1 0.00123 -0.00005 -0.00006
O2 0.01194 -0.01423 0.00963
O3 0.00254 0.00746 -0.00256
O4 -0.00126 0.00157 0.00116
O5 0.00105 -0.00073 -0.00003
O6 -0.00047 -0.00169 0.00081
O7 -0.00394 -0.00284 0.00293
O8 -0.26582 -0.12609 -0.15798
O9 0.00033 -0.00173 -0.00038
O10 -0.00055 -0.00079 0.00088
O11 0.00573 -0.00697 0.00020
O12 0.00111 0.00060 -0.00136
O13 -0.00078 0.00086 -0.00079
O14 0.00009 0.00007 -0.00196
O15 0.00094 -0.00201 -0.00170
O16 0.00370 0.00164 -0.00287
O17 -0.39166 -0.16705 0.04767
O18 -0.00455 0.00149 0.00142
O19 -0.20613 -0.03455 0.08542
O20 0.00112 0.00267 -0.00208
O21 -0.00151 0.00059 0.00179
O22 -0.00565 0.00005 0.00130
O23 0.00537 -0.00081 -0.00345
O24 -0.00148 -0.00047 0.00186
O25 0.00073 0.01191 0.01264
O26 0.00098 -0.00124 -0.00240
O27 0.00420 0.00057 0.00271
O28 0.01009 -0.00007 -0.00025
O29 0.00194 0.00150 0.00070
O30 -0.00239 -0.00316 0.00082
K1 -0.00041 0.00078 -0.00084
Zn1 -0.00183 0.00017 0.00064
Zn2 -0.00550 -0.00484 0.00003
Zn3 0.00317 0.00278 -0.00111
Zn4 -0.00197 0.00138 0.00015
Zn5 -0.01954 -0.00452 -0.04577
Zn6 -0.02756 -0.01627 0.02316
Cs1 -0.00274 0.00672 0.00780
Cs2 -0.00424 -0.00507 -0.00076
Au1 -0.00096 0.00084 -0.00111
Au2 0.00206 0.00070 -0.00539
Au3 0.00209 0.00246 -0.00167

N3 moved by -0.00568 0.01388 -0.00001; energy -91862.329149
H1 0.00205 0.00113 -0.00138
H2 -0.00460 -0.00143 -0.00308
H3 -0.00183 -0.00081 0.00288
H4 0.00031 -0.00074 0.00095
H5 0.00207 0.00079 -0.00113
H6 -0.00117 0.00094 -0.00063
H7 -0.00052 0.00030 0.00105
H8 0.00212 0.00069 -0.00033
H9 0.00053 -0.00020 -0.00208
H10 0.00050 0.00109 -0.00097
H11 -0.00081 0.00048 0.00031
H12 0.00096 0.00020 0.00004
N1 0.00107 -0.00273 -0.00329
N2 -0.00204 -0.00222 0.00103
N3 0.03280 -0.45733 -0.14197
N4 -0.00392 0.00868 0.00134
N5 -0.00112 0.00076 -0.00121
N6 0.00058 0.00097 -0.00188
O1 0.00201 0.00042 -0.00095
O2 -0.00100 0.00416 -0.00289
O3 -0.00003 -0.00090 0.00287
O4 -0.00051 0.00190 -0.00185
O5 0.00053 -0.00066 -0.00094
O6 -0.00081 0.00172 0.00240
O7 0.00016 -0.00640 0.00169
O8 0.01170 0.18327 0.10366
O9 -0.00037 -0.00118 -0.00053
O10 0.00039 -0.00134 -0.00003
O11 -0.00216 0.00139 0.00045
O12 -0.00061 0.00114 -0.00010
O13 0.00039 0.00062 -0.00262
O14 0.00023 0.00037 -0.00195
O15 -0.00016 0.00009 -0.00006
O16 0.00221 0.00053 -0.00086
O17 0.00421 0.14966 0.00276
O18 0.00326 -0.00278 0.00253
O19 -0.04141 0.12337 0.03895
O20 0.00037 0.00087 -0.00169
O21 0.00092 -0.00048 -0.00070
O22 0.00211 -0.00196 0.00037
O23 -0.00231 0.00052 0.00334
O24 -0.00096 -0.00055 0.00173
O25 -0.00084 -0.00202 0.00136
O26 0.00088 -0.00058 -0.00211
O27 -0.00152 -0.00127 0.00091
O28 -0.00221 -0.00086 0.00356
O29 0.00065 0.00098 -0.00163
O30 -0.00052 -0.00122 -0.00221
K1 0.00022 -0.00200 0.00195
Zn1 -0.00054 0.00072 0.00246
Zn2 0.00113 0.00110 -0.00010
Zn3 -0.00132 0.00015 0.00219
Zn4 0.00115 0.00019 0.00024
Zn5 0.00306 -0.00089 0.00619
Zn6 -0.00214 -0.00128 -0.00912
Cs1 -0.00515 0.00106 0.00346
Cs2 0.00072 0.00188 0.00046
Au1 -0.00107 0.00068 -0.00121
Au2 0.00168 -0.00116 0.00056
Au3 0.00066 0.00015 -0.00218

N3 moved by 0.00568 -0.01388 0.00001; energy -91862.329074
H1 -0.00072 0.00141 0.00136
H2 0.00279 -0.00146 0.00137
H3 -0.00100 -0.00058 -0.00023
H4 0.00048 -0.00066 0.00004
H5 0.00091 -0.00131 0.00127
H6 0.00015 0.00043 -0.00209
H7 -0.00035 0.00010 0.00048
H8 -0.00093 0.00056 0.00143
H9 0.00031 -0.00055 -0.00079
H10 -0.00058 -0.00113 -0.00018
H11 -0.00030 0.00089 -0.00030
H12 0.00067 0.00009 -0.00057
N1 -0.00237 0.00415 0.00245
N2 -0.00065 -0.00195 -0.00085
N3 -0.02804 0.46468 0.13878
N4 0.00357 -0.00978 0.00163
N5 0.00204 -0.00115 -0.00318
N6 0.00062 -0.00037 -0.00537
O1 0.00122 -0.00076 0.00073
O2 0.00495 -0.00486 0.00250
O3 0.00064 -0.00265 -0.00129
O4 -0.00079 0.00184 -0.00008
O5 0.00062 -0.00052 0.00066
O6 -0.00028 -0.00018 0.00143
O7 -0.00054 0.00481 0.00083
O8 -0.01392 -0.18313 -0.10704
O9 -0.00004 -0.00033 0.00087
O10 -0.00026 -0.00045 0.00074
O11 0.00248 -0.00425 -0.00070
O12 -0.00064 0.00155 0.00122
O13 -0.00037 0.00068 0.00029
O14 -0.00032 0.00021 -0.00057
O15 0.00021 -0.00145 -0.00070
O16 0.00145 -0.00005 0.00012
O17 -0.00541 -0.15342 -0.00104
O18 -0.00369 0.00606 0.00058
O19 0.04215 -0.12283 -0.03470
O20 0.00042 0.00060 -0.00048
O21 -0.00111 0.00043 0.00157
O22 -0.00103 0.00179 -0.00012
O23 0.00144 -0.00060 -0.00155
O24 -0.00141 0.00041 0.00417
O25 0.00116 0.00152 0.00170
O26 -0.00223 0.00014 0.00016
O27 0.00020 -0.00058 0.00082
O28 0.00086 -0.00064 -0.00119
O29 0.00109 0.00147 0.00004
O30 0.00019 0.00018 -0.00023
K1 -0.00044 0.00048 -0.00080
Zn1 -0.00176 -0.00016 -0.00031
Zn2 -0.00073 -0.00044 -0.00027
Zn3 0.00050 -0.00033 -0.00004
Zn4 0.00054 -0.00052 -0.00052
Zn5 -0.00572 -0.00041 -0.00551
Zn6 0.00028 0.00399 0.00889
Cs1 0.00361 0.00017 -0.00274
Cs2 -0.00171 -0.00186 -0.00025
Au1 -0.00143 0.00111 -0.00085
Au2 0.00203 -0.00083 -0.00188
Au3 0.00114 0.00045 0.00023

N3 moved by -0.00185 -0.00283 0.01461; energy -91862.325039
H1 0.00310 0.00409 -0.00752
H2 0.00293 -0.00249 -0.00563
H3 -0.00287 -0.00128 0.00672
H4 0.00044 -0.00110 0.00242
H5 0.00363 -0.00199 -0.00370
H6 -0.00289 0.00795 -0.00291
H7 -0.00047 0.00035 0.00198
H8 -0.00014 0.00106 0.00066
H9 -0.00105 -0.00003 -0.00457
H10 0.00059 -0.00104 -0.00270
H11 0.00023 -0.00023 0.00147
H12 0.00097 0.00016 0.00055
N1 0.00285 -0.00392 -0.00461
N2 -0.00607 -0.00468 0.00682
N3 0.16680 0.01336 -0.98614
N4 0.00435 0.00471 0.00262
N5 -0.00017 0.00027 0.00012
N6 -0.00040 0.00305 0.00587
O1 0.00232 0.00076 -0.00358
O2 0.00168 -0.00713 0.00804
O3 0.00238 0.01084 0.00380
O4 -0.00132 0.00225 -0.00246
O5 0.00132 -0.00088 -0.00398
O6 0.00175 -0.00580 -0.00135
O7 -0.00222 -0.00674 0.00543
O8 0.08581 0.09851 0.39851
O9 0.00005 -0.00265 -0.00314
O10 -0.00015 -0.00138 -0.00173
O11 -0.00392 0.00071 0.00233
O12 0.00095 0.00043 -0.00291
O13 0.00044 0.00047 -0.00605
O14 0.00160 0.00114 -0.00559
O15 -0.00073 0.00016 -0.00052
O16 0.00491 0.00239 -0.00444
O17 -0.11292 -0.07883 0.20356
O18 0.00017 -0.00183 0.00429
O19 -0.11951 -0.01725 0.37918
O20 0.00103 0.00326 -0.00445
O21 0.00087 -0.00038 -0.00106
O22 -0.00225 -0.00118 0.00197
O23 -0.00159 0.00125 0.00606
O24 -0.00074 -0.00202 -0.00381
O25 -0.00283 0.00468 0.00791
O26 0.00586 0.00058 -0.00974
O27 0.00175 -0.00092 0.00376
O28 0.00627 -0.00066 0.01163
O29 0.00108 0.00104 -0.00308
O30 -0.00283 -0.00314 -0.00494
K1 0.00156 -0.00282 0.00594
Zn1 -0.00032 0.00109 0.00644
Zn2 -0.00200 -0.00258 0.00151
Zn3 0.00181 0.00431 0.00559
Zn4 -0.00481 0.00377 0.00494
Zn5 0.01561 0.00938 -0.01742
Zn6 -0.04615 -0.03734 0.00241
Cs1 -0.01043 0.00555 0.00740
Cs2 0.00130 0.00235 -0.00056
Au1 -0.00207 0.00223 -0.00025
Au2 0.00236 -0.00187 -0.00198
Au3 0.00206 -0.00003 0.00087

N3 moved by 0.00185 0.00283 -0.01461; energy -91862.325323
H1 -0.00177 -0.00152 0.00749
H2 -0.00484 -0.00038 0.00380
H3 0.00004 -0.00011 -0.00411
H4 0.00035 -0.00031 -0.00144
H5 -0.00058 0.00149 0.00378
H6 0.00189 -0.00658 0.00008
H7 -0.00039 0.00005 -0.00045
H8 0.00125 0.00020 0.00050
H9 0.00189 -0.00072 0.00170
H10 -0.00070 0.00093 0.00149
H11 -0.00132 0.00158 -0.00145
H12 0.00065 0.00012 -0.00108
N1 -0.00416 0.00541 0.00379
N2 0.00341 0.00055 -0.00668
N3 -0.13237 0.00923 0.95086
N4 -0.00491 -0.00588 0.00044
N5 0.00114 -0.00086 -0.00450
N6 0.00162 -0.00244 -0.01314
O1 0.00089 -0.00108 0.00339
O2 0.00231 0.00647 -0.00831
O3 -0.00181 -0.01437 -0.00217
O4 0.00002 0.00149 0.00055
O5 -0.00018 -0.00032 0.00372
O6 -0.00287 0.00737 0.00528
O7 0.00187 0.00513 -0.00290
O8 -0.09855 -0.11617 -0.41928
O9 -0.00047 0.00114 0.00348
O10 0.00024 -0.00035 0.00239
O11 0.00426 -0.00363 -0.00259
O12 -0.00221 0.00226 0.00404
O13 -0.00039 0.00092 0.00378
O14 -0.00170 -0.00057 0.00308
O15 0.00077 -0.00156 -0.00024
O16 -0.00128 -0.00193 0.00372
O17 0.11544 0.07806 -0.20226
O18 -0.00051 0.00515 -0.00116
O19 0.09767 0.01778 -0.32558
O20 -0.00024 -0.00181 0.00229
O21 -0.00109 0.00037 0.00197
O22 0.00345 0.00106 -0.00176
O23 0.00072 -0.00135 -0.00429
O24 -0.00163 0.00188 0.00972
O25 0.00321 -0.00517 -0.00473
O26 -0.00716 -0.00106 0.00772
O27 -0.00307 -0.00094 -0.00201
O28 -0.00755 -0.00084 -0.00926
O29 0.00067 0.00140 0.00153
O30 0.00250 0.00208 0.00252
K1 -0.00183 0.00135 -0.00484
Zn1 -0.00197 -0.00051 -0.00431
Zn2 0.00239 0.00323 -0.00192
Zn3 -0.00266 -0.00444 -0.00348
Zn4 0.00653 -0.00404 -0.00526
Zn5 -0.01782 -0.01045 0.01828
Zn6 0.04350 0.03942 -0.00231
Cs1 0.00895 -0.00444 -0.00661
Cs2 -0.00228 -0.00235 0.00082
Au1 -0.00041 -0.00048 -0.00183
Au2 0.00138 -0.00013 0.00063
Au3 -0.00030 0.00065 -0.00287

N4 moved by 0.01500 -0.00001 0.00000; energy -91862.324370
H1 0.00143 0.00421 -0.00256
H2 -0.02559 -0.01774 -0.01139
H3 -0.00095 -0.00041 0.00011
H4 0.00005 -0.00061 -0.00023
H5 0.02138 -0.00405 -0.00687
H6 0.00026 0.00628 -0.01686
H7 -0.00067 0.00051 0.00016
H8 -0.00115 0.00575 0.00410
H9 0.00113 0.00093 -0.00197
H10 0.01839 -0.01575 0.01846
H11 -0.00042 0.00042 -0.00032
H12 0.00099 0.00025 -0.00004
N1 0.00210 0.01060 -0.00209
N2 0.00092 -0.00242 -0.00172
N3 -0.00722 -0.00433 -0.00048
N4 -1.07799 -0.03812 0.14433
N5 0.00223 -0.00146 -0.00185
N6 0.00397 0.00210 -0.01112
O1 0.00138 0.00108 0.00108
O2 0.01753 0.00561 0.00702
O3 -0.01244 -0.00043 0.00473
O4 0.00033 0.00124 -0.00108
O5 -0.00012 -0.00113 0.00098
O6 -0.00042 -0.00124 0.01282
O7 0.20877 0.09122 -0.02098
O8 0.00248 0.00350 0.00197
O9 -0.00066 -0.00187 0.00171
O10 -0.00062 -0.00001 -0.00004
O11 0.00090 -0.00563 0.00083
O12 -0.00198 0.00204 0.00139
O13 0.00003 0.00084 -0.00016
O14 -0.00158 -0.00187 0.00403
O15 -0.00379 -0.00579 -0.00086
O16 0.00049 -0.00025 0.00083
O17 0.00249 0.00291 0.00040
O18 0.30614 -0.12264 -0.01480
O19 0.00280 0.00094 -0.00104
O20 -0.00017 0.00064 -0.00017
O21 -0.00116 -0.00018 0.00072
O22 0.54487 0.07912 -0.09599
O23 -0.00238 -0.00157 0.00128
O24 -0.00176 0.00061 0.00852
O25 -0.00984 0.01006 -0.01250
O26 -0.00124 0.00007 -0.00056
O27 -0.00382 -0.00092 0.00109
O28 -0.00382 -0.00644 -0.00075
O29 -0.00073 0.00080 -0.00153
O30 -0.00001 0.00209 -0.00282
K1 -0.00108 -0.00120 0.00071
Zn1 0.00011 0.00055 0.00070
Zn2 0.00910 0.00422 -0.00062
Zn3 -0.00598 -0.00178 0.00362
Zn4 0.00287 0.00183 -0.00150
Zn5 0.00117 -0.00782 -0.00042
Zn6 0.00535 -0.00093 0.00092
Cs1 -0.00623 0.00522 -0.00094
Cs2 0.01371 0.00080 -0.00421
Au1 -0.00066 -0.00043 -0.00283
Au2 0.00121 0.00181 -0.00043
Au3 -0.00009 -0.00125 -0.00080

N4 moved by -0.01500 0.00001 0.00000; energy -91862.324604
H1 -0.00011 -0.00163 0.00250
H2 0.02348 0.01468 0.00956
H3 -0.00188 -0.00097 0.00251
H4 0.00075 -0.00079 0.00121
H5 -0.01846 0.00364 0.00715
H6 -0.00123 -0.00476 0.01368
H7 -0.00019 -0.00011 0.00137
H8 0.00230 -0.00447 -0.00293
H9 -0.00025 -0.00169 -0.00088
H10 -0.01833 0.01555 -0.01946
H11 -0.00068 0.00094 0.00035
H12 0.00063 0.00003 -0.00049
N1 -0.00327 -0.00921 0.00109
N2 -0.00358 -0.00175 0.00185
N3 0.00986 0.01077 -0.00490
N4 1.03228 0.00343 -0.12876
N5 -0.00123 0.00103 -0.00254
N6 -0.00275 -0.00151 0.00381
O1 0.00183 -0.00139 -0.00128
O2 -0.01341 -0.00600 -0.00736
O3 0.01296 -0.00316 -0.00321
O4 -0.00161 0.00250 -0.00085
O5 0.00125 -0.00007 -0.00125
O6 -0.00072 0.00271 -0.00856
O7 -0.20994 -0.09806 0.02487
O8 -0.00146 -0.00446 -0.00215
O9 0.00025 0.00037 -0.00135
O10 0.00073 -0.00176 0.00073
O11 -0.00063 0.00278 -0.00106
O12 0.00071 0.00067 -0.00025
O13 -0.00001 0.00047 -0.00215
O14 0.00148 0.00244 -0.00652
O15 0.00376 0.00438 0.00015
O16 0.00315 0.00073 -0.00154
O17 -0.00471 -0.00540 0.00081
O18 -0.32657 0.14911 0.02070
O19 -0.00222 0.00045 0.00446
O20 0.00095 0.00084 -0.00198
O21 0.00093 0.00014 0.00019
O22 -0.47764 -0.06364 0.07942
O23 0.00144 0.00153 0.00060
O24 -0.00060 -0.00073 -0.00257
O25 0.01027 -0.01059 0.01554
O26 0.00000 -0.00053 -0.00151
O27 0.00243 -0.00093 0.00060
O28 0.00255 0.00490 0.00310
O29 0.00246 0.00164 -0.00008
O30 -0.00032 -0.00310 0.00032
K1 0.00086 -0.00030 0.00044
Zn1 -0.00239 0.00002 0.00144
Zn2 -0.00863 -0.00357 0.00033
Zn3 0.00500 0.00160 -0.00145
Zn4 -0.00109 -0.00206 0.00122
Zn5 -0.00361 0.00655 0.00144
Zn6 -0.00737 0.00342 -0.00104
Cs1 0.00463 -0.00402 0.00164
Cs2 -0.01463 -0.00077 0.00435
Au1 -0.00178 0.00215 0.00069
Au2 0.00251 -0.00388 -0.00093
Au3 0.00188 0.00182 -0.00108

N4 moved by -0.00568 0.01388 -0.00001; energy -91862.324455
H1 0.00179 0.00459 -0.00129
H2 0.01521 0.03003 0.01451
H3 -0.00146 -0.00063 0.00095
H4 0.00020 -0.00058 0.00073
H5 -0.02946 -0.00704 0.01402
H6 0.00097 0.01915 -0.04477
H7 -0.00028 -0.00030 0.00067
H8 0.00653 -0.00003 -0.00247
H9 0.00470 0.00146 -0.00267
H10 -0.01135 -0.00239 -0.00175
H11 -0.00080 0.00072 0.00016
H12 0.00095 -0.00007 -0.00034
N1 0.00268 0.00141 0.00396
N2 -0.00127 -0.00210 0.00063
N3 0.00310 0.01471 0.00295
N4 0.40675 -0.98215 0.02695
N5 -0.00183 0.00262 -0.00274
N6 -0.00089 -0.00344 -0.00428
O1 0.00091 0.00082 0.00006
O2 -0.01062 -0.01470 -0.01197
O3 0.02187 0.00044 -0.01039
O4 -0.00049 0.00434 -0.00148
O5 -0.00024 -0.00040 0.00043
O6 -0.00385 -0.00369 0.03338
O7 0.00293 0.39919 -0.02610
O8 -0.00010 -0.00574 -0.00343
O9 0.00025 0.00186 0.00074
O10 0.00138 -0.00219 0.00206
O11 -0.00262 -0.00086 -0.00065
O12 -0.00088 0.00097 0.00016
O13 0.00045 -0.00026 -0.00087
O14 0.00015 0.00185 -0.00157
O15 -0.00237 -0.00035 -0.00104
O16 0.00186 -0.00033 -0.00082
O17 -0.00177 -0.00642 0.00070
O18 -0.26946 0.38821 0.00798
O19 0.00177 -0.00347 0.00011
O20 0.00039 0.00076 -0.00097
O21 0.00120 -0.00069 0.00020
O22 -0.12857 0.16030 0.00701
O23 -0.00157 -0.00058 -0.00229
O24 -0.00040 0.00082 0.00462
O25 0.00857 0.00122 0.00397
O26 -0.00046 -0.00358 -0.00185
O27 -0.00527 -0.00273 0.00184
O28 -0.00256 -0.00197 0.00420
O29 0.00112 0.00214 -0.00010
O30 0.00073 -0.00302 -0.00097
K1 0.00000 0.00032 0.00324
Zn1 -0.00081 -0.00006 0.00078
Zn2 -0.00299 -0.00720 0.00175
Zn3 -0.00610 -0.00072 -0.00589
Zn4 0.00558 0.00508 -0.00358
Zn5 -0.00347 0.00975 0.00133
Zn6 -0.00548 0.00940 0.00100
Cs1 0.00359 0.00629 -0.00674
Cs2 -0.00556 -0.00176 -0.00039
Au1 0.00227 -0.00591 -0.00334
Au2 0.00382 -0.00415 0.00463
Au3 0.00124 0.00103 -0.00100

N4 moved by 0.00568 -0.01388 0.00001; energy -91862.324590
H1 -0.00050 -0.00205 0.00127
H2 -0.01700 -0.03262 -0.01604
H3 -0.00137 -0.00075 0.00168
H4 0.00059 -0.00082 0.00025
H5 0.03244 0.00651 -0.01382
H6 -0.00211 -0.01776 0.04190
H7 -0.00058 0.00070 0.00086
H8 -0.00530 0.00124 0.00357
H9 -0.00382 -0.00220 -0.00019
H10 0.01126 0.00251 0.00056
H11 -0.00030 0.00064 -0.00014
H12 0.00067 0.00035 -0.00019
N1 -0.00401 0.00007 -0.00489
N2 -0.00141 -0.00204 -0.00049
N3 -0.00043 -0.00828 -0.00840
N4 -0.35336 0.97679 -0.03470
N5 0.00280 -0.00306 -0.00165
N6 0.00208 0.00401 -0.00295
O1 0.00230 -0.00113 -0.00024
O2 0.01452 0.01422 0.01146
O3 -0.02145 -0.00394 0.01200
O4 -0.00080 -0.00059 -0.00045
O5 0.00138 -0.00080 -0.00070
O6 0.00279 0.00513 -0.02921
O7 -0.01680 -0.44209 0.03607
O8 0.00113 0.00475 0.00323
O9 -0.00066 -0.00335 -0.00040
O10 -0.00127 0.00043 -0.00137
O11 0.00298 -0.00204 0.00042
O12 -0.00037 0.00172 0.00097
O13 -0.00043 0.00158 -0.00144
O14 -0.00023 -0.00126 -0.00098
O15 0.00240 -0.00107 0.00032
O16 0.00179 0.00080 0.00010
O17 -0.00044 0.00394 0.00049
O18 0.22833 -0.34029 -0.00172
O19 -0.00123 0.00492 0.00334
O20 0.00041 0.00069 -0.00119
O21 -0.00141 0.00065 0.00070
O22 0.13035 -0.15993 -0.00699
O23 0.00064 0.00048 0.00409
O24 -0.00195 -0.00096 0.00127
O25 -0.00818 -0.00191 -0.00087
O26 -0.00078 0.00315 -0.00022
O27 0.00390 0.00082 -0.00012
O28 0.00132 0.00055 -0.00182
O29 0.00063 0.00030 -0.00148
O30 -0.00107 0.00197 -0.00151
K1 -0.00023 -0.00182 -0.00212
Zn1 -0.00149 0.00062 0.00137
Zn2 0.00339 0.00787 -0.00211
Zn3 0.00524 0.00058 0.00805
Zn4 -0.00387 -0.00534 0.00332
Zn5 0.00104 -0.01087 -0.00024
Zn6 0.00335 -0.00704 -0.00114
Cs1 -0.00510 -0.00512 0.00741
Cs2 0.00451 0.00178 0.00063
Au1 -0.00475 0.00771 0.00120
Au2 -0.00010 0.00205 -0.00586
Au3 0.00055 -0.00044 -0.00089

N4 moved by -0.00185 -0.00283 0.01461; energy -91862.328356
H1 -0.00019 -0.00110 0.00156
H2 0.00124 -0.00171 -0.00114
H3 -0.00161 -0.00085 0.00207
H4 0.00056 -0.00086 0.00085
H5 0.00299 0.00487 -0.00041
H6 -0.00406 -0.01353 0.01270
H7 -0.00034 0.00014 0.00117
H8 -0.00050 -0.00144 0.00003
H9 -0.00129 -0.00157 -0.00064
H10 -0.00084 0.00838 -0.00952
H11 -0.00055 0.00081 0.00010
H12 0.00074 0.00016 -0.00032
N1 -0.00208 -0.00050 -0.00256
N2 -0.00221 -0.00193 0.00058
N3 0.00552 0.00341 -0.00270
N4 0.26325 0.29301 -0.46463
N5 0.00080 -0.00096 -0.00227
N6 -0.00082 -0.00021 0.00036
O1 0.00187 -0.00090 -0.00084
O2 0.00077 0.00236 0.00075
O3 -0.00193 -0.00355 0.00228
O4 -0.00104 0.00143 -0.00086
O5 0.00100 -0.00036 -0.00089
O6 0.00071 0.00357 -0.00540
O7 -0.07138 -0.16873 0.15366
O8 -0.00032 -0.00205 -0.00093
O9 0.00013 -0.00055 -0.00070
O10 -0.00030 -0.00054 -0.00015
O11 0.00149 -0.00116 -0.00001
O12 -0.00005 0.00118 0.00033
O13 -0.00012 0.00097 -0.00174
O14 0.00112 0.00113 -0.00391
O15 0.00194 0.00049 0.00092
O16 0.00239 0.00067 -0.00064
O17 -0.00289 -0.00148 0.00043
O18 -0.03395 -0.04196 0.13170
O19 -0.00113 0.00217 0.00245
O20 0.00063 0.00077 -0.00143
O21 -0.00033 0.00031 0.00055
O22 -0.15388 -0.07223 0.16615
O23 0.00005 0.00051 0.00292
O24 -0.00105 -0.00049 -0.00019
O25 0.00114 -0.00583 0.00751
O26 -0.00048 0.00054 -0.00100
O27 0.00194 -0.00028 0.00042
O28 0.00169 0.00248 0.00080
O29 0.00150 0.00116 -0.00079
O30 -0.00046 -0.00092 -0.00067
K1 0.00037 -0.00044 -0.00002
Zn1 -0.00174 0.00022 0.00137
Zn2 -0.00262 0.00111 -0.00072
Zn3 0.00329 0.00014 0.00290
Zn4 -0.00093 -0.00231 0.00142
Zn5 -0.00139 -0.00094 0.00086
Zn6 -0.00234 -0.00072 -0.00061
Cs1 -0.00033 -0.00561 0.00427
Cs2 -0.00529 -0.00009 0.00221
Au1 -0.00267 0.00281 0.00189
Au2 0.00274 0.00023 0.00145
Au3 0.00122 0.00076 -0.00101

N4 moved by 0.00185 0.00283 -0.01461; energy -91862.328309
H1 0.00151 0.00367 -0.00158
H2 -0.00324 -0.00146 -0.00079
H3 -0.00123 -0.00054 0.00058
H4 0.00024 -0.00054 0.00013
H5 0.00011 -0.00534 0.00036
H6 0.00311 0.01459 -0.01516
H7 -0.00053 0.00026 0.00037
H8 0.00168 0.00264 0.00109
H9 0.00216 0.00083 -0.00227
H10 0.00070 -0.00834 0.00819
H11 -0.00056 0.00056 -0.00008
H12 0.00091 0.00012 -0.00021
N1 0.00081 0.00192 0.00175
N2 -0.00048 -0.00224 -0.00040
N3 -0.00281 0.00307 -0.00278
N4 -0.27019 -0.28660 0.46794
N5 0.00015 0.00051 -0.00211
N6 0.00205 0.00086 -0.00762
O1 0.00137 0.00055 0.00062
O2 0.00324 -0.00275 -0.00100
O3 0.00243 -0.00001 -0.00056
O4 -0.00028 0.00231 -0.00107
O5 0.00016 -0.00082 0.00061
O6 -0.00185 -0.00198 0.00909
O7 0.06786 0.15819 -0.15329
O8 0.00135 0.00111 0.00077
O9 -0.00055 -0.00098 0.00103
O10 0.00042 -0.00122 0.00082
O11 -0.00120 -0.00170 -0.00025
O12 -0.00120 0.00151 0.00079
O13 0.00015 0.00035 -0.00059
O14 -0.00122 -0.00057 0.00141
O15 -0.00192 -0.00189 -0.00168
O16 0.00126 -0.00019 -0.00011
O17 0.00064 -0.00108 0.00079
O18 0.03404 0.04491 -0.12844
O19 0.00168 -0.00077 0.00103
O20 0.00016 0.00070 -0.00074
O21 0.00013 -0.00035 0.00034
O22 0.16423 0.07419 -0.16405
O23 -0.00096 -0.00061 -0.00116
O24 -0.00134 0.00035 0.00608
O25 -0.00072 0.00517 -0.00426
O26 -0.00079 -0.00095 -0.00101
O27 -0.00323 -0.00159 0.00135
O28 -0.00293 -0.00392 0.00157
O29 0.00025 0.00128 -0.00078
O30 0.00011 -0.00014 -0.00176
K1 -0.00060 -0.00107 0.00119
Zn1 -0.00057 0.00035 0.00079
Zn2 0.00299 -0.00040 0.00026
Zn3 -0.00402 -0.00030 -0.00078
Zn4 0.00255 0.00197 -0.00169
Zn5 -0.00108 -0.00026 0.00008
Zn6 0.00029 0.00309 0.00036
Cs1 -0.00125 0.00688 -0.00351
Cs2 0.00434 0.00009 -0.00193
Au1 0.00014 -0.00099 -0.00394
Au2 0.00095 -0.00228 -0.00294
Au3 0.00059 -0.00015 -0.00086

N5 moved by 0.01500 -0.00001 0.00000; energy -91862.324190
H1 0.00172 0.00182 -0.00186
H2 -0.00095 -0.00141 -0.00050
H3 0.00947 0.00580 -0.02992
H4 0.00528 0.00012 0.00351
H5 0.00092 -0.00026 -0.00053
H6 -0.00054 0.00067 -0.00204
H7 0.00312 -0.00366 -0.00144
H8 0.00187 0.00081 0.00042
H9 0.00045 -0.00046 -0.00230
H10 0.00035 -0.00016 -0.00083
H11 -0.00228 0.00132 -0.00086
H12 0.00102 0.00164 0.01027
N1 0.00133 -0.00645 0.00051
N2 0.00246 -0.00062 -0.00485
N3 -0.00059 0.00074 -0.00413
N4 0.00144 -0.00237 0.00173
N5 -1.08525 0.07638 0.07642
N6 0.00630 0.01124 -0.00224
O1 -0.00574 -0.00224 0.01826
O2 0.00120 -0.00014 -0.00013
O3 0.00152 -0.00186 0.00319
O4 -0.00429 0.00119 -0.00777
O5 -0.00083 0.00289 0.00268
O6 -0.00210 0.00162 0.00248
O7 -0.00021 -0.00011 0.00180
O8 0.00305 0.00044 0.00092
O9 -0.00735 -0.00482 -0.00147
O10 0.26302 -0.15507 0.01376
O11 -0.00220 0.00383 0.00098
O12 -0.00253 0.00111 0.00142
O13 0.26636 0.11708 -0.04239
O14 -0.00293 -0.00316 0.00131
O15 0.00085 0.00248 -0.00213
O16 -0.00128 -0.00234 0.00098
O17 0.00119 -0.00022 0.00067
O18 -0.00116 0.00296 0.00095
O19 0.00018 0.00128 0.00331
O20 0.00211 0.00022 0.00029
O21 0.53559 -0.04105 -0.04253
O22 -0.00068 0.00038 -0.00014
O23 -0.00170 0.00137 0.00242
O24 -0.00160 -0.00338 -0.00018
O25 -0.00003 -0.00081 0.00166
O26 0.00026 -0.00002 0.00015
O27 0.00003 -0.00113 0.00187
O28 -0.00199 -0.00099 0.00303
O29 0.00791 -0.00155 -0.00561
O30 -0.00110 -0.00330 -0.00120
K1 -0.00458 -0.01520 0.00278
Zn1 -0.00859 0.00231 -0.00092
Zn2 -0.00153 0.00003 -0.00006
Zn3 0.00063 0.00279 0.00317
Zn4 0.00087 -0.00062 -0.00201
Zn5 -0.00114 0.00015 -0.00060
Zn6 -0.00167 0.00109 -0.00274
Cs1 0.01500 0.00190 0.01080
Cs2 0.00115 0.00912 -0.00777
Au1 0.00219 -0.00275 -0.00258
Au2 0.00261 -0.00318 0.00113
Au3 0.00339 0.00457 -0.00114

N5 moved by -0.01500 0.00001 0.00000; energy -91862.323877
H1 -0.00041 0.00073 0.00184
H2 -0.00092 -0.00153 -0.00125
H3 -0.01246 -0.00709 0.03274
H4 -0.00453 -0.00152 -0.00257
H5 0.00209 -0.00025 0.00065
H6 -0.00045 0.00070 -0.00074
H7 -0.00406 0.00410 0.00303
H8 -0.00071 0.00043 0.00072
H9 0.00040 -0.00028 -0.00055
H10 -0.00046 0.00009 -0.00034
H11 0.00119 0.00004 0.00090
H12 0.00065 -0.00135 -0.01084
N1 -0.00263 0.00800 -0.00139
N2 -0.00518 -0.00354 0.00503
N3 0.00329 0.00575 -0.00133
N4 -0.00202 0.00121 0.00132
N5 1.14602 -0.08984 -0.08682
N6 -0.00518 -0.01090 -0.00513
O1 0.00907 0.00189 -0.01873
O2 0.00271 -0.00041 -0.00032
O3 -0.00093 -0.00167 -0.00163
O4 0.00300 0.00257 0.00591
O5 0.00203 -0.00418 -0.00305
O6 0.00101 -0.00010 0.00140
O7 -0.00011 -0.00145 0.00071
O8 -0.00202 -0.00141 -0.00110
O9 0.00708 0.00348 0.00187
O10 -0.25741 0.13980 -0.01138
O11 0.00255 -0.00678 -0.00124
O12 0.00131 0.00156 -0.00030
O13 -0.25459 -0.09941 0.03457
O14 0.00286 0.00380 -0.00383
O15 -0.00083 -0.00392 0.00141
O16 0.00494 0.00281 -0.00169
O17 -0.00341 -0.00232 0.00054
O18 0.00081 0.00038 0.00216
O19 0.00036 0.00013 0.00018
O20 -0.00135 0.00124 -0.00245
O21 -0.61298 0.05090 0.05306
O22 0.00187 -0.00051 0.00036
O23 0.00078 -0.00148 -0.00062
O24 -0.00075 0.00331 0.00617
O25 0.00040 0.00024 0.00140
O26 -0.00152 -0.00040 -0.00223
O27 -0.00136 -0.00075 -0.00018
O28 0.00074 -0.00048 -0.00069
O29 -0.00621 0.00399 0.00394
O30 0.00076 0.00227 -0.00127
K1 0.00438 0.01395 -0.00163
Zn1 0.00641 -0.00165 0.00313
Zn2 0.00194 0.00066 -0.00031
Zn3 -0.00146 -0.00298 -0.00107
Zn4 0.00081 0.00034 0.00178
Zn5 -0.00132 -0.00132 0.00163
Zn6 -0.00038 0.00129 0.00262
Cs1 -0.01648 -0.00069 -0.00988
Cs2 -0.00213 -0.00920 0.00813
Au1 -0.00471 0.00457 0.00053
Au2 0.00111 0.00119 -0.00244
Au3 -0.00161 -0.00401 -0.00073

N5 moved by -0.00568 0.01388 -0.00001; energy -91862.324340
H1 0.00022 0.00164 -0.00008
H2 -0.00114 -0.00209 -0.00159
H3 0.00802 -0.00112 -0.03258
H4 -0.00192 -0.00154 -0.00023
H5 0.00204 -0.00033 -0.00072
H6 -0.00046 0.00109 -0.00221
H7 -0.00795 0.00913 0.00923
H8 0.00068 0.00064 0.00015
H9 0.00025 -0.00023 -0.00194
H10 -0.00034 0.00005 -0.00089
H11 -0.00091 0.00201 -0.00181
H12 0.00096 -0.00318 -0.00567
N1 -0.00070 0.01026 -0.00381
N2 -0.00283 0.01224 -0.00456
N3 0.00286 0.00546 -0.00132
N4 -0.00207 0.00247 0.00105
N5 0.48684 -0.95124 0.07988
N6 -0.00471 -0.00766 0.00152
O1 -0.00579 -0.00174 0.02308
O2 0.00192 -0.00047 0.00091
O3 0.00013 -0.00135 0.00174
O4 0.00018 0.00346 0.00172
O5 0.00492 -0.00955 -0.00922
O6 -0.00075 0.00201 0.00228
O7 -0.00020 -0.00218 0.00158
O8 -0.00096 0.00053 -0.00197
O9 0.00343 0.00287 0.00023
O10 -0.21236 0.46071 -0.05070
O11 0.00288 -0.00758 -0.00040
O12 0.00160 -0.00252 0.00004
O13 0.00261 0.27868 -0.03313
O14 0.00557 0.00190 -0.00546
O15 -0.00089 -0.00617 0.00245
O16 -0.00061 -0.00316 0.00253
O17 -0.00264 -0.00175 0.00035
O18 0.00116 0.00044 0.00320
O19 0.00050 -0.00032 0.00089
O20 -0.00259 -0.00992 0.00034
O21 -0.27232 0.19601 0.01046
O22 0.00114 -0.00044 0.00040
O23 -0.00091 -0.00198 0.00215
O24 -0.00053 0.00122 0.00221
O25 -0.00032 -0.00048 0.00162
O26 0.00041 -0.00251 -0.00040
O27 -0.00076 -0.00073 0.00047
O28 -0.00015 -0.00079 0.00186
O29 -0.00296 0.00922 -0.00585
O30 -0.00284 -0.00303 -0.00250
K1 -0.01019 0.02163 0.00148
Zn1 0.01165 0.01020 0.01717
Zn2 -0.00058 -0.00045 0.00042
Zn3 -0.00022 -0.00114 0.00075
Zn4 -0.00204 0.00125 0.00478
Zn5 -0.00030 0.00006 0.00050
Zn6 -0.00154 0.00067 -0.00117
Cs1 -0.00672 -0.00931 -0.00158
Cs2 0.00620 -0.00217 -0.00209
Au1 0.00123 -0.00361 -0.00264
Au2 0.00155 -0.00008 -0.00173
Au3 0.00324 0.00494 -0.00121

N5 moved by 0.00568 -0.01388 0.00001; energy -91862.324065
H1 0.00108 0.00088 0.00008
H2 -0.00072 -0.00084 -0.00017
H3 -0.01092 -0.00029 0.03552
H4 0.00273 0.00014 0.00123
H5 0.00097 -0.00018 0.00084
H6 -0.00053 0.00028 -0.00057
H7 0.00720 -0.00869 -0.00773
H8 0.00048 0.00060 0.00098
H9 0.00060 -0.00052 -0.00090
H10 0.00024 -0.00012 -0.00028
H11 -0.00017 -0.00067 0.00184
H12 0.00069 0.00348 0.00525
N1 -0.00065 -0.00890 0.00304
N2 0.00011 -0.01657 0.00478
N3 -0.00014 0.00103 -0.00414
N4 0.00154 -0.00362 0.00199
N5 -0.51146 1.00235 -0.09307
N6 0.00603 0.00842 -0.00889
O1 0.00909 0.00144 -0.02360
O2 0.00198 -0.00007 -0.00135
O3 0.00046 -0.00219 -0.00015
O4 -0.00149 0.00030 -0.00368
O5 -0.00381 0.00825 0.00901
O6 -0.00035 -0.00051 0.00158
O7 -0.00014 0.00061 0.00093
O8 0.00198 -0.00148 0.00179
O9 -0.00390 -0.00445 0.00011
O10 0.24618 -0.52912 0.06347
O11 -0.00253 0.00475 0.00012
O12 -0.00282 0.00523 0.00109
O13 0.00735 -0.26319 0.02606
O14 -0.00578 -0.00139 0.00303
O15 0.00096 0.00485 -0.00326
O16 0.00429 0.00366 -0.00328
O17 0.00041 -0.00078 0.00087
O18 -0.00152 0.00290 -0.00009
O19 0.00005 0.00172 0.00261
O20 0.00343 0.01152 -0.00250
O21 0.25409 -0.19536 -0.00805
O22 0.00002 0.00030 -0.00017
O23 0.00004 0.00189 -0.00041
O24 -0.00185 -0.00138 0.00371
O25 0.00070 -0.00010 0.00144
O26 -0.00169 0.00211 -0.00164
O27 -0.00056 -0.00116 0.00124
O28 -0.00110 -0.00066 0.00048
O29 0.00476 -0.00687 0.00420
O30 0.00254 0.00201 0.00006
K1 0.00988 -0.02296 -0.00034
Zn1 -0.01409 -0.00964 -0.01521
Zn2 0.00099 0.00115 -0.00079
Zn3 -0.00061 0.00099 0.00140
Zn4 0.00378 -0.00153 -0.00512
Zn5 -0.00217 -0.00124 0.00051
Zn6 -0.00051 0.00170 0.00102
Cs1 0.00517 0.01057 0.00239
Cs2 -0.00727 0.00223 0.00237
Au1 -0.00376 0.00543 0.00060
Au2 0.00217 -0.00195 0.00044
Au3 -0.00147 -0.00439 -0.00067

N5 moved by -0.00185 -0.00283 0.01461; energy -91862.328295
H1 0.00034 0.00106 0.00047
H2 -0.00075 -0.00130 -0.00069
H3 -0.01369 -0.01173 0.02291
H4 -0.00085 -0.00067 -0.00090
H5 0.00149 -0.00028 0.00064
H6 -0.00052 0.00057 -0.00079
H7 0.00231 -0.00221 -0.00369
H8 0.00005 0.00054 0.00082
H9 0.00051 -0.00042 -0.00092
H10 -0.00009 -0.00005 -0.00034
H11 0.00003 -0.00030 0.00121
H12 0.00363 0.00124 0.00040
N1 -0.00125 -0.00040 0.00043
N2 -0.00330 -0.00904 0.00541
N3 0.00352 0.00519 0.00019
N4 0.00010 -0.00128 0.00145
N5 0.19801 0.30091 -0.47473
N6 0.00067 -0.00158 -0.00650
O1 0.00655 0.00323 -0.01010
O2 0.00211 -0.00010 -0.00094
O3 0.00009 -0.00154 -0.00074
O4 -0.00029 0.00172 0.00078
O5 -0.00062 0.00261 0.00485
O6 -0.00008 0.00004 0.00148
O7 -0.00015 -0.00040 0.00093
O8 -0.00066 -0.00230 -0.00096
O9 0.00184 0.00000 0.00123
O10 0.00840 -0.12657 0.14974
O11 0.00010 -0.00091 -0.00020
O12 -0.00041 0.00275 0.00004
O13 -0.08775 -0.12605 0.16033
O14 -0.00119 0.00152 -0.00087
O15 -0.00011 0.00015 -0.00057
O16 0.00515 0.00321 -0.00237
O17 -0.00264 -0.00230 0.00011
O18 -0.00053 0.00184 0.00106
O19 0.00034 0.00075 -0.00023
O20 0.00131 0.00569 -0.00239
O21 -0.11463 -0.03862 0.14569
O22 0.00066 -0.00010 0.00014
O23 -0.00003 0.00020 0.00005
O24 -0.00139 0.00089 0.00464
O25 0.00012 -0.00025 0.00093
O26 -0.00128 0.00091 -0.00181
O27 -0.00068 -0.00120 0.00056
O28 -0.00010 -0.00071 0.00030
O29 -0.00049 -0.00239 0.00306
O30 0.00070 0.00068 -0.00116
K1 0.00553 -0.00364 -0.00142
Zn1 -0.00408 -0.00024 -0.00434
Zn2 0.00067 0.00070 0.00140
Zn3 -0.00014 -0.00048 0.00058
Zn4 0.00195 -0.00043 -0.00185
Zn5 -0.00128 -0.00080 0.00159
Zn6 -0.00110 0.00106 0.00174
Cs1 0.00158 0.00494 -0.00093
Cs2 -0.00547 -0.00418 0.00498
Au1 -0.00336 0.00346 0.00074
Au2 0.00177 -0.00066 -0.00068
Au3 -0.00066 -0.00277 -0.00079

N5 moved by 0.00185 0.00283 -0.01461; energy -91862.328329
H1 0.00096 0.00150 -0.00053
H2 -0.00111 -0.00164 -0.00108
H3 0.01115 0.01040 -0.02064
H4 0.00166 -0.00074 0.00195
H5 0.00153 -0.00023 -0.00052
H6 -0.00048 0.00081 -0.00201
H7 -0.00320 0.00265 0.00534
H8 0.00112 0.00070 0.00030
H9 0.00034 -0.00032 -0.00196
H10 -0.00001 -0.00001 -0.00084
H11 -0.00114 0.00169 -0.00119
H12 -0.00210 -0.00096 -0.00091
N1 0.00000 0.00184 -0.00134
N2 0.00056 0.00485 -0.00522
N3 -0.00072 0.00134 -0.00566
N4 -0.00061 0.00011 0.00158
N5 -0.20448 -0.30889 0.47411
N6 0.00051 0.00222 -0.00063
O1 -0.00345 -0.00353 0.01007
O2 0.00179 -0.00044 0.00052
O3 0.00049 -0.00200 0.00235
O4 -0.00098 0.00203 -0.00277
O5 0.00177 -0.00385 -0.00529
O6 -0.00104 0.00152 0.00239
O7 -0.00019 -0.00117 0.00159
O8 0.00164 0.00131 0.00082
O9 -0.00229 -0.00153 -0.00093
O10 -0.00694 0.12142 -0.15112
O11 0.00021 -0.00195 -0.00001
O12 -0.00083 -0.00008 0.00106
O13 0.09527 0.13813 -0.16226
O14 0.00114 -0.00095 -0.00168
O15 0.00013 -0.00155 -0.00015
O16 -0.00143 -0.00269 0.00165
O17 0.00036 -0.00026 0.00112
O18 0.00015 0.00151 0.00206
O19 0.00019 0.00064 0.00372
O20 -0.00055 -0.00422 0.00021
O21 0.11285 0.03857 -0.14687
O22 0.00049 -0.00004 0.00011
O23 -0.00091 -0.00029 0.00178
O24 -0.00097 -0.00105 0.00116
O25 0.00029 -0.00031 0.00217
O26 0.00005 -0.00137 -0.00025
O27 -0.00067 -0.00065 0.00117
O28 -0.00114 -0.00077 0.00209
O29 0.00228 0.00496 -0.00465
O30 -0.00104 -0.00173 -0.00133
K1 -0.00574 0.00212 0.00258
Zn1 0.00183 0.00076 0.00673
Zn2 -0.00024 -0.00003 -0.00190
Zn3 -0.00075 0.00031 0.00161
Zn4 -0.00027 0.00015 0.00166
Zn5 -0.00118 -0.00040 -0.00059
Zn6 -0.00098 0.00134 -0.00191
Cs1 -0.00316 -0.00372 0.00160
Cs2 0.00442 0.00414 -0.00479
Au1 0.00093 -0.00175 -0.00281
Au2 0.00196 -0.00136 -0.00061
Au3 0.00249 0.00342 -0.00108

N6 moved by 0.01500 -0.00001 0.00000; energy -91862.328060
H1 0.00080 0.00183 -0.00037
H2 -0.00119 -0.00192 -0.00113
H3 -0.00190 -0.00067 0.00204
H4 0.00660 0.00763 -0.01132
H5 0.00188 -0.00024 -0.00035
H6 -0.00073 0.00072 -0.00248
H7 0.00722 -0.00033 0.00672
H8 0.00083 0.00061 0.00035
H9 0.00040 -0.00027 -0.00183
H10 -0.00033 0.00009 -0.00106
H11 -0.00066 0.00078 0.00019
H12 0.00284 0.00023 -0.00069
N1 0.00027 0.00260 -0.00212
N2 -0.00555 -0.00873 0.00694
N3 0.00140 0.00324 -0.00377
N4 0.00310 -0.00082 0.00042
N5 0.00630 -0.00363 -0.00208
N6 -0.57855 -0.28049 0.14637
O1 0.00207 -0.00093 -0.00048
O2 0.00245 -0.00098 0.00059
O3 0.00019 -0.00208 0.00137
O4 -0.00400 0.00015 0.00912
O5 -0.00177 -0.00044 -0.00550
O6 -0.00134 0.00086 0.00354
O7 -0.00065 -0.00117 0.00213
O8 0.00080 -0.00052 0.00042
O9 0.20132 0.15005 0.01213
O10 -0.00289 0.00221 0.00028
O11 -0.00027 -0.00256 0.00027
O12 -0.00083 0.00236 -0.00098
O13 -0.00087 0.00032 -0.00133
O14 0.22144 0.10767 -0.13869
O15 -0.00114 -0.00186 0.00054
O16 0.00591 0.00221 -0.00366
O17 -0.00087 -0.00172 0.00100
O18 -0.00119 0.00263 0.00177
O19 -0.00005 0.00072 0.00226
O20 0.00384 0.00344 -0.00274
O21 -0.00402 0.00025 -0.00005
O22 -0.00094 -0.00001 0.00192
O23 -0.00113 -0.00021 0.00199
O24 0.14141 0.02583 -0.02051
O25 -0.00003 0.00026 0.00248
O26 -0.00047 -0.00043 -0.00107
O27 -0.00057 -0.00054 0.00079
O28 -0.00079 -0.00108 0.00155
O29 -0.00091 0.00224 -0.00036
O30 0.00248 -0.00184 -0.00209
K1 0.00520 0.00634 0.00072
Zn1 0.00355 -0.00127 -0.00086
Zn2 0.00004 -0.00017 -0.00107
Zn3 -0.00138 -0.00662 -0.00166
Zn4 -0.00237 -0.00062 0.00104
Zn5 -0.00138 -0.00053 0.00072
Zn6 -0.00079 0.00155 -0.00051
Cs1 -0.00292 -0.00389 0.00007
Cs2 -0.00070 -0.00206 0.00387
Au1 -0.00136 0.00055 -0.00043
Au2 0.00078 0.00144 -0.00279
Au3 0.00139 -0.00017 -0.00165

N6 moved by -0.01500 0.00001 0.00000; energy -91862.328035
H1 0.00051 0.00071 0.00035
H2 -0.00068 -0.00102 -0.00063
H3 -0.00091 -0.00071 0.00056
H4 -0.00602 -0.00899 0.01248
H5 0.00114 -0.00027 0.00047
H6 -0.00029 0.00065 -0.00030
H7 -0.00818 0.00076 -0.00529
H8 0.00033 0.00062 0.00079
H9 0.00046 -0.00047 -0.00102
H10 0.00023 -0.00015 -0.00012
H11 -0.00043 0.00059 -0.00017
H12 -0.00123 0.00007 0.00014
N1 -0.00155 -0.00119 0.00128
N2 0.00278 0.00424 -0.00661
N3 0.00136 0.00327 -0.00169
N4 -0.00361 -0.00036 0.00261
N5 -0.00517 0.00327 -0.00236
N6 0.58121 0.27800 -0.16706
O1 0.00114 0.00061 0.00029
O2 0.00145 0.00045 -0.00103
O3 0.00039 -0.00146 0.00022
O4 0.00285 0.00361 -0.01116
O5 0.00292 -0.00075 0.00533
O6 0.00016 0.00071 0.00017
O7 0.00031 -0.00039 0.00037
O8 0.00020 -0.00046 -0.00061
O9 -0.20036 -0.13976 -0.01073
O10 0.00299 -0.00404 0.00041
O11 0.00058 -0.00030 -0.00052
O12 -0.00046 0.00048 0.00210
O13 0.00080 0.00092 -0.00093
O14 -0.22401 -0.11601 0.14822
O15 0.00117 0.00048 -0.00130
O16 -0.00219 -0.00165 0.00285
O17 -0.00139 -0.00083 0.00022
O18 0.00082 0.00074 0.00134
O19 0.00059 0.00068 0.00122
O20 -0.00294 -0.00180 0.00052
O21 0.00369 -0.00031 0.00094
O22 0.00209 -0.00012 -0.00167
O23 0.00023 0.00013 -0.00022
O24 -0.14389 -0.02574 0.02670
O25 0.00043 -0.00084 0.00060
O26 -0.00079 0.00000 -0.00099
O27 -0.00078 -0.00134 0.00093
O28 -0.00046 -0.00038 0.00080
O29 0.00267 0.00018 -0.00117
O30 -0.00274 0.00079 -0.00034
K1 -0.00540 -0.00792 0.00043
Zn1 -0.00584 0.00184 0.00289
Zn2 0.00038 0.00087 0.00066
Zn3 0.00030 0.00641 0.00386
Zn4 0.00418 0.00036 -0.00135
Zn5 -0.00108 -0.00065 0.00028
Zn6 -0.00128 0.00083 0.00036
Cs1 0.00139 0.00508 0.00068
Cs2 -0.00030 0.00205 -0.00356
Au1 -0.00109 0.00117 -0.00160
Au2 0.00295 -0.00347 0.00152
Au3 0.00038 0.00080 -0.00019

N6 moved by -0.00568 0.01388 -0.00001; energy -91862.327036
H1 0.00086 0.00174 0.00049
H2 -0.00112 -0.00181 -0.00053
H3 -0.00168 0.00019 -0.00108
H4 0.00866 0.01326 -0.02234
H5 0.00169 -0.00028 0.00029
H6 -0.00148 0.00026 -0.00003
H7 0.00366 -0.00421 0.00053
H8 0.00037 0.00071 0.00111
H9 0.00049 -0.00024 -0.00081
H10 -0.00020 -0.00006 -0.00040
H11 -0.00062 0.00152 0.00016
H12 0.00307 -0.00024 -0.00156
N1 -0.00102 0.00379 -0.00160
N2 -0.00795 0.00591 0.00154
N3 0.00059 0.00361 0.00024
N4 0.00015 -0.00355 0.00104
N5 0.00850 -0.00280 -0.00347
N6 -0.04495 -0.79397 -0.08375
O1 0.00102 -0.00062 0.00132
O2 0.00275 -0.00139 -0.00085
O3 0.00011 -0.00177 -0.00031
O4 -0.00383 0.00314 0.01696
O5 -0.00738 0.00000 -0.00211
O6 -0.00352 0.00321 -0.00698
O7 0.00018 0.00121 -0.00007
O8 0.00060 -0.00131 -0.00150
O9 0.07726 0.37611 0.05168
O10 -0.00164 0.00273 0.00063
O11 0.00007 -0.00331 -0.00032
O12 0.00061 -0.00188 -0.00113
O13 -0.00258 -0.00212 0.00114
O14 0.01317 0.21313 -0.07627
O15 -0.00074 -0.00199 0.00077
O16 0.00386 -0.00155 0.00021
O17 -0.00036 -0.00195 -0.00039
O18 -0.00073 0.00308 0.00104
O19 0.00083 0.00087 -0.00018
O20 0.00160 0.00072 0.00015
O21 -0.00735 0.00028 -0.00057
O22 0.00088 0.00081 0.00037
O23 -0.00077 -0.00037 0.00086
O24 -0.03138 0.19194 0.10043
O25 0.00048 0.00073 0.00140
O26 -0.00070 -0.00223 -0.00252
O27 -0.00151 -0.00039 -0.00049
O28 -0.00096 -0.00111 -0.00015
O29 -0.00093 0.00356 0.00043
O30 0.00333 -0.00359 -0.00374
K1 0.00448 0.00675 -0.00153
Zn1 0.00040 -0.00365 -0.00008
Zn2 0.00040 -0.00070 -0.00040
Zn3 -0.01319 -0.01203 0.01295
Zn4 0.00534 0.00204 0.00612
Zn5 -0.00137 -0.00005 0.00307
Zn6 -0.00092 0.00163 0.00184
Cs1 -0.00720 0.00493 0.00966
Cs2 0.00024 -0.00436 0.00340
Au1 -0.00086 -0.00070 -0.00229
Au2 0.00038 0.00225 -0.00204
Au3 0.00090 0.00413 -0.00033

N6 moved by 0.00568 -0.01388 0.00001; energy -91862.327123
H1 0.00044 0.00082 -0.00052
H2 -0.00074 -0.00114 -0.00123
H3 -0.00117 -0.00159 0.00373
H4 -0.00775 -0.01458 0.02334
H5 0.00133 -0.00023 -0.00018
H6 0.00047 0.00113 -0.00276
H7 -0.00438 0.00460 0.00106
H8 0.00081 0.00053 0.00002
H9 0.00036 -0.00050 -0.00205
H10 0.00009 -0.00001 -0.00078
H11 -0.00049 -0.00015 -0.00014
H12 -0.00143 0.00051 0.00105
N1 -0.00025 -0.00228 0.00070
N2 0.00532 -0.01016 -0.00134
N3 0.00213 0.00288 -0.00569
N4 -0.00066 0.00234 0.00198
N5 -0.00762 0.00229 -0.00086
N6 0.03378 0.77048 0.07611
O1 0.00221 0.00033 -0.00153
O2 0.00114 0.00085 0.00042
O3 0.00048 -0.00176 0.00192
O4 0.00253 0.00068 -0.01895
O5 0.00836 -0.00123 0.00180
O6 0.00234 -0.00162 0.01067
O7 -0.00051 -0.00275 0.00257
O8 0.00042 0.00034 0.00132
O9 -0.05939 -0.34982 -0.04478
O10 0.00175 -0.00446 0.00004
O11 0.00025 0.00040 0.00008
O12 -0.00188 0.00458 0.00226
O13 0.00269 0.00351 -0.00350
O14 -0.01740 -0.21343 0.07706
O15 0.00074 0.00055 -0.00149
O16 -0.00025 0.00203 -0.00095
O17 -0.00188 -0.00060 0.00159
O18 0.00035 0.00030 0.00208
O19 -0.00027 0.00052 0.00366
O20 -0.00080 0.00072 -0.00231
O21 0.00720 -0.00031 0.00148
O22 0.00028 -0.00093 -0.00013
O23 -0.00015 0.00026 0.00095
O24 0.02722 -0.19498 -0.10417
O25 -0.00010 -0.00131 0.00170
O26 -0.00055 0.00176 0.00045
O27 0.00016 -0.00148 0.00219
O28 -0.00031 -0.00036 0.00251
O29 0.00267 -0.00110 -0.00203
O30 -0.00362 0.00243 0.00128
K1 -0.00477 -0.00822 0.00268
Zn1 -0.00261 0.00425 0.00219
Zn2 0.00001 0.00138 0.00001
Zn3 0.01220 0.01176 -0.01071
Zn4 -0.00353 -0.00226 -0.00625
Zn5 -0.00107 -0.00111 -0.00206
Zn6 -0.00116 0.00075 -0.00199
Cs1 0.00559 -0.00375 -0.00880
Cs2 -0.00124 0.00440 -0.00320
Au1 -0.00158 0.00240 0.00025
Au2 0.00335 -0.00425 0.00073
Au3 0.00086 -0.00344 -0.00150

N6 moved by -0.00185 -0.00283 0.01461; energy -91862.324270
H1 0.00048 -0.00037 0.00281
H2 -0.00022 -0.00037 0.00102
H3 0.00017 -0.00024 -0.00479
H4 -0.00075 -0.00637 -0.01193
H5 0.00075 -0.00022 0.00226
H6 -0.00077 -0.00051 0.00416
H7 0.00216 0.00132 -0.01144
H8 -0.00154 0.00066 0.00280
H9 0.00060 -0.00047 0.00191
H10 0.00062 -0.00035 0.00158
H11 0.00029 0.00158 -0.00005
H12 -0.00146 -0.00025 -0.00124
N1 -0.00412 -0.00319 0.00555
N2 0.00921 0.00702 -0.01340
N3 -0.00004 0.00439 0.00642
N4 -0.00836 -0.00361 0.00421
N5 -0.00093 0.00705 -0.00353
N6 0.29127 0.21840 -1.03218
O1 -0.00101 -0.00045 0.00297
O2 0.00226 0.00014 -0.00551
O3 -0.00001 -0.00065 -0.00438
O4 0.00157 0.01191 0.00398
O5 -0.00677 -0.00256 0.01064
O6 -0.00316 0.00186 -0.00627
O7 0.00151 0.00253 -0.00267
O8 -0.00039 -0.00236 -0.00467
O9 -0.04415 -0.05787 0.18507
O10 0.00299 -0.00523 0.00285
O11 0.00081 0.00036 -0.00236
O12 -0.00274 0.00131 0.00522
O13 -0.00115 -0.00140 0.00310
O14 -0.19649 -0.21870 0.45453
O15 0.00230 0.00298 -0.00318
O16 -0.00723 -0.00246 0.00656
O17 -0.00064 -0.00126 -0.00268
O18 0.00180 0.00079 -0.00064
O19 0.00213 0.00116 -0.00371
O20 0.00023 -0.00701 0.00849
O21 0.00248 -0.00155 0.00137
O22 0.00499 0.00119 -0.00470
O23 0.00147 0.00054 -0.00450
O24 -0.04497 0.05726 0.36014
O25 0.00152 0.00033 -0.00273
O26 -0.00116 -0.00195 -0.00373
O27 -0.00136 -0.00118 -0.00262
O28 -0.00010 -0.00010 -0.00363
O29 0.00234 0.00170 0.00109
O30 0.00785 -0.00389 -0.00572
K1 -0.00566 -0.00948 -0.00449
Zn1 -0.00597 0.00043 -0.00667
Zn2 0.00110 -0.00027 0.00286
Zn3 -0.01863 -0.00803 0.03559
Zn4 0.01162 0.00356 0.00600
Zn5 -0.00134 -0.00038 0.00763
Zn6 -0.00109 0.00081 0.00558
Cs1 -0.00375 0.01237 0.00629
Cs2 0.00761 0.00247 0.00704
Au1 0.00097 -0.00275 0.00056
Au2 0.00252 -0.00266 0.00340
Au3 0.00034 0.00405 -0.00031

N6 moved by 0.00185 0.00283 -0.01461; energy -91862.324453
H1 0.00082 0.00293 -0.00285
H2 -0.00164 -0.00255 -0.00276
H3 -0.00300 -0.00116 0.00745
H4 0.00152 0.00510 0.01319
H5 0.00225 -0.00029 -0.00213
H6 -0.00019 0.00189 -0.00698
H7 -0.00290 -0.00081 0.01307
H8 0.00271 0.00058 -0.00166
H9 0.00025 -0.00027 -0.00477
H10 -0.00072 0.00028 -0.00275
H11 -0.00138 -0.00021 0.00008
H12 0.00310 0.00052 0.00073
N1 0.00284 0.00462 -0.00643
N2 -0.01176 -0.01110 0.01341
N3 0.00276 0.00211 -0.01187
N4 0.00769 0.00245 -0.00114
N5 0.00184 -0.00748 -0.00083
N6 -0.26355 -0.16787 1.02307
O1 0.00423 0.00011 -0.00321
O2 0.00165 -0.00068 0.00505
O3 0.00060 -0.00289 0.00595
O4 -0.00285 -0.00831 -0.00605
O5 0.00787 0.00127 -0.01096
O6 0.00206 -0.00031 0.01014
O7 -0.00182 -0.00409 0.00518
O8 0.00141 0.00139 0.00448
O9 0.04338 0.05576 -0.18465
O10 -0.00287 0.00344 -0.00214
O11 -0.00049 -0.00322 0.00213
O12 0.00146 0.00136 -0.00408
O13 0.00121 0.00276 -0.00544
O14 0.16724 0.18950 -0.41322
O15 -0.00226 -0.00437 0.00245
O16 0.01078 0.00293 -0.00720
O17 -0.00161 -0.00128 0.00389
O18 -0.00212 0.00253 0.00375
O19 -0.00158 0.00024 0.00718
O20 0.00053 0.00843 -0.01059
O21 -0.00264 0.00152 -0.00045
O22 -0.00376 -0.00132 0.00485
O23 -0.00239 -0.00062 0.00631
O24 0.04528 -0.07692 -0.39601
O25 -0.00117 -0.00090 0.00580
O26 -0.00010 0.00152 0.00165
O27 0.00004 -0.00070 0.00433
O28 -0.00115 -0.00138 0.00598
O29 -0.00060 0.00076 -0.00270
O30 -0.00814 0.00288 0.00319
K1 0.00529 0.00781 0.00561
Zn1 0.00365 0.00015 0.00885
Zn2 -0.00069 0.00096 -0.00322
Zn3 0.01809 0.00780 -0.03393
Zn4 -0.00992 -0.00386 -0.00622
Zn5 -0.00111 -0.00081 -0.00660
Zn6 -0.00098 0.00156 -0.00571
Cs1 0.00217 -0.01108 -0.00559
Cs2 -0.00848 -0.00242 -0.00683
Au1 -0.00348 0.00456 -0.00259
Au2 0.00118 0.00065 -0.00471
Au3 0.00142 -0.00346 -0.00153

O1 moved by 0.01500 -0.00001 0.00000; energy -91862.331002
H1 0.00072 0.00135 0.00012
H2 -0.00067 -0.00143 -0.00068
H3 0.03882 0.01581 -0.09133
H4 0.00001 -0.00079 -0.00027
H5 0.00205 -0.00035 0.00071
H6 -0.00027 -0.00142 0.00000
H7 0.00030 0.00015 -0.00004
H8 -0.00039 0.00047 0.00094
H9 0.00049 -0.00027 -0.00115
H10 0.00018 0.00028 -0.00042
H11 -0.00341 0.00954 -0.00301
H12 -0.00276 -0.00088 -0.00031
N1 -0.00112 0.00095 0.00008
N2 0.00010 -0.00263 -0.00076
N3 0.00175 0.00383 -0.00181
N4 -0.00050 -0.00143 0.00158
N5 -0.00699 -0.01143 -0.00014
N6 0.00107 -0.00016 -0.00635
O1 -0.18863 -0.03704 0.15003
O2 0.00219 0.00015 -0.00135
O3 -0.00139 -0.00037 0.00051
O4 0.00227 0.00173 0.00053
O5 -0.00004 -0.00134 0.00052
O6 -0.01058 0.00123 -0.00221
O7 -0.00003 -0.00013 0.00047
O8 0.00018 -0.00092 -0.00088
O9 0.00007 -0.00065 0.00082
O10 -0.00078 0.00359 0.00027
O11 0.00031 -0.00161 -0.00032
O12 -0.00065 0.00205 0.00170
O13 0.00412 0.00720 -0.02010
O14 -0.00085 -0.00006 -0.00018
O15 0.00018 -0.00067 -0.00060
O16 0.00126 0.00014 -0.00021
O17 -0.00169 -0.00158 0.00037
O18 -0.00042 0.00194 0.00131
O19 0.00009 0.00048 0.00116
O20 0.00047 0.00110 -0.00069
O21 0.00306 0.00074 -0.00003
O22 0.00078 0.00012 -0.00010
O23 -0.00016 -0.00009 0.00040
O24 -0.00118 0.00019 0.00504
O25 0.00109 0.00045 0.00062
O26 0.00626 -0.01144 0.00603
O27 -0.00056 -0.00191 0.00084
O28 0.00009 -0.00067 0.00147
O29 0.00860 0.01587 -0.00021
O30 -0.00984 0.00582 -0.00152
K1 -0.00089 0.00044 0.00142
Zn1 -0.00284 -0.00355 -0.00044
Zn2 0.00160 -0.00243 -0.00309
Zn3 -0.00144 -0.00064 0.00057
Zn4 0.00151 0.00524 -0.00005
Zn5 -0.00186 -0.00079 0.00230
Zn6 0.00040 0.00088 -0.00381
Cs1 -0.00011 0.00054 0.00074
Cs2 -0.00088 -0.00037 0.00049
Au1 0.07604 -0.08476 -0.03012
Au2 0.00512 -0.00005 -0.00248
Au3 0.07978 0.08961 -0.00639

O1 moved by -0.01500 0.00001 0.00000; energy -91862.330984
H1 0.00058 0.00120 -0.00014
H2 -0.00120 -0.00151 -0.00108
H3 -0.03863 -0.01613 0.08857
H4 0.00078 -0.00061 0.00126
H5 0.00097 -0.00016 -0.00057
H6 -0.00075 0.00279 -0.00277
H7 -0.00116 0.00024 0.00158
H8 0.00157 0.00078 0.00019
H9 0.00036 -0.00047 -0.00171
H10 -0.00028 -0.00035 -0.00076
H11 0.00233 -0.00821 0.00323
H12 0.00442 0.00118 -0.00023
N1 -0.00017 0.00051 -0.00094
N2 -0.00277 -0.00152 0.00091
N3 0.00098 0.00267 -0.00360
N4 -0.00005 0.00026 0.00146
N5 0.00783 0.01072 -0.00424
N6 0.00014 0.00075 -0.00092
O1 0.18570 0.03522 -0.14114
O2 0.00171 -0.00071 0.00094
O3 0.00196 -0.00316 0.00104
O4 -0.00359 0.00207 -0.00248
O5 0.00119 0.00018 -0.00079
O6 0.00935 -0.00010 0.00602
O7 -0.00030 -0.00142 0.00204
O8 0.00083 -0.00006 0.00067
O9 -0.00049 -0.00085 -0.00048
O10 0.00089 -0.00529 0.00040
O11 0.00001 -0.00127 0.00008
O12 -0.00060 0.00065 -0.00057
O13 -0.00385 -0.00570 0.01741
O14 0.00075 0.00064 -0.00233
O15 -0.00015 -0.00074 -0.00013
O16 0.00239 0.00034 -0.00052
O17 -0.00055 -0.00096 0.00084
O18 0.00007 0.00142 0.00180
O19 0.00047 0.00093 0.00228
O20 0.00033 0.00036 -0.00147
O21 -0.00319 -0.00073 0.00093
O22 0.00039 -0.00025 0.00033
O23 -0.00075 0.00000 0.00139
O24 -0.00118 -0.00033 0.00088
O25 -0.00070 -0.00100 0.00244
O26 -0.00778 0.01129 -0.00839
O27 -0.00078 0.00005 0.00088
O28 -0.00136 -0.00080 0.00088
O29 -0.00701 -0.01373 -0.00130
O30 0.00941 -0.00636 -0.00091
K1 0.00067 -0.00194 -0.00030
Zn1 0.00051 0.00412 0.00255
Zn2 -0.00118 0.00314 0.00271
Zn3 0.00060 0.00048 0.00155
Zn4 0.00024 -0.00562 -0.00025
Zn5 -0.00062 -0.00039 -0.00126
Zn6 -0.00248 0.00152 0.00371
Cs1 -0.00144 0.00063 0.00003
Cs2 -0.00011 0.00037 -0.00026
Au1 -0.07654 0.08339 0.02585
Au2 -0.00134 -0.00197 0.00119
Au3 -0.07644 -0.08554 0.00351

O1 moved by -0.00568 0.01388 -0.00001; energy -91862.330151
H1 0.00059 0.00100 0.00013
H2 -0.00072 -0.00099 -0.00073
H3 -0.00429 0.05677 -0.05262
H4 0.00100 -0.00055 0.00115
H5 0.00146 -0.00015 -0.00066
H6 -0.00239 0.00458 -0.00409
H7 -0.00060 -0.00043 0.00203
H8 0.00063 0.00063 0.00071
H9 0.00054 -0.00038 -0.00175
H10 0.00029 0.00031 -0.00049
H11 0.00320 -0.00498 0.00232
H12 0.00154 0.00215 -0.00045
N1 -0.00037 0.00047 -0.00085
N2 -0.00039 -0.00230 -0.00080
N3 0.00112 0.00358 -0.00208
N4 0.00095 0.00116 0.00123
N5 0.00128 0.00139 -0.00043
N6 -0.00027 -0.00031 -0.00313
O1 0.03265 -0.30776 0.01826
O2 0.00232 -0.00076 -0.00119
O3 0.00196 -0.00400 0.00200
O4 -0.00211 0.00051 -0.00120
O5 0.00171 0.00204 -0.00079
O6 -0.00138 -0.00617 0.01191
O7 -0.00052 -0.00218 0.00277
O8 0.00054 -0.00086 -0.00048
O9 0.00003 0.00013 0.00017
O10 0.00040 -0.00296 -0.00039
O11 0.00006 -0.00119 -0.00009
O12 -0.00057 0.00191 0.00149
O13 0.00083 -0.00532 -0.00063
O14 0.00056 0.00055 -0.00162
O15 0.00002 -0.00062 -0.00017
O16 0.00142 0.00011 -0.00010
O17 -0.00090 -0.00116 0.00039
O18 -0.00025 0.00106 0.00178
O19 0.00026 0.00105 0.00096
O20 0.00050 0.00089 -0.00054
O21 -0.00033 0.00003 0.00053
O22 -0.00043 -0.00046 0.00008
O23 -0.00056 0.00006 0.00127
O24 -0.00270 0.00129 0.00245
O25 -0.00012 0.00113 0.00104
O26 -0.01003 0.00946 -0.00836
O27 0.00100 0.00170 0.00119
O28 -0.00071 -0.00073 0.00039
O29 0.00934 0.00704 -0.00187
O30 0.01461 0.00250 -0.00536
K1 0.00039 -0.00118 -0.00027
Zn1 -0.00407 -0.00335 -0.00110
Zn2 -0.00147 0.00092 -0.00099
Zn3 0.00503 -0.00446 0.00224
Zn4 -0.00046 -0.00881 -0.00050
Zn5 -0.00268 -0.00148 0.00422
Zn6 -0.00259 0.00305 0.00385
Cs1 -0.00082 0.00093 0.00058
Cs2 -0.00042 -0.00005 -0.00009
Au1 -0.09018 0.14699 0.03014
Au2 0.00024 -0.00235 0.00023
Au3 0.04590 0.11048 -0.00169

O1 moved by 0.00568 -0.01388 0.00001; energy -91862.330127
H1 0.00071 0.00154 -0.00015
H2 -0.00114 -0.00195 -0.00102
H3 0.00235 -0.05621 0.04883
H4 -0.00021 -0.00086 -0.00019
H5 0.00155 -0.00036 0.00079
H6 0.00146 -0.00334 0.00134
H7 -0.00025 0.00082 -0.00051
H8 0.00054 0.00062 0.00042
H9 0.00032 -0.00037 -0.00110
H10 -0.00040 -0.00037 -0.00068
H11 -0.00418 0.00624 -0.00209
H12 0.00004 -0.00186 -0.00009
N1 -0.00092 0.00099 -0.00002
N2 -0.00228 -0.00185 0.00096
N3 0.00163 0.00293 -0.00333
N4 -0.00150 -0.00237 0.00180
N5 -0.00049 -0.00221 -0.00390
N6 0.00150 0.00088 -0.00418
O1 -0.04199 0.31240 -0.00524
O2 0.00158 0.00024 0.00072
O3 -0.00138 0.00045 -0.00043
O4 0.00089 0.00321 -0.00070
O5 -0.00060 -0.00323 0.00056
O6 0.00069 0.00737 -0.00861
O7 0.00020 0.00065 -0.00029
O8 0.00047 -0.00012 0.00028
O9 -0.00044 -0.00163 0.00018
O10 -0.00030 0.00130 0.00105
O11 0.00027 -0.00169 -0.00016
O12 -0.00069 0.00078 -0.00036
O13 -0.00056 0.00688 -0.00225
O14 -0.00066 0.00002 -0.00088
O15 0.00001 -0.00078 -0.00057
O16 0.00224 0.00037 -0.00063
O17 -0.00135 -0.00139 0.00082
O18 -0.00012 0.00230 0.00134
O19 0.00030 0.00034 0.00249
O20 0.00030 0.00058 -0.00162
O21 0.00021 -0.00002 0.00036
O22 0.00161 0.00033 0.00014
O23 -0.00035 -0.00015 0.00051
O24 0.00034 -0.00142 0.00350
O25 0.00053 -0.00169 0.00204
O26 0.00839 -0.00960 0.00594
O27 -0.00237 -0.00355 0.00051
O28 -0.00054 -0.00074 0.00195
O29 -0.00764 -0.00458 0.00031
O30 -0.01446 -0.00321 0.00280
K1 -0.00062 -0.00030 0.00139
Zn1 0.00177 0.00388 0.00322
Zn2 0.00185 -0.00027 0.00052
Zn3 -0.00597 0.00429 -0.00014
Zn4 0.00223 0.00853 0.00019
Zn5 0.00024 0.00030 -0.00320
Zn6 0.00048 -0.00065 -0.00395
Cs1 -0.00073 0.00024 0.00020
Cs2 -0.00057 0.00005 0.00033
Au1 0.09535 -0.15545 -0.03693
Au2 0.00346 0.00032 -0.00151
Au3 -0.04080 -0.10666 -0.00075

O1 moved by -0.00185 -0.00283 0.01461; energy -91862.326927
H1 0.00078 0.00190 -0.00118
H2 -0.00118 -0.00162 -0.00138
H3 -0.08250 -0.11265 0.57844
H4 0.00043 -0.00073 0.00193
H5 0.00238 -0.00021 -0.00089
H6 0.00112 -0.00136 -0.00374
H7 -0.00107 0.00083 0.00186
H8 0.00129 0.00064 -0.00012
H9 0.00039 -0.00047 -0.00244
H10 -0.00023 -0.00012 -0.00105
H11 0.00115 -0.00139 0.00645
H12 0.00267 0.00069 0.00059
N1 0.00086 0.00072 -0.00231
N2 -0.00282 -0.00282 0.00093
N3 0.00131 0.00217 -0.00670
N4 0.00067 -0.00014 0.00110
N5 0.01981 0.03348 -0.00458
N6 0.00032 0.00188 0.00013
O1 0.17951 0.14622 -0.70941
O2 0.00186 -0.00095 0.00161
O3 0.00170 -0.00208 0.00510
O4 -0.00247 0.00288 -0.00354
O5 0.00094 -0.00102 -0.00278
O6 -0.00278 0.00816 -0.00961
O7 -0.00041 -0.00121 0.00204
O8 0.00107 0.00041 0.00218
O9 -0.00057 -0.00163 -0.00104
O10 0.00162 -0.01185 0.00157
O11 -0.00025 -0.00134 0.00087
O12 -0.00038 0.00115 -0.00025
O13 -0.02511 -0.01973 0.05392
O14 0.00079 0.00054 -0.00267
O15 -0.00049 -0.00123 0.00058
O16 0.00291 0.00089 -0.00064
O17 -0.00090 -0.00097 0.00167
O18 -0.00061 0.00169 0.00244
O19 -0.00049 0.00054 0.00425
O20 0.00023 0.00096 -0.00209
O21 -0.01141 -0.00426 0.00082
O22 -0.00005 -0.00028 0.00071
O23 -0.00132 0.00008 0.00270
O24 -0.00073 -0.00091 -0.00005
O25 -0.00006 0.00001 0.00185
O26 0.00289 -0.00313 -0.00274
O27 0.00015 -0.00026 0.00150
O28 -0.00076 -0.00122 0.00273
O29 -0.00364 -0.00655 -0.00518
O30 -0.00463 -0.00886 -0.01691
K1 0.00126 -0.00299 0.00035
Zn1 0.00064 0.00268 0.00553
Zn2 -0.00103 -0.00007 0.00257
Zn3 -0.00006 0.00136 0.00272
Zn4 -0.00033 -0.00021 0.00223
Zn5 -0.00117 0.00003 -0.00165
Zn6 -0.00143 0.00335 -0.00213
Cs1 -0.00253 0.00076 -0.00188
Cs2 0.00012 0.00070 -0.00185
Au1 -0.03841 0.03835 0.05358
Au2 -0.00026 -0.00211 0.00027
Au3 -0.03882 -0.05869 0.04357

O1 moved by 0.00185 0.00283 -0.01461; energy -91862.327273
H1 0.00052 0.00066 0.00114
H2 -0.00068 -0.00132 -0.00038
H3 0.06751 0.09949 -0.51173
H4 0.00035 -0.00067 -0.00094
H5 0.00063 -0.00030 0.00101
H6 -0.00213 0.00277 0.00097
H7 0.00020 -0.00041 -0.00032
H8 -0.00011 0.00060 0.00124
H9 0.00046 -0.00027 -0.00043
H10 0.00012 0.00005 -0.00014
H11 -0.00232 0.00277 -0.00634
H12 -0.00101 -0.00039 -0.00112
N1 -0.00213 0.00075 0.00142
N2 0.00012 -0.00137 -0.00076
N3 0.00143 0.00433 0.00124
N4 -0.00121 -0.00102 0.00194
N5 -0.01885 -0.03411 0.00018
N6 0.00089 -0.00125 -0.00735
O1 -0.16446 -0.13496 0.64350
O2 0.00203 0.00040 -0.00201
O3 -0.00114 -0.00151 -0.00359
O4 0.00114 0.00090 0.00158
O5 0.00023 -0.00016 0.00249
O6 0.00180 -0.00702 0.01355
O7 0.00008 -0.00036 0.00047
O8 -0.00006 -0.00137 -0.00236
O9 0.00015 0.00011 0.00137
O10 -0.00150 0.01008 -0.00090
O11 0.00057 -0.00154 -0.00111
O12 -0.00087 0.00155 0.00137
O13 0.02511 0.02121 -0.05592
O14 -0.00088 0.00004 0.00014
O15 0.00051 -0.00019 -0.00130
O16 0.00076 -0.00040 -0.00009
O17 -0.00135 -0.00158 -0.00045
O18 0.00025 0.00166 0.00069
O19 0.00103 0.00086 -0.00077
O20 0.00056 0.00052 -0.00008
O21 0.01116 0.00427 0.00006
O22 0.00122 0.00015 -0.00048
O23 0.00040 -0.00017 -0.00090
O24 -0.00163 0.00076 0.00592
O25 0.00045 -0.00059 0.00123
O26 -0.00415 0.00270 0.00072
O27 -0.00148 -0.00161 0.00022
O28 -0.00050 -0.00025 -0.00036
O29 0.00533 0.00888 0.00351
O30 0.00440 0.00812 0.01457
K1 -0.00147 0.00148 0.00076
Zn1 -0.00293 -0.00207 -0.00338
Zn2 0.00141 0.00078 -0.00293
Zn3 -0.00078 -0.00151 -0.00057
Zn4 0.00203 -0.00009 -0.00248
Zn5 -0.00130 -0.00121 0.00266
Zn6 -0.00062 -0.00100 0.00200
Cs1 0.00096 0.00042 0.00262
Cs2 -0.00110 -0.00069 0.00207
Au1 0.03593 -0.03637 -0.05503
Au2 0.00397 0.00007 -0.00155
Au3 0.04095 0.05938 -0.04486

O2 moved by 0.01500 -0.00001 0.00000; energy -91862.329788
H1 0.00398 -0.00675 0.00626
H2 0.26768 0.19762 0.20033
H3 -0.00154 -0.00075 0.00161
H4 0.00174 -0.00307 0.00037
H5 -0.00033 -0.00096 0.00090
H6 -0.00093 0.00044 -0.00011
H7 -0.00051 0.00016 0.00082
H8 -0.02496 -0.00264 0.01821
H9 0.00027 -0.00167 -0.00114
H10 0.00020 0.00047 -0.00003
H11 -0.00125 0.00116 -0.00018
H12 0.00066 0.00053 -0.00041
N1 0.00015 -0.00343 -0.00052
N2 -0.00124 -0.00247 0.00049
N3 -0.00866 -0.00405 -0.00567
N4 0.01528 -0.00787 0.00080
N5 -0.00027 -0.00056 -0.00219
N6 0.00111 0.00138 -0.00303
O1 0.00186 0.00033 -0.00007
O2 -0.34910 -0.16925 -0.22806
O3 0.00261 -0.00243 0.00079
O4 -0.01217 -0.00086 0.00433
O5 0.00027 -0.00032 0.00022
O6 0.00014 0.00083 0.00114
O7 -0.00214 0.00365 0.00027
O8 0.00359 0.00368 0.00253
O9 -0.00083 -0.00161 0.00064
O10 0.00019 -0.00083 0.00034
O11 -0.00036 0.00295 -0.00294
O12 -0.00090 0.00140 0.00034
O13 0.00036 0.00102 -0.00129
O14 -0.00024 0.00000 -0.00124
O15 0.00051 0.00158 -0.00105
O16 0.00175 0.00026 -0.00057
O17 0.01141 -0.00366 0.00873
O18 -0.00248 0.01829 0.00923
O19 0.00619 0.00051 0.00245
O20 0.00029 0.00095 -0.00175
O21 0.00035 0.00003 0.00036
O22 -0.00533 -0.00146 0.00018
O23 -0.00096 0.00087 0.00066
O24 -0.00108 -0.00077 0.00264
O25 -0.00087 -0.00134 0.00059
O26 0.00176 0.00008 0.00085
O27 0.00155 0.00685 0.00346
O28 0.05077 0.00381 -0.02820
O29 0.00041 0.00064 -0.00041
O30 -0.00084 -0.00287 -0.00572
K1 -0.00054 -0.00077 0.00053
Zn1 0.00043 0.00079 0.00186
Zn2 0.00130 -0.00030 -0.00094
Zn3 -0.00144 0.00254 0.00176
Zn4 -0.00056 -0.00161 -0.00194
Zn5 0.01655 -0.01609 0.00047
Zn6 -0.01169 0.00220 -0.00515
Cs1 0.00079 0.00051 0.00022
Cs2 -0.00083 0.00102 0.00105
Au1 -0.00053 0.00101 -0.00107
Au2 0.03555 -0.01899 0.02268
Au3 0.00285 -0.00015 -0.00442

O2 moved by -0.01500 0.00001 0.00000; energy -91862.329708
H1 -0.00255 0.00919 -0.00625
H2 -0.27578 -0.21688 -0.21870
H3 -0.00129 -0.00064 0.00104
H4 -0.00095 0.00165 0.00065
H5 0.00333 0.00046 -0.00076
H6 -0.00006 0.00092 -0.00267
H7 -0.00035 0.00024 0.00072
H8 0.02625 0.00374 -0.01683
H9 0.00058 0.00092 -0.00174
H10 -0.00029 -0.00054 -0.00115
H11 0.00014 0.00021 0.00020
H12 0.00098 -0.00024 -0.00012
N1 -0.00139 0.00481 -0.00038
N2 -0.00145 -0.00171 -0.00032
N3 0.01133 0.01057 0.00035
N4 -0.01565 0.00662 0.00222
N5 0.00124 0.00012 -0.00219
N6 0.00010 -0.00077 -0.00420
O1 0.00138 -0.00066 -0.00015
O2 0.35740 0.18417 0.24579
O3 -0.00200 -0.00115 0.00082
O4 0.01085 0.00438 -0.00610
O5 0.00088 -0.00087 -0.00050
O6 -0.00125 0.00072 0.00274
O7 0.00177 -0.00517 0.00225
O8 -0.00254 -0.00467 -0.00274
O9 0.00041 0.00009 -0.00031
O10 -0.00008 -0.00093 0.00033
O11 0.00066 -0.00575 0.00266
O12 -0.00035 0.00129 0.00078
O13 -0.00034 0.00029 -0.00103
O14 0.00015 0.00058 -0.00129
O15 -0.00048 -0.00296 0.00032
O16 0.00191 0.00023 -0.00017
O17 -0.01370 0.00125 -0.00760
O18 0.00216 -0.01478 -0.00605
O19 -0.00572 0.00096 0.00094
O20 0.00051 0.00053 -0.00043
O21 -0.00056 -0.00006 0.00053
O22 0.00646 0.00133 0.00007
O23 0.00003 -0.00095 0.00117
O24 -0.00129 0.00063 0.00324
O25 0.00124 0.00083 0.00250
O26 -0.00301 -0.00051 -0.00285
O27 -0.00296 -0.00863 -0.00172
O28 -0.05034 -0.00517 0.02939
O29 0.00132 0.00180 -0.00117
O30 0.00060 0.00176 0.00312
K1 0.00031 -0.00074 0.00062
Zn1 -0.00271 -0.00022 0.00032
Zn2 -0.00089 0.00101 0.00053
Zn3 0.00058 -0.00269 0.00038
Zn4 0.00225 0.00130 0.00167
Zn5 -0.01873 0.01521 0.00041
Zn6 0.00956 0.00023 0.00487
Cs1 -0.00236 0.00067 0.00055
Cs2 -0.00015 -0.00099 -0.00081
Au1 -0.00196 0.00078 -0.00099
Au2 -0.03214 0.01747 -0.02448
Au3 -0.00105 0.00069 0.00256

O2 moved by -0.00568 0.01388 -0.00001; energy -91862.330207
H1 -0.00183 0.00442 -0.00215
H2 0.08901 0.12916 0.08601
H3 -0.00125 -0.00076 0.00188
H4 -0.00394 0.00221 0.00141
H5 0.00022 0.00000 0.00047
H6 -0.00060 -0.00036 -0.00055
H7 -0.00049 -0.00006 0.00100
H8 0.01058 0.01711 -0.00391
H9 -0.00081 -0.00112 0.00006
H10 0.00079 -0.00190 -0.00072
H11 -0.00053 0.00042 -0.00013
H12 0.00309 -0.00069 -0.00009
N1 -0.00335 0.00132 0.00228
N2 -0.00194 -0.00139 0.00053
N3 0.01825 0.01596 -0.00451
N4 -0.00064 -0.01013 0.00250
N5 0.00090 -0.00024 -0.00204
N6 -0.00025 -0.00149 -0.00381
O1 0.00191 -0.00069 -0.00078
O2 -0.02575 -0.32709 -0.05189
O3 0.00045 -0.00173 0.00077
O4 0.00606 -0.00623 -0.01394
O5 0.00117 -0.00029 0.00009
O6 0.00011 0.00276 0.00200
O7 0.00062 0.00421 -0.00110
O8 -0.00401 -0.00738 -0.00358
O9 0.00071 0.00070 -0.00105
O10 -0.00009 -0.00074 0.00026
O11 0.00068 -0.00317 0.00050
O12 -0.00010 0.00093 0.00034
O13 -0.00012 0.00051 -0.00155
O14 0.00052 0.00093 -0.00156
O15 0.00084 -0.00015 -0.00142
O16 0.00199 0.00014 -0.00071
O17 -0.02480 0.00168 -0.01326
O18 0.00534 0.01071 0.00805
O19 -0.00603 -0.00024 0.00416
O20 0.00049 0.00043 -0.00038
O21 -0.00036 -0.00005 0.00017
O22 0.00219 0.00403 0.00293
O23 0.00140 0.00007 -0.00103
O24 -0.00143 0.00051 0.00318
O25 -0.00062 0.00132 0.00347
O26 -0.00228 -0.00175 -0.00041
O27 0.01084 0.00997 0.00688
O28 -0.01734 -0.01039 0.01116
O29 0.00008 0.00326 -0.00056
O30 -0.00459 0.00358 0.01078
K1 -0.00003 -0.00082 0.00110
Zn1 -0.00302 -0.00096 -0.00076
Zn2 0.00083 -0.00365 -0.00169
Zn3 0.00199 -0.00614 0.00011
Zn4 -0.00210 0.00098 -0.00269
Zn5 -0.03475 0.07714 0.01300
Zn6 0.00439 0.00319 -0.00038
Cs1 -0.00184 0.00225 0.00113
Cs2 0.00017 -0.00040 -0.00025
Au1 -0.00098 0.00185 -0.00111
Au2 -0.02272 0.08654 -0.04769
Au3 0.00295 0.00170 -0.00052

O2 moved by 0.00568 -0.01388 0.00001; energy -91862.330294
H1 0.00314 -0.00180 0.00208
H2 -0.09201 -0.12670 -0.08629
H3 -0.00158 -0.00063 0.00076
H4 0.00479 -0.00366 -0.00039
H5 0.00278 -0.00051 -0.00034
H6 -0.00039 0.00173 -0.00223
H7 -0.00038 0.00046 0.00053
H8 -0.00893 -0.01592 0.00488
H9 0.00164 0.00036 -0.00291
H10 -0.00089 0.00181 -0.00047
H11 -0.00057 0.00093 0.00015
H12 -0.00148 0.00097 -0.00043
N1 0.00204 0.00016 -0.00313
N2 -0.00075 -0.00277 -0.00037
N3 -0.01537 -0.00926 -0.00098
N4 0.00035 0.00888 0.00049
N5 0.00008 -0.00020 -0.00234
N6 0.00146 0.00210 -0.00345
O1 0.00130 0.00035 0.00057
O2 0.03301 0.31564 0.04354
O3 0.00014 -0.00179 0.00082
O4 -0.00726 0.00986 0.01253
O5 -0.00002 -0.00090 -0.00036
O6 -0.00122 -0.00122 0.00187
O7 -0.00099 -0.00573 0.00363
O8 0.00497 0.00629 0.00333
O9 -0.00113 -0.00222 0.00140
O10 0.00019 -0.00103 0.00042
O11 -0.00035 0.00026 -0.00073
O12 -0.00115 0.00176 0.00079
O13 0.00014 0.00081 -0.00077
O14 -0.00062 -0.00035 -0.00096
O15 -0.00081 -0.00126 0.00068
O16 0.00166 0.00034 -0.00002
O17 0.02213 -0.00413 0.01409
O18 -0.00577 -0.00717 -0.00489
O19 0.00646 0.00163 -0.00067
O20 0.00030 0.00103 -0.00177
O21 0.00015 0.00001 0.00073
O22 -0.00112 -0.00427 -0.00276
O23 -0.00229 -0.00016 0.00281
O24 -0.00094 -0.00065 0.00272
O25 0.00104 -0.00197 -0.00037
O26 0.00101 0.00130 -0.00165
O27 -0.01196 -0.01161 -0.00506
O28 0.01580 0.00903 -0.00872
O29 0.00168 -0.00081 -0.00103
O30 0.00419 -0.00452 -0.01303
K1 -0.00020 -0.00068 0.00004
Zn1 0.00071 0.00153 0.00289
Zn2 -0.00041 0.00430 0.00131
Zn3 -0.00282 0.00600 0.00205
Zn4 0.00375 -0.00124 0.00240
Zn5 0.02957 -0.07010 -0.00992
Zn6 -0.00637 -0.00080 0.00025
Cs1 0.00026 -0.00107 -0.00037
Cs2 -0.00115 0.00040 0.00046
Au1 -0.00151 -0.00008 -0.00096
Au2 0.02676 -0.09162 0.05054
Au3 -0.00109 -0.00111 -0.00140

O2 moved by -0.00185 -0.00283 0.01461; energy -91862.330435
H1 -0.00023 0.00605 -0.00476
H2 0.13527 0.10777 0.14864
H3 -0.00135 -0.00048 -0.00107
H4 0.00235 -0.00138 -0.00251
H5 0.00023 -0.00015 0.00130
H6 -0.00053 0.00050 0.00194
H7 -0.00032 0.00030 0.00012
H8 0.02767 0.00256 0.00613
H9 0.00079 0.00076 0.00054
H10 0.00052 0.00016 0.00090
H11 0.00061 0.00084 0.00000
H12 -0.00150 0.00046 -0.00071
N1 -0.00072 0.00420 -0.00219
N2 0.00077 -0.00068 -0.00347
N3 -0.00974 -0.00462 0.00383
N4 0.00383 -0.00670 0.00137
N5 0.00065 0.00108 -0.00270
N6 0.00147 0.00011 -0.00895
O1 0.00038 -0.00161 0.00141
O2 -0.15221 -0.03905 -0.29724
O3 0.00054 0.00047 -0.00260
O4 -0.00136 0.00200 -0.00230
O5 0.00072 -0.00102 0.00069
O6 -0.00077 -0.00080 -0.00098
O7 -0.00027 0.00364 -0.00101
O8 0.00197 0.00221 0.00014
O9 -0.00069 -0.00067 0.00269
O10 0.00051 -0.00136 0.00136
O11 0.00055 -0.00460 0.00212
O12 -0.00144 0.00175 0.00214
O13 -0.00020 -0.00004 0.00061
O14 -0.00122 -0.00061 0.00143
O15 -0.00024 -0.00261 0.00141
O16 0.00059 -0.00079 0.00211
O17 0.01514 -0.00528 0.00516
O18 0.00237 0.01149 0.00278
O19 0.00120 0.00204 -0.00383
O20 0.00023 -0.00044 0.00094
O21 -0.00028 -0.00021 0.00123
O22 -0.00062 0.00249 0.00029
O23 -0.00124 -0.00136 0.00116
O24 -0.00223 0.00091 0.00660
O25 0.00134 -0.00256 -0.00287
O26 0.00082 0.00084 -0.00449
O27 -0.00065 -0.00087 -0.00346
O28 -0.03802 -0.00179 0.00964
O29 0.00259 0.00097 -0.00095
O30 -0.00085 0.00399 0.00208
K1 0.00024 -0.00057 -0.00139
Zn1 -0.00251 0.00023 -0.00180
Zn2 0.00006 0.00032 0.00395
Zn3 0.00101 0.00184 0.00427
Zn4 0.00158 -0.00008 0.00167
Zn5 -0.00475 0.01291 0.01327
Zn6 0.00241 -0.00178 0.01009
Cs1 -0.00123 0.00019 -0.00495
Cs2 -0.00028 -0.00102 -0.00188
Au1 -0.00272 0.00028 -0.00012
Au2 0.02509 -0.09229 0.10829
Au3 -0.00533 0.00204 0.00392

O2 moved by 0.00185 0.00283 -0.01461; energy -91862.330513
H1 0.00149 -0.00347 0.00471
H2 -0.13970 -0.11412 -0.14555
H3 -0.00148 -0.00091 0.00372
H4 -0.00154 -0.00003 0.00345
H5 0.00276 -0.00036 -0.00117
H6 -0.00046 0.00087 -0.00471
H7 -0.00054 0.00010 0.00141
H8 -0.02612 -0.00149 -0.00563
H9 0.00007 -0.00148 -0.00341
H10 -0.00062 -0.00022 -0.00208
H11 -0.00172 0.00052 0.00003
H12 0.00307 -0.00017 0.00018
N1 -0.00056 -0.00276 0.00132
N2 -0.00346 -0.00349 0.00364
N3 0.01247 0.01119 -0.00936
N4 -0.00416 0.00545 0.00164
N5 0.00033 -0.00153 -0.00168
N6 -0.00025 0.00053 0.00170
O1 0.00283 0.00129 -0.00162
O2 0.15539 0.04901 0.28522
O3 0.00006 -0.00401 0.00419
O4 0.00032 0.00126 0.00051
O5 0.00043 -0.00018 -0.00098
O6 -0.00035 0.00232 0.00483
O7 -0.00010 -0.00516 0.00351
O8 -0.00095 -0.00320 -0.00033
O9 0.00027 -0.00087 -0.00234
O10 -0.00040 -0.00041 -0.00069
O11 -0.00023 0.00173 -0.00235
O12 0.00019 0.00094 -0.00102
O13 0.00022 0.00137 -0.00294
O14 0.00112 0.00117 -0.00395
O15 0.00027 0.00120 -0.00214
O16 0.00307 0.00128 -0.00284
O17 -0.01752 0.00284 -0.00388
O18 -0.00276 -0.00796 0.00047
O19 -0.00063 -0.00065 0.00736
O20 0.00057 0.00192 -0.00311
O21 0.00007 0.00017 -0.00032
O22 0.00173 -0.00266 -0.00004
O23 0.00034 0.00128 0.00065
O24 -0.00014 -0.00106 -0.00071
O25 -0.00097 0.00202 0.00592
O26 -0.00206 -0.00126 0.00244
O27 -0.00074 -0.00103 0.00510
O28 0.03724 0.00029 -0.00712
O29 -0.00080 0.00145 -0.00064
O30 0.00048 -0.00502 -0.00453
K1 -0.00046 -0.00094 0.00253
Zn1 0.00022 0.00036 0.00396
Zn2 0.00034 0.00039 -0.00432
Zn3 -0.00185 -0.00192 -0.00206
Zn4 0.00012 -0.00020 -0.00192
Zn5 0.00260 -0.01462 -0.01238
Zn6 -0.00448 0.00416 -0.01026
Cs1 -0.00033 0.00099 0.00573
Cs2 -0.00071 0.00103 0.00209
Au1 0.00024 0.00149 -0.00195
Au2 -0.01933 0.08401 -0.10254
Au3 0.00711 -0.00144 -0.00578

O3 moved by 0.01500 -0.00001 0.00000; energy -91862.327321
H1 0.00290 0.00318 -0.00267
H2 -0.00269 -0.00383 -0.00241
H3 -0.00090 -0.00001 0.00065
H4 -0.00015 -0.00090 0.00053
H5 0.60909 -0.08554 -0.20197
H6 -0.00099 0.00151 -0.00300
H7 -0.00003 0.00048 0.00051
H8 -0.00181 0.00013 0.00201
H9 0.00086 0.00061 -0.00157
H10 -0.00336 0.00010 -0.00262
H11 0.00068 0.00038 0.00089
H12 -0.00018 0.00034 0.00062
N1 -0.00112 0.00305 -0.00019
N2 -0.00123 -0.00300 0.00036
N3 -0.00091 0.00194 -0.00114
N4 -0.01297 0.01751 0.00122
N5 0.00172 0.00010 -0.00218
N6 0.00050 0.00006 -0.00401
O1 -0.00008 0.00097 0.00137
O2 0.00426 0.00084 0.00053
O3 -0.68695 0.10361 0.25264
O4 0.00081 0.00172 -0.00140
O5 0.00010 -0.00128 -0.00059
O6 0.00100 -0.00117 0.00293
O7 0.00078 -0.00567 0.00198
O8 0.00079 0.00069 0.00023
O9 0.00020 -0.00078 0.00019
O10 -0.00031 -0.00096 0.00012
O11 0.00032 -0.00325 0.00105
O12 -0.00075 0.00166 0.00055
O13 -0.00056 0.00033 -0.00083
O14 -0.00007 0.00037 -0.00135
O15 -0.00057 -0.00186 -0.00030
O16 0.00201 0.00068 -0.00060
O17 0.00046 -0.00069 0.00098
O18 0.02398 -0.00666 -0.00700
O19 0.00225 0.00438 -0.00015
O20 0.00043 0.00151 -0.00114
O21 -0.00085 -0.00014 0.00052
O22 0.01148 -0.00286 -0.00010
O23 -0.00074 -0.00111 0.00041
O24 -0.00076 -0.00025 0.00316
O25 0.01173 0.01020 -0.00037
O26 0.00095 -0.00789 -0.00721
O27 -0.00225 -0.00199 0.00070
O28 0.00477 -0.00822 0.00687
O29 0.00031 0.00472 -0.00402
O30 0.00023 0.00109 -0.00218
K1 0.00000 -0.00065 0.00098
Zn1 -0.00106 -0.00111 0.00161
Zn2 0.02158 0.01806 -0.03142
Zn3 -0.00363 -0.00061 0.00361
Zn4 0.00109 0.00360 0.00003
Zn5 -0.00057 -0.00418 0.00008
Zn6 0.01751 -0.03659 -0.00837
Cs1 -0.00137 -0.00011 0.00090
Cs2 0.00090 -0.00038 0.00096
Au1 0.00140 -0.00036 0.00146
Au2 0.00152 -0.00095 -0.00114
Au3 0.00024 -0.00082 -0.00071

O3 moved by -0.01500 0.00001 0.00000; energy -91862.327599
H1 -0.00161 -0.00062 0.00262
H2 0.00082 0.00090 0.00067
H3 -0.00194 -0.00137 0.00198
H4 0.00093 -0.00050 0.00046
H5 -0.54998 0.07459 0.17616
H6 -0.00001 -0.00012 0.00022
H7 -0.00083 -0.00007 0.00102
H8 0.00297 0.00109 -0.00086
H9 0.00000 -0.00133 -0.00130
H10 0.00327 -0.00015 0.00144
H11 -0.00177 0.00098 -0.00084
H12 0.00180 -0.00005 -0.00115
N1 -0.00017 -0.00157 -0.00068
N2 -0.00145 -0.00117 -0.00020
N3 0.00364 0.00453 -0.00436
N4 0.01241 -0.01891 0.00186
N5 -0.00073 -0.00055 -0.00220
N6 0.00071 0.00054 -0.00326
O1 0.00327 -0.00127 -0.00156
O2 -0.00035 -0.00138 -0.00097
O3 0.63008 -0.09622 -0.22490
O4 -0.00210 0.00204 -0.00054
O5 0.00104 0.00008 0.00030
O6 -0.00209 0.00267 0.00094
O7 -0.00109 0.00413 0.00053
O8 0.00023 -0.00165 -0.00040
O9 -0.00062 -0.00073 0.00015
O10 0.00041 -0.00080 0.00056
O11 0.00001 0.00037 -0.00129
O12 -0.00050 0.00103 0.00058
O13 0.00058 0.00099 -0.00149
O14 -0.00002 0.00021 -0.00117
O15 0.00060 0.00044 -0.00042
O16 0.00165 -0.00020 -0.00013
O17 -0.00272 -0.00186 0.00025
O18 -0.02437 0.01011 0.01006
O19 -0.00176 -0.00301 0.00366
O20 0.00036 -0.00004 -0.00102
O21 0.00063 0.00011 0.00038
O22 -0.01034 0.00279 0.00033
O23 -0.00018 0.00101 0.00138
O24 -0.00160 0.00011 0.00275
O25 -0.01142 -0.01089 0.00347
O26 -0.00213 0.00740 0.00514
O27 0.00089 0.00015 0.00102
O28 -0.00601 0.00681 -0.00456
O29 0.00148 -0.00225 0.00245
O30 -0.00055 -0.00214 -0.00028
K1 -0.00023 -0.00085 0.00016
Zn1 -0.00124 0.00166 0.00054
Zn2 -0.02054 -0.01760 0.03107
Zn3 0.00277 0.00045 -0.00147
Zn4 0.00061 -0.00383 -0.00028
Zn5 -0.00190 0.00299 0.00094
Zn6 -0.01873 0.03877 0.00807
Cs1 -0.00020 0.00129 -0.00014
Cs2 -0.00186 0.00038 -0.00074
Au1 -0.00393 0.00214 -0.00360
Au2 0.00221 -0.00108 -0.00016
Au3 0.00155 0.00141 -0.00117

O3 moved by -0.00568 0.01388 -0.00001; energy -91862.329326
H1 -0.00197 -0.00245 0.00438
H2 -0.00081 0.00026 -0.00015
H3 -0.00155 -0.00123 0.00197
H4 0.00093 -0.00074 0.00091
H5 -0.29156 0.07990 0.08624
H6 0.00020 -0.00015 -0.00151
H7 -0.00079 0.00007 0.00118
H8 0.00422 0.00165 -0.00297
H9 0.00129 -0.00398 -0.00335
H10 0.00022 0.00044 -0.00071
H11 -0.00169 0.00171 -0.00205
H12 0.00093 0.00063 -0.00023
N1 0.00513 -0.00281 -0.00554
N2 -0.00149 -0.00223 0.00013
N3 -0.00640 0.00111 0.00705
N4 0.00582 -0.00492 0.00067
N5 -0.00006 0.00004 -0.00191
N6 0.00036 0.00028 -0.00248
O1 0.00354 -0.00228 -0.00110
O2 0.00047 -0.00092 0.00152
O3 0.33893 -0.30476 -0.06570
O4 -0.00174 0.00116 -0.00101
O5 0.00013 0.00081 0.00007
O6 -0.00175 0.00334 0.00178
O7 -0.00144 -0.00020 0.00183
O8 0.00167 0.00089 -0.00246
O9 -0.00027 -0.00060 -0.00014
O10 0.00022 -0.00106 0.00015
O11 -0.00227 0.00341 -0.00087
O12 -0.00044 0.00139 0.00063
O13 0.00017 0.00060 -0.00154
O14 0.00025 0.00043 -0.00174
O15 -0.00051 -0.00011 0.00073
O16 0.00195 0.00026 -0.00049
O17 0.00516 0.00062 -0.00097
O18 -0.00940 0.00004 0.00515
O19 0.00623 0.01202 -0.00419
O20 0.00043 0.00081 -0.00141
O21 0.00021 -0.00011 0.00021
O22 -0.00314 0.00025 0.00065
O23 -0.00267 0.00313 0.00677
O24 -0.00147 0.00012 0.00218
O25 0.00508 0.00098 0.00056
O26 -0.00789 0.01305 0.00893
O27 -0.00280 0.01480 -0.00250
O28 -0.01237 0.00956 -0.00532
O29 0.00144 0.00172 0.00145
O30 0.00024 0.00068 -0.00145
K1 0.00008 -0.00103 0.00041
Zn1 -0.00124 -0.00047 0.00191
Zn2 0.00381 0.04032 -0.03826
Zn3 0.00017 -0.00109 0.00204
Zn4 0.00447 -0.00783 0.00185
Zn5 -0.00592 -0.00425 -0.00170
Zn6 -0.02668 0.14055 0.01623
Cs1 -0.00089 0.00113 0.00102
Cs2 -0.00125 0.00230 0.00015
Au1 -0.00646 0.00250 -0.00483
Au2 0.00208 -0.00013 -0.00119
Au3 0.00107 0.00040 -0.00095

O3 moved by 0.00568 -0.01388 0.00001; energy -91862.329459
H1 0.00324 0.00501 -0.00441
H2 -0.00104 -0.00318 -0.00159
H3 -0.00128 -0.00016 0.00068
H4 -0.00014 -0.00067 0.00007
H5 0.30384 -0.07364 -0.09019
H6 -0.00122 0.00152 -0.00127
H7 -0.00008 0.00033 0.00036
H8 -0.00304 -0.00040 0.00408
H9 -0.00045 0.00330 0.00050
H10 -0.00033 -0.00049 -0.00048
H11 0.00060 -0.00035 0.00205
H12 0.00069 -0.00034 -0.00030
N1 -0.00647 0.00424 0.00473
N2 -0.00119 -0.00195 0.00003
N3 0.00907 0.00540 -0.01247
N4 -0.00632 0.00345 0.00241
N5 0.00104 -0.00048 -0.00247
N6 0.00085 0.00033 -0.00478
O1 -0.00032 0.00197 0.00089
O2 0.00340 0.00034 -0.00195
O3 -0.34331 0.28177 0.06746
O4 0.00045 0.00258 -0.00093
O5 0.00100 -0.00199 -0.00033
O6 0.00067 -0.00180 0.00209
O7 0.00114 -0.00128 0.00066
O8 -0.00065 -0.00185 0.00225
O9 -0.00014 -0.00091 0.00048
O10 -0.00012 -0.00070 0.00053
O11 0.00263 -0.00630 0.00061
O12 -0.00081 0.00131 0.00050
O13 -0.00015 0.00072 -0.00078
O14 -0.00034 0.00015 -0.00078
O15 0.00055 -0.00127 -0.00148
O16 0.00171 0.00023 -0.00024
O17 -0.00735 -0.00316 0.00219
O18 0.00879 0.00347 -0.00196
O19 -0.00561 -0.01040 0.00764
O20 0.00036 0.00067 -0.00076
O21 -0.00043 0.00007 0.00069
O22 0.00423 -0.00032 -0.00041
O23 0.00177 -0.00327 -0.00507
O24 -0.00090 -0.00025 0.00372
O25 -0.00456 -0.00144 0.00249
O26 0.00651 -0.01324 -0.01080
O27 0.00147 -0.01697 0.00427
O28 0.01087 -0.01082 0.00754
O29 0.00030 0.00078 -0.00310
O30 -0.00058 -0.00171 -0.00101
K1 -0.00031 -0.00047 0.00073
Zn1 -0.00105 0.00101 0.00024
Zn2 -0.00438 -0.04048 0.03991
Zn3 -0.00103 0.00092 0.00014
Zn4 -0.00281 0.00752 -0.00214
Zn5 0.00352 0.00304 0.00271
Zn6 0.02179 -0.12521 -0.01451
Cs1 -0.00068 0.00005 -0.00026
Cs2 0.00029 -0.00229 0.00012
Au1 0.00394 -0.00069 0.00272
Au2 0.00165 -0.00188 -0.00011
Au3 0.00072 0.00019 -0.00093

O3 moved by -0.00185 -0.00283 0.01461; energy -91862.330466
H1 0.00091 0.00172 -0.00013
H2 0.00045 0.00003 0.00083
H3 -0.00018 0.00038 -0.00143
H4 0.00003 -0.00045 -0.00086
H5 -0.24285 0.01655 0.10381
H6 -0.00059 0.00010 0.00242
H7 -0.00056 0.00045 -0.00003
H8 -0.00150 -0.00003 0.00338
H9 -0.00002 -0.00028 0.00187
H10 0.00078 -0.00083 0.00180
H11 -0.00018 -0.00041 -0.00075
H12 0.00196 -0.00074 -0.00095
N1 0.00013 -0.00052 -0.00158
N2 0.00069 -0.00178 -0.00267
N3 0.00668 0.00746 -0.00103
N4 0.00495 -0.01369 0.00171
N5 0.00270 0.00161 -0.00312
N6 0.00123 -0.00059 -0.00906
O1 0.00132 0.00123 0.00438
O2 0.00177 -0.00040 -0.00413
O3 0.29342 0.06788 -0.21714
O4 -0.00021 0.00229 -0.00042
O5 0.00058 -0.00135 0.00160
O6 0.00095 -0.00073 -0.00033
O7 -0.00016 0.00387 -0.00101
O8 -0.00152 -0.00447 -0.00174
O9 0.00034 -0.00057 0.00211
O10 -0.00017 -0.00125 0.00167
O11 -0.00053 -0.00068 0.00058
O12 -0.00168 0.00194 0.00185
O13 -0.00127 -0.00069 0.00090
O14 -0.00064 -0.00038 0.00125
O15 -0.00003 0.00014 0.00018
O16 0.00081 -0.00008 0.00189
O17 -0.00508 -0.00271 -0.00051
O18 -0.01558 0.00763 0.00308
O19 -0.00254 -0.00500 0.00074
O20 -0.00011 0.00019 0.00117
O21 -0.00147 -0.00046 0.00170
O22 -0.00501 0.00250 0.00010
O23 -0.00095 0.00174 0.00110
O24 -0.00123 0.00061 0.00649
O25 -0.00819 -0.00698 -0.00035
O26 -0.00290 0.00433 0.00141
O27 0.00016 -0.00848 -0.00025
O28 0.00509 -0.00313 -0.00108
O29 -0.00132 -0.00456 0.00342
O30 -0.00014 -0.00124 -0.00133
K1 0.00020 -0.00063 -0.00109
Zn1 -0.00043 0.00346 -0.00183
Zn2 -0.02745 -0.06597 0.08531
Zn3 0.00017 0.00112 -0.00006
Zn4 0.00027 0.00024 -0.00054
Zn5 0.00067 0.00279 0.00444
Zn6 -0.00757 0.00192 0.00886
Cs1 -0.00097 0.00101 -0.00128
Cs2 0.00003 -0.00073 0.00054
Au1 0.00464 -0.00032 0.00372
Au2 0.00199 -0.00209 0.00099
Au3 0.00008 -0.00102 -0.00060

O3 moved by 0.00185 0.00283 -0.01461; energy -91862.330496
H1 0.00042 0.00085 0.00006
H2 -0.00230 -0.00296 -0.00257
H3 -0.00265 -0.00176 0.00407
H4 0.00077 -0.00096 0.00185
H5 0.25153 -0.01946 -0.09813
H6 -0.00040 0.00127 -0.00520
H7 -0.00031 -0.00004 0.00156
H8 0.00265 0.00126 -0.00223
H9 0.00087 -0.00046 -0.00475
H10 -0.00088 0.00077 -0.00297
H11 -0.00091 0.00175 0.00077
H12 -0.00033 0.00101 0.00042
N1 -0.00141 0.00202 0.00068
N2 -0.00338 -0.00237 0.00284
N3 -0.00395 -0.00100 -0.00457
N4 -0.00540 0.01233 0.00136
N5 -0.00173 -0.00206 -0.00126
N6 -0.00002 0.00121 0.00182
O1 0.00194 -0.00153 -0.00451
O2 0.00213 -0.00014 0.00368
O3 -0.29560 -0.06133 0.20757
O4 -0.00109 0.00147 -0.00152
O5 0.00058 0.00016 -0.00189
O6 -0.00206 0.00226 0.00419
O7 -0.00017 -0.00539 0.00352
O8 0.00256 0.00355 0.00158
O9 -0.00076 -0.00094 -0.00178
O10 0.00028 -0.00051 -0.00099
O11 0.00085 -0.00223 -0.00080
O12 0.00044 0.00075 -0.00072
O13 0.00130 0.00201 -0.00322
O14 0.00054 0.00096 -0.00378
O15 0.00005 -0.00158 -0.00089
O16 0.00285 0.00055 -0.00262
O17 0.00284 0.00016 0.00175
O18 0.01509 -0.00420 0.00014
O19 0.00307 0.00636 0.00280
O20 0.00091 0.00126 -0.00334
O21 0.00126 0.00043 -0.00080
O22 0.00610 -0.00260 0.00013
O23 0.00003 -0.00185 0.00072
O24 -0.00114 -0.00075 -0.00060
O25 0.00845 0.00628 0.00341
O26 0.00166 -0.00471 -0.00347
O27 -0.00149 0.00654 0.00198
O28 -0.00628 0.00158 0.00351
O29 0.00301 0.00687 -0.00488
O30 -0.00020 0.00018 -0.00115
K1 -0.00042 -0.00087 0.00223
Zn1 -0.00188 -0.00287 0.00399
Zn2 0.02510 0.06046 -0.08028
Zn3 -0.00101 -0.00128 0.00222
Zn4 0.00142 -0.00053 0.00030
Zn5 -0.00315 -0.00396 -0.00342
Zn6 0.00557 -0.00062 -0.00894
Cs1 -0.00060 0.00017 0.00203
Cs2 -0.00113 0.00072 -0.00060
Au1 -0.00709 0.00210 -0.00578
Au2 0.00174 0.00006 -0.00227
Au3 0.00171 0.00160 -0.00128

O4 moved by 0.01500 -0.00001 0.00000; energy -91862.330573
H1 0.00069 0.00140 -0.00015
H2 -0.00141 -0.00082 -0.00216
H3 -0.00260 -0.00157 0.00258
H4 0.16979 -0.02830 -0.25323
H5 0.00128 -0.00002 -0.00053
H6 0.00047 0.00160 -0.00270
H7 -0.00162 0.00037 0.00058
H8 0.00130 0.00028 0.00070
H9 0.00029 -0.00064 -0.00148
H10 0.00045 -0.00081 -0.00038
H11 -0.00173 0.00014 0.00012
H12 -0.01034 0.00830 -0.00005
N1 -0.00061 0.00070 -0.00050
N2 -0.00147 -0.00107 -0.00023
N3 0.00198 0.00366 -0.00326
N4 0.00069 -0.00002 0.00136
N5 -0.00314 -0.00082 -0.00242
N6 -0.00285 -0.00461 -0.00279
O1 0.00453 -0.00055 -0.00166
O2 -0.00953 0.00226 -0.00219
O3 0.00174 -0.00233 0.00130
O4 -0.24365 0.06484 0.24169
O5 0.00375 -0.00206 -0.00033
O6 0.00111 0.00295 0.00537
O7 -0.00046 -0.00134 0.00190
O8 0.00039 -0.00066 -0.00001
O9 -0.00110 0.00728 -0.00679
O10 0.00090 -0.00111 0.00075
O11 0.00014 -0.00150 -0.00004
O12 -0.00056 0.00094 0.00052
O13 0.00118 0.00152 -0.00163
O14 0.00288 0.00230 -0.00340
O15 0.00003 -0.00067 -0.00028
O16 0.00149 -0.00018 0.00013
O17 -0.00165 -0.00159 0.00029
O18 -0.00032 0.00165 0.00178
O19 -0.00006 0.00062 0.00212
O20 0.00012 -0.00028 -0.00072
O21 0.00232 -0.00008 0.00177
O22 -0.00016 -0.00011 -0.00014
O23 -0.00048 -0.00003 0.00091
O24 -0.00029 0.00340 0.00037
O25 0.00099 -0.00272 -0.00340
O26 -0.00003 0.00073 -0.00151
O27 0.00151 -0.00085 0.00043
O28 -0.00117 -0.00072 0.00127
O29 0.04493 -0.02279 -0.00477
O30 -0.00142 -0.00577 -0.00166
K1 -0.00054 -0.00183 -0.00005
Zn1 -0.00041 0.00861 -0.00148
Zn2 -0.00595 -0.00013 0.00743
Zn3 0.00490 0.00667 -0.00110
Zn4 -0.00155 -0.00189 0.00093
Zn5 -0.00185 0.00134 0.00086
Zn6 -0.00124 0.00115 0.00016
Cs1 -0.00132 0.00102 0.00064
Cs2 -0.00001 0.00003 0.00019
Au1 0.00582 0.00393 0.00103
Au2 0.04038 -0.03981 0.02573
Au3 0.00348 -0.00004 -0.00188

O4 moved by -0.01500 0.00001 0.00000; energy -91862.330628
H1 0.00061 0.00116 0.00012
H2 -0.00046 -0.00212 0.00039
H3 -0.00023 0.00017 0.00005
H4 -0.16472 0.02779 0.26567
H5 0.00172 -0.00049 0.00066
H6 -0.00147 -0.00025 -0.00008
H7 0.00074 0.00004 0.00094
H8 -0.00013 0.00097 0.00042
H9 0.00056 -0.00011 -0.00137
H10 -0.00055 0.00074 -0.00080
H11 0.00063 0.00121 -0.00010
H12 0.01210 -0.00773 -0.00025
N1 -0.00067 0.00076 -0.00037
N2 -0.00120 -0.00309 0.00038
N3 0.00075 0.00285 -0.00220
N4 -0.00125 -0.00115 0.00168
N5 0.00415 0.00036 -0.00197
N6 0.00401 0.00508 -0.00458
O1 -0.00133 0.00029 0.00145
O2 0.01348 -0.00272 0.00150
O3 -0.00116 -0.00117 0.00025
O4 0.23513 -0.06267 -0.25499
O5 -0.00255 0.00083 0.00006
O6 -0.00212 -0.00144 -0.00153
O7 0.00013 -0.00023 0.00061
O8 0.00063 -0.00031 -0.00017
O9 0.00080 -0.00861 0.00704
O10 -0.00080 -0.00064 -0.00006
O11 0.00019 -0.00138 -0.00020
O12 -0.00069 0.00176 0.00061
O13 -0.00117 -0.00020 -0.00068
O14 -0.00293 -0.00166 0.00086
O15 0.00000 -0.00074 -0.00044
O16 0.00216 0.00065 -0.00085
O17 -0.00060 -0.00096 0.00093
O18 -0.00003 0.00170 0.00134
O19 0.00061 0.00078 0.00136
O20 0.00066 0.00174 -0.00144
O21 -0.00254 0.00004 -0.00087
O22 0.00134 -0.00002 0.00037
O23 -0.00043 -0.00007 0.00088
O24 -0.00203 -0.00352 0.00555
O25 -0.00065 0.00210 0.00643
O26 -0.00123 -0.00113 -0.00055
O27 -0.00285 -0.00108 0.00125
O28 -0.00009 -0.00075 0.00110
O29 -0.04147 0.02421 0.00311
O30 0.00107 0.00469 -0.00081
K1 0.00030 0.00032 0.00118
Zn1 -0.00185 -0.00793 0.00358
Zn2 0.00643 0.00082 -0.00770
Zn3 -0.00553 -0.00622 0.00342
Zn4 0.00321 0.00163 -0.00118
Zn5 -0.00059 -0.00250 0.00016
Zn6 -0.00082 0.00120 -0.00031
Cs1 -0.00025 0.00016 0.00012
Cs2 -0.00096 -0.00002 0.00004
Au1 -0.00844 -0.00216 -0.00306
Au2 -0.03594 0.03842 -0.02696
Au3 -0.00167 0.00059 -0.00001

O4 moved by -0.00568 0.01388 -0.00001; energy -91862.330301
H1 0.00060 0.00073 0.00057
H2 0.00019 0.00145 -0.00140
H3 -0.00106 0.00004 0.00024
H4 -0.08690 0.04837 0.12165
H5 0.00174 -0.00041 0.00026
H6 0.00005 0.00127 -0.00225
H7 -0.00056 0.00039 0.00073
H8 -0.00158 0.00056 0.00169
H9 0.00035 -0.00040 -0.00152
H10 -0.00161 0.00163 -0.00039
H11 -0.00047 0.00114 0.00003
H12 0.00688 0.00523 -0.00036
N1 -0.00050 0.00020 -0.00042
N2 0.00080 -0.00581 -0.00065
N3 0.00143 0.00325 -0.00211
N4 -0.00122 0.00144 0.00152
N5 0.00126 0.00132 -0.00208
N6 0.00025 0.00258 0.00543
O1 0.00034 -0.00142 0.00114
O2 0.00394 -0.01024 -0.00150
O3 -0.00040 -0.00232 0.00083
O4 0.14862 -0.24258 -0.05979
O5 -0.00046 0.00083 0.00049
O6 0.00578 0.00116 0.00440
O7 -0.00007 -0.00185 0.00201
O8 0.00063 -0.00056 -0.00027
O9 0.00499 -0.00246 -0.00936
O10 0.00022 -0.00177 -0.00002
O11 0.00007 -0.00093 -0.00031
O12 -0.00218 0.00339 0.00160
O13 -0.00053 -0.00008 -0.00052
O14 0.00072 0.00121 -0.00545
O15 0.00002 -0.00042 -0.00048
O16 0.00121 0.00095 -0.00006
O17 -0.00128 -0.00063 0.00045
O18 0.00026 0.00018 0.00087
O19 0.00060 0.00104 0.00125
O20 -0.00013 0.00319 -0.00171
O21 -0.00058 -0.00044 0.00020
O22 0.00087 -0.00064 -0.00010
O23 -0.00052 0.00011 0.00088
O24 0.00530 0.00488 -0.00635
O25 -0.00272 0.00049 0.00983
O26 0.00134 0.00157 -0.00176
O27 -0.00175 0.00006 0.00128
O28 0.00084 -0.00045 -0.00003
O29 -0.03139 0.00993 0.00191
O30 -0.00035 0.00927 0.00132
K1 -0.00088 -0.00169 -0.00009
Zn1 0.00023 -0.00629 0.00338
Zn2 0.00478 0.00139 -0.00511
Zn3 0.00188 0.06386 0.01731
Zn4 0.00023 -0.00260 -0.00085
Zn5 0.00079 -0.00611 -0.00091
Zn6 -0.00205 0.00173 0.00103
Cs1 -0.00086 0.00110 0.00102
Cs2 -0.00027 0.00010 0.00070
Au1 -0.00545 0.00024 -0.00134
Au2 -0.04750 0.11321 -0.07727
Au3 -0.00396 0.00061 0.00043

O4 moved by 0.00568 -0.01388 0.00001; energy -91862.330219
H1 0.00070 0.00183 -0.00060
H2 -0.00203 -0.00434 -0.00039
H3 -0.00178 -0.00144 0.00239
H4 0.09083 -0.05392 -0.12496
H5 0.00128 -0.00010 -0.00015
H6 -0.00104 0.00011 -0.00056
H7 -0.00031 0.00001 0.00081
H8 0.00269 0.00069 -0.00056
H9 0.00050 -0.00035 -0.00135
H10 0.00151 -0.00169 -0.00079
H11 -0.00062 0.00022 0.00000
H12 -0.00524 -0.00500 -0.00016
N1 -0.00078 0.00126 -0.00045
N2 -0.00347 0.00164 0.00080
N3 0.00133 0.00326 -0.00336
N4 0.00067 -0.00259 0.00152
N5 -0.00025 -0.00177 -0.00230
N6 0.00087 -0.00221 -0.01289
O1 0.00288 0.00109 -0.00134
O2 0.00008 0.00970 0.00051
O3 0.00100 -0.00122 0.00078
O4 -0.15018 0.25099 0.07160
O5 0.00164 -0.00203 -0.00077
O6 -0.00693 0.00032 -0.00053
O7 -0.00026 0.00027 0.00051
O8 0.00038 -0.00042 0.00008
O9 -0.00535 0.00127 0.00963
O10 -0.00012 0.00002 0.00071
O11 0.00025 -0.00195 0.00007
O12 0.00092 -0.00069 -0.00046
O13 0.00054 0.00140 -0.00180
O14 -0.00076 -0.00056 0.00295
O15 0.00000 -0.00099 -0.00025
O16 0.00244 -0.00046 -0.00066
O17 -0.00099 -0.00193 0.00077
O18 -0.00062 0.00315 0.00225
O19 -0.00006 0.00036 0.00223
O20 0.00091 -0.00171 -0.00046
O21 0.00034 0.00041 0.00069
O22 0.00029 0.00050 0.00033
O23 -0.00039 -0.00020 0.00091
O24 -0.00782 -0.00505 0.01245
O25 0.00320 -0.00114 -0.00690
O26 -0.00262 -0.00203 -0.00029
O27 0.00045 -0.00193 0.00044
O28 -0.00206 -0.00102 0.00239
O29 0.03399 -0.00762 -0.00353
O30 0.00004 -0.01046 -0.00383
K1 0.00064 0.00018 0.00123
Zn1 -0.00255 0.00688 -0.00126
Zn2 -0.00443 -0.00072 0.00474
Zn3 -0.00370 -0.06978 -0.01788
Zn4 0.00143 0.00232 0.00059
Zn5 -0.00323 0.00489 0.00193
Zn6 -0.00001 0.00065 -0.00121
Cs1 -0.00071 0.00008 -0.00025
Cs2 -0.00071 -0.00009 -0.00047
Au1 0.00302 0.00156 -0.00071
Au2 0.04837 -0.10966 0.07009
Au3 0.00581 -0.00001 -0.00232

O4 moved by -0.00185 -0.00283 0.01461; energy -91862.326806
H1 0.00068 0.00221 -0.00148
H2 -0.00217 -0.00350 -0.00263
H3 -0.00169 -0.00109 0.00377
H4 -0.29544 0.03147 0.54898
H5 0.00136 -0.00040 -0.00003
H6 -0.00075 0.00055 -0.00165
H7 0.00042 -0.00003 0.00159
H8 0.00324 0.00100 -0.00154
H9 0.00062 -0.00020 -0.00227
H10 -0.00110 0.00056 -0.00137
H11 -0.00077 0.00038 0.00061
H12 -0.00811 -0.00044 0.01171
N1 0.00064 0.00126 -0.00253
N2 -0.00114 -0.00106 -0.00059
N3 -0.00082 0.00140 -0.00487
N4 -0.00038 -0.00167 0.00153
N5 -0.00565 -0.00029 -0.00120
N6 0.01124 0.02369 0.00492
O1 0.00274 0.00050 -0.00236
O2 0.00883 -0.01029 -0.00285
O3 -0.00027 -0.00175 0.00116
O4 0.27744 0.06197 -0.72472
O5 0.00007 -0.00052 -0.00251
O6 0.00128 0.00316 0.00109
O7 -0.00008 -0.00029 0.00115
O8 0.00136 0.00069 0.00154
O9 -0.01518 -0.02807 0.02104
O10 0.00144 -0.00219 0.00004
O11 -0.00005 -0.00166 0.00110
O12 -0.00082 0.00100 0.00029
O13 0.00194 0.00213 -0.00274
O14 -0.00611 -0.00878 0.00266
O15 -0.00040 -0.00153 0.00077
O16 0.00199 0.00008 0.00028
O17 0.00109 -0.00069 0.00243
O18 -0.00010 0.00259 0.00240
O19 0.00029 0.00083 0.00274
O20 0.00061 0.00050 -0.00126
O21 0.00396 -0.00006 0.00205
O22 0.00105 0.00007 0.00155
O23 -0.00130 -0.00018 0.00266
O24 -0.00487 -0.00858 -0.00121
O25 -0.00516 0.00452 0.00887
O26 -0.00265 -0.00172 -0.00174
O27 -0.00177 -0.00185 0.00002
O28 -0.00211 -0.00130 0.00346
O29 0.00444 0.00215 -0.01263
O30 0.00151 -0.00345 -0.00508
K1 0.00016 -0.00090 0.00005
Zn1 -0.00224 0.00221 0.00374
Zn2 0.00285 0.00106 0.00256
Zn3 -0.00269 0.02292 0.02393
Zn4 0.00109 0.00065 0.00312
Zn5 -0.00205 0.00086 0.00295
Zn6 -0.00015 0.00100 -0.00099
Cs1 0.00026 -0.00047 -0.00245
Cs2 -0.00117 0.00025 -0.00267
Au1 0.00135 0.00230 -0.00027
Au2 0.03073 -0.09010 0.11829
Au3 0.00247 -0.00086 -0.00141

O4 moved by 0.00185 0.00283 -0.01461; energy -91862.327069
H1 0.00062 0.00034 0.00145
H2 0.00033 0.00059 0.00090
H3 -0.00114 -0.00029 -0.00111
H4 0.26346 -0.02700 -0.49912
H5 0.00167 -0.00011 0.00015
H6 -0.00024 0.00084 -0.00116
H7 -0.00128 0.00044 -0.00004
H8 -0.00212 0.00024 0.00269
H9 0.00022 -0.00055 -0.00061
H10 0.00099 -0.00062 0.00019
H11 -0.00033 0.00099 -0.00059
H12 0.01004 0.00065 -0.01198
N1 -0.00192 0.00019 0.00164
N2 -0.00152 -0.00314 0.00074
N3 0.00360 0.00513 -0.00061
N4 -0.00016 0.00055 0.00151
N5 0.00651 -0.00013 -0.00315
N6 -0.01005 -0.02320 -0.01240
O1 0.00047 -0.00085 0.00214
O2 -0.00516 0.01036 0.00211
O3 0.00086 -0.00179 0.00046
O4 -0.24253 -0.07107 0.67847
O5 0.00107 -0.00065 0.00222
O6 -0.00238 -0.00163 0.00283
O7 -0.00025 -0.00130 0.00138
O8 -0.00035 -0.00167 -0.00172
O9 0.01464 0.02665 -0.02039
O10 -0.00130 0.00038 0.00063
O11 0.00037 -0.00121 -0.00133
O12 -0.00045 0.00172 0.00084
O13 -0.00190 -0.00079 0.00040
O14 0.00605 0.00941 -0.00516
O15 0.00042 0.00012 -0.00149
O16 0.00165 0.00041 -0.00100
O17 -0.00339 -0.00186 -0.00123
O18 -0.00026 0.00073 0.00071
O19 0.00024 0.00056 0.00075
O20 0.00018 0.00100 -0.00092
O21 -0.00410 0.00003 -0.00111
O22 0.00011 -0.00022 -0.00132
O23 0.00039 0.00010 -0.00086
O24 0.00247 0.00838 0.00711
O25 0.00564 -0.00520 -0.00589
O26 0.00141 0.00130 -0.00030
O27 0.00045 0.00000 0.00172
O28 0.00088 -0.00017 -0.00110
O29 -0.00326 0.00053 0.01101
O30 -0.00185 0.00250 0.00266
K1 -0.00040 -0.00063 0.00108
Zn1 -0.00008 -0.00171 -0.00153
Zn2 -0.00244 -0.00037 -0.00304
Zn3 0.00169 -0.02271 -0.02131
Zn4 0.00059 -0.00095 -0.00338
Zn5 -0.00038 -0.00212 -0.00202
Zn6 -0.00192 0.00139 0.00082
Cs1 -0.00184 0.00166 0.00322
Cs2 0.00018 -0.00024 0.00289
Au1 -0.00375 -0.00049 -0.00176
Au2 -0.02982 0.09403 -0.12467
Au3 -0.00068 0.00146 -0.00046

O5 moved by 0.01500 -0.00001 0.00000; energy -91862.330103
H1 0.00055 0.00097 0.00034
H2 -0.00110 -0.00162 -0.00091
H3 -0.00086 -0.00012 0.00067
H4 -0.00008 -0.00172 0.00146
H5 0.00169 -0.00048 0.00039
H6 0.00055 0.00110 0.00045
H7 0.12990 0.21753 0.13109
H8 0.00095 0.00063 0.00057
H9 0.00056 -0.00050 -0.00123
H10 -0.00034 0.00012 -0.00061
H11 -0.00156 0.00256 0.00025
H12 -0.00341 -0.00127 0.00240
N1 -0.00025 -0.00020 -0.00008
N2 -0.00392 -0.00882 0.00627
N3 0.00090 0.00301 -0.00207
N4 -0.00095 -0.00173 0.00164
N5 -0.00094 0.00394 -0.00281
N6 -0.00173 -0.00923 -0.01335
O1 0.00099 0.00083 0.00037
O2 0.00165 0.00025 0.00000
O3 -0.00018 -0.00242 0.00061
O4 0.00250 0.00203 -0.00106
O5 -0.30355 -0.18275 -0.09207
O6 0.00256 0.00383 -0.00312
O7 0.00002 0.00006 0.00029
O8 0.00059 -0.00040 -0.00019
O9 0.00090 0.00598 0.00211
O10 0.00075 -0.00513 -0.00196
O11 -0.00026 -0.00099 -0.00012
O12 0.00219 0.00518 -0.00225
O13 -0.00054 -0.00126 -0.00017
O14 0.00241 0.00129 0.00106
O15 -0.00045 -0.00026 -0.00084
O16 0.00389 0.00268 -0.00485
O17 -0.00071 -0.00098 0.00055
O18 -0.00017 0.00204 0.00138
O19 0.00092 0.00079 0.00127
O20 0.01033 0.00444 -0.00687
O21 0.00065 -0.00089 0.00013
O22 0.00121 0.00013 0.00029
O23 -0.00061 0.00011 0.00081
O24 0.01139 0.00447 0.00975
O25 0.00114 -0.00074 0.00289
O26 0.00016 -0.00673 -0.00760
O27 -0.00263 -0.00085 0.00152
O28 -0.00095 -0.00059 0.00042
O29 0.01082 -0.01456 0.00488
O30 0.00964 0.00017 0.00304
K1 0.00306 -0.00049 0.00127
Zn1 0.10260 -0.02270 0.00211
Zn2 0.00267 0.00097 -0.00509
Zn3 -0.00706 0.00069 0.00190
Zn4 0.02655 0.00245 -0.03212
Zn5 -0.00053 -0.00112 -0.00218
Zn6 -0.00218 0.00183 0.00233
Cs1 -0.00046 -0.00061 0.00035
Cs2 -0.00115 0.00062 0.00083
Au1 0.00004 0.00140 -0.00289
Au2 0.00216 -0.00071 -0.00088
Au3 -0.00034 -0.00223 -0.00039

O5 moved by -0.01500 0.00001 0.00000; energy -91862.329997
H1 0.00075 0.00158 -0.00038
H2 -0.00076 -0.00132 -0.00084
H3 -0.00196 -0.00126 0.00196
H4 0.00087 0.00031 -0.00046
H5 0.00133 -0.00003 -0.00028
H6 -0.00153 0.00028 -0.00324
H7 -0.13697 -0.21251 -0.12684
H8 0.00021 0.00060 0.00056
H9 0.00030 -0.00023 -0.00165
H10 0.00024 -0.00018 -0.00058
H11 0.00048 -0.00120 -0.00022
H12 0.00502 0.00160 -0.00292
N1 -0.00102 0.00166 -0.00080
N2 0.00124 0.00470 -0.00616
N3 0.00185 0.00350 -0.00340
N4 0.00042 0.00057 0.00140
N5 0.00192 -0.00433 -0.00159
N6 0.00297 0.00971 0.00594
O1 0.00223 -0.00116 -0.00058
O2 0.00226 -0.00079 -0.00043
O3 0.00076 -0.00110 0.00099
O4 -0.00379 0.00173 -0.00089
O5 0.32245 0.17366 0.09069
O6 -0.00361 -0.00223 0.00692
O7 -0.00035 -0.00163 0.00222
O8 0.00042 -0.00057 0.00001
O9 -0.00132 -0.00740 -0.00174
O10 -0.00062 0.00332 0.00265
O11 0.00058 -0.00189 -0.00011
O12 -0.00348 -0.00255 0.00342
O13 0.00055 0.00257 -0.00215
O14 -0.00250 -0.00070 -0.00354
O15 0.00047 -0.00116 0.00012
O16 -0.00023 -0.00221 0.00415
O17 -0.00155 -0.00157 0.00067
O18 -0.00019 0.00131 0.00175
O19 -0.00038 0.00061 0.00222
O20 -0.00977 -0.00298 0.00485
O21 -0.00085 0.00084 0.00077
O22 -0.00005 -0.00027 -0.00005
O23 -0.00030 -0.00020 0.00100
O24 -0.01341 -0.00449 -0.00371
O25 -0.00075 0.00017 0.00018
O26 -0.00148 0.00639 0.00566
O27 0.00134 -0.00103 0.00023
O28 -0.00030 -0.00088 0.00195
O29 -0.00912 0.01722 -0.00655
O30 -0.01012 -0.00121 -0.00554
K1 -0.00331 -0.00101 -0.00014
Zn1 -0.11596 0.02617 -0.00048
Zn2 -0.00228 -0.00027 0.00469
Zn3 0.00619 -0.00086 0.00027
Zn4 -0.02527 -0.00275 0.03056
Zn5 -0.00194 -0.00007 0.00321
Zn6 0.00012 0.00054 -0.00252
Cs1 -0.00110 0.00178 0.00040
Cs2 0.00016 -0.00062 -0.00062
Au1 -0.00255 0.00031 0.00087
Au2 0.00156 -0.00132 -0.00040
Au3 0.00214 0.00284 -0.00149

O5 moved by -0.00568 0.01388 -0.00001; energy -91862.329877
H1 0.00073 0.00128 -0.00002
H2 -0.00095 -0.00156 -0.00082
H3 -0.00171 -0.00146 0.00148
H4 0.00034 -0.00046 -0.00025
H5 0.00159 0.00000 0.00028
H6 -0.00051 0.00053 -0.00132
H7 0.14767 0.32378 0.20211
H8 0.00005 0.00056 0.00061
H9 0.00041 -0.00091 -0.00112
H10 -0.00002 -0.00032 -0.00054
H11 0.00142 -0.00145 0.00002
H12 0.00475 0.00134 -0.00376
N1 -0.00145 0.00126 0.00036
N2 -0.00409 0.00621 -0.00043
N3 0.00167 0.00333 -0.00324
N4 -0.00050 -0.00014 0.00163
N5 0.00432 -0.00936 0.00006
N6 0.00164 0.00459 -0.00164
O1 0.00115 0.00182 -0.00033
O2 0.00232 -0.00006 -0.00058
O3 -0.00015 -0.00037 0.00029
O4 -0.00319 0.00270 -0.00087
O5 -0.05103 -0.38380 -0.23166
O6 -0.00032 -0.00078 0.00261
O7 -0.00019 -0.00101 0.00117
O8 0.00037 -0.00042 -0.00001
O9 -0.00086 -0.00380 -0.00033
O10 -0.00295 0.00782 0.00398
O11 0.00072 -0.00168 -0.00062
O12 0.00314 -0.00056 -0.00091
O13 0.00052 0.00401 -0.00195
O14 -0.00149 -0.00103 -0.00162
O15 0.00048 -0.00097 -0.00071
O16 0.00217 -0.00167 0.00016
O17 -0.00153 -0.00151 0.00070
O18 -0.00002 0.00151 0.00144
O19 -0.00023 0.00055 0.00232
O20 -0.00369 -0.00380 0.00140
O21 -0.00290 0.00213 0.00037
O22 0.00059 -0.00008 0.00002
O23 0.00002 -0.00019 0.00041
O24 -0.00528 -0.00237 0.00150
O25 -0.00052 -0.00066 0.00043
O26 -0.00578 0.01052 0.00940
O27 0.00033 -0.00284 0.00147
O28 -0.00017 -0.00066 0.00182
O29 -0.01223 0.01813 -0.00666
O30 -0.00049 -0.00168 -0.00045
K1 -0.00262 0.00236 -0.00292
Zn1 -0.06079 0.02222 0.00298
Zn2 -0.00068 0.00043 0.00579
Zn3 0.00200 0.00088 0.00071
Zn4 -0.01061 0.00449 0.02345
Zn5 -0.00169 0.00018 0.00108
Zn6 0.00051 -0.00008 -0.00346
Cs1 -0.00129 0.00063 0.00014
Cs2 -0.00013 0.00004 -0.00031
Au1 -0.00100 0.00352 -0.00246
Au2 0.00155 -0.00157 -0.00031
Au3 0.00061 0.00044 -0.00090

O5 moved by 0.00568 -0.01388 0.00001; energy -91862.329917
H1 0.00057 0.00127 -0.00002
H2 -0.00091 -0.00137 -0.00094
H3 -0.00113 0.00006 0.00116
H4 0.00045 -0.00094 0.00123
H5 0.00143 -0.00051 -0.00016
H6 -0.00049 0.00085 -0.00148
H7 -0.13503 -0.31617 -0.18816
H8 0.00112 0.00067 0.00052
H9 0.00046 0.00016 -0.00175
H10 -0.00008 0.00025 -0.00064
H11 -0.00253 0.00282 0.00001
H12 -0.00313 -0.00103 0.00318
N1 0.00019 0.00019 -0.00125
N2 0.00138 -0.01042 0.00062
N3 0.00107 0.00317 -0.00224
N4 -0.00004 -0.00101 0.00141
N5 -0.00329 0.00887 -0.00444
N6 -0.00043 -0.00395 -0.00559
O1 0.00209 -0.00212 0.00011
O2 0.00158 -0.00047 0.00015
O3 0.00075 -0.00317 0.00130
O4 0.00186 0.00105 -0.00107
O5 0.04229 0.37496 0.21825
O6 -0.00081 0.00229 0.00128
O7 -0.00014 -0.00057 0.00135
O8 0.00065 -0.00055 -0.00016
O9 0.00044 0.00227 0.00067
O10 0.00303 -0.00951 -0.00318
O11 -0.00040 -0.00119 0.00039
O12 -0.00440 0.00327 0.00204
O13 -0.00049 -0.00267 -0.00038
O14 0.00139 0.00160 -0.00091
O15 -0.00046 -0.00044 -0.00002
O16 0.00150 0.00216 -0.00091
O17 -0.00072 -0.00104 0.00052
O18 -0.00033 0.00183 0.00168
O19 0.00078 0.00085 0.00116
O20 0.00449 0.00526 -0.00358
O21 0.00264 -0.00217 0.00053
O22 0.00057 -0.00005 0.00021
O23 -0.00094 0.00010 0.00141
O24 0.00290 0.00224 0.00438
O25 0.00090 0.00006 0.00264
O26 0.00459 -0.01105 -0.01158
O27 -0.00163 0.00095 0.00034
O28 -0.00109 -0.00080 0.00054
O29 0.01370 -0.01533 0.00490
O30 0.00029 0.00065 -0.00191
K1 0.00252 -0.00412 0.00443
Zn1 0.05531 -0.02167 -0.00072
Zn2 0.00107 0.00031 -0.00613
Zn3 -0.00285 -0.00099 0.00143
Zn4 0.01197 -0.00440 -0.02350
Zn5 -0.00078 -0.00137 -0.00010
Zn6 -0.00258 0.00244 0.00332
Cs1 -0.00028 0.00054 0.00061
Cs2 -0.00085 -0.00002 0.00053
Au1 -0.00151 -0.00175 0.00043
Au2 0.00218 -0.00045 -0.00097
Au3 0.00117 0.00011 -0.00097

O5 moved by -0.00185 -0.00283 0.01461; energy -91862.330669
H1 0.00094 0.00264 -0.00209
H2 -0.00108 -0.00150 -0.00141
H3 -0.00242 -0.00092 0.00513
H4 0.00035 -0.00084 0.00227
H5 0.00181 -0.00005 -0.00066
H6 -0.00165 0.00075 -0.00418
H7 0.07170 0.16134 0.11971
H8 0.00087 0.00036 -0.00024
H9 0.00347 -0.00064 -0.00413
H10 0.00002 0.00001 -0.00124
H11 -0.00012 0.00021 0.00152
H12 0.00032 -0.00017 0.00060
N1 0.00321 0.00311 -0.00570
N2 0.00105 0.00120 -0.00430
N3 0.00130 0.00240 -0.00681
N4 0.00100 0.00060 0.00106
N5 0.00279 -0.00762 0.00127
N6 -0.00442 -0.00287 0.00727
O1 0.00247 -0.00122 -0.00280
O2 0.00229 -0.00004 0.00077
O3 0.00005 -0.00188 0.00264
O4 -0.00095 0.00225 -0.00325
O5 -0.01933 -0.15993 -0.26700
O6 -0.00364 -0.00128 0.00637
O7 -0.00045 -0.00182 0.00284
O8 0.00111 0.00020 0.00195
O9 0.00032 0.00083 -0.00203
O10 -0.00265 0.00730 0.00259
O11 -0.00074 -0.00228 0.00210
O12 -0.00490 -0.00116 0.00097
O13 0.00213 0.00359 -0.00427
O14 0.00597 0.00323 -0.00467
O15 -0.00139 -0.00309 0.00297
O16 0.00115 -0.00091 0.00312
O17 -0.00109 -0.00112 0.00184
O18 -0.00041 0.00152 0.00234
O19 -0.00082 0.00060 0.00418
O20 -0.00651 -0.00215 0.00294
O21 -0.00250 0.00082 -0.00013
O22 -0.00032 -0.00047 0.00087
O23 -0.00285 -0.00024 0.00595
O24 -0.00159 -0.00087 -0.00426
O25 0.00064 -0.00054 0.00188
O26 -0.00504 0.00860 0.00651
O27 0.00226 -0.00312 0.01407
O28 -0.00055 -0.00130 0.00392
O29 0.00421 -0.00040 -0.00510
O30 0.00154 -0.00015 -0.00219
K1 0.00102 -0.00286 0.00603
Zn1 0.00461 -0.00017 0.01113
Zn2 -0.00216 0.00327 0.00014
Zn3 0.00128 -0.00027 0.00419
Zn4 -0.04674 0.00069 0.10298
Zn5 -0.00454 -0.00180 -0.00039
Zn6 0.00017 0.00102 -0.00424
Cs1 -0.00109 0.00070 -0.00122
Cs2 -0.00005 -0.00041 -0.00225
Au1 -0.00323 -0.00194 0.00132
Au2 0.00173 -0.00152 -0.00010
Au3 0.00144 0.00032 -0.00083

O5 moved by 0.00185 0.00283 -0.01461; energy -91862.330589
H1 0.00037 -0.00007 0.00205
H2 -0.00078 -0.00144 -0.00035
H3 -0.00041 -0.00046 -0.00247
H4 0.00045 -0.00057 -0.00128
H5 0.00121 -0.00046 0.00077
H6 0.00069 0.00065 0.00138
H7 -0.07222 -0.16096 -0.12501
H8 0.00030 0.00088 0.00137
H9 -0.00266 -0.00009 0.00123
H10 -0.00012 -0.00007 0.00006
H11 -0.00097 0.00116 -0.00149
H12 0.00128 0.00044 -0.00109
N1 -0.00448 -0.00162 0.00480
N2 -0.00374 -0.00536 0.00448
N3 0.00144 0.00410 0.00133
N4 -0.00154 -0.00177 0.00198
N5 -0.00180 0.00721 -0.00564
N6 0.00561 0.00348 -0.01442
O1 0.00076 0.00089 0.00258
O2 0.00161 -0.00051 -0.00120
O3 0.00054 -0.00165 -0.00103
O4 -0.00034 0.00149 0.00131
O5 0.01426 0.16070 0.28327
O6 0.00261 0.00283 -0.00260
O7 0.00012 0.00025 -0.00032
O8 -0.00010 -0.00117 -0.00213
O9 -0.00073 -0.00234 0.00235
O10 0.00275 -0.00905 -0.00188
O11 0.00106 -0.00062 -0.00233
O12 0.00365 0.00384 0.00012
O13 -0.00210 -0.00226 0.00193
O14 -0.00602 -0.00263 0.00212
O15 0.00141 0.00166 -0.00368
O16 0.00253 0.00140 -0.00387
O17 -0.00116 -0.00143 -0.00062
O18 0.00005 0.00183 0.00079
O19 0.00136 0.00080 -0.00070
O20 0.00731 0.00361 -0.00513
O21 0.00227 -0.00087 0.00103
O22 0.00149 0.00034 -0.00064
O23 0.00192 0.00014 -0.00414
O24 -0.00082 0.00072 0.01011
O25 -0.00026 -0.00003 0.00121
O26 0.00385 -0.00913 -0.00870
O27 -0.00368 0.00129 -0.01263
O28 -0.00070 -0.00018 -0.00155
O29 -0.00240 0.00275 0.00357
O30 -0.00189 -0.00089 -0.00027
K1 -0.00107 0.00098 -0.00449
Zn1 -0.00611 0.00055 -0.00911
Zn2 0.00258 -0.00262 -0.00058
Zn3 -0.00214 0.00011 -0.00207
Zn4 0.05321 -0.00224 -0.11272
Zn5 0.00210 0.00062 0.00140
Zn6 -0.00223 0.00135 0.00407
Cs1 -0.00048 0.00047 0.00198
Cs2 -0.00094 0.00042 0.00247
Au1 0.00075 0.00373 -0.00338
Au2 0.00199 -0.00049 -0.00120
Au3 0.00036 0.00027 -0.00105

O6 moved by 0.01500 -0.00001 0.00000; energy -91862.330826
H1 0.00083 0.00132 -0.00037
H2 -0.00111 -0.00145 -0.00118
H3 -0.00200 -0.00289 0.00322
H4 0.00182 0.00016 0.00003
H5 0.00208 0.00038 -0.00086
H6 0.04202 0.00092 -0.00822
H7 0.00005 0.00023 0.00148
H8 0.00006 0.00017 0.00041
H9 -0.00018 -0.00027 -0.00463
H10 0.00030 -0.00135 0.00101
H11 0.00008 0.00137 0.00063
H12 -0.00093 0.00045 -0.00078
N1 0.00061 0.00065 -0.00153
N2 -0.00152 -0.00154 0.00014
N3 0.00128 0.00293 -0.00043
N4 -0.00006 -0.00394 0.00217
N5 -0.00106 -0.00107 -0.00206
N6 -0.00013 -0.00317 -0.00709
O1 -0.00840 -0.00516 -0.00464
O2 0.00264 0.00072 -0.00015
O3 0.00185 -0.00243 0.00240
O4 0.00101 0.00946 0.00261
O5 0.00364 0.00092 -0.00264
O6 -0.20945 0.02429 0.01412
O7 -0.00342 0.00067 -0.00178
O8 -0.00008 -0.00074 -0.00150
O9 -0.00015 -0.00006 0.00094
O10 0.00025 -0.00081 0.00010
O11 -0.00015 -0.00121 0.00012
O12 -0.00028 0.00123 0.00049
O13 0.00076 0.00136 -0.00249
O14 -0.00089 0.00010 0.00136
O15 -0.00044 -0.00117 0.00002
O16 0.00183 0.00015 -0.00041
O17 -0.00119 -0.00169 0.00017
O18 -0.00121 0.00346 0.00290
O19 0.00118 -0.00126 -0.00006
O20 0.00080 0.00062 -0.00083
O21 0.00091 0.00010 0.00056
O22 -0.00073 -0.00029 -0.00052
O23 -0.00077 0.00008 0.00252
O24 -0.00233 0.00164 0.01109
O25 0.01839 0.00111 -0.00411
O26 -0.00136 0.00579 -0.00111
O27 0.02046 -0.00062 0.00712
O28 -0.00042 -0.00047 0.00189
O29 0.00433 0.00109 -0.00087
O30 0.00656 -0.00507 0.00223
K1 0.00005 -0.00084 0.00102
Zn1 -0.00523 -0.00017 -0.00029
Zn2 -0.00707 0.00126 -0.00122
Zn3 0.05208 0.00172 0.01096
Zn4 0.02840 0.02667 -0.00596
Zn5 -0.00917 0.00149 0.00132
Zn6 0.00061 0.00194 -0.00238
Cs1 -0.00073 0.00040 0.00051
Cs2 -0.00087 -0.00011 0.00005
Au1 0.05986 -0.05632 -0.01505
Au2 0.00211 -0.00278 0.00177
Au3 0.00449 0.00205 -0.00221

O6 moved by -0.01500 0.00001 0.00000; energy -91862.330859
H1 0.00047 0.00124 0.00033
H2 -0.00074 -0.00148 -0.00056
H3 -0.00081 0.00152 -0.00058
H4 -0.00102 -0.00156 0.00096
H5 0.00092 -0.00089 0.00099
H6 -0.04280 -0.00044 0.01365
H7 -0.00091 0.00018 0.00006
H8 0.00111 0.00107 0.00072
H9 0.00104 -0.00047 0.00181
H10 -0.00041 0.00127 -0.00216
H11 -0.00116 -0.00001 -0.00060
H12 0.00257 -0.00016 0.00025
N1 -0.00191 0.00081 0.00067
N2 -0.00116 -0.00262 0.00001
N3 0.00148 0.00358 -0.00503
N4 -0.00036 0.00312 0.00087
N5 0.00205 0.00063 -0.00232
N6 0.00138 0.00378 -0.00020
O1 0.01153 0.00525 0.00460
O2 0.00125 -0.00129 -0.00029
O3 -0.00125 -0.00109 -0.00082
O4 -0.00223 -0.00561 -0.00447
O5 -0.00253 -0.00214 0.00239
O6 0.20511 -0.02258 -0.02380
O7 0.00301 -0.00259 0.00470
O8 0.00109 -0.00024 0.00130
O9 -0.00026 -0.00143 -0.00060
O10 -0.00014 -0.00096 0.00058
O11 0.00048 -0.00168 -0.00036
O12 -0.00097 0.00146 0.00064
O13 -0.00075 -0.00004 0.00018
O14 0.00077 0.00047 -0.00386
O15 0.00048 -0.00023 -0.00075
O16 0.00182 0.00033 -0.00032
O17 -0.00108 -0.00086 0.00104
O18 0.00088 -0.00019 0.00022
O19 -0.00064 0.00263 0.00353
O20 -0.00001 0.00085 -0.00133
O21 -0.00112 -0.00013 0.00034
O22 0.00180 0.00010 0.00076
O23 -0.00013 -0.00017 -0.00074
O24 -0.00002 -0.00181 -0.00511
O25 -0.01769 -0.00162 0.00704
O26 0.00007 -0.00614 -0.00092
O27 -0.02231 -0.00133 -0.00556
O28 -0.00083 -0.00101 0.00048
O29 -0.00257 0.00135 -0.00070
O30 -0.00680 0.00398 -0.00463
K1 -0.00028 -0.00066 0.00012
Zn1 0.00293 0.00073 0.00244
Zn2 0.00745 -0.00062 0.00079
Zn3 -0.04731 -0.00126 -0.00619
Zn4 -0.02854 -0.02927 0.00679
Zn5 0.00675 -0.00261 -0.00030
Zn6 -0.00267 0.00042 0.00220
Cs1 -0.00084 0.00078 0.00024
Cs2 -0.00012 0.00011 0.00017
Au1 -0.06292 0.06024 0.01402
Au2 0.00159 0.00072 -0.00305
Au3 -0.00272 -0.00146 0.00035

O6 moved by -0.00568 0.01388 -0.00001; energy -91862.330821
H1 0.00051 0.00134 -0.00031
H2 -0.00077 -0.00184 -0.00058
H3 -0.00242 0.00312 -0.00240
H4 0.00065 -0.00030 -0.00053
H5 0.00167 -0.00044 0.00115
H6 -0.01575 0.04071 -0.04213
H7 -0.00071 0.00088 0.00047
H8 -0.00033 0.00043 0.00104
H9 -0.00005 -0.00007 -0.00158
H10 -0.00044 0.00079 -0.00108
H11 0.00192 -0.00024 0.00146
H12 0.00019 0.00008 0.00011
N1 -0.00062 0.00146 -0.00067
N2 -0.00124 -0.00257 0.00004
N3 0.00367 0.00523 -0.00916
N4 -0.00213 -0.00430 0.00267
N5 0.00189 0.00171 -0.00253
N6 0.00096 0.00404 -0.00083
O1 0.00591 -0.00460 0.00795
O2 0.00174 0.00135 -0.00132
O3 -0.00208 0.00033 -0.00112
O4 0.00077 0.00027 0.00045
O5 0.00219 -0.00156 -0.00085
O6 0.10303 -0.18785 0.02455
O7 0.00119 -0.00055 -0.00739
O8 0.00103 -0.00010 0.00274
O9 -0.00064 -0.00272 -0.00024
O10 0.00014 -0.00167 0.00047
O11 0.00037 -0.00175 0.00005
O12 -0.00074 0.00163 0.00067
O13 -0.00109 -0.00047 0.00106
O14 0.00024 0.00003 -0.00290
O15 -0.00015 -0.00107 -0.00022
O16 0.00182 0.00034 -0.00029
O17 -0.00287 -0.00210 0.00139
O18 -0.00024 0.00156 0.00063
O19 -0.00350 0.00352 0.00699
O20 0.00040 0.00085 -0.00135
O21 -0.00092 -0.00022 0.00057
O22 0.00247 0.00041 0.00053
O23 -0.00052 -0.00021 0.00097
O24 -0.00145 -0.00251 -0.00421
O25 -0.00411 -0.00305 0.00242
O26 0.00098 0.01282 -0.00149
O27 0.00053 -0.00431 0.00113
O28 0.00033 -0.00031 0.00154
O29 -0.00046 0.00008 -0.00047
O30 -0.00450 0.00377 -0.00373
K1 -0.00011 -0.00113 0.00054
Zn1 -0.00090 0.00206 0.00190
Zn2 0.00383 0.00226 0.00173
Zn3 -0.01027 0.00446 0.00049
Zn4 0.00385 0.00707 -0.00234
Zn5 0.00133 -0.00226 0.00030
Zn6 -0.00091 -0.00369 -0.00246
Cs1 -0.00081 0.00039 0.00008
Cs2 -0.00044 0.00003 0.00012
Au1 -0.08462 0.12805 0.02730
Au2 0.00418 0.00297 -0.00115
Au3 -0.00203 -0.00218 -0.00019

O6 moved by 0.00568 -0.01388 0.00001; energy -91862.330846
H1 0.00080 0.00121 0.00027
H2 -0.00109 -0.00109 -0.00117
H3 -0.00047 -0.00439 0.00500
H4 0.00013 -0.00111 0.00153
H5 0.00132 -0.00006 -0.00101
H6 0.01463 -0.04050 0.04699
H7 -0.00015 -0.00049 0.00106
H8 0.00151 0.00081 0.00009
H9 0.00090 -0.00067 -0.00130
H10 0.00034 -0.00086 -0.00010
H11 -0.00299 0.00159 -0.00142
H12 0.00146 0.00021 -0.00064
N1 -0.00065 -0.00001 -0.00022
N2 -0.00144 -0.00159 0.00011
N3 -0.00097 0.00122 0.00377
N4 0.00166 0.00341 0.00035
N5 -0.00088 -0.00211 -0.00185
N6 0.00026 -0.00349 -0.00648
O1 -0.00288 0.00450 -0.00763
O2 0.00216 -0.00191 0.00089
O3 0.00265 -0.00387 0.00268
O4 -0.00206 0.00348 -0.00241
O5 -0.00108 0.00037 0.00059
O6 -0.09740 0.18076 -0.03315
O7 -0.00156 -0.00136 0.01016
O8 -0.00003 -0.00087 -0.00297
O9 0.00023 0.00125 0.00058
O10 -0.00003 -0.00011 0.00021
O11 -0.00005 -0.00112 -0.00029
O12 -0.00051 0.00106 0.00047
O13 0.00109 0.00176 -0.00333
O14 -0.00035 0.00055 0.00041
O15 0.00017 -0.00034 -0.00050
O16 0.00184 0.00014 -0.00043
O17 0.00066 -0.00042 -0.00018
O18 -0.00009 0.00171 0.00248
O19 0.00413 -0.00219 -0.00363
O20 0.00039 0.00062 -0.00081
O21 0.00069 0.00018 0.00033
O22 -0.00135 -0.00059 -0.00027
O23 -0.00040 0.00012 0.00084
O24 -0.00088 0.00238 0.01023
O25 0.00445 0.00249 0.00066
O26 -0.00232 -0.01335 -0.00057
O27 -0.00178 0.00243 0.00061
O28 -0.00160 -0.00116 0.00082
O29 0.00219 0.00236 -0.00111
O30 0.00425 -0.00483 0.00126
K1 -0.00012 -0.00038 0.00059
Zn1 -0.00141 -0.00151 0.00025
Zn2 -0.00341 -0.00152 -0.00209
Zn3 0.00940 -0.00429 0.00185
Zn4 -0.00247 -0.00717 0.00230
Zn5 -0.00385 0.00105 0.00073
Zn6 -0.00114 0.00610 0.00233
Cs1 -0.00076 0.00079 0.00067
Cs2 -0.00054 -0.00002 0.00009
Au1 0.07607 -0.11690 -0.02586
Au2 -0.00046 -0.00500 -0.00014
Au3 0.00376 0.00273 -0.00166

O6 moved by -0.00185 -0.00283 0.01461; energy -91862.327223
H1 0.00034 0.00095 -0.00015
H2 0.00038 0.00091 0.00063
H3 0.00064 -0.00262 -0.00079
H4 -0.00033 -0.00123 0.00067
H5 -0.00088 -0.00037 0.00142
H6 -0.01477 -0.05800 0.53765
H7 -0.00003 -0.00030 -0.00020
H8 0.00058 0.00099 0.00108
H9 -0.00109 -0.00083 -0.00129
H10 0.00183 -0.00010 -0.00011
H11 0.00003 0.00050 0.00010
H12 0.00052 0.00035 -0.00024
N1 -0.00091 0.00005 -0.00155
N2 -0.00038 -0.00088 -0.00190
N3 0.00201 0.00386 -0.00481
N4 0.01054 0.03820 0.00246
N5 0.00104 0.00014 -0.00242
N6 0.00234 -0.00844 -0.01317
O1 -0.00139 0.01110 -0.01108
O2 0.00107 -0.00107 -0.00305
O3 0.00144 -0.00183 -0.00121
O4 0.00207 0.00464 -0.00167
O5 -0.00532 -0.00200 0.00418
O6 0.03943 0.06879 -0.68089
O7 -0.00584 -0.03767 0.04790
O8 0.00080 -0.00082 0.00065
O9 0.00048 0.00278 0.00230
O10 -0.00001 -0.00074 0.00108
O11 0.00027 -0.00115 0.00036
O12 -0.00116 0.00116 0.00121
O13 -0.00016 0.00046 -0.00043
O14 -0.00269 0.00024 0.00456
O15 0.00056 -0.00030 0.00040
O16 0.00135 -0.00033 0.00111
O17 -0.00146 -0.00104 0.00068
O18 0.00452 -0.00988 -0.00011
O19 -0.00106 0.00266 0.00322
O20 0.00011 -0.00011 -0.00003
O21 -0.00051 -0.00008 0.00086
O22 -0.00935 -0.00672 0.00106
O23 -0.00048 0.00012 0.00143
O24 0.00366 0.00249 0.02812
O25 -0.00642 -0.00021 0.00006
O26 -0.00198 -0.00552 -0.00471
O27 -0.00053 -0.00003 -0.00260
O28 -0.00069 -0.00070 0.00048
O29 0.00017 0.00149 -0.00187
O30 0.00196 0.00023 -0.00365
K1 0.00020 -0.00014 -0.00112
Zn1 0.00128 -0.00033 0.00109
Zn2 0.00228 0.00090 0.00348
Zn3 0.01905 -0.00122 0.01944
Zn4 -0.01806 -0.02336 0.01833
Zn5 0.00008 -0.00187 0.00355
Zn6 -0.00265 0.00052 0.00380
Cs1 -0.00044 0.00100 -0.00184
Cs2 -0.00029 0.00009 -0.00178
Au1 -0.02400 0.02811 0.04890
Au2 0.00241 -0.00264 0.00077
Au3 -0.00060 -0.00022 -0.00035

O6 moved by 0.00185 0.00283 -0.01461; energy -91862.326840
H1 0.00097 0.00161 0.00013
H2 -0.00224 -0.00385 -0.00238
H3 -0.00346 0.00121 0.00344
H4 0.00112 -0.00018 0.00034
H5 0.00390 -0.00015 -0.00130
H6 0.01356 0.06497 -0.60652
H7 -0.00083 0.00069 0.00173
H8 0.00060 0.00025 0.00004
H9 0.00199 0.00010 -0.00155
H10 -0.00198 0.00002 -0.00105
H11 -0.00113 0.00087 -0.00007
H12 0.00112 -0.00007 -0.00029
N1 -0.00037 0.00139 0.00069
N2 -0.00231 -0.00328 0.00206
N3 0.00070 0.00262 -0.00055
N4 -0.01103 -0.03920 0.00064
N5 -0.00007 -0.00060 -0.00196
N6 -0.00109 0.00896 0.00592
O1 0.00443 -0.01114 0.01087
O2 0.00283 0.00051 0.00264
O3 -0.00084 -0.00171 0.00284
O4 -0.00342 -0.00093 -0.00031
O5 0.00635 0.00080 -0.00435
O6 -0.03965 -0.07178 0.75148
O7 0.00542 0.03590 -0.04569
O8 0.00020 -0.00016 -0.00087
O9 -0.00089 -0.00423 -0.00196
O10 0.00012 -0.00101 -0.00041
O11 0.00005 -0.00173 -0.00060
O12 -0.00009 0.00153 -0.00008
O13 0.00018 0.00086 -0.00191
O14 0.00255 0.00034 -0.00704
O15 -0.00053 -0.00110 -0.00113
O16 0.00231 0.00081 -0.00184
O17 -0.00076 -0.00149 0.00053
O18 -0.00490 0.01320 0.00327
O19 0.00166 -0.00132 0.00018
O20 0.00068 0.00158 -0.00214
O21 0.00030 0.00005 0.00004
O22 0.01053 0.00657 -0.00082
O23 -0.00044 -0.00021 0.00036
O24 -0.00579 -0.00274 -0.02154
O25 0.00689 -0.00036 0.00308
O26 0.00070 0.00511 0.00265
O27 -0.00080 -0.00186 0.00437
O28 -0.00057 -0.00078 0.00189
O29 0.00157 0.00096 0.00029
O30 -0.00234 -0.00128 0.00118
K1 -0.00042 -0.00136 0.00226
Zn1 -0.00355 0.00089 0.00108
Zn2 -0.00189 -0.00024 -0.00391
Zn3 -0.01989 0.00116 -0.01783
Zn4 0.01881 0.02228 -0.01875
Zn5 -0.00257 0.00071 -0.00257
Zn6 0.00059 0.00191 -0.00398
Cs1 -0.00113 0.00017 0.00260
Cs2 -0.00069 -0.00008 0.00200
Au1 0.02185 -0.02663 -0.05162
Au2 0.00130 0.00061 -0.00208
Au3 0.00239 0.00081 -0.00153

O7 moved by 0.01500 -0.00001 0.00000; energy -91862.330652
H1 0.00028 -0.00041 0.00130
H2 0.00227 -0.00041 0.00048
H3 -0.00154 -0.00077 0.00166
H4 0.00049 -0.00073 0.00064
H5 0.00046 0.00209 0.00063
H6 0.00079 0.00003 0.00674
H7 -0.00039 0.00020 0.00089
H8 0.00047 -0.00080 -0.00020
H9 -0.00056 -0.00172 -0.00081
H10 -0.00328 0.00191 -0.00443
H11 -0.00056 0.00075 0.00008
H12 0.00077 0.00012 -0.00033
N1 0.00295 -0.00251 -0.00051
N2 -0.00193 -0.00181 0.00030
N3 0.00511 0.00516 -0.00395
N4 0.20898 0.09679 -0.02525
N5 0.00044 -0.00027 -0.00219
N6 0.00013 0.00047 -0.00196
O1 0.00174 -0.00049 -0.00040
O2 -0.00003 -0.00022 -0.00056
O3 0.00126 -0.00276 0.00071
O4 -0.00094 0.00186 -0.00092
O5 0.00076 -0.00055 -0.00040
O6 -0.00374 0.00095 -0.00409
O7 -0.23274 -0.16368 0.04861
O8 -0.00035 -0.00082 -0.00048
O9 -0.00019 -0.00087 -0.00027
O10 0.00003 -0.00092 0.00016
O11 -0.00019 0.00002 -0.00044
O12 -0.00018 0.00118 0.00045
O13 -0.00010 0.00071 -0.00146
O14 0.00018 0.00047 -0.00230
O15 0.00238 0.00119 0.00083
O16 0.00221 0.00042 -0.00044
O17 -0.00211 -0.00306 0.00092
O18 -0.04077 -0.05856 0.00881
O19 -0.00096 0.00105 0.00273
O20 0.00053 0.00064 -0.00130
O21 -0.00006 0.00012 0.00041
O22 0.06247 0.12280 -0.03544
O23 0.00089 0.00193 0.00430
O24 -0.00117 -0.00032 0.00162
O25 0.00272 -0.00164 0.00469
O26 -0.00055 0.00000 -0.00101
O27 0.00097 -0.00042 0.00029
O28 0.00070 0.00158 0.00124
O29 0.00127 0.00121 -0.00063
O30 -0.00015 -0.00092 -0.00083
K1 0.00028 -0.00083 0.00012
Zn1 -0.00151 0.00031 0.00113
Zn2 -0.00231 0.00036 0.00002
Zn3 0.00131 0.00038 0.00038
Zn4 0.00040 -0.00110 0.00079
Zn5 -0.00251 0.00021 0.00023
Zn6 -0.00203 0.00109 -0.00057
Cs1 -0.00006 -0.00087 0.00131
Cs2 -0.00367 0.00046 0.00137
Au1 -0.00164 0.00170 -0.00056
Au2 0.00191 -0.00129 -0.00113
Au3 0.00109 0.00059 -0.00097

O7 moved by -0.01500 0.00001 0.00000; energy -91862.330665
H1 0.00104 0.00299 -0.00134
H2 -0.00404 -0.00244 -0.00219
H3 -0.00129 -0.00062 0.00097
H4 0.00030 -0.00068 0.00034
H5 0.00246 -0.00267 -0.00047
H6 -0.00203 0.00128 -0.01020
H7 -0.00047 0.00020 0.00064
H8 0.00073 0.00204 0.00132
H9 0.00141 0.00099 -0.00205
H10 0.00321 -0.00198 0.00328
H11 -0.00054 0.00061 -0.00006
H12 0.00086 0.00016 -0.00020
N1 -0.00428 0.00391 -0.00047
N2 -0.00074 -0.00236 -0.00014
N3 -0.00241 0.00132 -0.00146
N4 -0.20974 -0.09484 0.02740
N5 0.00054 -0.00017 -0.00220
N6 0.00108 0.00012 -0.00532
O1 0.00148 0.00018 0.00020
O2 0.00388 -0.00036 0.00009
O3 -0.00061 -0.00074 0.00086
O4 -0.00036 0.00190 -0.00102
O5 0.00039 -0.00065 0.00012
O6 0.00269 0.00063 0.00820
O7 0.23089 0.15588 -0.04335
O8 0.00137 -0.00019 0.00028
O9 -0.00023 -0.00064 0.00062
O10 0.00008 -0.00084 0.00052
O11 0.00047 -0.00290 0.00018
O12 -0.00108 0.00152 0.00068
O13 0.00012 0.00061 -0.00085
O14 -0.00027 0.00011 -0.00021
O15 -0.00241 -0.00262 -0.00161
O16 0.00144 0.00006 -0.00029
O17 -0.00011 0.00053 0.00029
O18 0.04093 0.06112 -0.00557
O19 0.00155 0.00034 0.00073
O20 0.00026 0.00083 -0.00086
O21 -0.00016 -0.00016 0.00049
O22 -0.05979 -0.11888 0.03435
O23 -0.00188 -0.00208 -0.00255
O24 -0.00119 0.00020 0.00430
O25 -0.00233 0.00109 -0.00164
O26 -0.00070 -0.00044 -0.00104
O27 -0.00234 -0.00146 0.00142
O28 -0.00197 -0.00306 0.00114
O29 0.00048 0.00123 -0.00095
O30 -0.00018 -0.00013 -0.00164
K1 -0.00052 -0.00067 0.00102
Zn1 -0.00078 0.00026 0.00102
Zn2 0.00274 0.00031 -0.00041
Zn3 -0.00220 -0.00055 0.00177
Zn4 0.00133 0.00085 -0.00108
Zn5 0.00007 -0.00136 0.00081
Zn6 -0.00008 0.00132 0.00042
Cs1 -0.00148 0.00206 -0.00058
Cs2 0.00268 -0.00046 -0.00115
Au1 -0.00084 0.00004 -0.00150
Au2 0.00183 -0.00074 -0.00015
Au3 0.00070 0.00000 -0.00091

O7 moved by -0.00568 0.01388 -0.00001; energy -91862.328402
H1 -0.00020 -0.00131 0.00127
H2 -0.00810 -0.01160 -0.00798
H3 -0.00151 -0.00081 0.00192
H4 0.00054 -0.00082 0.00065
H5 0.01004 0.00189 -0.00394
H6 -0.00034 -0.00607 0.02942
H7 -0.00046 0.00039 0.00104
H8 -0.00187 -0.00058 0.00104
H9 -0.00231 -0.00119 -0.00089
H10 0.00058 0.00516 -0.00384
H11 -0.00044 0.00075 0.00004
H12 0.00076 0.00021 -0.00025
N1 -0.00271 0.00093 -0.00197
N2 -0.00204 -0.00201 0.00045
N3 0.00188 -0.00235 -0.00863
N4 0.01556 0.43984 -0.04851
N5 0.00113 -0.00135 -0.00197
N6 0.00043 0.00208 -0.00081
O1 0.00216 -0.00121 -0.00055
O2 0.00687 0.00642 0.00597
O3 -0.00462 -0.00273 0.00441
O4 -0.00106 0.00061 -0.00082
O5 0.00129 -0.00052 -0.00090
O6 0.00214 0.00181 -0.03019
O7 -0.06782 -0.60954 0.07942
O8 0.00073 0.00200 0.00208
O9 -0.00035 -0.00195 -0.00070
O10 -0.00041 -0.00046 -0.00047
O11 0.00241 -0.00156 0.00007
O12 -0.00012 0.00134 0.00046
O13 -0.00019 0.00110 -0.00165
O14 0.00034 0.00011 -0.00278
O15 0.00132 -0.00037 -0.00039
O16 0.00221 0.00066 -0.00060
O17 -0.00155 0.00093 0.00073
O18 -0.01703 0.17781 -0.01193
O19 -0.00192 0.00423 0.00386
O20 0.00056 0.00076 -0.00151
O21 -0.00043 0.00035 0.00045
O22 0.06912 -0.00015 -0.01260
O23 0.00064 -0.00004 0.00242
O24 -0.00150 -0.00080 0.00004
O25 -0.00223 -0.00351 0.00288
O26 -0.00060 0.00155 -0.00056
O27 0.00281 -0.00005 0.00062
O28 0.00174 0.00202 0.00042
O29 0.00110 0.00089 -0.00108
O30 -0.00079 0.00022 -0.00101
K1 -0.00001 -0.00115 -0.00065
Zn1 -0.00171 0.00035 0.00151
Zn2 0.00007 0.00313 -0.00131
Zn3 0.00468 0.00073 0.00449
Zn4 -0.00290 -0.00385 0.00229
Zn5 -0.00036 -0.00469 0.00013
Zn6 -0.00059 -0.00259 -0.00136
Cs1 -0.00137 -0.00221 0.00360
Cs2 -0.00180 0.00083 0.00181
Au1 -0.00373 0.00574 0.00054
Au2 0.00102 0.00031 -0.00325
Au3 0.00095 0.00028 -0.00093

O7 moved by 0.00568 -0.01388 0.00001; energy -91862.328613
H1 0.00150 0.00384 -0.00128
H2 0.00598 0.00846 0.00604
H3 -0.00132 -0.00058 0.00071
H4 0.00026 -0.00059 0.00033
H5 -0.00695 -0.00227 0.00402
H6 -0.00058 0.00702 -0.03275
H7 -0.00040 0.00002 0.00050
H8 0.00300 0.00182 0.00012
H9 0.00316 0.00040 -0.00196
H10 -0.00068 -0.00526 0.00267
H11 -0.00066 0.00061 -0.00002
H12 0.00087 0.00007 -0.00029
N1 0.00150 0.00033 0.00111
N2 -0.00064 -0.00215 -0.00030
N3 0.00095 0.00878 0.00310
N4 -0.00199 -0.40055 0.04383
N5 -0.00014 0.00090 -0.00241
N6 0.00079 -0.00146 -0.00645
O1 0.00106 0.00088 0.00033
O2 -0.00279 -0.00683 -0.00625
O3 0.00516 -0.00086 -0.00279
O4 -0.00025 0.00313 -0.00112
O5 -0.00014 -0.00067 0.00063
O6 -0.00331 -0.00007 0.03433
O7 0.05334 0.56102 -0.06828
O8 0.00028 -0.00293 -0.00224
O9 -0.00006 0.00044 0.00103
O10 0.00052 -0.00130 0.00115
O11 -0.00215 -0.00126 -0.00034
O12 -0.00113 0.00135 0.00067
O13 0.00021 0.00021 -0.00067
O14 -0.00043 0.00046 0.00027
O15 -0.00124 -0.00096 -0.00032
O16 0.00145 -0.00018 -0.00013
O17 -0.00070 -0.00351 0.00050
O18 0.01651 -0.16612 0.01421
O19 0.00245 -0.00286 -0.00036
O20 0.00024 0.00070 -0.00065
O21 0.00021 -0.00039 0.00045
O22 -0.06787 -0.00148 0.01300
O23 -0.00154 0.00001 -0.00058
O24 -0.00087 0.00066 0.00587
O25 0.00264 0.00295 0.00022
O26 -0.00066 -0.00197 -0.00148
O27 -0.00411 -0.00180 0.00109
O28 -0.00298 -0.00349 0.00192
O29 0.00065 0.00155 -0.00050
O30 0.00045 -0.00126 -0.00144
K1 -0.00021 -0.00037 0.00178
Zn1 -0.00060 0.00021 0.00063
Zn2 0.00031 -0.00243 0.00093
Zn3 -0.00550 -0.00090 -0.00233
Zn4 0.00459 0.00355 -0.00255
Zn5 -0.00212 0.00346 0.00086
Zn6 -0.00144 0.00498 0.00119
Cs1 -0.00023 0.00338 -0.00280
Cs2 0.00082 -0.00081 -0.00160
Au1 0.00123 -0.00395 -0.00256
Au2 0.00269 -0.00231 0.00192
Au3 0.00085 0.00032 -0.00095

O7 moved by -0.00185 -0.00283 0.01461; energy -91862.330993
H1 0.00080 0.00186 -0.00015
H2 0.00117 0.00398 0.00166
H3 -0.00109 -0.00046 0.00001
H4 0.00016 -0.00061 0.00003
H5 -0.00133 -0.00220 0.00258
H6 0.00245 0.01545 -0.01964
H7 -0.00032 0.00020 0.00013
H8 0.00154 0.00206 0.00101
H9 0.00190 0.00059 0.00007
H10 0.00012 -0.00382 0.00352
H11 -0.00047 0.00049 -0.00012
H12 0.00074 0.00007 -0.00036
N1 -0.00102 -0.00183 0.00473
N2 -0.00033 -0.00145 -0.00144
N3 -0.00113 0.00379 0.00268
N4 -0.06532 -0.14398 0.15943
N5 0.00090 0.00058 -0.00240
N6 0.00160 -0.00115 -0.00859
O1 0.00070 0.00143 0.00100
O2 0.00038 -0.00453 -0.00437
O3 0.00183 -0.00046 -0.00195
O4 0.00013 0.00319 -0.00084
O5 -0.00056 -0.00111 0.00145
O6 -0.00367 -0.01022 0.05530
O7 0.10202 0.24349 -0.13421
O8 0.00021 -0.00120 -0.00197
O9 -0.00014 -0.00004 0.00144
O10 0.00014 -0.00108 0.00099
O11 -0.00012 -0.00155 -0.00074
O12 -0.00108 0.00143 0.00119
O13 -0.00027 0.00021 -0.00023
O14 -0.00104 -0.00025 0.00139
O15 0.00315 0.00201 0.00037
O16 0.00127 -0.00021 0.00073
O17 -0.00008 -0.00076 -0.00023
O18 0.01772 -0.03878 -0.03659
O19 0.00243 -0.00137 -0.00065
O20 0.00017 0.00023 -0.00019
O21 -0.00038 -0.00019 0.00075
O22 -0.06132 -0.06207 -0.01988
O23 -0.00062 -0.00013 -0.00153
O24 -0.00087 0.00089 0.00764
O25 0.00233 0.00198 -0.00085
O26 -0.00083 -0.00205 -0.00183
O27 -0.00408 -0.00221 -0.00053
O28 -0.00244 -0.00243 0.00038
O29 0.00045 0.00132 -0.00029
O30 0.00081 -0.00104 -0.00148
K1 -0.00013 -0.00082 -0.00060
Zn1 -0.00043 0.00052 -0.00014
Zn2 0.00162 -0.00111 0.00081
Zn3 -0.00805 -0.00107 -0.00253
Zn4 0.00676 0.00511 -0.00220
Zn5 -0.00127 0.00225 0.00227
Zn6 -0.00055 0.00245 0.00236
Cs1 -0.00093 0.00238 -0.00213
Cs2 0.00118 0.00002 -0.00161
Au1 0.00231 -0.00555 -0.00372
Au2 0.00223 -0.00213 0.00096
Au3 0.00064 -0.00010 -0.00089

O7 moved by 0.00185 0.00283 -0.01461; energy -91862.330973
H1 0.00051 0.00072 0.00012
H2 -0.00300 -0.00685 -0.00333
H3 -0.00174 -0.00092 0.00261
H4 0.00063 -0.00079 0.00094
H5 0.00426 0.00167 -0.00240
H6 -0.00316 -0.01368 0.01679
H7 -0.00054 0.00020 0.00139
H8 -0.00036 -0.00081 0.00012
H9 -0.00104 -0.00133 -0.00292
H10 -0.00020 0.00375 -0.00463
H11 -0.00062 0.00087 0.00014
H12 0.00089 0.00021 -0.00017
N1 -0.00030 0.00326 -0.00565
N2 -0.00233 -0.00270 0.00157
N3 0.00383 0.00272 -0.00805
N4 0.06681 0.14876 -0.15509
N5 0.00008 -0.00101 -0.00199
N6 -0.00038 0.00173 0.00125
O1 0.00251 -0.00173 -0.00119
O2 0.00350 0.00397 0.00387
O3 -0.00120 -0.00305 0.00349
O4 -0.00142 0.00058 -0.00109
O5 0.00168 -0.00010 -0.00170
O6 0.00245 0.01121 -0.04906
O7 -0.10522 -0.25066 0.13088
O8 0.00081 0.00019 0.00176
O9 -0.00028 -0.00145 -0.00107
O10 -0.00003 -0.00069 -0.00030
O11 0.00044 -0.00131 0.00050
O12 -0.00018 0.00127 -0.00005
O13 0.00029 0.00110 -0.00207
O14 0.00093 0.00082 -0.00387
O15 -0.00320 -0.00345 -0.00115
O16 0.00238 0.00068 -0.00145
O17 -0.00216 -0.00177 0.00143
O18 -0.01816 0.04132 0.04055
O19 -0.00185 0.00275 0.00409
O20 0.00061 0.00123 -0.00196
O21 0.00016 0.00015 0.00015
O22 0.06325 0.06260 0.02150
O23 -0.00028 0.00005 0.00333
O24 -0.00149 -0.00101 -0.00165
O25 -0.00192 -0.00255 0.00388
O26 -0.00043 0.00159 -0.00024
O27 0.00270 0.00032 0.00223
O28 0.00117 0.00094 0.00198
O29 0.00129 0.00112 -0.00128
O30 -0.00113 -0.00001 -0.00099
K1 -0.00010 -0.00068 0.00173
Zn1 -0.00185 0.00005 0.00227
Zn2 -0.00119 0.00177 -0.00117
Zn3 0.00708 0.00089 0.00463
Zn4 -0.00496 -0.00530 0.00193
Zn5 -0.00118 -0.00339 -0.00122
Zn6 -0.00154 -0.00005 -0.00247
Cs1 -0.00063 -0.00117 0.00284
Cs2 -0.00215 -0.00002 0.00181
Au1 -0.00474 0.00720 0.00164
Au2 0.00151 0.00009 -0.00223
Au3 0.00116 0.00068 -0.00098

O8 moved by 0.01500 -0.00001 0.00000; energy -91862.330174
H1 -0.00262 0.00176 0.00014
H2 -0.00043 -0.00033 -0.00098
H3 -0.00118 -0.00062 0.00043
H4 0.00048 -0.00067 0.00023
H5 0.00184 -0.00051 0.00051
H6 -0.00010 0.00041 -0.00112
H7 -0.00031 0.00015 0.00055
H8 -0.00264 0.00059 0.00264
H9 -0.00006 -0.00043 -0.00061
H10 0.00047 -0.00205 -0.00055
H11 -0.00046 0.00065 -0.00006
H12 0.00061 0.00004 -0.00057
N1 -0.00434 0.00687 0.00402
N2 -0.00177 -0.00229 0.00032
N3 0.26730 0.12921 0.15427
N4 0.00171 -0.00044 0.00095
N5 0.00297 -0.00080 -0.00314
N6 0.00090 0.00053 -0.00446
O1 0.00129 -0.00026 0.00041
O2 0.00499 -0.00387 0.00099
O3 0.00058 -0.00039 -0.00097
O4 -0.00077 0.00196 -0.00009
O5 0.00066 -0.00071 0.00047
O6 -0.00114 0.00109 0.00223
O7 -0.00103 -0.00090 0.00083
O8 -0.29771 -0.20642 -0.22925
O9 0.00000 -0.00115 0.00025
O10 -0.00044 -0.00064 0.00054
O11 0.00629 -0.00673 0.00042
O12 -0.00026 0.00134 0.00053
O13 -0.00062 0.00061 -0.00061
O14 -0.00026 -0.00008 -0.00083
O15 0.00030 -0.00230 -0.00072
O16 0.00201 0.00052 -0.00052
O17 0.07703 0.08656 0.08316
O18 -0.00074 0.00143 0.00170
O19 -0.05185 -0.00773 -0.00607
O20 0.00055 0.00106 -0.00088
O21 -0.00146 0.00057 0.00179
O22 -0.00081 0.00012 0.00017
O23 0.00260 -0.00105 -0.00259
O24 -0.00142 0.00000 0.00346
O25 0.00059 0.00446 0.00569
O26 -0.00054 -0.00068 -0.00150
O27 0.00093 -0.00069 0.00107
O28 0.00548 -0.00023 -0.00236
O29 0.00124 0.00137 0.00019
O30 -0.00034 -0.00107 -0.00005
K1 -0.00047 0.00036 -0.00123
Zn1 -0.00160 0.00015 0.00005
Zn2 -0.00181 -0.00116 -0.00043
Zn3 0.00053 0.00017 -0.00072
Zn4 0.00074 0.00036 -0.00069
Zn5 -0.00632 0.00088 -0.01229
Zn6 -0.00119 0.00026 0.00815
Cs1 0.00207 0.00159 0.00131
Cs2 -0.00153 -0.00164 -0.00022
Au1 -0.00103 0.00057 -0.00118
Au2 0.00189 -0.00081 -0.00160
Au3 0.00118 0.00102 -0.00114

O8 moved by -0.01500 0.00001 0.00000; energy -91862.330183
H1 0.00396 0.00079 -0.00015
H2 -0.00142 -0.00263 -0.00078
H3 -0.00166 -0.00077 0.00222
H4 0.00031 -0.00074 0.00076
H5 0.00118 0.00000 -0.00040
H6 -0.00090 0.00099 -0.00168
H7 -0.00055 0.00026 0.00099
H8 0.00384 0.00065 -0.00156
H9 0.00091 -0.00031 -0.00227
H10 -0.00057 0.00197 -0.00065
H11 -0.00064 0.00071 0.00009
H12 0.00102 0.00024 0.00004
N1 0.00307 -0.00547 -0.00492
N2 -0.00092 -0.00187 -0.00015
N3 -0.26121 -0.11508 -0.14875
N4 -0.00222 -0.00073 0.00210
N5 -0.00209 0.00030 -0.00122
N6 0.00030 0.00009 -0.00277
O1 0.00194 -0.00007 -0.00062
O2 -0.00113 0.00331 -0.00140
O3 0.00002 -0.00313 0.00261
O4 -0.00053 0.00179 -0.00185
O5 0.00049 -0.00048 -0.00075
O6 0.00004 0.00043 0.00163
O7 0.00069 -0.00067 0.00171
O8 0.29399 0.19479 0.21681
O9 -0.00042 -0.00037 0.00008
O10 0.00055 -0.00111 0.00013
O11 -0.00612 0.00393 -0.00071
O12 -0.00099 0.00135 0.00059
O13 0.00067 0.00075 -0.00170
O14 0.00017 0.00066 -0.00171
O15 -0.00027 0.00091 -0.00002
O16 0.00165 -0.00004 -0.00022
O17 -0.07740 -0.08557 -0.07911
O18 0.00038 0.00191 0.00143
O19 0.05210 0.00867 0.00823
O20 0.00024 0.00041 -0.00129
O21 0.00128 -0.00061 -0.00094
O22 0.00197 -0.00025 0.00007
O23 -0.00353 0.00097 0.00443
O24 -0.00095 -0.00014 0.00242
O25 -0.00022 -0.00499 -0.00257
O26 -0.00069 0.00026 -0.00056
O27 -0.00225 -0.00119 0.00067
O28 -0.00691 -0.00125 0.00483
O29 0.00050 0.00107 -0.00177
O30 -0.00001 0.00000 -0.00242
K1 0.00023 -0.00188 0.00239
Zn1 -0.00069 0.00043 0.00212
Zn2 0.00221 0.00184 0.00003
Zn3 -0.00136 -0.00031 0.00287
Zn4 0.00093 -0.00062 0.00044
Zn5 0.00390 -0.00199 0.01319
Zn6 -0.00102 0.00202 -0.00844
Cs1 -0.00343 -0.00046 -0.00062
Cs2 0.00056 0.00164 0.00045
Au1 -0.00146 0.00120 -0.00088
Au2 0.00184 -0.00122 0.00030
Au3 0.00061 -0.00042 -0.00075

O8 moved by -0.00568 0.01388 -0.00001; energy -91862.331570
H1 0.00120 0.00160 0.00049
H2 -0.00015 0.00037 0.00056
H3 -0.00119 -0.00061 0.00033
H4 0.00052 -0.00063 0.00011
H5 0.00132 -0.00129 0.00137
H6 -0.00046 0.00027 -0.00068
H7 -0.00039 0.00008 0.00057
H8 -0.00044 0.00041 0.00120
H9 0.00027 -0.00059 -0.00125
H10 0.00022 -0.00023 -0.00006
H11 -0.00044 0.00082 -0.00004
H12 0.00069 0.00014 -0.00044
N1 -0.00103 -0.00149 -0.00009
N2 -0.00060 -0.00222 -0.00064
N3 0.01367 0.18504 0.09986
N4 0.00263 -0.00433 0.00000
N5 0.00037 0.00134 -0.00316
N6 0.00046 -0.00061 -0.00522
O1 0.00135 -0.00065 0.00038
O2 0.00463 -0.00414 0.00137
O3 0.00126 -0.00049 -0.00181
O4 -0.00076 0.00170 -0.00024
O5 0.00062 -0.00045 0.00030
O6 -0.00055 0.00092 0.00154
O7 -0.00013 0.00156 0.00119
O8 -0.07375 -0.14799 -0.16334
O9 -0.00011 -0.00007 0.00096
O10 0.00050 -0.00160 0.00131
O11 -0.00296 0.00048 -0.00117
O12 -0.00084 0.00156 0.00105
O13 -0.00018 0.00003 -0.00057
O14 -0.00020 0.00039 -0.00062
O15 0.00042 0.00055 -0.00095
O16 0.00148 0.00005 0.00007
O17 0.04888 -0.01098 0.02305
O18 -0.00391 0.00500 0.00021
O19 0.01762 -0.02850 0.04121
O20 0.00035 0.00076 -0.00056
O21 -0.00036 -0.00017 0.00082
O22 -0.00118 0.00051 0.00010
O23 -0.00011 0.00043 0.00076
O24 -0.00135 0.00045 0.00412
O25 -0.00012 0.00134 0.00132
O26 -0.00089 -0.00044 -0.00083
O27 -0.00006 -0.00030 0.00100
O28 -0.00062 -0.00121 0.00019
O29 0.00105 0.00153 -0.00042
O30 0.00007 0.00024 -0.00038
K1 0.00006 -0.00061 0.00083
Zn1 -0.00161 -0.00019 0.00002
Zn2 -0.00039 -0.00085 0.00040
Zn3 0.00019 -0.00056 0.00059
Zn4 0.00079 -0.00044 -0.00058
Zn5 -0.00441 -0.00294 -0.00446
Zn6 -0.00099 0.00551 0.00348
Cs1 -0.00084 0.00184 -0.00013
Cs2 -0.00119 -0.00104 -0.00040
Au1 -0.00134 0.00105 -0.00089
Au2 0.00186 -0.00060 -0.00188
Au3 0.00104 0.00020 0.00004

O8 moved by 0.00568 -0.01388 0.00001; energy -91862.331568
H1 0.00013 0.00097 -0.00055
H2 -0.00174 -0.00334 -0.00235
H3 -0.00165 -0.00078 0.00233
H4 0.00027 -0.00078 0.00089
H5 0.00170 0.00081 -0.00128
H6 -0.00055 0.00113 -0.00214
H7 -0.00047 0.00032 0.00098
H8 0.00164 0.00082 -0.00009
H9 0.00058 -0.00015 -0.00164
H10 -0.00034 0.00020 -0.00114
H11 -0.00066 0.00054 0.00006
H12 0.00095 0.00014 -0.00009
N1 -0.00020 0.00288 -0.00085
N2 -0.00210 -0.00195 0.00082
N3 -0.00954 -0.18042 -0.10502
N4 -0.00323 0.00324 0.00308
N5 0.00058 -0.00179 -0.00121
N6 0.00074 0.00123 -0.00198
O1 0.00189 0.00033 -0.00061
O2 -0.00076 0.00364 -0.00180
O3 -0.00070 -0.00308 0.00347
O4 -0.00053 0.00205 -0.00172
O5 0.00053 -0.00074 -0.00059
O6 -0.00054 0.00059 0.00233
O7 -0.00019 -0.00321 0.00134
O8 0.07297 0.15095 0.16328
O9 -0.00030 -0.00145 -0.00065
O10 -0.00040 -0.00016 -0.00064
O11 0.00315 -0.00329 0.00092
O12 -0.00042 0.00113 0.00006
O13 0.00021 0.00129 -0.00177
O14 0.00012 0.00019 -0.00192
O15 -0.00040 -0.00195 0.00023
O16 0.00219 0.00044 -0.00081
O17 -0.05102 0.00749 -0.02193
O18 0.00367 -0.00179 0.00297
O19 -0.01686 0.02904 -0.03803
O20 0.00044 0.00071 -0.00162
O21 0.00016 0.00013 0.00006
O22 0.00240 -0.00066 0.00013
O23 -0.00084 -0.00051 0.00109
O24 -0.00101 -0.00060 0.00174
O25 0.00048 -0.00199 0.00171
O26 -0.00036 0.00002 -0.00123
O27 -0.00129 -0.00158 0.00072
O28 -0.00063 -0.00027 0.00221
O29 0.00069 0.00090 -0.00118
O30 -0.00041 -0.00130 -0.00212
K1 -0.00028 -0.00091 0.00034
Zn1 -0.00068 0.00077 0.00216
Zn2 0.00083 0.00156 -0.00079
Zn3 -0.00104 0.00041 0.00160
Zn4 0.00089 0.00017 0.00034
Zn5 0.00207 0.00174 0.00557
Zn6 -0.00111 -0.00324 -0.00369
Cs1 -0.00068 -0.00068 0.00087
Cs2 0.00020 0.00106 0.00062
Au1 -0.00115 0.00073 -0.00118
Au2 0.00186 -0.00142 0.00060
Au3 0.00075 0.00039 -0.00194

O8 moved by -0.00185 -0.00283 0.01461; energy -91862.329048
H1 -0.00100 -0.00007 0.00327
H2 -0.00075 -0.00031 0.00051
H3 -0.00063 -0.00039 -0.00160
H4 0.00047 -0.00052 -0.00047
H5 0.00072 0.00002 0.00132
H6 0.00046 -0.00149 -0.00027
H7 -0.00033 0.00008 0.00015
H8 -0.00030 0.00062 0.00081
H9 0.00049 -0.00059 0.00009
H10 0.00019 -0.00104 0.00010
H11 -0.00063 0.00101 -0.00058
H12 0.00060 0.00004 -0.00080
N1 -0.00387 0.00519 0.00335
N2 0.00040 -0.00119 -0.00248
N3 0.10109 0.12164 0.41683
N4 0.00074 -0.00254 0.00084
N5 0.00101 -0.00202 -0.00289
N6 0.00108 -0.00084 -0.00788
O1 0.00098 -0.00075 0.00173
O2 0.00335 -0.00131 -0.00075
O3 0.00034 -0.00465 -0.00040
O4 -0.00052 0.00175 0.00030
O5 0.00045 -0.00056 0.00168
O6 -0.00181 0.00314 0.00303
O7 -0.00037 0.00089 -0.00014
O8 -0.14993 -0.20078 -0.51930
O9 -0.00018 -0.00007 0.00165
O10 -0.00010 -0.00034 0.00093
O11 0.00416 -0.00447 -0.00124
O12 -0.00099 0.00172 0.00198
O13 -0.00006 0.00153 0.00177
O14 -0.00082 -0.00017 0.00065
O15 0.00056 -0.00153 -0.00068
O16 0.00070 -0.00051 0.00106
O17 0.02102 0.01704 -0.04209
O18 -0.00119 0.00273 0.00062
O19 0.02460 0.06133 0.14425
O20 0.00025 -0.00011 0.00035
O21 -0.00102 0.00051 0.00166
O22 0.00005 0.00050 -0.00052
O23 0.00167 -0.00098 -0.00288
O24 -0.00152 0.00082 0.00594
O25 0.00132 0.00108 0.00191
O26 -0.00240 -0.00041 0.00111
O27 -0.00032 -0.00073 0.00010
O28 -0.00239 -0.00021 -0.00228
O29 0.00109 0.00148 0.00077
O30 0.00094 0.00042 0.00096
K1 -0.00125 0.00095 -0.00258
Zn1 -0.00193 -0.00023 -0.00176
Zn2 -0.00030 0.00042 -0.00095
Zn3 -0.00036 -0.00175 -0.00174
Zn4 0.00254 -0.00116 -0.00213
Zn5 -0.00783 -0.00210 -0.00092
Zn6 0.01023 0.01073 0.00060
Cs1 0.00129 -0.00008 -0.00045
Cs2 -0.00179 -0.00197 0.00066
Au1 -0.00090 0.00032 -0.00136
Au2 0.00172 -0.00052 -0.00110
Au3 0.00097 0.00041 -0.00077

O8 moved by 0.00185 0.00283 -0.01461; energy -91862.329146
H1 0.00226 0.00265 -0.00334
H2 -0.00111 -0.00264 -0.00226
H3 -0.00221 -0.00100 0.00424
H4 0.00032 -0.00089 0.00146
H5 0.00230 -0.00055 -0.00119
H6 -0.00144 0.00283 -0.00251
H7 -0.00053 0.00032 0.00139
H8 0.00146 0.00062 0.00034
H9 0.00036 -0.00015 -0.00295
H10 -0.00030 0.00098 -0.00128
H11 -0.00047 0.00035 0.00060
H12 0.00103 0.00024 0.00027
N1 0.00261 -0.00371 -0.00427
N2 -0.00308 -0.00298 0.00263
N3 -0.08427 -0.09904 -0.40228
N4 -0.00128 0.00134 0.00220
N5 0.00002 0.00156 -0.00154
N6 0.00013 0.00144 0.00063
O1 0.00225 0.00042 -0.00194
O2 0.00054 0.00083 0.00025
O3 0.00025 0.00114 0.00196
O4 -0.00077 0.00201 -0.00226
O5 0.00070 -0.00063 -0.00197
O6 0.00067 -0.00156 0.00086
O7 0.00004 -0.00242 0.00265
O8 0.13647 0.18113 0.49413
O9 -0.00023 -0.00143 -0.00132
O10 0.00020 -0.00143 -0.00027
O11 -0.00384 0.00158 0.00102
O12 -0.00026 0.00098 -0.00085
O13 0.00007 -0.00023 -0.00412
O14 0.00073 0.00075 -0.00318
O15 -0.00054 0.00010 -0.00003
O16 0.00296 0.00099 -0.00179
O17 -0.02422 -0.02030 0.04188
O18 0.00081 0.00064 0.00251
O19 -0.02279 -0.05665 -0.13457
O20 0.00055 0.00158 -0.00251
O21 0.00078 -0.00054 -0.00076
O22 0.00111 -0.00063 0.00076
O23 -0.00261 0.00089 0.00472
O24 -0.00085 -0.00095 -0.00005
O25 -0.00091 -0.00170 0.00110
O26 0.00113 -0.00002 -0.00316
O27 -0.00103 -0.00115 0.00159
O28 0.00119 -0.00126 0.00462
O29 0.00066 0.00096 -0.00236
O30 -0.00125 -0.00146 -0.00341
K1 0.00104 -0.00245 0.00373
Zn1 -0.00037 0.00079 0.00391
Zn2 0.00072 0.00027 0.00058
Zn3 -0.00051 0.00155 0.00388
Zn4 -0.00081 0.00088 0.00187
Zn5 0.00534 0.00090 0.00216
Zn6 -0.01225 -0.00828 -0.00049
Cs1 -0.00282 0.00123 0.00117
Cs2 0.00082 0.00198 -0.00047
Au1 -0.00159 0.00144 -0.00070
Au2 0.00201 -0.00151 -0.00016
Au3 0.00081 0.00019 -0.00114

O9 moved by 0.01500 -0.00001 0.00000; energy -91862.330944
H1 0.00069 0.00108 -0.00009
H2 -0.00082 -0.00136 -0.00068
H3 -0.00179 -0.00082 0.00192
H4 0.00324 -0.00513 0.00696
H5 0.00121 -0.00026 -0.00005
H6 -0.00032 0.00073 -0.00139
H7 -0.00138 0.00058 0.00010
H8 0.00075 0.00064 0.00062
H9 0.00039 -0.00041 -0.00150
H10 0.00013 -0.00006 -0.00052
H11 -0.00069 0.00045 -0.00009
H12 -0.00035 -0.00009 0.00064
N1 -0.00088 0.00033 0.00011
N2 0.00146 0.00101 -0.00330
N3 0.00083 0.00285 -0.00262
N4 -0.00072 -0.00027 0.00187
N5 -0.00672 0.00079 -0.00079
N6 0.20085 0.15151 0.00651
O1 0.00189 0.00020 -0.00037
O2 0.00133 0.00047 -0.00064
O3 0.00071 -0.00166 0.00144
O4 -0.00162 0.00705 -0.01545
O5 0.00172 -0.00085 0.00050
O6 -0.00049 0.00032 0.00257
O7 -0.00015 -0.00094 0.00131
O8 0.00072 -0.00029 0.00000
O9 -0.19370 -0.26334 0.00520
O10 0.00196 -0.00215 0.00044
O11 0.00030 -0.00120 -0.00026
O12 -0.00035 0.00005 0.00111
O13 0.00302 0.00270 -0.00242
O14 0.01139 0.08759 -0.02844
O15 0.00066 -0.00049 -0.00063
O16 -0.00007 -0.00097 0.00097
O17 -0.00070 -0.00125 0.00022
O18 0.00001 0.00154 0.00145
O19 0.00045 0.00084 0.00165
O20 0.00027 -0.00361 0.00002
O21 0.00830 0.00116 0.00174
O22 0.00057 -0.00012 -0.00040
O23 -0.00020 -0.00023 0.00072
O24 -0.03379 0.02503 0.02834
O25 0.00013 -0.00081 0.00127
O26 -0.00039 0.00019 -0.00079
O27 -0.00046 -0.00106 0.00103
O28 -0.00074 -0.00048 0.00144
O29 0.00189 0.00082 -0.00185
O30 -0.00129 -0.00086 -0.00098
K1 -0.00250 -0.00354 0.00035
Zn1 -0.00272 0.00189 0.00273
Zn2 -0.00020 0.00065 0.00028
Zn3 0.00248 0.00370 0.00051
Zn4 0.00012 -0.00039 -0.00095
Zn5 -0.00100 -0.00045 0.00021
Zn6 -0.00136 0.00074 -0.00045
Cs1 0.00499 -0.00187 -0.00679
Cs2 0.00031 0.00109 -0.00137
Au1 -0.00127 0.00136 -0.00132
Au2 0.00318 -0.00328 0.00047
Au3 0.00071 0.00089 -0.00055

O9 moved by -0.01500 0.00001 0.00000; energy -91862.330953
H1 0.00061 0.00148 0.00005
H2 -0.00104 -0.00158 -0.00108
H3 -0.00104 -0.00057 0.00073
H4 -0.00250 0.00379 -0.00578
H5 0.00181 -0.00025 0.00017
H6 -0.00067 0.00064 -0.00141
H7 0.00048 -0.00015 0.00144
H8 0.00043 0.00060 0.00050
H9 0.00046 -0.00033 -0.00137
H10 -0.00023 -0.00001 -0.00066
H11 -0.00040 0.00090 0.00011
H12 0.00198 0.00035 -0.00116
N1 -0.00040 0.00112 -0.00099
N2 -0.00411 -0.00514 0.00344
N3 0.00192 0.00365 -0.00287
N4 0.00019 -0.00088 0.00117
N5 0.00770 -0.00122 -0.00359
N6 -0.20089 -0.15979 -0.01483
O1 0.00133 -0.00053 0.00016
O2 0.00257 -0.00101 0.00022
O3 -0.00011 -0.00187 0.00017
O4 0.00029 -0.00331 0.01337
O5 -0.00049 -0.00035 -0.00077
O6 -0.00061 0.00121 0.00133
O7 -0.00019 -0.00064 0.00122
O8 0.00030 -0.00068 -0.00018
O9 0.19271 0.27208 -0.00511
O10 -0.00185 0.00037 0.00024
O11 0.00002 -0.00167 0.00003
O12 -0.00089 0.00261 0.00001
O13 -0.00300 -0.00137 0.00009
O14 -0.01069 -0.08899 0.02648
O15 -0.00063 -0.00092 -0.00009
O16 0.00372 0.00144 -0.00169
O17 -0.00156 -0.00129 0.00100
O18 -0.00036 0.00181 0.00167
O19 0.00008 0.00056 0.00184
O20 0.00058 0.00497 -0.00216
O21 -0.00836 -0.00110 -0.00078
O22 0.00059 -0.00002 0.00063
O23 -0.00071 0.00014 0.00109
O24 0.03233 -0.02475 -0.02207
O25 0.00025 0.00024 0.00181
O26 -0.00087 -0.00059 -0.00125
O27 -0.00086 -0.00082 0.00070
O28 -0.00052 -0.00099 0.00094
O29 -0.00014 0.00162 0.00025
O30 0.00094 -0.00019 -0.00149
K1 0.00225 0.00200 0.00080
Zn1 0.00036 -0.00130 -0.00053
Zn2 0.00061 0.00004 -0.00067
Zn3 -0.00324 -0.00382 0.00158
Zn4 0.00154 0.00010 0.00063
Zn5 -0.00146 -0.00073 0.00079
Zn6 -0.00071 0.00162 0.00027
Cs1 -0.00663 0.00319 0.00777
Cs2 -0.00127 -0.00110 0.00161
Au1 -0.00123 0.00042 -0.00075
Au2 0.00053 0.00126 -0.00176
Au3 0.00108 -0.00029 -0.00132

O9 moved by -0.00568 0.01388 -0.00001; energy -91862.329620
H1 0.00042 0.00090 -0.00016
H2 -0.00075 -0.00116 -0.00121
H3 -0.00087 -0.00116 0.00231
H4 -0.00913 -0.00596 0.01807
H5 0.00157 -0.00022 0.00012
H6 -0.00035 0.00065 -0.00216
H7 -0.00341 0.00278 0.00022
H8 0.00038 0.00052 0.00030
H9 0.00043 -0.00047 -0.00161
H10 -0.00001 -0.00008 -0.00055
H11 -0.00046 -0.00007 -0.00012
H12 -0.00124 0.00090 -0.00022
N1 -0.00070 -0.00194 0.00072
N2 0.00109 -0.00604 -0.00062
N3 0.00249 0.00335 -0.00447
N4 -0.00114 0.00148 0.00188
N5 -0.00059 0.00148 -0.00207
N6 0.05098 0.34575 0.03331
O1 0.00159 0.00062 -0.00065
O2 0.00140 0.00059 0.00017
O3 0.00011 -0.00166 0.00075
O4 0.00715 0.00095 -0.02043
O5 0.00632 -0.00101 0.00182
O6 0.00006 -0.00078 0.00476
O7 -0.00028 -0.00196 0.00165
O8 0.00007 -0.00001 0.00058
O9 -0.16515 -0.46387 -0.07820
O10 0.00047 -0.00287 -0.00002
O11 0.00037 0.00011 -0.00009
O12 -0.00157 0.00402 0.00161
O13 -0.00014 0.00129 -0.00186
O14 0.07511 0.05770 -0.03560
O15 0.00061 0.00057 -0.00135
O16 0.00075 0.00161 -0.00038
O17 -0.00222 -0.00070 0.00136
O18 0.00033 0.00046 0.00196
O19 -0.00015 0.00038 0.00297
O20 -0.00013 0.00370 -0.00224
O21 0.00176 -0.00043 0.00097
O22 0.00084 -0.00066 -0.00016
O23 -0.00012 0.00044 0.00051
O24 0.04058 0.05581 0.08105
O25 0.00031 -0.00107 0.00135
O26 -0.00054 0.00127 0.00012
O27 -0.00020 -0.00140 0.00167
O28 -0.00016 -0.00056 0.00171
O29 0.00250 -0.00071 -0.00078
O30 -0.00173 0.00048 0.00032
K1 -0.00291 -0.00565 0.00115
Zn1 -0.00253 0.00201 0.00145
Zn2 0.00014 0.00092 0.00006
Zn3 0.00529 0.00779 -0.00548
Zn4 -0.00190 -0.00083 -0.00497
Zn5 -0.00123 -0.00100 -0.00118
Zn6 -0.00095 0.00107 -0.00113
Cs1 -0.00413 0.00375 0.00482
Cs2 -0.00090 0.00225 -0.00143
Au1 -0.00138 0.00174 -0.00065
Au2 0.00321 -0.00400 0.00094
Au3 0.00062 -0.00109 -0.00091

O9 moved by 0.00568 -0.01388 0.00001; energy -91862.329546
H1 0.00088 0.00166 0.00013
H2 -0.00111 -0.00178 -0.00055
H3 -0.00195 -0.00023 0.00033
H4 0.00974 0.00474 -0.01675
H5 0.00145 -0.00029 0.00001
H6 -0.00064 0.00072 -0.00062
H7 0.00258 -0.00237 0.00133
H8 0.00079 0.00072 0.00083
H9 0.00042 -0.00027 -0.00125
H10 -0.00010 0.00001 -0.00063
H11 -0.00064 0.00143 0.00014
H12 0.00288 -0.00061 -0.00032
N1 -0.00057 0.00340 -0.00159
N2 -0.00376 0.00179 0.00080
N3 0.00025 0.00315 -0.00100
N4 0.00059 -0.00264 0.00116
N5 0.00162 -0.00193 -0.00230
N6 -0.06575 -0.37205 -0.04616
O1 0.00163 -0.00093 0.00043
O2 0.00251 -0.00114 -0.00059
O3 0.00047 -0.00187 0.00084
O4 -0.00829 0.00261 0.01835
O5 -0.00522 -0.00020 -0.00210
O6 -0.00116 0.00233 -0.00092
O7 -0.00005 0.00040 0.00085
O8 0.00095 -0.00096 -0.00076
O9 0.18485 0.49048 0.08501
O10 -0.00038 0.00112 0.00070
O11 -0.00005 -0.00299 -0.00015
O12 0.00030 -0.00130 -0.00046
O13 0.00015 0.00003 -0.00046
O14 -0.07738 -0.05747 0.03352
O15 -0.00059 -0.00198 0.00062
O16 0.00291 -0.00112 -0.00037
O17 -0.00003 -0.00184 -0.00014
O18 -0.00068 0.00288 0.00117
O19 0.00069 0.00102 0.00051
O20 0.00092 -0.00225 0.00006
O21 -0.00201 0.00037 -0.00007
O22 0.00034 0.00053 0.00039
O23 -0.00080 -0.00053 0.00129
O24 -0.04477 -0.05681 -0.07698
O25 0.00007 0.00050 0.00172
O26 -0.00072 -0.00170 -0.00218
O27 -0.00113 -0.00047 0.00004
O28 -0.00109 -0.00092 0.00065
O29 -0.00077 0.00315 -0.00080
O30 0.00140 -0.00154 -0.00277
K1 0.00268 0.00414 -0.00001
Zn1 0.00027 -0.00144 0.00067
Zn2 0.00028 -0.00024 -0.00045
Zn3 -0.00615 -0.00798 0.00757
Zn4 0.00363 0.00056 0.00475
Zn5 -0.00123 -0.00018 0.00219
Zn6 -0.00112 0.00130 0.00098
Cs1 0.00238 -0.00252 -0.00380
Cs2 -0.00003 -0.00224 0.00174
Au1 -0.00111 0.00003 -0.00140
Au2 0.00049 0.00199 -0.00224
Au3 0.00116 0.00169 -0.00095

O9 moved by -0.00185 -0.00283 0.01461; energy -91862.330646
H1 0.00065 0.00167 -0.00091
H2 -0.00125 -0.00193 -0.00165
H3 -0.00182 -0.00077 0.00295
H4 0.00318 0.00801 0.00689
H5 0.00168 -0.00028 -0.00055
H6 -0.00037 0.00079 -0.00280
H7 -0.00026 -0.00025 0.00260
H8 0.00153 0.00067 -0.00042
H9 0.00041 -0.00030 -0.00243
H10 -0.00024 0.00007 -0.00133
H11 -0.00068 0.00059 0.00003
H12 0.00315 -0.00035 0.00033
N1 0.00017 0.00164 -0.00184
N2 -0.00356 -0.00290 0.00284
N3 0.00180 0.00279 -0.00576
N4 0.00148 0.00016 0.00094
N5 0.00049 -0.00135 -0.00173
N6 -0.03972 -0.04712 0.18321
O1 0.00220 -0.00014 -0.00103
O2 0.00264 -0.00168 0.00215
O3 0.00027 -0.00213 0.00257
O4 -0.00857 -0.01150 0.02280
O5 0.00108 -0.00022 -0.00257
O6 0.00006 0.00104 0.00346
O7 -0.00058 -0.00161 0.00216
O8 0.00064 0.00027 0.00143
O9 0.07911 0.06590 -0.21687
O10 -0.00029 -0.00037 -0.00042
O11 0.00005 -0.00188 0.00046
O12 0.00011 0.00077 -0.00068
O13 0.00042 0.00110 -0.00253
O14 -0.06131 -0.10688 -0.01557
O15 -0.00043 -0.00164 0.00026
O16 0.00344 0.00089 -0.00203
O17 -0.00131 -0.00097 0.00198
O18 -0.00059 0.00189 0.00230
O19 -0.00030 0.00046 0.00354
O20 0.00081 0.00148 -0.00262
O21 -0.00020 0.00012 0.00000
O22 -0.00034 -0.00044 0.00144
O23 -0.00079 -0.00029 0.00234
O24 0.03207 0.09016 0.01520
O25 -0.00041 0.00032 0.00318
O26 -0.00083 -0.00023 -0.00024
O27 -0.00064 -0.00080 0.00180
O28 -0.00093 -0.00088 0.00291
O29 -0.00074 0.00214 -0.00140
O30 -0.00110 -0.00032 -0.00110
K1 0.00094 0.00100 0.00192
Zn1 -0.00028 -0.00057 0.00326
Zn2 0.00043 0.00042 -0.00160
Zn3 0.00179 -0.00307 -0.00478
Zn4 -0.00108 -0.00049 -0.00062
Zn5 -0.00146 -0.00050 -0.00110
Zn6 -0.00081 0.00136 -0.00194
Cs1 -0.00640 0.00236 0.00692
Cs2 -0.00120 -0.00082 0.00049
Au1 -0.00197 0.00154 -0.00127
Au2 -0.00106 0.00298 -0.00364
Au3 0.00091 0.00011 -0.00094

O9 moved by 0.00185 0.00283 -0.01461; energy -91862.330628
H1 0.00065 0.00088 0.00087
H2 -0.00061 -0.00100 -0.00011
H3 -0.00101 -0.00063 -0.00028
H4 -0.00242 -0.00924 -0.00656
H5 0.00133 -0.00023 0.00066
H6 -0.00062 0.00059 -0.00001
H7 -0.00064 0.00067 -0.00106
H8 -0.00036 0.00057 0.00154
H9 0.00044 -0.00044 -0.00044
H10 0.00014 -0.00013 0.00015
H11 -0.00043 0.00077 -0.00001
H12 -0.00154 0.00064 -0.00087
N1 -0.00144 -0.00021 0.00096
N2 0.00095 -0.00132 -0.00272
N3 0.00095 0.00371 0.00027
N4 -0.00203 -0.00130 0.00210
N5 0.00040 0.00094 -0.00263
N6 0.04225 0.05068 -0.19027
O1 0.00104 -0.00018 0.00080
O2 0.00124 0.00116 -0.00259
O3 0.00033 -0.00140 -0.00096
O4 0.00767 0.01572 -0.02569
O5 0.00013 -0.00097 0.00230
O6 -0.00116 0.00048 0.00047
O7 0.00025 0.00002 0.00037
O8 0.00037 -0.00123 -0.00160
O9 -0.07960 -0.06804 0.21876
O10 0.00043 -0.00144 0.00110
O11 0.00028 -0.00098 -0.00069
O12 -0.00139 0.00198 0.00183
O13 -0.00036 0.00024 0.00018
O14 0.05990 0.10549 0.01229
O15 0.00046 0.00024 -0.00099
O16 0.00019 -0.00039 0.00131
O17 -0.00095 -0.00157 -0.00075
O18 0.00024 0.00144 0.00082
O19 0.00084 0.00094 -0.00004
O20 -0.00004 0.00001 0.00044
O21 0.00007 -0.00017 0.00091
O22 0.00150 0.00030 -0.00122
O23 -0.00013 0.00020 -0.00054
O24 -0.03477 -0.09154 -0.00886
O25 0.00079 -0.00090 -0.00010
O26 -0.00042 -0.00017 -0.00180
O27 -0.00069 -0.00108 -0.00007
O28 -0.00032 -0.00059 -0.00053
O29 0.00251 0.00028 -0.00019
O30 0.00073 -0.00071 -0.00134
K1 -0.00122 -0.00258 -0.00078
Zn1 -0.00203 0.00117 -0.00108
Zn2 -0.00003 0.00028 0.00122
Zn3 -0.00252 0.00304 0.00680
Zn4 0.00273 0.00019 0.00031
Zn5 -0.00099 -0.00068 0.00208
Zn6 -0.00126 0.00101 0.00177
Cs1 0.00463 -0.00099 -0.00601
Cs2 0.00030 0.00080 -0.00018
Au1 -0.00052 0.00025 -0.00080
Au2 0.00486 -0.00505 0.00238
Au3 0.00088 0.00048 -0.00092

O10 moved by 0.01500 -0.00001 0.00000; energy -91862.330091
H1 0.00030 0.00114 0.00030
H2 -0.00096 -0.00158 -0.00122
H3 -0.00032 -0.00117 -0.00013
H4 -0.00102 -0.00126 -0.00019
H5 0.00181 -0.00027 0.00003
H6 -0.00048 0.00078 -0.00152
H7 -0.00216 0.00261 0.00254
H8 0.00034 0.00058 0.00037
H9 0.00038 -0.00034 -0.00138
H10 -0.00023 0.00001 -0.00064
H11 -0.00044 0.00086 -0.00018
H12 0.00107 -0.00049 -0.00212
N1 -0.00125 0.00334 -0.00090
N2 -0.00116 -0.00305 0.00195
N3 0.00198 0.00385 -0.00274
N4 -0.00095 0.00058 0.00129
N5 0.25868 -0.13514 0.01067
N6 -0.00234 -0.00271 -0.00157
O1 0.00075 -0.00012 0.00148
O2 0.00209 -0.00037 0.00026
O3 -0.00007 -0.00173 0.00053
O4 0.00020 0.00240 0.00064
O5 0.00125 -0.00361 -0.00347
O6 -0.00036 0.00095 0.00193
O7 -0.00019 -0.00130 0.00124
O8 0.00001 -0.00020 -0.00025
O9 0.00170 0.00048 0.00028
O10 -0.30616 0.22372 -0.02056
O11 0.00120 -0.00347 -0.00044
O12 -0.00051 0.00158 0.00040
O13 -0.05164 0.02873 -0.00520
O14 0.00256 0.00090 -0.00292
O15 -0.00033 -0.00230 0.00028
O16 0.00227 0.00113 -0.00145
O17 -0.00185 -0.00136 0.00078
O18 0.00028 0.00107 0.00207
O19 0.00023 0.00040 0.00181
O20 0.00105 0.00313 -0.00112
O21 0.09567 -0.12064 0.00940
O22 0.00100 -0.00031 0.00032
O23 -0.00024 -0.00063 0.00086
O24 -0.00095 0.00064 0.00282
O25 0.00022 -0.00020 0.00171
O26 -0.00048 -0.00076 -0.00108
O27 -0.00085 -0.00083 0.00061
O28 -0.00015 -0.00073 0.00107
O29 -0.00044 0.00193 0.00008
O30 -0.00033 -0.00057 -0.00113
K1 -0.00030 0.00481 0.00039
Zn1 0.00272 0.00014 0.00161
Zn2 0.00054 0.00014 -0.00041
Zn3 -0.00086 -0.00069 0.00070
Zn4 0.00027 0.00020 0.00128
Zn5 -0.00107 -0.00070 0.00031
Zn6 -0.00097 0.00130 0.00002
Cs1 -0.00035 0.00098 0.00121
Cs2 -0.00063 -0.00223 0.00259
Au1 -0.00115 0.00034 -0.00106
Au2 0.00167 -0.00042 -0.00125
Au3 0.00096 0.00049 -0.00087

O10 moved by -0.01500 0.00001 0.00000; energy -91862.330053
H1 0.00100 0.00142 -0.00035
H2 -0.00090 -0.00136 -0.00054
H3 -0.00242 -0.00024 0.00254
H4 0.00182 -0.00014 0.00119
H5 0.00121 -0.00024 0.00009
H6 -0.00051 0.00060 -0.00128
H7 0.00122 -0.00214 -0.00090
H8 0.00083 0.00066 0.00075
H9 0.00047 -0.00040 -0.00149
H10 0.00013 -0.00007 -0.00054
H11 -0.00067 0.00051 0.00019
H12 0.00054 0.00078 0.00159
N1 -0.00003 -0.00189 0.00002
N2 -0.00148 -0.00118 -0.00180
N3 0.00077 0.00265 -0.00272
N4 0.00040 -0.00173 0.00174
N5 -0.26175 0.14624 -0.01673
N6 0.00354 0.00335 -0.00567
O1 0.00241 -0.00020 -0.00154
O2 0.00181 -0.00018 -0.00067
O3 0.00066 -0.00180 0.00108
O4 -0.00150 0.00135 -0.00259
O5 -0.00011 0.00231 0.00305
O6 -0.00075 0.00060 0.00195
O7 -0.00014 -0.00027 0.00128
O8 0.00100 -0.00077 0.00007
O9 -0.00211 -0.00200 0.00006
O10 0.31363 -0.24066 0.02270
O11 -0.00087 0.00060 0.00022
O12 -0.00077 0.00114 0.00073
O13 0.05166 -0.02893 0.00324
O14 -0.00264 -0.00033 0.00040
O15 0.00035 0.00089 -0.00101
O16 0.00136 -0.00064 0.00071
O17 -0.00041 -0.00119 0.00045
O18 -0.00063 0.00227 0.00106
O19 0.00031 0.00100 0.00167
O20 -0.00026 -0.00164 -0.00104
O21 -0.09925 0.12569 -0.00872
O22 0.00017 0.00017 -0.00009
O23 -0.00069 0.00054 0.00097
O24 -0.00142 -0.00078 0.00307
O25 0.00017 -0.00037 0.00137
O26 -0.00076 0.00032 -0.00097
O27 -0.00049 -0.00103 0.00110
O28 -0.00109 -0.00074 0.00131
O29 0.00219 0.00053 -0.00163
O30 -0.00001 -0.00050 -0.00133
K1 0.00001 -0.00625 0.00076
Zn1 -0.00495 0.00037 0.00048
Zn2 -0.00013 0.00054 0.00000
Zn3 0.00001 0.00054 0.00144
Zn4 0.00140 -0.00047 -0.00150
Zn5 -0.00138 -0.00048 0.00069
Zn6 -0.00111 0.00108 -0.00019
Cs1 -0.00102 0.00029 -0.00028
Cs2 -0.00041 0.00225 -0.00233
Au1 -0.00131 0.00140 -0.00101
Au2 0.00206 -0.00160 -0.00005
Au3 0.00085 0.00013 -0.00101

O10 moved by -0.00568 0.01388 -0.00001; energy -91862.326399
H1 0.00087 0.00111 -0.00018
H2 -0.00080 -0.00113 -0.00051
H3 -0.00727 0.00139 0.01757
H4 0.00217 0.00007 0.00130
H5 0.00123 -0.00021 0.00044
H6 -0.00055 0.00049 -0.00105
H7 0.00494 -0.00466 -0.00479
H8 0.00059 0.00060 0.00073
H9 0.00057 -0.00045 -0.00128
H10 0.00012 -0.00003 -0.00045
H11 -0.00027 -0.00001 0.00122
H12 -0.00016 0.00179 0.00264
N1 -0.00030 -0.00546 0.00135
N2 -0.00070 -0.01177 0.00346
N3 0.00108 0.00256 -0.00329
N4 0.00080 -0.00202 0.00184
N5 -0.25214 0.52565 -0.06406
N6 0.00463 0.00623 -0.00725
O1 0.00608 -0.00063 -0.01077
O2 0.00194 -0.00007 -0.00082
O3 0.00036 -0.00199 0.00049
O4 -0.00119 0.00068 -0.00304
O5 -0.00358 0.00751 0.00963
O6 -0.00055 -0.00006 0.00192
O7 -0.00019 -0.00018 0.00115
O8 0.00091 -0.00125 0.00037
O9 -0.00211 -0.00370 0.00001
O10 0.35147 -0.73495 0.10695
O11 -0.00145 0.00304 0.00035
O12 -0.00210 0.00381 0.00075
O13 0.02500 0.13646 -0.04449
O14 -0.00483 -0.00060 0.00152
O15 0.00069 0.00359 -0.00277
O16 0.00371 0.00266 -0.00254
O17 -0.00053 -0.00111 0.00073
O18 -0.00089 0.00227 0.00077
O19 0.00014 0.00112 0.00185
O20 0.00361 0.00867 -0.00197
O21 -0.12365 0.06942 -0.00581
O22 0.00020 0.00007 0.00002
O23 -0.00032 0.00130 0.00033
O24 -0.00172 -0.00096 0.00335
O25 0.00060 -0.00023 0.00159
O26 -0.00138 0.00140 -0.00109
O27 -0.00057 -0.00107 0.00148
O28 -0.00084 -0.00070 0.00106
O29 0.00345 -0.00259 0.00377
O30 0.00162 0.00112 -0.00045
K1 0.00413 -0.01131 -0.00002
Zn1 -0.01023 -0.00452 -0.00806
Zn2 0.00069 0.00087 -0.00094
Zn3 -0.00054 0.00069 0.00135
Zn4 0.00306 -0.00092 -0.00415
Zn5 -0.00182 -0.00109 0.00046
Zn6 -0.00086 0.00140 0.00031
Cs1 0.00118 0.00569 0.00010
Cs2 -0.00334 0.00239 0.00002
Au1 -0.00266 0.00346 -0.00029
Au2 0.00204 -0.00165 0.00006
Au3 -0.00032 -0.00219 -0.00089

O10 moved by 0.00568 -0.01388 0.00001; energy -91862.326838
H1 0.00044 0.00145 0.00014
H2 -0.00105 -0.00180 -0.00124
H3 0.00432 -0.00271 -0.01463
H4 -0.00135 -0.00146 -0.00029
H5 0.00178 -0.00030 -0.00031
H6 -0.00044 0.00088 -0.00173
H7 -0.00577 0.00511 0.00637
H8 0.00058 0.00064 0.00041
H9 0.00028 -0.00029 -0.00158
H10 -0.00022 -0.00003 -0.00072
H11 -0.00082 0.00136 -0.00118
H12 0.00175 -0.00147 -0.00313
N1 -0.00096 0.00682 -0.00220
N2 -0.00196 0.00749 -0.00329
N3 0.00170 0.00397 -0.00212
N4 -0.00133 0.00082 0.00120
N5 0.21887 -0.45905 0.04783
N6 -0.00338 -0.00562 -0.00004
O1 -0.00277 0.00030 0.01033
O2 0.00196 -0.00047 0.00036
O3 0.00023 -0.00154 0.00109
O4 -0.00011 0.00305 0.00106
O5 0.00474 -0.00888 -0.01011
O6 -0.00055 0.00158 0.00193
O7 -0.00014 -0.00137 0.00136
O8 0.00009 0.00023 -0.00059
O9 0.00167 0.00219 0.00033
O10 -0.31388 0.65898 -0.09246
O11 0.00175 -0.00588 -0.00058
O12 0.00082 -0.00108 0.00039
O13 -0.02418 -0.13006 0.04046
O14 0.00473 0.00116 -0.00401
O15 -0.00066 -0.00498 0.00205
O16 -0.00004 -0.00216 0.00182
O17 -0.00172 -0.00145 0.00048
O18 0.00052 0.00110 0.00233
O19 0.00041 0.00029 0.00159
O20 -0.00284 -0.00712 -0.00019
O21 0.11928 -0.06707 0.00630
O22 0.00096 -0.00020 0.00021
O23 -0.00060 -0.00138 0.00147
O24 -0.00065 0.00083 0.00255
O25 -0.00020 -0.00034 0.00148
O26 0.00012 -0.00182 -0.00099
O27 -0.00077 -0.00080 0.00022
O28 -0.00042 -0.00078 0.00129
O29 -0.00164 0.00501 -0.00521
O30 -0.00193 -0.00214 -0.00201
K1 -0.00430 0.00966 0.00113
Zn1 0.00792 0.00497 0.01014
Zn2 -0.00026 -0.00018 0.00053
Zn3 -0.00031 -0.00085 0.00081
Zn4 -0.00136 0.00062 0.00390
Zn5 -0.00064 -0.00010 0.00058
Zn6 -0.00122 0.00097 -0.00043
Cs1 -0.00262 -0.00445 0.00069
Cs2 0.00227 -0.00239 0.00024
Au1 0.00014 -0.00165 -0.00176
Au2 0.00169 -0.00038 -0.00134
Au3 0.00209 0.00274 -0.00099

O10 moved by -0.00185 -0.00283 0.01461; energy -91862.331496
H1 0.00060 0.00140 -0.00043
H2 -0.00111 -0.00172 -0.00137
H3 -0.00051 0.00070 -0.00452
H4 0.00047 -0.00080 0.00082
H5 0.00177 -0.00024 -0.00057
H6 -0.00051 0.00086 -0.00228
H7 0.00035 0.00000 0.00334
H8 0.00094 0.00060 0.00007
H9 0.00047 -0.00032 -0.00210
H10 -0.00013 0.00014 -0.00096
H11 -0.00073 0.00089 -0.00028
H12 0.00030 0.00048 0.00030
N1 0.00006 0.00287 -0.00193
N2 -0.00121 -0.00109 0.00035
N3 0.00076 0.00264 -0.00489
N4 -0.00073 0.00115 0.00129
N5 0.00829 -0.12658 0.14877
N6 0.00031 -0.00004 -0.00075
O1 0.00080 -0.00086 0.00285
O2 0.00193 -0.00038 0.00083
O3 0.00014 -0.00201 0.00217
O4 -0.00031 0.00179 -0.00115
O5 -0.00093 0.00116 0.00098
O6 -0.00083 0.00095 0.00267
O7 -0.00033 -0.00173 0.00173
O8 0.00073 0.00073 0.00070
O9 -0.00010 -0.00073 -0.00063
O10 -0.02672 0.19014 -0.09090
O11 0.00081 -0.00320 0.00004
O12 -0.00017 0.00112 0.00023
O13 0.00699 -0.07650 -0.02204
O14 0.00103 0.00019 -0.00259
O15 -0.00072 -0.00293 0.00106
O16 0.00134 0.00025 -0.00122
O17 -0.00086 -0.00087 0.00116
O18 0.00030 0.00110 0.00246
O19 0.00011 0.00041 0.00299
O20 0.00044 0.00069 -0.00202
O21 0.00830 0.01323 -0.04278
O22 0.00056 -0.00041 0.00047
O23 -0.00069 -0.00055 0.00184
O24 -0.00123 -0.00053 0.00136
O25 0.00048 -0.00024 0.00252
O26 -0.00066 -0.00014 -0.00012
O27 -0.00064 -0.00078 0.00185
O28 -0.00061 -0.00071 0.00218
O29 0.00318 0.00027 0.00355
O30 0.00002 -0.00060 -0.00072
K1 -0.00181 0.00106 0.00123
Zn1 -0.00291 -0.00205 0.00083
Zn2 0.00035 0.00029 -0.00231
Zn3 -0.00082 -0.00013 0.00084
Zn4 0.00118 -0.00018 -0.00145
Zn5 -0.00136 -0.00079 -0.00074
Zn6 -0.00099 0.00128 -0.00155
Cs1 0.00021 -0.00046 0.00296
Cs2 0.00194 0.00063 -0.00060
Au1 -0.00062 0.00036 -0.00151
Au2 0.00180 -0.00077 -0.00110
Au3 0.00125 0.00093 -0.00095

O10 moved by 0.00185 0.00283 -0.01461; energy -91862.331495
H1 0.00070 0.00115 0.00040
H2 -0.00075 -0.00122 -0.00039
H3 -0.00228 -0.00211 0.00707
H4 0.00030 -0.00061 0.00015
H5 0.00125 -0.00027 0.00068
H6 -0.00048 0.00052 -0.00052
H7 -0.00121 0.00031 -0.00186
H8 0.00023 0.00064 0.00105
H9 0.00038 -0.00043 -0.00076
H10 0.00003 -0.00020 -0.00022
H11 -0.00037 0.00048 0.00029
H12 0.00133 -0.00021 -0.00086
N1 -0.00135 -0.00137 0.00105
N2 -0.00149 -0.00303 -0.00018
N3 0.00195 0.00385 -0.00063
N4 0.00018 -0.00228 0.00175
N5 -0.00740 0.12636 -0.15123
N6 0.00089 0.00059 -0.00648
O1 0.00239 0.00053 -0.00299
O2 0.00197 -0.00017 -0.00124
O3 0.00045 -0.00152 -0.00056
O4 -0.00098 0.00197 -0.00076
O5 0.00214 -0.00239 -0.00131
O6 -0.00029 0.00060 0.00121
O7 0.00000 0.00015 0.00079
O8 0.00029 -0.00167 -0.00085
O9 -0.00029 -0.00075 0.00097
O10 0.02623 -0.19208 0.08857
O11 -0.00048 0.00029 -0.00029
O12 -0.00106 0.00156 0.00089
O13 -0.00707 0.07871 0.02089
O14 -0.00110 0.00040 0.00004
O15 0.00074 0.00147 -0.00177
O16 0.00232 0.00023 0.00048
O17 -0.00137 -0.00167 0.00007
O18 -0.00065 0.00223 0.00067
O19 0.00043 0.00098 0.00052
O20 0.00036 0.00076 -0.00014
O21 -0.00774 -0.01417 0.04374
O22 0.00060 0.00027 -0.00023
O23 -0.00021 0.00045 -0.00004
O24 -0.00114 0.00041 0.00454
O25 -0.00010 -0.00033 0.00056
O26 -0.00059 -0.00029 -0.00192
O27 -0.00069 -0.00110 -0.00013
O28 -0.00064 -0.00076 0.00019
O29 -0.00151 0.00223 -0.00530
O30 -0.00037 -0.00046 -0.00175
K1 0.00156 -0.00247 -0.00008
Zn1 0.00065 0.00264 0.00137
Zn2 0.00005 0.00040 0.00191
Zn3 -0.00002 -0.00004 0.00129
Zn4 0.00051 -0.00010 0.00121
Zn5 -0.00111 -0.00038 0.00174
Zn6 -0.00108 0.00109 0.00138
Cs1 -0.00177 0.00162 -0.00217
Cs2 -0.00294 -0.00064 0.00087
Au1 -0.00186 0.00140 -0.00056
Au2 0.00193 -0.00124 -0.00020
Au3 0.00055 -0.00032 -0.00092

O11 moved by 0.01500 -0.00001 0.00000; energy -91862.330793
H1 0.02135 0.00613 -0.01242
H2 -0.00112 -0.00129 -0.00086
H3 -0.00161 -0.00072 0.00182
H4 0.00046 -0.00071 0.00066
H5 0.00228 0.00093 0.00063
H6 -0.00028 0.00041 -0.00176
H7 -0.00041 0.00016 0.00084
H8 0.00216 -0.00176 0.00132
H9 0.00176 -0.00264 0.00413
H10 -0.00055 0.00002 -0.00067
H11 -0.00066 0.00080 0.00022
H12 0.00075 0.00026 -0.00017
N1 0.20397 -0.11467 -0.05379
N2 -0.00121 -0.00228 -0.00114
N3 -0.00419 -0.00155 -0.00859
N4 0.00049 -0.00334 0.00249
N5 -0.00191 0.00175 -0.00218
N6 0.00018 0.00004 -0.00306
O1 0.00176 -0.00022 -0.00052
O2 0.00146 0.00008 0.00018
O3 0.00044 -0.00434 -0.00039
O4 -0.00068 0.00177 -0.00121
O5 0.00015 -0.00016 -0.00103
O6 -0.00087 0.00087 0.00203
O7 -0.00047 0.00159 0.00140
O8 0.00677 -0.00127 0.00468
O9 -0.00007 -0.00047 0.00012
O10 0.00110 -0.00220 0.00089
O11 -0.21372 0.20194 0.12029
O12 -0.00097 0.00160 0.00137
O13 0.00058 0.00006 -0.00150
O14 0.00027 0.00073 -0.00153
O15 -0.04280 -0.01063 0.00681
O16 0.00167 0.00006 0.00003
O17 0.00183 0.00115 0.00117
O18 -0.00144 0.00305 0.00092
O19 0.00029 0.00081 0.00330
O20 0.00044 0.00060 -0.00055
O21 0.00135 -0.00103 -0.00022
O22 0.00086 0.00040 0.00022
O23 0.03684 -0.08148 -0.06476
O24 -0.00105 -0.00008 0.00259
O25 0.00120 -0.00011 0.00112
O26 -0.00074 -0.00023 -0.00111
O27 -0.00056 0.00010 -0.00358
O28 -0.01230 -0.00108 0.00393
O29 0.00098 0.00113 -0.00134
O30 0.00012 -0.00028 -0.00144
K1 0.00193 -0.00065 -0.00035
Zn1 -0.00089 0.00030 0.00122
Zn2 -0.00051 0.00137 0.00188
Zn3 -0.00071 -0.00018 0.00147
Zn4 0.00203 -0.00071 0.00097
Zn5 -0.00374 -0.00204 0.00090
Zn6 -0.00100 0.00396 -0.00184
Cs1 -0.00024 0.00055 0.00010
Cs2 -0.00230 0.00341 -0.00116
Au1 -0.00127 0.00094 -0.00098
Au2 0.00192 -0.00100 -0.00064
Au3 0.00084 0.00014 -0.00095

O11 moved by -0.01500 0.00001 0.00000; energy -91862.330783
H1 -0.01975 -0.00412 0.01284
H2 -0.00074 -0.00166 -0.00090
H3 -0.00122 -0.00067 0.00082
H4 0.00033 -0.00070 0.00033
H5 0.00074 -0.00144 -0.00051
H6 -0.00072 0.00096 -0.00104
H7 -0.00046 0.00024 0.00069
H8 -0.00110 0.00303 -0.00017
H9 -0.00091 0.00195 -0.00702
H10 0.00044 -0.00009 -0.00051
H11 -0.00043 0.00056 -0.00020
H12 0.00088 0.00002 -0.00036
N1 -0.20700 0.12449 0.05511
N2 -0.00144 -0.00195 0.00126
N3 0.00690 0.00801 0.00307
N4 -0.00104 0.00208 0.00058
N5 0.00285 -0.00215 -0.00221
N6 0.00103 0.00057 -0.00419
O1 0.00146 -0.00011 0.00030
O2 0.00248 -0.00062 -0.00063
O3 0.00013 0.00084 0.00199
O4 -0.00063 0.00198 -0.00074
O5 0.00099 -0.00103 0.00075
O6 -0.00024 0.00067 0.00185
O7 0.00018 -0.00307 0.00115
O8 -0.00564 0.00024 -0.00481
O9 -0.00034 -0.00104 0.00021
O10 -0.00098 0.00041 -0.00019
O11 0.21515 -0.21472 -0.12488
O12 -0.00031 0.00112 -0.00025
O13 -0.00056 0.00124 -0.00082
O14 -0.00036 -0.00015 -0.00099
O15 0.04340 0.00821 -0.00742
O16 0.00198 0.00044 -0.00074
O17 -0.00407 -0.00368 0.00005
O18 0.00105 0.00034 0.00219
O19 0.00024 0.00058 0.00019
O20 0.00036 0.00091 -0.00160
O21 -0.00154 0.00098 0.00111
O22 0.00034 -0.00051 0.00000
O23 -0.03809 0.08399 0.06876
O24 -0.00132 -0.00006 0.00331
O25 -0.00082 -0.00046 0.00196
O26 -0.00052 -0.00019 -0.00097
O27 -0.00077 -0.00200 0.00532
O28 0.01109 0.00004 -0.00204
O29 0.00076 0.00131 -0.00025
O30 -0.00046 -0.00077 -0.00102
K1 -0.00211 -0.00082 0.00134
Zn1 -0.00141 0.00027 0.00092
Zn2 0.00092 -0.00069 -0.00228
Zn3 -0.00014 0.00002 0.00067
Zn4 -0.00034 0.00044 -0.00123
Zn5 0.00127 0.00088 0.00011
Zn6 -0.00097 -0.00159 0.00172
Cs1 -0.00139 0.00059 0.00063
Cs2 0.00129 -0.00338 0.00138
Au1 -0.00122 0.00083 -0.00109
Au2 0.00181 -0.00103 -0.00065
Au3 0.00096 0.00045 -0.00092

O11 moved by -0.00568 0.01388 -0.00001; energy -91862.327014
H1 -0.01227 -0.02213 0.03864
H2 -0.00129 -0.00266 -0.00126
H3 -0.00133 -0.00067 0.00103
H4 0.00024 -0.00079 0.00035
H5 0.00109 -0.00175 -0.00169
H6 -0.00080 0.00133 -0.00168
H7 -0.00060 -0.00011 0.00114
H8 -0.00912 0.00536 0.00168
H9 -0.00107 0.00326 -0.01174
H10 0.00047 -0.00025 -0.00083
H11 -0.00015 0.00015 -0.00033
H12 0.00108 -0.00008 -0.00032
N1 -0.19165 0.44767 0.05800
N2 -0.00233 0.00394 0.00259
N3 0.00859 0.00997 0.00316
N4 -0.00447 -0.00051 0.00070
N5 0.00633 -0.00517 -0.00189
N6 -0.00028 -0.00188 -0.00272
O1 0.00140 0.00005 0.00016
O2 0.00618 -0.00047 -0.00289
O3 -0.00144 0.00341 0.00259
O4 -0.00070 0.00241 -0.00101
O5 0.00115 -0.00085 -0.00055
O6 -0.00022 0.00051 0.00216
O7 0.00131 -0.00131 0.00134
O8 -0.00676 -0.00036 -0.00543
O9 -0.00004 0.00078 0.00010
O10 -0.00224 0.00333 -0.00106
O11 0.28927 -0.66912 -0.09190
O12 0.00126 -0.00099 0.00025
O13 -0.00019 0.00217 -0.00065
O14 0.00056 0.00118 -0.00219
O15 -0.01640 0.15744 -0.03703
O16 0.00268 -0.00100 -0.00146
O17 -0.00537 -0.00536 0.00014
O18 0.00193 0.00147 0.00295
O19 -0.00110 0.00017 0.00007
O20 -0.00035 -0.00225 -0.00220
O21 -0.00401 0.00193 0.00189
O22 0.00172 0.00036 -0.00024
O23 -0.07959 0.04764 0.08572
O24 -0.00090 0.00036 0.00288
O25 -0.00108 -0.00036 0.00239
O26 -0.00091 -0.00055 -0.00353
O27 -0.00105 -0.00296 0.00800
O28 0.01223 0.03263 -0.04708
O29 0.00060 0.00166 -0.00043
O30 -0.00071 -0.00123 -0.00144
K1 -0.00039 0.00490 -0.00141
Zn1 -0.00094 -0.00001 0.00232
Zn2 0.00100 -0.00172 -0.00255
Zn3 -0.00014 -0.00015 0.00067
Zn4 -0.00119 0.00190 -0.00038
Zn5 0.00201 0.00287 0.00013
Zn6 0.00667 -0.00383 0.00683
Cs1 -0.00401 -0.00114 -0.00042
Cs2 0.00558 -0.00878 0.00033
Au1 -0.00123 0.00067 -0.00115
Au2 0.00192 -0.00169 0.00018
Au3 0.00107 0.00061 -0.00095

O11 moved by 0.00568 -0.01388 0.00001; energy -91862.327413
H1 0.01381 0.02403 -0.03852
H2 -0.00058 -0.00029 -0.00050
H3 -0.00150 -0.00072 0.00160
H4 0.00055 -0.00062 0.00063
H5 0.00192 0.00122 0.00179
H6 -0.00020 0.00005 -0.00110
H7 -0.00027 0.00051 0.00040
H8 0.01018 -0.00415 -0.00046
H9 0.00191 -0.00394 0.00874
H10 -0.00057 0.00018 -0.00035
H11 -0.00095 0.00121 0.00035
H12 0.00055 0.00036 -0.00021
N1 0.16345 -0.38827 -0.04662
N2 -0.00040 -0.00788 -0.00245
N3 -0.00576 -0.00346 -0.00857
N4 0.00389 -0.00056 0.00230
N5 -0.00528 0.00462 -0.00249
N6 0.00149 0.00248 -0.00454
O1 0.00182 -0.00037 -0.00036
O2 -0.00226 -0.00007 0.00244
O3 0.00202 -0.00689 -0.00097
O4 -0.00060 0.00135 -0.00093
O5 0.00001 -0.00036 0.00028
O6 -0.00089 0.00103 0.00171
O7 -0.00164 -0.00034 0.00117
O8 0.00780 -0.00065 0.00522
O9 -0.00038 -0.00228 0.00024
O10 0.00232 -0.00503 0.00172
O11 -0.25915 0.60127 0.07731
O12 -0.00244 0.00361 0.00092
O13 0.00022 -0.00080 -0.00166
O14 -0.00065 -0.00061 -0.00033
O15 0.01558 -0.15200 0.03520
O16 0.00101 0.00144 0.00075
O17 0.00311 0.00281 0.00106
O18 -0.00224 0.00183 0.00019
O19 0.00162 0.00123 0.00341
O20 0.00113 0.00360 0.00004
O21 0.00376 -0.00194 -0.00100
O22 -0.00057 -0.00051 0.00046
O23 0.07655 -0.04655 -0.08148
O24 -0.00147 -0.00050 0.00302
O25 0.00145 -0.00021 0.00070
O26 -0.00034 0.00013 0.00148
O27 -0.00030 0.00105 -0.00617
O28 -0.01372 -0.03425 0.04999
O29 0.00114 0.00078 -0.00114
O30 0.00037 0.00017 -0.00102
K1 0.00017 -0.00635 0.00251
Zn1 -0.00136 0.00059 -0.00017
Zn2 -0.00058 0.00238 0.00212
Zn3 -0.00070 -0.00001 0.00146
Zn4 0.00286 -0.00217 0.00009
Zn5 -0.00443 -0.00401 0.00087
Zn6 -0.00869 0.00615 -0.00693
Cs1 0.00238 0.00224 0.00117
Cs2 -0.00645 0.00868 -0.00009
Au1 -0.00126 0.00110 -0.00092
Au2 0.00181 -0.00033 -0.00147
Au3 0.00073 -0.00002 -0.00093

O11 moved by -0.00185 -0.00283 0.01461; energy -91862.330758
H1 -0.00490 0.02815 -0.00022
H2 -0.00060 -0.00092 -0.00038
H3 -0.00109 -0.00061 0.00001
H4 0.00049 -0.00078 -0.00034
H5 0.00080 -0.00069 0.00062
H6 -0.00066 0.00035 -0.00141
H7 -0.00042 0.00045 0.00026
H8 0.00848 -0.00207 -0.00097
H9 0.00046 -0.00105 -0.00398
H10 0.00036 -0.00007 -0.00049
H11 -0.00080 0.00097 -0.00020
H12 0.00070 0.00006 -0.00055
N1 -0.06195 -0.01833 0.18152
N2 -0.00550 0.00130 0.00040
N3 0.00069 0.00328 -0.00028
N4 0.00138 -0.00021 0.00169
N5 0.00084 0.00058 -0.00219
N6 0.00126 0.00076 -0.00613
O1 0.00143 -0.00024 0.00088
O2 -0.00155 -0.00076 0.00205
O3 0.00177 -0.00264 0.00145
O4 -0.00056 0.00162 0.00027
O5 0.00053 -0.00116 0.00223
O6 -0.00033 0.00108 0.00243
O7 -0.00071 -0.00107 0.00057
O8 0.00133 -0.00123 -0.00115
O9 -0.00041 -0.00116 0.00074
O10 0.00000 -0.00114 0.00072
O11 0.10705 0.04692 -0.20211
O12 0.00271 -0.00046 0.00193
O13 -0.00079 0.00040 -0.00043
O14 -0.00101 -0.00059 -0.00011
O15 0.02740 -0.09346 -0.03016
O16 0.00274 -0.00008 -0.00117
O17 -0.00094 -0.00102 -0.00015
O18 -0.00075 0.00183 0.00062
O19 0.00160 0.00090 0.00071
O20 0.00095 -0.00132 -0.00039
O21 -0.00030 0.00027 0.00037
O22 -0.00018 -0.00021 -0.00008
O23 -0.05933 0.08315 0.00949
O24 -0.00140 0.00013 0.00465
O25 -0.00046 -0.00038 0.00240
O26 -0.00023 0.00006 0.00182
O27 -0.00098 -0.00020 0.00316
O28 -0.00648 -0.04132 0.03927
O29 0.00084 0.00097 0.00054
O30 -0.00014 -0.00039 0.00021
K1 -0.00123 -0.00357 0.00437
Zn1 -0.00138 0.00102 -0.00150
Zn2 0.00053 0.00018 -0.00242
Zn3 -0.00014 0.00017 -0.00043
Zn4 0.00068 -0.00094 -0.00299
Zn5 0.00009 -0.00086 -0.00115
Zn6 -0.00817 0.00250 -0.00517
Cs1 -0.00112 0.00027 0.00220
Cs2 -0.00207 0.00061 0.00315
Au1 -0.00099 0.00068 -0.00128
Au2 0.00163 -0.00009 -0.00193
Au3 0.00080 0.00035 -0.00100

O11 moved by 0.00185 0.00283 -0.01461; energy -91862.330764
H1 0.00561 -0.02565 0.00144
H2 -0.00126 -0.00201 -0.00137
H3 -0.00175 -0.00078 0.00263
H4 0.00030 -0.00063 0.00132
H5 0.00222 0.00020 -0.00048
H6 -0.00033 0.00102 -0.00137
H7 -0.00045 -0.00005 0.00127
H8 -0.00723 0.00326 0.00207
H9 0.00040 0.00027 0.00124
H10 -0.00046 0.00001 -0.00068
H11 -0.00031 0.00039 0.00023
H12 0.00092 0.00022 0.00002
N1 0.06163 0.01713 -0.18306
N2 0.00286 -0.00555 -0.00028
N3 0.00198 0.00313 -0.00527
N4 -0.00186 -0.00092 0.00135
N5 0.00009 -0.00096 -0.00220
N6 -0.00004 -0.00013 -0.00113
O1 0.00180 -0.00009 -0.00109
O2 0.00541 0.00023 -0.00246
O3 -0.00115 -0.00096 0.00014
O4 -0.00075 0.00213 -0.00222
O5 0.00061 -0.00002 -0.00251
O6 -0.00079 0.00046 0.00144
O7 0.00036 -0.00051 0.00194
O8 -0.00025 0.00027 0.00104
O9 -0.00001 -0.00037 -0.00040
O10 0.00013 -0.00067 -0.00002
O11 -0.10620 -0.04792 0.20025
O12 -0.00401 0.00320 -0.00083
O13 0.00081 0.00090 -0.00189
O14 0.00091 0.00116 -0.00240
O15 -0.02729 0.09270 0.03044
O16 0.00090 0.00057 0.00046
O17 -0.00124 -0.00147 0.00137
O18 0.00037 0.00151 0.00249
O19 -0.00105 0.00051 0.00279
O20 -0.00015 0.00284 -0.00176
O21 0.00012 -0.00032 0.00052
O22 0.00131 0.00006 0.00032
O23 0.05718 -0.08183 -0.00821
O24 -0.00097 -0.00027 0.00124
O25 0.00086 -0.00019 0.00066
O26 -0.00102 -0.00048 -0.00385
O27 -0.00034 -0.00166 -0.00155
O28 0.00517 0.03839 -0.03586
O29 0.00091 0.00146 -0.00213
O30 -0.00019 -0.00066 -0.00268
K1 0.00135 0.00223 -0.00373
Zn1 -0.00092 -0.00045 0.00364
Zn2 -0.00013 0.00055 0.00206
Zn3 -0.00070 -0.00033 0.00258
Zn4 0.00104 0.00064 0.00275
Zn5 -0.00260 -0.00035 0.00218
Zn6 0.00600 -0.00010 0.00494
Cs1 -0.00041 0.00092 -0.00145
Cs2 0.00101 -0.00049 -0.00293
Au1 -0.00150 0.00110 -0.00079
Au2 0.00210 -0.00192 0.00063
Au3 0.00099 0.00024 -0.00087

O12 moved by 0.01500 -0.00001 0.00000; energy -91862.329498
H1 0.00082 0.00236 -0.00083
H2 -0.00077 -0.00139 -0.00055
H3 -0.00140 -0.00067 0.00070
H4 0.00048 0.00149 0.00075
H5 0.00154 -0.00036 0.00030
H6 -0.00048 0.00065 -0.00087
H7 0.00015 0.00007 -0.00011
H8 0.00035 0.00055 0.00096
H9 0.00033 -0.00032 -0.00138
H10 -0.00015 0.00003 -0.00015
H11 -0.00084 0.00083 0.00018
H12 0.00035 0.00071 -0.00040
N1 0.00692 -0.00078 -0.00771
N2 0.31606 -0.16197 -0.13693
N3 -0.00036 0.00256 -0.00147
N4 -0.00161 -0.00142 0.00178
N5 -0.00143 0.00138 -0.00191
N6 0.00041 0.00157 -0.00554
O1 0.00159 -0.00011 0.00015
O2 0.00167 0.00018 -0.00099
O3 0.00017 -0.00162 -0.00027
O4 -0.00059 0.00022 -0.00147
O5 0.00344 0.00467 -0.00320
O6 -0.00021 0.00079 0.00144
O7 0.00028 -0.00005 0.00100
O8 0.00087 -0.00056 -0.00043
O9 0.00007 -0.00164 0.00080
O10 0.00018 -0.00241 0.00052
O11 -0.00017 0.00042 0.00365
O12 -0.38309 0.26740 0.23637
O13 0.00098 0.00026 -0.00051
O14 0.00047 -0.00059 0.00040
O15 -0.00062 -0.00013 0.00430
O16 0.06287 -0.03624 -0.09991
O17 -0.00042 -0.00054 -0.00024
O18 0.00018 0.00162 0.00124
O19 0.00114 0.00098 0.00059
O20 -0.01145 -0.06929 -0.00340
O21 0.00118 -0.00125 0.00038
O22 0.00143 0.00018 -0.00061
O23 -0.00611 0.00015 0.00352
O24 -0.00053 -0.00039 0.00406
O25 0.00035 -0.00058 0.00087
O26 -0.00012 -0.00059 -0.00220
O27 -0.00107 -0.00076 0.00017
O28 -0.00046 -0.00174 0.00083
O29 0.00049 0.00097 -0.00001
O30 -0.00032 0.00038 0.00085
K1 -0.00150 -0.00015 0.00049
Zn1 0.00761 -0.00640 -0.00337
Zn2 0.00051 -0.00004 0.00029
Zn3 -0.00069 0.00094 0.00061
Zn4 -0.00020 -0.00043 0.00233
Zn5 -0.00042 -0.00070 0.00128
Zn6 -0.00150 0.00140 0.00128
Cs1 0.00051 -0.00181 0.00011
Cs2 0.00027 0.00275 0.00236
Au1 -0.00115 0.00105 -0.00102
Au2 0.00198 -0.00118 0.00037
Au3 0.00201 -0.00046 0.00055

O12 moved by -0.01500 0.00001 0.00000; energy -91862.329436
H1 0.00049 0.00021 0.00078
H2 -0.00109 -0.00156 -0.00121
H3 -0.00144 -0.00072 0.00194
H4 0.00032 -0.00286 0.00024
H5 0.00147 -0.00015 -0.00019
H6 -0.00051 0.00072 -0.00192
H7 -0.00101 0.00034 0.00165
H8 0.00083 0.00068 0.00016
H9 0.00052 -0.00042 -0.00149
H10 0.00005 -0.00010 -0.00103
H11 -0.00026 0.00053 -0.00016
H12 0.00128 -0.00043 -0.00014
N1 -0.00816 0.00231 0.00684
N2 -0.33566 0.17813 0.15356
N3 0.00312 0.00395 -0.00401
N4 0.00108 0.00024 0.00126
N5 0.00240 -0.00183 -0.00247
N6 0.00077 -0.00098 -0.00168
O1 0.00164 -0.00021 -0.00036
O2 0.00222 -0.00072 0.00058
O3 0.00042 -0.00191 0.00188
O4 -0.00071 0.00352 -0.00048
O5 -0.00223 -0.00579 0.00284
O6 -0.00090 0.00075 0.00244
O7 -0.00061 -0.00151 0.00152
O8 0.00014 -0.00041 0.00026
O9 -0.00047 0.00015 -0.00047
O10 -0.00008 0.00065 0.00016
O11 0.00049 -0.00332 -0.00388
O12 0.39800 -0.28746 -0.25537
O13 -0.00094 0.00106 -0.00182
O14 -0.00055 0.00118 -0.00294
O15 0.00065 -0.00130 -0.00497
O16 -0.06020 0.03839 0.10254
O17 -0.00184 -0.00202 0.00146
O18 -0.00054 0.00173 0.00188
O19 -0.00060 0.00042 0.00291
O20 0.01336 0.07135 0.00138
O21 -0.00139 0.00121 0.00051
O22 -0.00027 -0.00031 0.00084
O23 0.00519 -0.00025 -0.00171
O24 -0.00182 0.00024 0.00182
O25 0.00003 0.00000 0.00221
O26 -0.00113 0.00017 0.00015
O27 -0.00027 -0.00112 0.00155
O28 -0.00080 0.00026 0.00155
O29 0.00125 0.00146 -0.00156
O30 -0.00001 -0.00143 -0.00329
K1 0.00176 -0.00130 0.00080
Zn1 -0.00981 0.00702 0.00548
Zn2 -0.00010 0.00072 -0.00069
Zn3 -0.00016 -0.00108 0.00151
Zn4 0.00188 0.00015 -0.00258
Zn5 -0.00203 -0.00047 -0.00029
Zn6 -0.00058 0.00097 -0.00145
Cs1 -0.00209 0.00298 0.00068
Cs2 -0.00125 -0.00277 -0.00214
Au1 -0.00134 0.00072 -0.00105
Au2 0.00176 -0.00084 -0.00165
Au3 -0.00026 0.00104 -0.00246

O12 moved by -0.00568 0.01388 -0.00001; energy -91862.327702
H1 0.00057 0.00042 0.00072
H2 -0.00108 -0.00164 -0.00114
H3 -0.00227 -0.00097 0.00206
H4 0.00078 -0.00375 0.00024
H5 0.00135 -0.00021 -0.00021
H6 -0.00051 0.00072 -0.00168
H7 -0.00059 -0.00009 0.00103
H8 0.00097 0.00075 0.00022
H9 0.00044 -0.00039 -0.00143
H10 0.00010 -0.00012 -0.00095
H11 -0.00065 0.00051 -0.00007
H12 0.00175 -0.00081 -0.00003
N1 -0.00679 0.00470 0.00521
N2 -0.30239 0.39801 0.16039
N3 0.00272 0.00358 -0.00399
N4 0.00088 -0.00038 0.00132
N5 0.00098 -0.00481 -0.00174
N6 0.00159 -0.00303 -0.00337
O1 0.00227 0.00066 -0.00015
O2 0.00210 -0.00083 0.00040
O3 0.00064 -0.00166 0.00185
O4 -0.00105 0.00438 -0.00082
O5 0.00303 -0.00308 -0.00098
O6 -0.00079 0.00100 0.00199
O7 -0.00050 -0.00114 0.00140
O8 0.00036 -0.00024 0.00044
O9 -0.00152 0.00175 -0.00038
O10 0.00022 0.00224 0.00058
O11 0.00050 -0.00433 -0.00368
O12 0.42316 -0.51400 -0.24820
O13 0.00042 0.00250 -0.00240
O14 -0.00008 0.00179 -0.00291
O15 0.00045 -0.00187 -0.00260
O16 -0.03514 -0.02946 0.05729
O17 -0.00161 -0.00190 0.00121
O18 -0.00052 0.00202 0.00172
O19 -0.00041 0.00037 0.00291
O20 -0.07581 0.14722 0.02415
O21 -0.00055 0.00189 0.00052
O22 -0.00018 -0.00012 0.00068
O23 0.00403 -0.00081 -0.00076
O24 -0.00216 0.00146 0.00295
O25 -0.00017 0.00013 0.00183
O26 -0.00040 -0.00038 -0.00033
O27 -0.00034 -0.00109 0.00092
O28 -0.00095 0.00016 0.00153
O29 0.00137 0.00290 -0.00305
O30 -0.00166 -0.00352 -0.00546
K1 0.00452 0.00019 0.00146
Zn1 -0.01251 0.00265 0.01616
Zn2 -0.00026 0.00044 0.00018
Zn3 0.00012 -0.00161 0.00274
Zn4 0.00091 0.00075 -0.00006
Zn5 -0.00160 0.00006 0.00049
Zn6 -0.00102 0.00066 -0.00143
Cs1 -0.00301 0.00017 0.00256
Cs2 -0.00075 -0.00306 -0.00446
Au1 -0.00116 0.00010 -0.00136
Au2 0.00190 -0.00100 -0.00146
Au3 0.00029 0.00208 -0.00203

O12 moved by 0.00568 -0.01388 0.00001; energy -91862.327901
H1 0.00073 0.00212 -0.00074
H2 -0.00078 -0.00130 -0.00062
H3 -0.00057 -0.00042 0.00060
H4 0.00000 0.00234 0.00076
H5 0.00167 -0.00030 0.00032
H6 -0.00049 0.00065 -0.00112
H7 -0.00029 0.00050 0.00052
H8 0.00020 0.00049 0.00090
H9 0.00041 -0.00036 -0.00143
H10 -0.00020 0.00005 -0.00023
H11 -0.00046 0.00084 0.00010
H12 -0.00013 0.00108 -0.00049
N1 0.00552 -0.00334 -0.00598
N2 0.26502 -0.37159 -0.13450
N3 0.00003 0.00291 -0.00150
N4 -0.00140 -0.00077 0.00171
N5 -0.00005 0.00432 -0.00263
N6 -0.00028 0.00368 -0.00389
O1 0.00096 -0.00097 -0.00006
O2 0.00179 0.00029 -0.00082
O3 -0.00004 -0.00187 -0.00024
O4 -0.00025 -0.00063 -0.00114
O5 -0.00197 0.00179 0.00075
O6 -0.00033 0.00053 0.00189
O7 0.00016 -0.00045 0.00112
O8 0.00065 -0.00072 -0.00061
O9 0.00106 -0.00328 0.00071
O10 -0.00009 -0.00398 0.00010
O11 -0.00019 0.00150 0.00345
O12 -0.38601 0.47983 0.22175
O13 -0.00038 -0.00115 0.00006
O14 -0.00002 -0.00123 0.00040
O15 -0.00044 0.00047 0.00177
O16 0.03929 0.02878 -0.05798
O17 -0.00064 -0.00065 0.00002
O18 0.00016 0.00132 0.00140
O19 0.00095 0.00102 0.00058
O20 0.07255 -0.13853 -0.02459
O21 0.00035 -0.00190 0.00039
O22 0.00133 -0.00003 -0.00044
O23 -0.00493 0.00073 0.00253
O24 -0.00025 -0.00159 0.00293
O25 0.00055 -0.00071 0.00125
O26 -0.00085 -0.00003 -0.00172
O27 -0.00099 -0.00079 0.00080
O28 -0.00031 -0.00162 0.00084
O29 0.00040 -0.00046 0.00144
O30 0.00135 0.00241 0.00298
K1 -0.00461 -0.00171 -0.00029
Zn1 0.00999 -0.00164 -0.01394
Zn2 0.00067 0.00026 -0.00057
Zn3 -0.00097 0.00146 -0.00054
Zn4 0.00081 -0.00103 -0.00023
Zn5 -0.00086 -0.00124 0.00051
Zn6 -0.00106 0.00171 0.00126
Cs1 0.00144 0.00097 -0.00180
Cs2 -0.00025 0.00307 0.00459
Au1 -0.00133 0.00166 -0.00071
Au2 0.00183 -0.00102 0.00019
Au3 0.00150 -0.00148 0.00017

O12 moved by -0.00185 -0.00283 0.01461; energy -91862.330455
H1 0.00069 0.00211 -0.00117
H2 -0.00114 -0.00170 -0.00148
H3 -0.00200 -0.00075 0.00280
H4 0.00053 -0.00222 0.00070
H5 0.00166 -0.00037 -0.00042
H6 -0.00057 0.00081 -0.00234
H7 -0.00110 0.00022 0.00194
H8 0.00135 0.00071 -0.00020
H9 0.00047 -0.00030 -0.00274
H10 -0.00017 -0.00015 -0.00116
H11 -0.00099 0.00051 0.00015
H12 0.00100 0.00005 -0.00005
N1 -0.00261 -0.00050 -0.00098
N2 -0.15344 0.04877 0.23734
N3 0.00333 0.00340 -0.00595
N4 0.00057 -0.00055 0.00136
N5 0.00161 0.00021 -0.00279
N6 -0.00108 -0.00169 0.00070
O1 0.00258 0.00108 -0.00054
O2 0.00176 -0.00057 0.00130
O3 0.00023 -0.00176 0.00209
O4 -0.00062 0.00275 -0.00098
O5 -0.00322 -0.00379 0.00020
O6 -0.00065 0.00079 0.00268
O7 -0.00030 -0.00101 0.00185
O8 0.00043 -0.00002 0.00138
O9 0.00056 0.00023 -0.00078
O10 -0.00017 -0.00110 -0.00007
O11 0.00095 -0.00124 0.00134
O12 0.23996 -0.10603 -0.25689
O13 -0.00062 0.00008 -0.00221
O14 0.00029 0.00223 -0.00421
O15 0.00042 -0.00013 -0.00029
O16 -0.10708 0.05791 0.06685
O17 -0.00198 -0.00190 0.00193
O18 -0.00051 0.00194 0.00214
O19 -0.00077 0.00018 0.00420
O20 0.02240 -0.00559 -0.05093
O21 -0.00072 0.00003 0.00027
O22 0.00016 -0.00018 0.00087
O23 0.00083 0.00012 0.00247
O24 -0.00125 -0.00027 0.00038
O25 0.00004 -0.00045 0.00298
O26 -0.00010 0.00002 0.00000
O27 -0.00075 -0.00105 0.00244
O28 -0.00086 -0.00119 0.00288
O29 0.00083 0.00068 -0.00091
O30 0.00085 -0.00295 0.00021
K1 0.00241 -0.00074 0.00261
Zn1 -0.00215 0.00965 0.00074
Zn2 0.00025 0.00049 -0.00143
Zn3 -0.00136 0.00047 0.00130
Zn4 0.00132 0.00015 -0.00185
Zn5 -0.00093 -0.00031 -0.00229
Zn6 -0.00132 0.00124 -0.00227
Cs1 -0.00056 0.00430 0.00006
Cs2 -0.00106 -0.00281 -0.00114
Au1 -0.00100 0.00018 -0.00135
Au2 0.00189 -0.00063 -0.00113
Au3 0.00171 0.00064 0.00036

O12 moved by 0.00185 0.00283 -0.01461; energy -91862.330463
H1 0.00062 0.00043 0.00115
H2 -0.00072 -0.00124 -0.00027
H3 -0.00083 -0.00063 -0.00018
H4 0.00026 0.00087 0.00028
H5 0.00135 -0.00014 0.00055
H6 -0.00043 0.00056 -0.00044
H7 0.00026 0.00018 -0.00041
H8 -0.00019 0.00053 0.00133
H9 0.00038 -0.00044 -0.00012
H10 0.00007 0.00008 -0.00002
H11 -0.00010 0.00085 -0.00013
H12 0.00062 0.00024 -0.00049
N1 0.00133 0.00194 0.00011
N2 0.14340 -0.04614 -0.23439
N3 -0.00059 0.00311 0.00050
N4 -0.00111 -0.00061 0.00168
N5 -0.00062 -0.00060 -0.00160
N6 0.00223 0.00226 -0.00795
O1 0.00063 -0.00143 0.00033
O2 0.00214 0.00003 -0.00174
O3 0.00035 -0.00178 -0.00051
O4 -0.00068 0.00097 -0.00097
O5 0.00446 0.00268 -0.00048
O6 -0.00046 0.00074 0.00119
O7 -0.00003 -0.00055 0.00066
O8 0.00058 -0.00097 -0.00157
O9 -0.00093 -0.00172 0.00113
O10 0.00027 -0.00070 0.00075
O11 -0.00062 -0.00163 -0.00156
O12 -0.23053 0.10116 0.25389
O13 0.00063 0.00121 -0.00009
O14 -0.00038 -0.00164 0.00168
O15 -0.00040 -0.00125 -0.00042
O16 0.10664 -0.05544 -0.06606
O17 -0.00026 -0.00066 -0.00072
O18 0.00016 0.00141 0.00097
O19 0.00131 0.00123 -0.00074
O20 -0.02092 0.00589 0.04871
O21 0.00050 -0.00009 0.00063
O22 0.00100 0.00005 -0.00064
O23 -0.00175 -0.00021 -0.00066
O24 -0.00110 0.00013 0.00553
O25 0.00035 -0.00012 0.00008
O26 -0.00116 -0.00044 -0.00206
O27 -0.00058 -0.00082 -0.00073
O28 -0.00039 -0.00028 -0.00053
O29 0.00091 0.00176 -0.00065
O30 -0.00124 0.00198 -0.00273
K1 -0.00266 -0.00077 -0.00151
Zn1 -0.00004 -0.00923 0.00123
Zn2 0.00015 0.00020 0.00105
Zn3 0.00053 -0.00063 0.00082
Zn4 0.00037 -0.00043 0.00160
Zn5 -0.00154 -0.00087 0.00333
Zn6 -0.00074 0.00114 0.00213
Cs1 -0.00104 -0.00313 0.00073
Cs2 0.00006 0.00282 0.00141
Au1 -0.00149 0.00160 -0.00072
Au2 0.00185 -0.00140 -0.00015
Au3 0.00010 -0.00006 -0.00221

O13 moved by 0.01500 -0.00001 0.00000; energy -91862.329845
H1 0.00020 0.00062 0.00098
H2 -0.00082 -0.00132 -0.00098
H3 -0.00279 -0.00247 0.02191
H4 -0.00110 -0.00072 -0.00075
H5 0.00165 -0.00020 0.00055
H6 -0.00049 0.00060 -0.00093
H7 0.00056 0.00001 -0.00039
H8 -0.00008 0.00049 0.00061
H9 0.00049 -0.00040 -0.00080
H10 -0.00019 0.00000 -0.00042
H11 0.00078 0.00005 0.00023
H12 0.00096 -0.00017 -0.00221
N1 -0.00213 0.00045 0.00101
N2 -0.00354 -0.00632 0.00408
N3 0.00218 0.00400 -0.00205
N4 -0.00024 -0.00009 0.00148
N5 0.25597 0.09627 -0.04056
N6 -0.00021 -0.00284 -0.00557
O1 0.00555 0.00220 -0.02508
O2 0.00231 -0.00027 -0.00038
O3 -0.00028 -0.00183 -0.00061
O4 0.00053 0.00178 0.00113
O5 0.00002 -0.00027 0.00205
O6 0.00020 -0.00011 0.00169
O7 -0.00028 -0.00105 0.00091
O8 -0.00015 -0.00096 -0.00035
O9 0.00280 0.00030 0.00115
O10 -0.05127 0.00529 0.00189
O11 0.00074 -0.00141 -0.00087
O12 0.00034 0.00217 0.00020
O13 -0.33797 -0.18991 0.07903
O14 -0.00016 0.00121 -0.00146
O15 0.00044 -0.00019 -0.00127
O16 0.00445 0.00258 -0.00190
O17 -0.00192 -0.00154 0.00067
O18 -0.00014 0.00127 0.00148
O19 0.00022 0.00065 0.00131
O20 0.00077 0.00370 -0.00210
O21 0.12304 0.09236 -0.04241
O22 0.00084 -0.00044 0.00036
O23 0.00060 0.00007 -0.00064
O24 -0.00145 0.00123 0.00483
O25 0.00036 -0.00006 0.00138
O26 -0.00157 0.00046 -0.00118
O27 -0.00082 -0.00105 0.00051
O28 0.00006 -0.00041 0.00030
O29 -0.00041 0.00058 0.00148
O30 0.00105 0.00139 -0.00088
K1 0.00773 -0.00249 -0.00094
Zn1 -0.00231 -0.00170 -0.00194
Zn2 0.00116 0.00078 -0.00018
Zn3 -0.00076 -0.00095 0.00014
Zn4 0.00171 0.00003 -0.00128
Zn5 -0.00157 -0.00113 0.00097
Zn6 -0.00051 0.00123 0.00113
Cs1 0.00094 0.00045 0.00291
Cs2 -0.00198 -0.00247 0.00329
Au1 -0.00392 0.00412 0.00028
Au2 0.00154 -0.00033 -0.00115
Au3 -0.00112 -0.00327 -0.00066

O13 moved by -0.01500 0.00001 0.00000; energy -91862.329772
H1 0.00110 0.00192 -0.00101
H2 -0.00104 -0.00162 -0.00078
H3 0.00010 0.00125 -0.01878
H4 0.00190 -0.00069 0.00175
H5 0.00136 -0.00031 -0.00043
H6 -0.00051 0.00077 -0.00186
H7 -0.00139 0.00038 0.00189
H8 0.00125 0.00075 0.00052
H9 0.00036 -0.00034 -0.00206
H10 0.00008 -0.00006 -0.00076
H11 -0.00186 0.00131 -0.00023
H12 0.00064 0.00044 0.00168
N1 0.00083 0.00097 -0.00184
N2 0.00083 0.00211 -0.00386
N3 0.00059 0.00253 -0.00339
N4 -0.00028 -0.00106 0.00156
N5 -0.26497 -0.11169 0.04107
N6 0.00146 0.00355 -0.00170
O1 -0.00241 -0.00253 0.02454
O2 0.00160 -0.00027 -0.00004
O3 0.00087 -0.00170 0.00220
O4 -0.00182 0.00198 -0.00307
O5 0.00111 -0.00091 -0.00227
O6 -0.00131 0.00163 0.00219
O7 -0.00006 -0.00053 0.00161
O8 0.00115 -0.00002 0.00014
O9 -0.00323 -0.00186 -0.00082
O10 0.05206 -0.00543 -0.00159
O11 -0.00041 -0.00144 0.00062
O12 -0.00157 0.00052 0.00092
O13 0.35246 0.20869 -0.08838
O14 0.00004 -0.00067 -0.00104
O15 -0.00040 -0.00120 0.00052
O16 -0.00075 -0.00208 0.00114
O17 -0.00035 -0.00101 0.00054
O18 -0.00022 0.00208 0.00164
O19 0.00032 0.00075 0.00216
O20 0.00004 -0.00219 -0.00007
O21 -0.12848 -0.09692 0.04540
O22 0.00031 0.00029 -0.00012
O23 -0.00149 -0.00015 0.00242
O24 -0.00093 -0.00138 0.00105
O25 0.00003 -0.00051 0.00170
O26 0.00031 -0.00087 -0.00085
O27 -0.00051 -0.00083 0.00121
O28 -0.00131 -0.00105 0.00208
O29 0.00218 0.00188 -0.00302
O30 -0.00136 -0.00242 -0.00158
K1 -0.00819 0.00125 0.00215
Zn1 -0.00005 0.00223 0.00404
Zn2 -0.00074 -0.00009 -0.00023
Zn3 -0.00009 0.00079 0.00201
Zn4 0.00000 -0.00030 0.00098
Zn5 -0.00089 -0.00006 0.00004
Zn6 -0.00156 0.00114 -0.00130
Cs1 -0.00226 0.00065 -0.00189
Cs2 0.00096 0.00250 -0.00307
Au1 0.00141 -0.00233 -0.00236
Au2 0.00219 -0.00169 -0.00015
Au3 0.00290 0.00384 -0.00120

O13 moved by -0.00568 0.01388 -0.00001; energy -91862.329991
H1 0.00066 0.00124 0.00033
H2 -0.00090 -0.00126 -0.00060
H3 -0.00546 0.00741 0.01747
H4 0.00020 -0.00048 0.00000
H5 0.00140 -0.00021 0.00041
H6 -0.00049 0.00054 -0.00098
H7 0.00153 -0.00176 -0.00166
H8 0.00030 0.00060 0.00086
H9 0.00047 -0.00041 -0.00107
H10 -0.00002 -0.00009 -0.00041
H11 -0.00041 0.00026 0.00126
H12 0.00108 0.00082 -0.00043
N1 -0.00075 -0.00129 0.00006
N2 -0.00202 -0.00862 0.00338
N3 0.00088 0.00287 -0.00324
N4 -0.00011 -0.00162 0.00168
N5 -0.00253 0.26645 -0.03722
N6 0.00062 -0.00148 -0.00548
O1 0.00608 -0.00483 -0.01001
O2 0.00216 -0.00028 -0.00078
O3 0.00021 -0.00193 -0.00003
O4 -0.00030 0.00150 -0.00035
O5 -0.00098 0.00190 0.00208
O6 -0.00019 0.00025 0.00176
O7 -0.00008 -0.00022 0.00107
O8 0.00069 -0.00097 0.00070
O9 0.00055 0.00027 0.00072
O10 0.04515 0.13836 -0.04169
O11 -0.00061 -0.00020 0.00011
O12 -0.00136 0.00270 0.00043
O13 -0.04823 -0.36506 0.06710
O14 -0.00084 0.00136 -0.00080
O15 -0.00011 0.00099 -0.00074
O16 0.00416 0.00254 -0.00159
O17 -0.00084 -0.00138 0.00067
O18 -0.00043 0.00196 0.00103
O19 0.00019 0.00100 0.00183
O20 0.00146 0.00537 -0.00192
O21 0.01429 -0.05123 0.00467
O22 0.00072 0.00017 -0.00008
O23 -0.00016 0.00042 0.00025
O24 -0.00122 0.00063 0.00408
O25 0.00031 -0.00010 0.00136
O26 -0.00097 0.00041 -0.00177
O27 -0.00072 -0.00094 0.00069
O28 -0.00069 -0.00079 0.00041
O29 0.00081 -0.00053 0.00076
O30 0.00072 0.00068 -0.00101
K1 -0.00366 0.00222 0.00112
Zn1 -0.00385 -0.00240 -0.00361
Zn2 0.00053 0.00061 -0.00017
Zn3 -0.00053 -0.00038 0.00076
Zn4 0.00172 -0.00080 -0.00104
Zn5 -0.00163 -0.00089 0.00081
Zn6 -0.00070 0.00149 0.00097
Cs1 -0.00301 0.00544 -0.00223
Cs2 -0.00256 -0.00089 0.00196
Au1 -0.00240 0.00292 -0.00080
Au2 0.00186 -0.00086 -0.00058
Au3 0.00000 -0.00148 -0.00051

O13 moved by 0.00568 -0.01388 0.00001; energy -91862.329922
H1 0.00064 0.00133 -0.00037
H2 -0.00096 -0.00168 -0.00115
H3 0.00248 -0.00821 -0.01503
H4 0.00059 -0.00092 0.00097
H5 0.00162 -0.00030 -0.00029
H6 -0.00050 0.00084 -0.00181
H7 -0.00241 0.00216 0.00322
H8 0.00087 0.00064 0.00027
H9 0.00038 -0.00034 -0.00180
H10 -0.00008 0.00002 -0.00077
H11 -0.00070 0.00111 -0.00122
H12 0.00055 -0.00053 -0.00013
N1 -0.00051 0.00281 -0.00098
N2 -0.00070 0.00444 -0.00319
N3 0.00186 0.00364 -0.00223
N4 -0.00044 0.00044 0.00135
N5 -0.00571 -0.27864 0.03700
N6 0.00055 0.00197 -0.00178
O1 -0.00286 0.00430 0.01006
O2 0.00175 -0.00026 0.00035
O3 0.00038 -0.00160 0.00163
O4 -0.00100 0.00225 -0.00157
O5 0.00214 -0.00309 -0.00240
O6 -0.00092 0.00129 0.00212
O7 -0.00025 -0.00134 0.00145
O8 0.00033 -0.00001 -0.00088
O9 -0.00093 -0.00172 -0.00037
O10 -0.04750 -0.14597 0.04447
O11 0.00092 -0.00271 -0.00033
O12 0.00011 -0.00002 0.00068
O13 0.05939 0.38199 -0.07553
O14 0.00077 -0.00074 -0.00175
O15 0.00012 -0.00242 0.00006
O16 -0.00046 -0.00203 0.00087
O17 -0.00141 -0.00117 0.00055
O18 0.00007 0.00139 0.00209
O19 0.00035 0.00041 0.00164
O20 -0.00068 -0.00390 -0.00026
O21 -0.01331 0.05224 -0.00425
O22 0.00045 -0.00029 0.00030
O23 -0.00077 -0.00053 0.00158
O24 -0.00115 -0.00074 0.00184
O25 0.00007 -0.00047 0.00171
O26 -0.00027 -0.00084 -0.00029
O27 -0.00061 -0.00093 0.00102
O28 -0.00057 -0.00069 0.00195
O29 0.00094 0.00300 -0.00232
O30 -0.00106 -0.00173 -0.00147
K1 0.00285 -0.00319 0.00014
Zn1 0.00159 0.00296 0.00582
Zn2 -0.00012 0.00007 -0.00024
Zn3 -0.00031 0.00021 0.00138
Zn4 -0.00004 0.00051 0.00080
Zn5 -0.00083 -0.00029 0.00021
Zn6 -0.00138 0.00089 -0.00112
Cs1 0.00147 -0.00424 0.00307
Cs2 0.00160 0.00086 -0.00173
Au1 -0.00008 -0.00116 -0.00130
Au2 0.00187 -0.00115 -0.00072
Au3 0.00180 0.00210 -0.00135

O13 moved by -0.00185 -0.00283 0.01461; energy -91862.330834
H1 0.00079 0.00187 -0.00133
H2 -0.00105 -0.00165 -0.00158
H3 0.00990 0.00804 -0.02880
H4 0.00131 -0.00106 0.00228
H5 0.00186 -0.00030 -0.00090
H6 -0.00046 0.00094 -0.00290
H7 -0.00209 0.00072 0.00315
H8 0.00133 0.00062 -0.00030
H9 0.00034 -0.00036 -0.00261
H10 -0.00015 -0.00005 -0.00110
H11 -0.00229 0.00248 -0.00143
H12 -0.00019 -0.00060 0.00095
N1 0.00097 0.00072 -0.00210
N2 -0.00227 0.00187 -0.00062
N3 0.00095 0.00150 -0.00802
N4 0.00066 0.00023 0.00118
N5 -0.09241 -0.12708 0.16137
N6 0.00057 0.00364 0.00180
O1 -0.01798 -0.00611 0.05698
O2 0.00172 -0.00072 0.00159
O3 0.00075 -0.00198 0.00327
O4 -0.00142 0.00245 -0.00304
O5 0.00197 -0.00161 -0.00407
O6 -0.00207 0.00280 0.00294
O7 -0.00046 -0.00148 0.00212
O8 0.00113 0.00054 0.00297
O9 -0.00218 -0.00240 -0.00187
O10 -0.00314 -0.07768 -0.02283
O11 -0.00013 -0.00130 0.00074
O12 -0.00003 -0.00012 -0.00051
O13 0.16446 0.22972 -0.14696
O14 0.00107 -0.00044 -0.00281
O15 -0.00034 -0.00147 0.00033
O16 0.00131 -0.00071 -0.00023
O17 -0.00079 -0.00077 0.00193
O18 -0.00040 0.00163 0.00251
O19 -0.00059 0.00052 0.00487
O20 -0.00021 -0.00206 -0.00137
O21 -0.06658 -0.02847 -0.02588
O22 -0.00006 -0.00046 0.00084
O23 -0.00143 0.00003 0.00288
O24 -0.00096 -0.00162 -0.00097
O25 0.00024 -0.00024 0.00255
O26 0.00071 -0.00189 0.00043
O27 -0.00032 -0.00048 0.00189
O28 -0.00066 -0.00112 0.00332
O29 0.00307 0.00497 -0.00328
O30 -0.00210 -0.00360 -0.00173
K1 -0.00272 -0.00052 0.00313
Zn1 0.00097 0.00210 0.00787
Zn2 -0.00129 -0.00085 -0.00172
Zn3 -0.00030 0.00047 0.00213
Zn4 -0.00057 0.00004 0.00144
Zn5 -0.00129 -0.00044 -0.00166
Zn6 -0.00134 0.00208 -0.00336
Cs1 0.00219 -0.00243 0.00435
Cs2 0.00098 0.00181 -0.00306
Au1 0.00403 -0.00636 -0.00335
Au2 0.00195 -0.00131 -0.00083
Au3 0.00506 0.00790 -0.00060

O13 moved by 0.00185 0.00283 -0.01461; energy -91862.330864
H1 0.00051 0.00067 0.00132
H2 -0.00080 -0.00129 -0.00017
H3 -0.01298 -0.01006 0.03187
H4 -0.00052 -0.00034 -0.00131
H5 0.00116 -0.00021 0.00104
H6 -0.00054 0.00043 0.00014
H7 0.00123 -0.00032 -0.00163
H8 -0.00017 0.00061 0.00144
H9 0.00051 -0.00039 -0.00023
H10 0.00005 -0.00001 -0.00007
H11 0.00122 -0.00115 0.00146
H12 0.00184 0.00089 -0.00148
N1 -0.00228 0.00072 0.00126
N2 -0.00041 -0.00608 0.00079
N3 0.00179 0.00501 0.00261
N4 -0.00121 -0.00140 0.00186
N5 0.08766 0.11835 -0.16526
N6 0.00064 -0.00308 -0.00914
O1 0.02198 0.00615 -0.05975
O2 0.00219 0.00019 -0.00204
O3 -0.00017 -0.00155 -0.00172
O4 0.00012 0.00129 0.00112
O5 -0.00081 0.00040 0.00383
O6 0.00099 -0.00132 0.00092
O7 0.00013 -0.00008 0.00038
O8 -0.00013 -0.00154 -0.00316
O9 0.00178 0.00092 0.00224
O10 0.00326 0.07523 0.02224
O11 0.00045 -0.00157 -0.00100
O12 -0.00122 0.00283 0.00165
O13 -0.15905 -0.21903 0.14878
O14 -0.00118 0.00102 0.00032
O15 0.00038 0.00008 -0.00109
O16 0.00236 0.00121 -0.00050
O17 -0.00147 -0.00179 -0.00073
O18 0.00005 0.00171 0.00060
O19 0.00114 0.00088 -0.00143
O20 0.00100 0.00355 -0.00078
O21 0.06598 0.02839 0.02545
O22 0.00123 0.00033 -0.00062
O23 0.00053 -0.00012 -0.00112
O24 -0.00142 0.00151 0.00693
O25 0.00014 -0.00033 0.00050
O26 -0.00198 0.00149 -0.00250
O27 -0.00102 -0.00141 -0.00020
O28 -0.00058 -0.00034 -0.00098
O29 -0.00135 -0.00257 0.00167
O30 0.00179 0.00259 -0.00073
K1 0.00255 -0.00098 -0.00203
Zn1 -0.00328 -0.00152 -0.00578
Zn2 0.00172 0.00155 0.00136
Zn3 -0.00054 -0.00064 0.00000
Zn4 0.00228 -0.00031 -0.00171
Zn5 -0.00117 -0.00074 0.00271
Zn6 -0.00072 0.00028 0.00326
Cs1 -0.00354 0.00357 -0.00344
Cs2 -0.00199 -0.00182 0.00332
Au1 -0.00660 0.00827 0.00129
Au2 0.00178 -0.00071 -0.00046
Au3 -0.00333 -0.00744 -0.00130

O14 moved by 0.01500 -0.00001 0.00000; energy -91862.330797
H1 0.00060 0.00061 0.00070
H2 -0.00076 -0.00119 -0.00046
H3 -0.00085 -0.00054 -0.00013
H4 -0.00302 -0.00428 0.00721
H5 0.00121 -0.00023 0.00048
H6 -0.00088 0.00036 -0.00012
H7 -0.00287 0.00208 -0.00471
H8 0.00023 0.00061 0.00096
H9 0.00054 -0.00042 -0.00077
H10 0.00018 -0.00010 -0.00020
H11 -0.00026 0.00058 -0.00012
H12 -0.00061 0.00026 -0.00037
N1 -0.00192 -0.00082 0.00179
N2 -0.00151 -0.00117 -0.00050
N3 0.00123 0.00349 -0.00102
N4 -0.00179 -0.00100 0.00244
N5 -0.00238 0.00468 -0.00279
N6 0.22457 0.11128 -0.14556
O1 0.00082 0.00017 0.00070
O2 0.00176 0.00026 -0.00133
O3 0.00027 -0.00146 0.00025
O4 0.00226 0.00382 -0.00646
O5 0.00298 -0.00116 0.00614
O6 -0.00137 0.00074 -0.00085
O7 0.00006 -0.00028 0.00038
O8 0.00029 -0.00075 -0.00096
O9 0.01045 0.08694 -0.04428
O10 0.00262 -0.00494 0.00097
O11 0.00047 -0.00066 -0.00091
O12 -0.00012 0.00153 0.00100
O13 -0.00009 -0.00024 -0.00020
O14 -0.21340 -0.20169 0.23482
O15 0.00112 0.00049 -0.00146
O16 0.00212 -0.00077 0.00027
O17 -0.00106 -0.00129 -0.00002
O18 0.00012 0.00149 0.00108
O19 0.00063 0.00080 0.00075
O20 0.00043 0.00084 -0.00105
O21 0.00315 -0.00089 0.00063
O22 0.00127 0.00009 -0.00103
O23 0.00055 0.00005 -0.00077
O24 -0.02680 0.00032 -0.04927
O25 0.00057 -0.00056 0.00068
O26 -0.00089 0.00009 -0.00087
O27 -0.00070 -0.00129 0.00073
O28 -0.00055 -0.00024 0.00044
O29 0.00205 0.00043 -0.00014
O30 0.00091 -0.00065 -0.00124
K1 0.00195 0.00024 0.00092
Zn1 -0.00438 0.00082 0.00003
Zn2 0.00039 0.00066 0.00016
Zn3 -0.00415 0.00050 0.00577
Zn4 0.00358 0.00083 -0.00179
Zn5 -0.00135 -0.00058 0.00134
Zn6 -0.00104 0.00076 0.00047
Cs1 0.00124 0.00218 -0.00015
Cs2 -0.00028 0.00084 -0.00044
Au1 -0.00086 0.00042 -0.00114
Au2 0.00246 -0.00255 0.00078
Au3 0.00081 0.00047 -0.00081

O14 moved by -0.01500 0.00001 0.00000; energy -91862.330801
H1 0.00070 0.00195 -0.00074
H2 -0.00111 -0.00175 -0.00130
H3 -0.00199 -0.00085 0.00279
H4 0.00376 0.00292 -0.00618
H5 0.00180 -0.00028 -0.00037
H6 -0.00010 0.00102 -0.00269
H7 0.00208 -0.00169 0.00636
H8 0.00095 0.00063 0.00016
H9 0.00031 -0.00032 -0.00210
H10 -0.00029 0.00003 -0.00099
H11 -0.00084 0.00078 0.00015
H12 0.00226 0.00003 -0.00016
N1 0.00066 0.00228 -0.00268
N2 -0.00120 -0.00303 0.00069
N3 0.00151 0.00301 -0.00447
N4 0.00126 -0.00016 0.00059
N5 0.00340 -0.00521 -0.00158
N6 -0.22093 -0.10385 0.12860
O1 0.00242 -0.00049 -0.00093
O2 0.00215 -0.00081 0.00091
O3 0.00032 -0.00207 0.00135
O4 -0.00355 -0.00014 0.00452
O5 -0.00193 -0.00006 -0.00657
O6 0.00029 0.00079 0.00475
O7 -0.00039 -0.00129 0.00215
O8 0.00073 -0.00022 0.00079
O9 -0.01163 -0.08676 0.04362
O10 -0.00258 0.00326 -0.00029
O11 -0.00016 -0.00222 0.00068
O12 -0.00114 0.00118 0.00012
O13 0.00011 0.00158 -0.00213
O14 0.21279 0.19394 -0.22691
O15 -0.00110 -0.00191 0.00073
O16 0.00157 0.00125 -0.00101
O17 -0.00119 -0.00126 0.00125
O18 -0.00048 0.00185 0.00205
O19 -0.00008 0.00060 0.00274
O20 0.00038 0.00068 -0.00115
O21 -0.00343 0.00087 0.00026
O22 -0.00011 -0.00022 0.00127
O23 -0.00147 -0.00014 0.00258
O24 0.02337 -0.00049 0.05552
O25 -0.00019 -0.00001 0.00241
O26 -0.00036 -0.00052 -0.00119
O27 -0.00064 -0.00058 0.00098
O28 -0.00070 -0.00123 0.00194
O29 -0.00032 0.00201 -0.00145
O30 -0.00131 -0.00036 -0.00121
K1 -0.00226 -0.00195 0.00021
Zn1 0.00216 -0.00027 0.00214
Zn2 0.00002 0.00002 -0.00056
Zn3 0.00337 -0.00062 -0.00378
Zn4 -0.00193 -0.00111 0.00157
Zn5 -0.00111 -0.00060 -0.00035
Zn6 -0.00103 0.00161 -0.00063
Cs1 -0.00282 -0.00102 0.00089
Cs2 -0.00062 -0.00082 0.00072
Au1 -0.00163 0.00136 -0.00091
Au2 0.00126 0.00054 -0.00210
Au3 0.00098 0.00011 -0.00106

O14 moved by -0.00568 0.01388 -0.00001; energy -91862.331069
H1 0.00049 0.00091 0.00018
H2 -0.00074 -0.00122 -0.00085
H3 -0.00134 -0.00099 0.00146
H4 -0.00049 -0.00430 0.00790
H5 0.00144 -0.00023 0.00018
H6 -0.00026 0.00074 -0.00116
H7 -0.00044 0.00076 0.00126
H8 0.00032 0.00059 0.00062
H9 0.00040 -0.00043 -0.00119
H10 0.00004 -0.00006 -0.00032
H11 -0.00048 0.00053 -0.00014
H12 -0.00001 0.00016 0.00005
N1 -0.00105 -0.00048 0.00062
N2 0.00316 -0.00194 -0.00390
N3 0.00163 0.00333 -0.00253
N4 -0.00167 0.00031 0.00186
N5 -0.00163 -0.00178 -0.00113
N6 0.02096 0.21503 -0.08359
O1 0.00160 -0.00016 -0.00020
O2 0.00176 0.00006 -0.00056
O3 0.00038 -0.00172 0.00042
O4 0.00007 0.00273 -0.00699
O5 0.00057 -0.00132 0.00014
O6 -0.00040 0.00044 0.00290
O7 -0.00009 -0.00109 0.00110
O8 0.00024 -0.00042 -0.00024
O9 0.07861 0.05767 -0.05663
O10 -0.00038 0.00004 -0.00005
O11 0.00045 -0.00068 -0.00038
O12 -0.00163 0.00244 0.00234
O13 0.00092 0.00241 -0.00184
O14 -0.10463 -0.23411 0.10817
O15 0.00042 -0.00007 -0.00106
O16 -0.00201 0.00076 0.00073
O17 -0.00158 -0.00094 0.00063
O18 0.00036 0.00092 0.00171
O19 0.00029 0.00060 0.00174
O20 -0.00107 -0.00045 0.00040
O21 0.00131 0.00064 0.00099
O22 0.00118 -0.00032 -0.00064
O23 -0.00018 0.00015 0.00031
O24 0.00148 -0.04441 0.02731
O25 0.00034 -0.00042 0.00095
O26 -0.00057 -0.00003 -0.00094
O27 -0.00046 -0.00096 0.00065
O28 -0.00031 -0.00060 0.00100
O29 0.00150 0.00087 -0.00112
O30 -0.00001 -0.00067 -0.00133
K1 0.00096 0.00190 0.00102
Zn1 -0.00152 0.00137 0.00029
Zn2 -0.00002 0.00034 0.00038
Zn3 0.00111 0.00135 0.00187
Zn4 0.00056 -0.00017 -0.00048
Zn5 -0.00118 -0.00074 0.00079
Zn6 -0.00111 0.00120 0.00008
Cs1 0.00025 0.00176 -0.00075
Cs2 0.00008 0.00202 -0.00010
Au1 -0.00111 0.00100 -0.00076
Au2 0.00241 -0.00216 0.00007
Au3 0.00105 -0.00015 -0.00125

O14 moved by 0.00568 -0.01388 0.00001; energy -91862.331054
H1 0.00081 0.00165 -0.00023
H2 -0.00112 -0.00172 -0.00091
H3 -0.00150 -0.00040 0.00121
H4 0.00130 0.00292 -0.00689
H5 0.00157 -0.00028 -0.00007
H6 -0.00072 0.00064 -0.00166
H7 -0.00042 -0.00037 0.00033
H8 0.00086 0.00065 0.00050
H9 0.00045 -0.00031 -0.00169
H10 -0.00014 0.00000 -0.00087
H11 -0.00062 0.00083 0.00017
H12 0.00166 0.00012 -0.00058
N1 -0.00021 0.00198 -0.00155
N2 -0.00594 -0.00222 0.00414
N3 0.00112 0.00317 -0.00298
N4 0.00117 -0.00148 0.00117
N5 0.00262 0.00131 -0.00325
N6 -0.01750 -0.21481 0.07462
O1 0.00164 -0.00017 -0.00003
O2 0.00214 -0.00060 0.00015
O3 0.00021 -0.00182 0.00120
O4 -0.00140 0.00097 0.00504
O5 0.00060 0.00014 -0.00048
O6 -0.00068 0.00109 0.00105
O7 -0.00025 -0.00049 0.00145
O8 0.00077 -0.00054 0.00007
O9 -0.07652 -0.05855 0.05578
O10 0.00045 -0.00177 0.00073
O11 -0.00013 -0.00221 0.00016
O12 0.00040 0.00022 -0.00126
O13 -0.00090 -0.00109 -0.00049
O14 0.10043 0.23443 -0.10903
O15 -0.00042 -0.00138 0.00036
O16 0.00577 -0.00029 -0.00148
O17 -0.00067 -0.00161 0.00060
O18 -0.00073 0.00244 0.00142
O19 0.00024 0.00080 0.00177
O20 0.00192 0.00193 -0.00260
O21 -0.00155 -0.00067 -0.00009
O22 -0.00003 0.00019 0.00089
O23 -0.00075 -0.00024 0.00153
O24 -0.00445 0.04420 -0.02021
O25 0.00003 -0.00016 0.00215
O26 -0.00068 -0.00039 -0.00110
O27 -0.00087 -0.00092 0.00108
O28 -0.00095 -0.00088 0.00139
O29 0.00024 0.00158 -0.00047
O30 -0.00039 -0.00035 -0.00112
K1 -0.00132 -0.00348 0.00013
Zn1 -0.00076 -0.00081 0.00192
Zn2 0.00042 0.00035 -0.00077
Zn3 -0.00182 -0.00146 0.00010
Zn4 0.00108 -0.00013 0.00022
Zn5 -0.00128 -0.00044 0.00019
Zn6 -0.00096 0.00118 -0.00026
Cs1 -0.00185 -0.00039 0.00158
Cs2 -0.00108 -0.00204 0.00030
Au1 -0.00139 0.00080 -0.00130
Au2 0.00131 0.00015 -0.00139
Au3 0.00074 0.00074 -0.00062

O14 moved by -0.00185 -0.00283 0.01461; energy -91862.327613
H1 0.00078 0.00225 -0.00149
H2 -0.00145 -0.00223 -0.00192
H3 -0.00213 -0.00081 0.00390
H4 0.00224 0.00344 -0.00415
H5 0.00203 -0.00029 -0.00105
H6 0.00036 0.00131 -0.00469
H7 -0.00024 0.00007 0.00520
H8 0.00178 0.00060 -0.00062
H9 0.00034 -0.00029 -0.00323
H10 -0.00052 0.00021 -0.00192
H11 -0.00095 0.00055 0.00012
H12 0.00279 0.00015 -0.00005
N1 0.00125 0.00356 -0.00399
N2 -0.00790 -0.00458 0.00784
N3 0.00203 0.00274 -0.00743
N4 0.00545 0.00110 -0.00040
N5 0.00399 -0.00431 -0.00223
N6 -0.17380 -0.18794 0.40769
O1 0.00281 -0.00020 -0.00150
O2 0.00206 -0.00075 0.00271
O3 0.00020 -0.00238 0.00338
O4 -0.00344 -0.00393 0.00399
O5 0.00235 0.00019 -0.00441
O6 0.00208 0.00015 0.00823
O7 -0.00124 -0.00284 0.00357
O8 0.00103 0.00041 0.00224
O9 -0.04472 -0.07699 -0.00558
O10 -0.00199 0.00198 -0.00080
O11 -0.00022 -0.00284 0.00099
O12 0.00110 0.00001 -0.00283
O13 -0.00036 0.00090 -0.00272
O14 0.27274 0.27806 -0.55531
O15 -0.00137 -0.00301 0.00131
O16 0.00720 0.00146 -0.00425
O17 -0.00119 -0.00144 0.00233
O18 -0.00159 0.00252 0.00259
O19 -0.00069 0.00052 0.00447
O20 0.00247 0.00337 -0.00492
O21 -0.00364 0.00072 -0.00043
O22 -0.00235 -0.00072 0.00350
O23 -0.00155 -0.00044 0.00392
O24 -0.05904 -0.01486 0.16063
O25 -0.00068 -0.00040 0.00422
O26 -0.00050 0.00023 0.00000
O27 -0.00049 -0.00079 0.00268
O28 -0.00101 -0.00112 0.00361
O29 -0.00060 0.00144 -0.00148
O30 -0.00491 0.00230 0.00073
K1 0.00153 0.00190 0.00295
Zn1 0.00148 -0.00050 0.00545
Zn2 0.00020 0.00072 -0.00212
Zn3 0.00969 0.00390 -0.01551
Zn4 -0.00347 -0.00190 -0.00120
Zn5 -0.00118 -0.00074 -0.00335
Zn6 -0.00095 0.00139 -0.00283
Cs1 -0.00135 -0.00276 0.00075
Cs2 -0.00359 -0.00200 -0.00113
Au1 -0.00233 0.00250 -0.00128
Au2 0.00096 0.00110 -0.00338
Au3 0.00049 -0.00073 -0.00081

O14 moved by 0.00185 0.00283 -0.01461; energy -91862.327358
H1 0.00052 0.00029 0.00147
H2 -0.00041 -0.00071 0.00017
H3 -0.00069 -0.00058 -0.00131
H4 -0.00145 -0.00483 0.00511
H5 0.00098 -0.00022 0.00117
H6 -0.00137 0.00006 0.00192
H7 -0.00073 0.00038 -0.00381
H8 -0.00062 0.00064 0.00176
H9 0.00052 -0.00045 0.00038
H10 0.00042 -0.00028 0.00075
H11 -0.00014 0.00081 -0.00011
H12 -0.00118 0.00013 -0.00048
N1 -0.00256 -0.00211 0.00315
N2 0.00530 0.00042 -0.00774
N3 0.00071 0.00377 0.00201
N4 -0.00601 -0.00228 0.00345
N5 -0.00304 0.00392 -0.00216
N6 0.20395 0.21917 -0.45850
O1 0.00039 -0.00013 0.00132
O2 0.00185 0.00021 -0.00316
O3 0.00039 -0.00115 -0.00180
O4 0.00218 0.00777 -0.00591
O5 -0.00115 -0.00140 0.00428
O6 -0.00328 0.00140 -0.00449
O7 0.00091 0.00128 -0.00108
O8 -0.00003 -0.00140 -0.00245
O9 0.04486 0.07626 0.00684
O10 0.00212 -0.00378 0.00148
O11 0.00055 -0.00004 -0.00125
O12 -0.00235 0.00270 0.00398
O13 0.00038 0.00042 0.00042
O14 -0.30544 -0.30987 0.60262
O15 0.00141 0.00161 -0.00206
O16 -0.00361 -0.00098 0.00354
O17 -0.00106 -0.00111 -0.00112
O18 0.00124 0.00083 0.00053
O19 0.00124 0.00088 -0.00102
O20 -0.00171 -0.00193 0.00280
O21 0.00346 -0.00076 0.00134
O22 0.00353 0.00059 -0.00328
O23 0.00065 0.00035 -0.00215
O24 0.05998 0.01577 -0.16219
O25 0.00107 -0.00016 -0.00116
O26 -0.00076 -0.00066 -0.00204
O27 -0.00084 -0.00109 -0.00097
O28 -0.00024 -0.00034 -0.00126
O29 0.00237 0.00100 -0.00008
O30 0.00471 -0.00343 -0.00324
K1 -0.00184 -0.00350 -0.00180
Zn1 -0.00388 0.00108 -0.00338
Zn2 0.00020 -0.00004 0.00174
Zn3 -0.01077 -0.00423 0.01798
Zn4 0.00526 0.00166 0.00090
Zn5 -0.00129 -0.00043 0.00441
Zn6 -0.00112 0.00098 0.00269
Cs1 -0.00024 0.00402 0.00008
Cs2 0.00266 0.00203 0.00142
Au1 -0.00013 -0.00077 -0.00078
Au2 0.00277 -0.00313 0.00211
Au3 0.00132 0.00136 -0.00106

O15 moved by 0.01500 -0.00001 0.00000; energy -91862.331121
H1 0.00007 0.00168 -0.00501
H2 -0.00134 -0.00212 -0.00137
H3 -0.00164 -0.00073 0.00200
H4 0.00039 -0.00078 0.00078
H5 0.00257 0.00006 -0.00037
H6 -0.00018 0.00125 -0.00247
H7 -0.00040 0.00008 0.00116
H8 0.00015 -0.00019 0.00082
H9 0.00169 -0.00026 0.00618
H10 -0.00070 0.00024 -0.00092
H11 -0.00060 0.00074 0.00026
H12 0.00074 0.00027 -0.00018
N1 0.18322 0.07081 -0.08494
N2 0.00245 -0.00184 -0.00089
N3 0.00044 0.00268 -0.00372
N4 -0.00406 -0.00474 0.00225
N5 0.00136 -0.00090 -0.00234
N6 -0.00055 -0.00098 -0.00167
O1 0.00178 -0.00009 -0.00059
O2 0.00246 0.00083 -0.00021
O3 -0.00029 -0.00258 0.00052
O4 -0.00064 0.00189 -0.00139
O5 0.00012 -0.00028 -0.00159
O6 -0.00102 0.00041 0.00237
O7 0.00226 0.00162 0.00533
O8 0.00078 0.00008 0.00061
O9 0.00044 0.00017 -0.00003
O10 -0.00030 -0.00027 -0.00035
O11 -0.04312 -0.03589 0.01546
O12 -0.00128 0.00157 0.00095
O13 0.00043 0.00072 -0.00147
O14 0.00106 0.00120 -0.00238
O15 -0.17041 -0.08617 0.15276
O16 0.00240 0.00100 0.00214
O17 -0.00054 -0.00105 0.00083
O18 0.00046 0.00223 0.00240
O19 0.00036 0.00078 0.00196
O20 0.00029 0.00136 -0.00058
O21 -0.00068 -0.00037 0.00071
O22 0.00234 0.00035 -0.00066
O23 0.01244 0.05616 -0.08544
O24 -0.00088 -0.00006 0.00172
O25 0.00123 -0.00068 0.00132
O26 -0.00074 -0.00005 -0.00154
O27 -0.00026 -0.00115 -0.00573
O28 -0.00033 -0.00134 0.00358
O29 0.00098 0.00102 -0.00145
O30 0.00020 -0.00042 -0.00164
K1 0.00288 -0.00295 -0.00104
Zn1 -0.00053 0.00042 0.00154
Zn2 -0.00041 0.00197 0.00113
Zn3 -0.00090 -0.00004 0.00167
Zn4 0.00228 -0.00050 0.00184
Zn5 -0.00365 -0.00162 0.00164
Zn6 -0.00062 0.00129 0.00031
Cs1 -0.00137 -0.00065 0.00008
Cs2 0.00768 -0.00394 -0.00207
Au1 -0.00129 0.00090 -0.00104
Au2 0.00196 -0.00119 -0.00036
Au3 0.00082 0.00006 -0.00093

O15 moved by -0.01500 0.00001 0.00000; energy -91862.331128
H1 0.00118 0.00069 0.00521
H2 -0.00052 -0.00083 -0.00040
H3 -0.00119 -0.00066 0.00065
H4 0.00040 -0.00063 0.00021
H5 0.00046 -0.00056 0.00049
H6 -0.00081 0.00014 -0.00033
H7 -0.00047 0.00032 0.00038
H8 0.00096 0.00143 0.00033
H9 -0.00082 -0.00048 -0.00908
H10 0.00059 -0.00030 -0.00027
H11 -0.00050 0.00062 -0.00024
H12 0.00089 0.00001 -0.00035
N1 -0.18276 -0.06915 0.08450
N2 -0.00519 -0.00234 0.00095
N3 0.00231 0.00385 -0.00172
N4 0.00349 0.00349 0.00084
N5 -0.00032 0.00041 -0.00205
N6 0.00175 0.00156 -0.00556
O1 0.00145 -0.00023 0.00037
O2 0.00147 -0.00135 -0.00024
O3 0.00087 -0.00096 0.00106
O4 -0.00066 0.00186 -0.00056
O5 0.00104 -0.00091 0.00129
O6 -0.00010 0.00113 0.00151
O7 -0.00253 -0.00312 -0.00271
O8 0.00022 -0.00105 -0.00081
O9 -0.00085 -0.00166 0.00037
O10 0.00037 -0.00144 0.00101
O11 0.04309 0.03404 -0.01630
O12 -0.00001 0.00113 0.00019
O13 -0.00040 0.00063 -0.00085
O14 -0.00115 -0.00061 -0.00015
O15 0.16892 0.08455 -0.15531
O16 0.00118 -0.00056 -0.00292
O17 -0.00171 -0.00151 0.00038
O18 -0.00082 0.00114 0.00073
O19 0.00018 0.00062 0.00150
O20 0.00049 0.00006 -0.00158
O21 0.00042 0.00035 0.00021
O22 -0.00115 -0.00048 0.00087
O23 -0.01278 -0.05731 0.08926
O24 -0.00149 -0.00007 0.00417
O25 -0.00083 0.00010 0.00174
O26 -0.00051 -0.00038 -0.00054
O27 -0.00109 -0.00073 0.00747
O28 -0.00089 -0.00001 -0.00137
O29 0.00076 0.00142 -0.00015
O30 -0.00054 -0.00063 -0.00084
K1 -0.00300 0.00133 0.00197
Zn1 -0.00176 0.00015 0.00064
Zn2 0.00081 -0.00128 -0.00150
Zn3 0.00005 -0.00012 0.00049
Zn4 -0.00059 0.00022 -0.00207
Zn5 0.00117 0.00044 -0.00059
Zn6 -0.00141 0.00106 -0.00041
Cs1 -0.00023 0.00179 0.00065
Cs2 -0.00903 0.00425 0.00233
Au1 -0.00120 0.00087 -0.00103
Au2 0.00177 -0.00084 -0.00093
Au3 0.00098 0.00054 -0.00095

O15 moved by -0.00568 0.01388 -0.00001; energy -91862.328906
H1 -0.00349 -0.01355 0.02029
H2 -0.00138 -0.00247 -0.00136
H3 -0.00147 -0.00075 0.00174
H4 0.00024 -0.00085 0.00083
H5 0.00220 -0.00016 -0.00127
H6 -0.00032 0.00129 -0.00199
H7 -0.00060 -0.00003 0.00143
H8 -0.00315 0.00105 0.00172
H9 0.00039 -0.00054 0.00158
H10 -0.00038 0.00032 -0.00100
H11 -0.00030 0.00050 0.00000
H12 0.00087 0.00007 -0.00020
N1 -0.01374 0.37347 -0.13812
N2 -0.00222 0.00240 0.00220
N3 0.00288 0.00470 -0.00116
N4 -0.00353 -0.00052 0.00148
N5 0.00311 -0.00427 -0.00178
N6 -0.00003 -0.00091 -0.00133
O1 0.00158 -0.00010 -0.00040
O2 0.00385 0.00074 -0.00148
O3 -0.00055 -0.00133 0.00162
O4 -0.00062 0.00217 -0.00153
O5 0.00117 -0.00082 -0.00182
O6 -0.00082 0.00036 0.00199
O7 0.00066 -0.00070 0.00272
O8 -0.00107 -0.00005 -0.00119
O9 -0.00026 0.00024 -0.00037
O10 -0.00129 0.00258 -0.00097
O11 0.00745 0.15922 -0.06481
O12 0.00020 0.00031 0.00085
O13 0.00032 0.00255 -0.00136
O14 0.00064 0.00105 -0.00268
O15 -0.01023 -0.50218 0.20682
O16 0.00159 -0.00072 -0.00224
O17 -0.00171 -0.00219 0.00053
O18 0.00132 0.00161 0.00316
O19 -0.00001 0.00076 0.00095
O20 -0.00072 -0.00194 -0.00255
O21 -0.00192 0.00133 0.00074
O22 0.00135 -0.00004 -0.00015
O23 0.03070 -0.03726 -0.01817
O24 -0.00092 -0.00010 0.00168
O25 0.00071 -0.00077 0.00124
O26 -0.00092 -0.00021 -0.00248
O27 -0.00028 -0.00127 -0.00160
O28 0.00200 0.01071 -0.01175
O29 0.00096 0.00144 -0.00155
O30 -0.00014 -0.00070 -0.00242
K1 -0.00414 0.00637 0.00365
Zn1 -0.00127 -0.00040 0.00400
Zn2 -0.00014 0.00139 0.00079
Zn3 -0.00062 -0.00026 0.00193
Zn4 0.00135 0.00039 0.00187
Zn5 -0.00229 -0.00044 0.00226
Zn6 0.00204 -0.00108 0.00270
Cs1 -0.00282 -0.00178 -0.00092
Cs2 -0.00584 0.00163 -0.00034
Au1 -0.00134 0.00094 -0.00099
Au2 0.00197 -0.00152 0.00008
Au3 0.00096 0.00031 -0.00093

O15 moved by 0.00568 -0.01388 0.00001; energy -91862.328811
H1 0.00491 0.01634 -0.02080
H2 -0.00048 -0.00047 -0.00040
H3 -0.00136 -0.00064 0.00090
H4 0.00056 -0.00056 0.00015
H5 0.00081 -0.00034 0.00138
H6 -0.00067 0.00008 -0.00080
H7 -0.00026 0.00043 0.00011
H8 0.00437 0.00016 -0.00061
H9 0.00048 -0.00022 -0.00430
H10 0.00027 -0.00038 -0.00018
H11 -0.00079 0.00086 0.00002
H12 0.00076 0.00021 -0.00033
N1 0.00315 -0.39503 0.15620
N2 -0.00053 -0.00642 -0.00205
N3 -0.00019 0.00175 -0.00433
N4 0.00302 -0.00050 0.00155
N5 -0.00217 0.00383 -0.00259
N6 0.00125 0.00155 -0.00591
O1 0.00164 -0.00023 0.00019
O2 0.00002 -0.00127 0.00107
O3 0.00115 -0.00223 0.00000
O4 -0.00068 0.00158 -0.00041
O5 -0.00001 -0.00039 0.00154
O6 -0.00029 0.00118 0.00188
O7 -0.00104 -0.00094 -0.00025
O8 0.00211 -0.00091 0.00103
O9 -0.00017 -0.00177 0.00070
O10 0.00140 -0.00433 0.00164
O11 -0.00788 -0.16955 0.06776
O12 -0.00137 0.00236 0.00030
O13 -0.00030 -0.00121 -0.00097
O14 -0.00074 -0.00048 0.00016
O15 0.02017 0.52961 -0.22826
O16 0.00209 0.00119 0.00151
O17 -0.00051 -0.00032 0.00069
O18 -0.00165 0.00170 -0.00002
O19 0.00057 0.00064 0.00254
O20 0.00148 0.00335 0.00035
O21 0.00172 -0.00135 0.00015
O22 -0.00022 -0.00012 0.00039
O23 -0.03120 0.03854 0.01880
O24 -0.00145 -0.00004 0.00420
O25 -0.00032 0.00019 0.00183
O26 -0.00034 -0.00020 0.00045
O27 -0.00105 -0.00060 0.00320
O28 -0.00331 -0.01241 0.01448
O29 0.00079 0.00099 -0.00004
O30 -0.00019 -0.00035 -0.00005
K1 0.00409 -0.00799 -0.00274
Zn1 -0.00104 0.00097 -0.00184
Zn2 0.00054 -0.00066 -0.00117
Zn3 -0.00023 0.00010 0.00022
Zn4 0.00037 -0.00069 -0.00212
Zn5 -0.00022 -0.00077 -0.00123
Zn6 -0.00416 0.00347 -0.00292
Cs1 0.00128 0.00293 0.00169
Cs2 0.00434 -0.00129 0.00063
Au1 -0.00115 0.00084 -0.00107
Au2 0.00176 -0.00050 -0.00138
Au3 0.00083 0.00028 -0.00094

O15 moved by -0.00185 -0.00283 0.01461; energy -91862.328475
H1 -0.00002 0.00700 -0.00522
H2 -0.00058 -0.00088 -0.00059
H3 -0.00106 -0.00061 -0.00009
H4 0.00053 -0.00068 -0.00027
H5 0.00059 -0.00124 0.00013
H6 -0.00089 0.00028 -0.00140
H7 -0.00021 0.00066 -0.00019
H8 0.00247 0.00190 -0.00068
H9 -0.00112 -0.00006 -0.01239
H10 0.00053 -0.00048 -0.00036
H11 -0.00065 0.00067 -0.00041
H12 0.00074 0.00004 -0.00051
N1 -0.12093 -0.29540 0.35196
N2 -0.00445 -0.00264 0.00202
N3 0.00259 0.00397 -0.00265
N4 0.00071 -0.00061 0.00244
N5 -0.00194 0.00305 -0.00223
N6 0.00186 0.00235 -0.00690
O1 0.00136 -0.00007 0.00099
O2 0.00080 -0.00209 0.00146
O3 0.00065 -0.00050 0.00145
O4 -0.00058 0.00173 0.00035
O5 0.00008 -0.00117 0.00366
O6 -0.00003 0.00123 0.00270
O7 0.00036 -0.00086 0.00113
O8 0.00041 -0.00146 -0.00054
O9 -0.00059 -0.00229 0.00069
O10 0.00103 -0.00398 0.00178
O11 0.01425 -0.06303 -0.02669
O12 0.00382 0.00106 0.00096
O13 -0.00101 -0.00052 -0.00060
O14 -0.00147 -0.00123 0.00058
O15 0.19493 0.43144 -0.43385
O16 0.00264 0.00074 0.00005
O17 -0.00236 -0.00169 0.00052
O18 -0.00043 0.00184 0.00078
O19 -0.00007 0.00028 0.00238
O20 0.00217 0.00288 0.00033
O21 0.00150 -0.00039 -0.00001
O22 0.00074 0.00013 -0.00031
O23 -0.08853 -0.08128 0.10691
O24 -0.00154 -0.00019 0.00488
O25 -0.00118 0.00030 0.00300
O26 -0.00038 -0.00022 0.00092
O27 -0.00114 -0.00058 0.01027
O28 -0.00046 -0.00517 0.00433
O29 0.00067 0.00093 0.00121
O30 -0.00035 -0.00065 0.00123
K1 -0.00105 -0.00095 0.00338
Zn1 -0.00133 0.00185 -0.00409
Zn2 0.00113 -0.00201 -0.00369
Zn3 -0.00002 0.00031 -0.00115
Zn4 -0.00074 0.00019 -0.00473
Zn5 0.00261 0.00076 -0.00390
Zn6 -0.00258 0.00193 -0.00231
Cs1 0.00101 0.00271 0.00296
Cs2 -0.00407 0.00198 0.00462
Au1 -0.00089 0.00048 -0.00138
Au2 0.00159 -0.00022 -0.00197
Au3 0.00084 0.00048 -0.00096

O15 moved by 0.00185 0.00283 -0.01461; energy -91862.328640
H1 0.00126 -0.00454 0.00532
H2 -0.00127 -0.00204 -0.00116
H3 -0.00177 -0.00078 0.00272
H4 0.00026 -0.00072 0.00125
H5 0.00241 0.00073 0.00002
H6 -0.00011 0.00108 -0.00136
H7 -0.00065 -0.00026 0.00172
H8 -0.00133 -0.00062 0.00181
H9 0.00194 -0.00068 0.00933
H10 -0.00062 0.00041 -0.00081
H11 -0.00045 0.00069 0.00043
H12 0.00089 0.00024 -0.00002
N1 0.10832 0.26194 -0.33152
N2 0.00177 -0.00157 -0.00198
N3 0.00021 0.00258 -0.00279
N4 -0.00116 -0.00044 0.00058
N5 0.00292 -0.00346 -0.00216
N6 -0.00065 -0.00176 -0.00038
O1 0.00187 -0.00026 -0.00120
O2 0.00311 0.00151 -0.00190
O3 -0.00005 -0.00301 0.00012
O4 -0.00072 0.00202 -0.00229
O5 0.00107 -0.00002 -0.00392
O6 -0.00107 0.00032 0.00116
O7 -0.00071 -0.00077 0.00136
O8 0.00057 0.00046 0.00033
O9 0.00018 0.00078 -0.00035
O10 -0.00091 0.00223 -0.00114
O11 -0.01376 0.06030 0.02515
O12 -0.00516 0.00162 0.00012
O13 0.00103 0.00182 -0.00170
O14 0.00139 0.00181 -0.00309
O15 -0.17993 -0.39385 0.40998
O16 0.00102 -0.00024 -0.00075
O17 0.00006 -0.00089 0.00070
O18 0.00006 0.00147 0.00232
O19 0.00059 0.00111 0.00110
O20 -0.00144 -0.00140 -0.00254
O21 -0.00173 0.00034 0.00093
O22 0.00038 -0.00029 0.00055
O23 0.08371 0.07725 -0.10141
O24 -0.00083 0.00007 0.00103
O25 0.00154 -0.00086 0.00008
O26 -0.00087 -0.00021 -0.00298
O27 -0.00020 -0.00129 -0.00839
O28 -0.00075 0.00375 -0.00208
O29 0.00108 0.00152 -0.00278
O30 0.00001 -0.00040 -0.00369
K1 0.00108 -0.00078 -0.00249
Zn1 -0.00097 -0.00129 0.00623
Zn2 -0.00072 0.00265 0.00329
Zn3 -0.00081 -0.00047 0.00330
Zn4 0.00241 -0.00046 0.00445
Zn5 -0.00501 -0.00191 0.00485
Zn6 0.00052 0.00045 0.00218
Cs1 -0.00258 -0.00151 -0.00220
Cs2 0.00311 -0.00202 -0.00443
Au1 -0.00161 0.00130 -0.00068
Au2 0.00214 -0.00180 0.00068
Au3 0.00096 0.00012 -0.00091

O16 moved by 0.01500 -0.00001 0.00000; energy -91862.329798
H1 0.00072 0.00143 0.00012
H2 -0.00070 -0.00132 -0.00035
H3 -0.00129 -0.00098 -0.00054
H4 0.00057 0.00063 0.00007
H5 0.00133 -0.00026 0.00037
H6 -0.00048 0.00060 -0.00066
H7 -0.00054 0.00006 0.00011
H8 0.00019 0.00059 0.00115
H9 0.00040 -0.00037 -0.00089
H10 0.00009 0.00010 -0.00003
H11 -0.00042 0.00079 -0.00013
H12 0.00077 0.00000 -0.00045
N1 0.00296 0.00029 -0.00149
N2 0.31228 0.06491 -0.23744
N3 -0.00051 0.00290 0.00014
N4 -0.00160 -0.00109 0.00183
N5 -0.00262 -0.00411 0.00002
N6 0.00462 0.00415 -0.01159
O1 0.00104 -0.00084 0.00080
O2 0.00187 -0.00012 -0.00147
O3 0.00048 -0.00156 -0.00019
O4 -0.00098 0.00107 -0.00100
O5 0.00262 0.00061 -0.00034
O6 -0.00055 0.00076 0.00144
O7 0.00022 -0.00022 0.00085
O8 0.00069 -0.00080 -0.00129
O9 -0.00209 -0.00268 0.00123
O10 0.00051 0.00130 0.00033
O11 0.00001 -0.00059 0.00097
O12 0.06144 -0.01399 -0.10624
O13 0.00260 0.00419 -0.00068
O14 0.00021 -0.00377 0.00351
O15 0.00065 -0.00071 0.00054
O16 -0.35025 -0.08811 0.36953
O17 -0.00035 -0.00064 -0.00069
O18 0.00021 0.00152 0.00110
O19 0.00132 0.00107 -0.00037
O20 -0.02331 0.03982 -0.03001
O21 0.00209 0.00049 0.00012
O22 0.00121 0.00023 -0.00089
O23 -0.00175 -0.00007 0.00117
O24 -0.00242 0.00075 0.00664
O25 0.00017 -0.00001 0.00016
O26 -0.00071 -0.00038 -0.00181
O27 -0.00051 -0.00085 -0.00006
O28 -0.00052 -0.00087 0.00035
O29 0.00135 0.00232 -0.00133
O30 -0.00134 -0.00016 -0.00464
K1 -0.00550 -0.00099 -0.00129
Zn1 -0.00506 -0.00576 0.00567
Zn2 -0.00002 0.00003 0.00103
Zn3 0.00104 -0.00068 0.00126
Zn4 0.00014 -0.00037 0.00096
Zn5 -0.00120 -0.00055 0.00325
Zn6 -0.00124 0.00102 0.00143
Cs1 -0.00023 -0.00217 0.00089
Cs2 0.00066 0.00270 0.00103
Au1 -0.00124 0.00116 -0.00095
Au2 0.00187 -0.00128 -0.00002
Au3 0.00107 0.00082 -0.00126

O16 moved by -0.01500 0.00001 0.00000; energy -91862.329799
H1 0.00058 0.00112 -0.00015
H2 -0.00116 -0.00161 -0.00140
H3 -0.00153 -0.00040 0.00317
H4 0.00022 -0.00203 0.00092
H5 0.00169 -0.00025 -0.00025
H6 -0.00051 0.00077 -0.00212
H7 -0.00032 0.00034 0.00143
H8 0.00098 0.00065 -0.00001
H9 0.00045 -0.00038 -0.00196
H10 -0.00020 -0.00017 -0.00115
H11 -0.00068 0.00057 0.00015
H12 0.00085 0.00028 -0.00008
N1 -0.00415 0.00115 0.00076
N2 -0.30364 -0.06197 0.21589
N3 0.00326 0.00362 -0.00559
N4 0.00106 -0.00008 0.00121
N5 0.00360 0.00373 -0.00443
N6 -0.00347 -0.00359 0.00437
O1 0.00217 0.00050 -0.00101
O2 0.00203 -0.00041 0.00104
O3 0.00011 -0.00197 0.00178
O4 -0.00032 0.00267 -0.00095
O5 -0.00150 -0.00179 0.00009
O6 -0.00056 0.00078 0.00243
O7 -0.00055 -0.00135 0.00167
O8 0.00032 -0.00018 0.00110
O9 0.00170 0.00120 -0.00088
O10 -0.00040 -0.00312 0.00036
O11 0.00031 -0.00227 -0.00121
O12 -0.06165 0.01626 0.10344
O13 -0.00261 -0.00293 -0.00163
O14 -0.00033 0.00441 -0.00607
O15 -0.00057 -0.00067 -0.00128
O16 0.34259 0.08209 -0.34491
O17 -0.00191 -0.00191 0.00190
O18 -0.00057 0.00183 0.00201
O19 -0.00078 0.00033 0.00384
O20 0.02298 -0.03861 0.02814
O21 -0.00232 -0.00054 0.00078
O22 -0.00005 -0.00036 0.00112
O23 0.00086 -0.00003 0.00058
O24 0.00005 -0.00088 -0.00075
O25 0.00021 -0.00056 0.00292
O26 -0.00055 -0.00004 -0.00025
O27 -0.00082 -0.00102 0.00177
O28 -0.00073 -0.00059 0.00200
O29 0.00040 0.00011 -0.00023
O30 0.00102 -0.00085 0.00220
K1 0.00530 -0.00052 0.00241
Zn1 0.00279 0.00630 -0.00368
Zn2 0.00043 0.00065 -0.00142
Zn3 -0.00189 0.00053 0.00090
Zn4 0.00156 0.00008 -0.00123
Zn5 -0.00127 -0.00063 -0.00224
Zn6 -0.00082 0.00135 -0.00158
Cs1 -0.00136 0.00342 -0.00016
Cs2 -0.00168 -0.00270 -0.00078
Au1 -0.00125 0.00062 -0.00111
Au2 0.00186 -0.00074 -0.00126
Au3 0.00075 -0.00023 -0.00058

O16 moved by -0.00568 0.01388 -0.00001; energy -91862.330782
H1 0.00078 0.00070 0.00062
H2 -0.00093 -0.00145 -0.00060
H3 -0.00169 -0.00082 0.00102
H4 0.00043 -0.00150 0.00045
H5 0.00119 -0.00020 0.00009
H6 -0.00050 0.00063 -0.00107
H7 -0.00079 -0.00003 0.00085
H8 0.00068 0.00071 0.00077
H9 0.00042 -0.00040 -0.00100
H10 0.00012 -0.00004 -0.00051
H11 -0.00052 0.00061 -0.00002
H12 0.00135 -0.00041 -0.00024
N1 -0.00129 0.00361 0.00012
N2 -0.06122 0.17383 -0.01051
N3 0.00082 0.00316 -0.00201
N4 -0.00022 -0.00114 0.00160
N5 -0.00069 -0.00310 -0.00139
N6 0.00084 -0.00223 -0.00311
O1 0.00174 -0.00007 0.00012
O2 0.00200 -0.00042 -0.00072
O3 0.00063 -0.00167 0.00097
O4 -0.00091 0.00273 -0.00106
O5 0.00206 -0.00205 -0.00106
O6 -0.00064 0.00084 0.00159
O7 -0.00015 -0.00052 0.00111
O8 0.00069 -0.00046 -0.00032
O9 -0.00060 0.00090 0.00041
O10 0.00069 0.00102 0.00099
O11 0.00005 -0.00305 -0.00112
O12 -0.05819 -0.03567 0.08084
O13 0.00116 0.00246 -0.00137
O14 -0.00110 0.00200 -0.00203
O15 0.00050 -0.00135 -0.00029
O16 0.05423 -0.20990 0.02465
O17 -0.00074 -0.00123 0.00025
O18 -0.00022 0.00203 0.00109
O19 0.00047 0.00081 0.00123
O20 0.06903 0.05263 -0.09670
O21 0.00059 0.00077 0.00023
O22 0.00037 0.00023 -0.00025
O23 -0.00058 -0.00062 0.00042
O24 -0.00143 0.00036 0.00311
O25 -0.00005 -0.00011 0.00108
O26 -0.00060 -0.00030 -0.00109
O27 -0.00046 -0.00106 0.00034
O28 -0.00101 -0.00014 0.00094
O29 0.00154 0.00277 -0.00292
O30 -0.00107 -0.00208 -0.00475
K1 0.00159 -0.00019 0.00073
Zn1 -0.00779 0.00319 0.01027
Zn2 -0.00009 0.00050 0.00076
Zn3 0.00026 -0.00087 0.00207
Zn4 0.00078 0.00015 0.00035
Zn5 -0.00145 -0.00027 0.00168
Zn6 -0.00108 0.00068 -0.00007
Cs1 -0.00117 0.01166 -0.00282
Cs2 0.00055 0.00351 -0.00084
Au1 -0.00128 0.00072 -0.00103
Au2 0.00191 -0.00118 -0.00055
Au3 0.00093 0.00132 -0.00132

O16 moved by 0.00568 -0.01388 0.00001; energy -91862.330797
H1 0.00052 0.00186 -0.00066
H2 -0.00094 -0.00149 -0.00117
H3 -0.00114 -0.00056 0.00163
H4 0.00036 0.00008 0.00053
H5 0.00183 -0.00031 0.00002
H6 -0.00049 0.00075 -0.00174
H7 -0.00007 0.00044 0.00069
H8 0.00050 0.00053 0.00035
H9 0.00043 -0.00034 -0.00188
H10 -0.00023 -0.00003 -0.00068
H11 -0.00058 0.00075 0.00004
H12 0.00028 0.00069 -0.00029
N1 -0.00007 -0.00215 -0.00092
N2 0.05620 -0.17943 0.01398
N3 0.00200 0.00337 -0.00351
N4 -0.00032 -0.00001 0.00143
N5 0.00172 0.00271 -0.00302
N6 0.00034 0.00282 -0.00407
O1 0.00149 -0.00025 -0.00034
O2 0.00190 -0.00013 0.00032
O3 -0.00004 -0.00187 0.00065
O4 -0.00039 0.00103 -0.00087
O5 -0.00091 0.00084 0.00079
O6 -0.00047 0.00070 0.00230
O7 -0.00019 -0.00106 0.00142
O8 0.00031 -0.00052 0.00016
O9 0.00020 -0.00239 -0.00008
O10 -0.00060 -0.00281 -0.00031
O11 0.00028 0.00016 0.00087
O12 0.05732 0.03933 -0.08063
O13 -0.00118 -0.00118 -0.00096
O14 0.00099 -0.00138 -0.00053
O15 -0.00047 -0.00005 -0.00046
O16 -0.05016 0.21053 -0.02624
O17 -0.00155 -0.00136 0.00101
O18 -0.00014 0.00132 0.00204
O19 0.00003 0.00058 0.00230
O20 -0.06677 -0.05053 0.09272
O21 -0.00084 -0.00082 0.00067
O22 0.00079 -0.00037 0.00050
O23 -0.00025 0.00053 0.00136
O24 -0.00093 -0.00051 0.00276
O25 0.00043 -0.00046 0.00202
O26 -0.00065 -0.00012 -0.00094
O27 -0.00087 -0.00082 0.00139
O28 -0.00024 -0.00133 0.00144
O29 0.00020 -0.00034 0.00135
O30 0.00073 0.00102 0.00231
K1 -0.00174 -0.00131 0.00044
Zn1 0.00558 -0.00255 -0.00826
Zn2 0.00050 0.00019 -0.00118
Zn3 -0.00111 0.00071 0.00005
Zn4 0.00091 -0.00043 -0.00064
Zn5 -0.00102 -0.00091 -0.00073
Zn6 -0.00098 0.00171 -0.00012
Cs1 -0.00050 -0.01101 0.00383
Cs2 -0.00148 -0.00329 0.00120
Au1 -0.00121 0.00105 -0.00104
Au2 0.00181 -0.00083 -0.00076
Au3 0.00086 -0.00073 -0.00055

O16 moved by -0.00185 -0.00283 0.01461; energy -91862.327540
H1 0.00058 0.00252 -0.00180
H2 -0.00132 -0.00179 -0.00184
H3 -0.00152 -0.00053 0.00257
H4 0.00031 -0.00199 0.00058
H5 0.00184 -0.00044 -0.00071
H6 -0.00057 0.00089 -0.00315
H7 -0.00008 0.00061 0.00157
H8 0.00182 0.00080 -0.00076
H9 0.00052 -0.00023 -0.00393
H10 -0.00020 -0.00014 -0.00162
H11 -0.00068 0.00064 -0.00005
H12 0.00042 0.00058 -0.00019
N1 -0.00656 0.00310 0.00391
N2 -0.24748 -0.14375 0.43447
N3 0.00430 0.00382 -0.00712
N4 0.00114 -0.00038 0.00132
N5 0.00264 0.00470 -0.00394
N6 -0.00340 -0.00060 0.00417
O1 0.00185 0.00029 -0.00052
O2 0.00176 -0.00071 0.00250
O3 -0.00004 -0.00205 0.00313
O4 -0.00006 0.00237 -0.00016
O5 -0.00450 -0.00177 0.00277
O6 -0.00059 0.00081 0.00358
O7 -0.00032 -0.00123 0.00240
O8 0.00029 -0.00003 0.00168
O9 0.00153 -0.00019 -0.00149
O10 -0.00121 -0.00442 -0.00129
O11 0.00059 -0.00229 -0.00109
O12 -0.09820 0.03210 0.06246
O13 -0.00221 -0.00230 -0.00164
O14 0.00074 0.00215 -0.00558
O15 0.00223 -0.00153 -0.00004
O16 0.38647 0.21848 -0.56335
O17 -0.00233 -0.00221 0.00253
O18 -0.00072 0.00204 0.00253
O19 -0.00130 0.00007 0.00508
O20 -0.04856 -0.10416 0.06876
O21 -0.00139 -0.00074 -0.00025
O22 -0.00002 -0.00038 0.00137
O23 0.00690 0.00029 0.00190
O24 0.00014 -0.00148 -0.00116
O25 0.00014 -0.00053 0.00425
O26 -0.00079 0.00028 0.00101
O27 -0.00094 -0.00095 0.00402
O28 -0.00097 -0.00141 0.00398
O29 -0.00003 -0.00147 0.00244
O30 0.00204 0.00031 0.00474
K1 0.00478 -0.00103 0.00443
Zn1 0.00608 0.00651 -0.01569
Zn2 0.00070 0.00051 -0.00393
Zn3 -0.00215 0.00093 -0.00101
Zn4 0.00181 -0.00012 -0.00388
Zn5 -0.00099 -0.00059 -0.00459
Zn6 -0.00103 0.00163 -0.00340
Cs1 -0.00072 -0.00165 0.00292
Cs2 -0.00113 -0.00233 0.00258
Au1 -0.00101 0.00044 -0.00140
Au2 0.00167 -0.00019 -0.00221
Au3 -0.00026 -0.00129 -0.00189

O16 moved by 0.00185 0.00283 -0.01461; energy -91862.327275
H1 0.00072 0.00003 0.00177
H2 -0.00053 -0.00115 0.00009
H3 -0.00132 -0.00087 0.00005
H4 0.00049 0.00061 0.00040
H5 0.00118 -0.00007 0.00084
H6 -0.00042 0.00048 0.00038
H7 -0.00080 -0.00021 -0.00003
H8 -0.00065 0.00044 0.00189
H9 0.00033 -0.00051 0.00108
H10 0.00010 0.00008 0.00044
H11 -0.00042 0.00072 0.00007
H12 0.00122 -0.00030 -0.00034
N1 0.00540 -0.00167 -0.00470
N2 0.28479 0.15773 -0.47996
N3 -0.00162 0.00265 0.00167
N4 -0.00168 -0.00079 0.00172
N5 -0.00171 -0.00524 -0.00041
N6 0.00466 0.00128 -0.01152
O1 0.00138 -0.00062 0.00031
O2 0.00214 0.00017 -0.00295
O3 0.00063 -0.00148 -0.00155
O4 -0.00125 0.00138 -0.00180
O5 0.00570 0.00058 -0.00309
O6 -0.00052 0.00073 0.00028
O7 -0.00001 -0.00034 0.00012
O8 0.00074 -0.00094 -0.00187
O9 -0.00198 -0.00134 0.00184
O10 0.00134 0.00271 0.00199
O11 -0.00027 -0.00058 0.00086
O12 0.10011 -0.03000 -0.06247
O13 0.00228 0.00367 -0.00069
O14 -0.00082 -0.00163 0.00312
O15 -0.00225 0.00012 -0.00069
O16 -0.42830 -0.23939 0.61106
O17 0.00011 -0.00032 -0.00133
O18 0.00036 0.00131 0.00058
O19 0.00186 0.00134 -0.00162
O20 0.05157 0.10948 -0.07290
O21 0.00121 0.00072 0.00116
O22 0.00119 0.00025 -0.00115
O23 -0.00778 -0.00037 -0.00002
O24 -0.00252 0.00135 0.00710
O25 0.00024 -0.00005 -0.00119
O26 -0.00046 -0.00070 -0.00307
O27 -0.00039 -0.00093 -0.00232
O28 -0.00028 -0.00005 -0.00163
O29 0.00180 0.00397 -0.00409
O30 -0.00240 -0.00138 -0.00726
K1 -0.00509 -0.00048 -0.00332
Zn1 -0.00845 -0.00590 0.01807
Zn2 -0.00030 0.00018 0.00358
Zn3 0.00134 -0.00109 0.00317
Zn4 -0.00013 -0.00016 0.00365
Zn5 -0.00146 -0.00058 0.00564
Zn6 -0.00105 0.00073 0.00327
Cs1 -0.00085 0.00261 -0.00216
Cs2 0.00017 0.00244 -0.00234
Au1 -0.00148 0.00133 -0.00067
Au2 0.00206 -0.00184 0.00093
Au3 0.00208 0.00190 0.00003

O17 moved by 0.01500 -0.00001 0.00000; energy -91862.328253
H1 -0.00153 0.00217 -0.00074
H2 0.00060 0.00397 -0.00158
H3 -0.00138 -0.00072 0.00102
H4 0.00083 -0.00086 0.00029
H5 0.00299 -0.00153 -0.00002
H6 -0.00069 0.00245 -0.00147
H7 -0.00023 0.00010 0.00068
H8 -0.00555 0.00052 0.00348
H9 -0.00072 -0.00072 -0.00112
H10 0.00092 -0.00192 -0.00038
H11 0.00006 0.00027 0.00041
H12 0.00026 0.00004 -0.00056
N1 -0.00489 0.00494 0.00439
N2 -0.00284 -0.00290 0.00168
N3 0.39186 0.16275 -0.03175
N4 0.00331 0.00023 0.00031
N5 0.00277 -0.00093 -0.00356
N6 0.00086 0.00123 -0.00292
O1 0.00105 -0.00015 0.00006
O2 0.01451 -0.02054 0.01430
O3 0.00188 0.00561 -0.00161
O4 -0.00117 0.00150 0.00119
O5 0.00099 -0.00086 -0.00010
O6 -0.00061 -0.00116 0.00120
O7 -0.00115 -0.00168 0.00203
O8 0.07675 0.08349 0.04895
O9 0.00022 -0.00177 -0.00016
O10 -0.00066 -0.00053 0.00057
O11 0.00310 -0.00480 -0.00024
O12 0.00008 0.00111 -0.00027
O13 -0.00077 0.00065 -0.00091
O14 0.00002 -0.00018 -0.00141
O15 0.00059 -0.00111 -0.00160
O16 0.00260 0.00099 -0.00137
O17 -0.54400 -0.28491 0.06657
O18 -0.00248 0.00132 0.00113
O19 0.07452 0.05461 -0.08361
O20 0.00074 0.00176 -0.00138
O21 -0.00141 0.00047 0.00176
O22 -0.00245 -0.00020 0.00033
O23 0.00405 -0.00018 -0.00223
O24 -0.00154 -0.00035 0.00240
O25 -0.00186 0.01033 0.00866
O26 0.00274 -0.00050 -0.00521
O27 0.00294 0.00031 0.00266
O28 0.00725 -0.00044 0.00049
O29 0.00168 0.00153 0.00012
O30 -0.00123 -0.00189 0.00006
K1 -0.00050 0.00025 -0.00031
Zn1 -0.00174 0.00018 0.00034
Zn2 -0.00355 -0.00369 0.00036
Zn3 0.00208 0.00176 -0.00049
Zn4 -0.00169 0.00219 0.00007
Zn5 -0.00204 -0.00149 -0.01725
Zn6 -0.01692 -0.01016 0.00670
Cs1 0.00165 -0.00035 -0.00035
Cs2 -0.00277 -0.00334 -0.00069
Au1 -0.00102 0.00090 -0.00112
Au2 0.00197 0.00065 -0.00613
Au3 0.00145 0.00153 -0.00170

O17 moved by -0.01500 0.00001 0.00000; energy -91862.328052
H1 0.00285 0.00037 0.00071
H2 -0.00246 -0.00695 -0.00017
H3 -0.00145 -0.00067 0.00162
H4 -0.00004 -0.00055 0.00069
H5 0.00001 0.00104 0.00013
H6 -0.00030 -0.00109 -0.00131
H7 -0.00064 0.00030 0.00086
H8 0.00675 0.00072 -0.00237
H9 0.00157 -0.00003 -0.00174
H10 -0.00102 0.00189 -0.00081
H11 -0.00116 0.00109 -0.00039
H12 0.00137 0.00025 0.00003
N1 0.00367 -0.00353 -0.00534
N2 0.00017 -0.00125 -0.00155
N3 -0.43276 -0.18577 0.03134
N4 -0.00389 -0.00128 0.00273
N5 -0.00183 0.00047 -0.00080
N6 0.00035 -0.00062 -0.00434
O1 0.00218 -0.00017 -0.00027
O2 -0.01059 0.01986 -0.01459
O3 -0.00131 -0.00922 0.00324
O4 -0.00012 0.00223 -0.00313
O5 0.00015 -0.00033 -0.00018
O6 -0.00050 0.00271 0.00267
O7 0.00084 0.00005 0.00048
O8 -0.07765 -0.08780 -0.05022
O9 -0.00064 0.00026 0.00050
O10 0.00077 -0.00123 0.00010
O11 -0.00280 0.00195 0.00001
O12 -0.00134 0.00158 0.00141
O13 0.00080 0.00068 -0.00141
O14 -0.00011 0.00075 -0.00111
O15 -0.00057 -0.00030 0.00089
O16 0.00104 -0.00052 0.00065
O17 0.58853 0.31771 -0.07283
O18 0.00218 0.00196 0.00200
O19 -0.07579 -0.05545 0.09000
O20 0.00005 -0.00031 -0.00079
O21 0.00122 -0.00051 -0.00087
O22 0.00364 0.00004 -0.00009
O23 -0.00498 0.00011 0.00408
O24 -0.00083 0.00021 0.00350
O25 0.00217 -0.01102 -0.00566
O26 -0.00405 0.00009 0.00322
O27 -0.00427 -0.00218 -0.00092
O28 -0.00855 -0.00103 0.00187
O29 0.00006 0.00091 -0.00172
O30 0.00092 0.00085 -0.00259
K1 0.00028 -0.00177 0.00145
Zn1 -0.00054 0.00039 0.00182
Zn2 0.00402 0.00442 -0.00075
Zn3 -0.00296 -0.00192 0.00266
Zn4 0.00340 -0.00250 -0.00034
Zn5 -0.00005 0.00042 0.01885
Zn6 0.01505 0.01262 -0.00685
Cs1 -0.00320 0.00142 0.00099
Cs2 0.00182 0.00339 0.00093
Au1 -0.00147 0.00088 -0.00095
Au2 0.00175 -0.00267 0.00484
Au3 0.00034 -0.00096 -0.00019

O17 moved by -0.00568 0.01388 -0.00001; energy -91862.331692
H1 -0.00005 0.00172 -0.00012
H2 -0.00163 -0.00411 -0.00104
H3 -0.00135 -0.00067 0.00097
H4 0.00031 -0.00045 0.00037
H5 0.00135 0.00002 0.00016
H6 -0.00010 0.00099 -0.00184
H7 -0.00043 0.00015 0.00067
H8 0.00126 0.00085 0.00048
H9 0.00028 -0.00018 -0.00127
H10 0.00022 -0.00309 -0.00097
H11 -0.00044 0.00062 -0.00009
H12 0.00099 -0.00003 -0.00048
N1 -0.00174 0.00313 0.00091
N2 -0.00179 -0.00215 0.00052
N3 0.01396 0.15894 -0.00214
N4 0.00223 -0.00451 0.00157
N5 0.00060 -0.00005 -0.00253
N6 0.00009 -0.00088 -0.00409
O1 0.00154 -0.00016 0.00009
O2 -0.00496 0.00925 -0.00931
O3 0.00024 -0.00242 0.00082
O4 -0.00074 0.00254 -0.00116
O5 0.00069 -0.00062 0.00000
O6 -0.00092 0.00050 0.00219
O7 -0.00147 0.00111 0.00155
O8 0.05073 -0.00918 0.01354
O9 -0.00034 0.00020 0.00068
O10 0.00024 -0.00088 0.00065
O11 0.00129 -0.00336 -0.00019
O12 -0.00021 0.00109 0.00031
O13 0.00006 0.00046 -0.00084
O14 -0.00008 0.00079 -0.00131
O15 0.00000 -0.00141 -0.00042
O16 0.00213 0.00027 -0.00075
O17 -0.06668 -0.12852 -0.01381
O18 -0.00118 0.00369 0.00156
O19 0.01161 -0.03693 0.00008
O20 0.00052 0.00086 -0.00114
O21 -0.00020 0.00004 0.00066
O22 -0.00045 0.00125 0.00018
O23 0.00058 -0.00045 -0.00009
O24 -0.00104 0.00023 0.00343
O25 0.00252 0.00630 0.00949
O26 -0.00104 -0.00009 -0.00112
O27 0.00008 -0.00163 0.00097
O28 -0.00042 -0.00063 0.00099
O29 0.00109 0.00122 0.00015
O30 -0.00001 -0.00131 -0.00063
K1 0.00013 -0.00045 0.00063
Zn1 -0.00137 0.00037 0.00077
Zn2 -0.00189 0.00014 -0.00123
Zn3 0.00069 0.00013 -0.00104
Zn4 0.00071 0.00021 -0.00016
Zn5 -0.00422 0.00492 -0.00266
Zn6 0.00132 -0.00062 0.00116
Cs1 -0.00310 0.00502 0.00445
Cs2 -0.00108 -0.00137 0.00050
Au1 -0.00129 0.00073 -0.00109
Au2 0.00159 -0.00218 0.00172
Au3 0.00118 0.00059 -0.00072

O17 moved by 0.00568 -0.01388 0.00001; energy -91862.331726
H1 0.00134 0.00086 0.00006
H2 -0.00022 0.00123 -0.00071
H3 -0.00148 -0.00072 0.00167
H4 0.00048 -0.00096 0.00061
H5 0.00169 -0.00054 -0.00005
H6 -0.00089 0.00040 -0.00097
H7 -0.00043 0.00025 0.00086
H8 -0.00014 0.00038 0.00068
H9 0.00056 -0.00056 -0.00160
H10 -0.00034 0.00298 -0.00021
H11 -0.00064 0.00074 0.00011
H12 0.00063 0.00031 -0.00005
N1 0.00044 -0.00161 -0.00174
N2 -0.00092 -0.00203 -0.00034
N3 -0.00910 -0.14970 -0.00421
N4 -0.00273 0.00328 0.00146
N5 0.00040 -0.00041 -0.00186
N6 0.00111 0.00150 -0.00314
O1 0.00168 -0.00016 -0.00030
O2 0.00911 -0.01003 0.00918
O3 0.00036 -0.00103 0.00075
O4 -0.00056 0.00120 -0.00076
O5 0.00046 -0.00058 -0.00028
O6 -0.00019 0.00102 0.00169
O7 0.00109 -0.00263 0.00099
O8 -0.04987 0.00903 -0.01364
O9 -0.00006 -0.00172 -0.00036
O10 -0.00014 -0.00088 0.00003
O11 -0.00094 0.00043 -0.00004
O12 -0.00104 0.00160 0.00081
O13 -0.00005 0.00086 -0.00148
O14 0.00000 -0.00022 -0.00122
O15 0.00002 -0.00001 -0.00032
O16 0.00154 0.00023 0.00001
O17 0.06137 0.12215 0.01632
O18 0.00078 -0.00031 0.00156
O19 -0.01026 0.03887 0.00295
O20 0.00028 0.00062 -0.00103
O21 -0.00003 -0.00007 0.00025
O22 0.00159 -0.00136 0.00007
O23 -0.00145 0.00035 0.00187
O24 -0.00133 -0.00037 0.00245
O25 -0.00205 -0.00678 -0.00628
O26 -0.00018 -0.00033 -0.00099
O27 -0.00138 -0.00024 0.00076
O28 -0.00075 -0.00084 0.00138
O29 0.00067 0.00123 -0.00173
O30 -0.00034 0.00025 -0.00183
K1 -0.00035 -0.00105 0.00051
Zn1 -0.00093 0.00020 0.00139
Zn2 0.00227 0.00052 0.00086
Zn3 -0.00153 -0.00027 0.00318
Zn4 0.00097 -0.00046 -0.00009
Zn5 0.00172 -0.00607 0.00339
Zn6 -0.00357 0.00285 -0.00123
Cs1 0.00166 -0.00399 -0.00391
Cs2 0.00006 0.00134 -0.00029
Au1 -0.00120 0.00104 -0.00098
Au2 0.00215 0.00018 -0.00306
Au3 0.00062 0.00001 -0.00117

O17 moved by -0.00185 -0.00283 0.01461; energy -91862.330342
H1 0.00069 0.00023 0.00205
H2 -0.00025 -0.00123 0.00123
H3 -0.00112 -0.00057 -0.00014
H4 0.00064 -0.00057 -0.00031
H5 0.00068 0.00009 0.00091
H6 -0.00032 -0.00052 -0.00042
H7 -0.00051 0.00017 0.00042
H8 0.00033 0.00015 0.00106
H9 0.00090 -0.00048 -0.00038
H10 0.00015 0.00119 0.00156
H11 -0.00108 0.00102 -0.00042
H12 0.00071 0.00014 -0.00060
N1 -0.00051 0.00009 -0.00062
N2 0.00084 -0.00065 -0.00292
N3 -0.13394 -0.08148 0.19620
N4 -0.00167 0.00008 0.00154
N5 0.00009 -0.00037 -0.00240
N6 0.00103 -0.00053 -0.00707
O1 0.00151 -0.00049 0.00079
O2 0.00889 -0.00938 0.00218
O3 0.00034 -0.00465 -0.00011
O4 -0.00084 0.00152 0.00037
O5 0.00041 -0.00047 0.00106
O6 -0.00089 0.00186 0.00218
O7 0.00060 -0.00074 0.00031
O8 0.05419 0.04033 -0.03367
O9 -0.00064 -0.00011 0.00157
O10 0.00031 -0.00075 0.00084
O11 -0.00009 -0.00066 -0.00083
O12 -0.00168 0.00173 0.00205
O13 0.00021 0.00079 0.00008
O14 -0.00067 0.00004 0.00037
O15 0.00012 -0.00047 -0.00018
O16 0.00036 -0.00083 0.00150
O17 0.19625 0.09772 -0.23897
O18 0.00029 0.00124 0.00077
O19 -0.12584 -0.05891 0.04591
O20 -0.00002 -0.00069 0.00037
O21 0.00001 -0.00001 0.00069
O22 0.00127 -0.00032 -0.00100
O23 -0.00132 -0.00010 0.00050
O24 -0.00133 0.00057 0.00538
O25 0.00091 0.00711 0.00266
O26 -0.00281 -0.00033 0.00247
O27 -0.00161 -0.00108 -0.00029
O28 -0.00276 -0.00064 -0.00188
O29 0.00100 0.00111 0.00022
O30 0.00049 -0.00015 -0.00042
K1 -0.00062 -0.00055 -0.00065
Zn1 -0.00121 0.00033 -0.00096
Zn2 -0.00053 0.00100 -0.00071
Zn3 0.00007 -0.00038 -0.00068
Zn4 0.00199 -0.00187 -0.00150
Zn5 -0.00202 -0.00275 0.02164
Zn6 0.00786 0.01099 0.00045
Cs1 -0.00080 0.00208 0.00180
Cs2 -0.00015 0.00048 0.00049
Au1 -0.00108 0.00078 -0.00119
Au2 0.00227 -0.00060 -0.00208
Au3 0.00093 0.00047 -0.00126

O17 moved by 0.00185 0.00283 -0.01461; energy -91862.330330
H1 0.00059 0.00233 -0.00208
H2 -0.00159 -0.00171 -0.00300
H3 -0.00171 -0.00082 0.00277
H4 0.00015 -0.00083 0.00130
H5 0.00234 -0.00061 -0.00078
H6 -0.00068 0.00189 -0.00237
H7 -0.00035 0.00023 0.00112
H8 0.00083 0.00110 0.00005
H9 -0.00006 -0.00027 -0.00250
H10 -0.00024 -0.00125 -0.00278
H11 -0.00003 0.00034 0.00044
H12 0.00092 0.00014 0.00007
N1 -0.00081 0.00143 -0.00016
N2 -0.00353 -0.00353 0.00309
N3 0.13342 0.08668 -0.20254
N4 0.00118 -0.00127 0.00148
N5 0.00093 -0.00008 -0.00200
N6 0.00017 0.00114 -0.00016
O1 0.00172 0.00016 -0.00100
O2 -0.00485 0.00870 -0.00254
O3 0.00025 0.00110 0.00170
O4 -0.00046 0.00223 -0.00231
O5 0.00074 -0.00072 -0.00134
O6 -0.00022 -0.00032 0.00170
O7 -0.00094 -0.00082 0.00222
O8 -0.05238 -0.04102 0.03400
O9 0.00023 -0.00140 -0.00124
O10 -0.00022 -0.00101 -0.00015
O11 0.00046 -0.00227 0.00058
O12 0.00043 0.00096 -0.00094
O13 -0.00021 0.00052 -0.00240
O14 0.00058 0.00053 -0.00291
O15 -0.00009 -0.00093 -0.00058
O16 0.00331 0.00132 -0.00225
O17 -0.19243 -0.09744 0.23800
O18 -0.00068 0.00213 0.00235
O19 0.12185 0.05859 -0.04116
O20 0.00081 0.00217 -0.00254
O21 -0.00025 -0.00002 0.00023
O22 -0.00014 0.00020 0.00124
O23 0.00049 0.00000 0.00124
O24 -0.00103 -0.00070 0.00050
O25 -0.00054 -0.00767 0.00041
O26 0.00153 -0.00010 -0.00449
O27 0.00025 -0.00080 0.00201
O28 0.00149 -0.00085 0.00422
O29 0.00075 0.00133 -0.00181
O30 -0.00081 -0.00090 -0.00207
K1 0.00039 -0.00094 0.00179
Zn1 -0.00109 0.00023 0.00311
Zn2 0.00095 -0.00031 0.00032
Zn3 -0.00092 0.00023 0.00284
Zn4 -0.00029 0.00158 0.00124
Zn5 0.00028 0.00170 -0.01929
Zn6 -0.00993 -0.00856 -0.00057
Cs1 -0.00067 -0.00101 -0.00111
Cs2 -0.00087 -0.00051 -0.00026
Au1 -0.00141 0.00099 -0.00088
Au2 0.00146 -0.00141 0.00078
Au3 0.00086 0.00012 -0.00063

O18 moved by 0.01500 -0.00001 0.00000; energy -91862.329005
H1 0.00078 0.00113 0.00037
H2 0.01272 0.00020 0.00031
H3 -0.00160 -0.00081 0.00162
H4 0.00051 -0.00073 0.00071
H5 -0.01192 0.00118 0.00743
H6 -0.00010 0.00302 -0.00777
H7 -0.00031 0.00000 0.00090
H8 0.00044 -0.00081 -0.00006
H9 0.00092 -0.00070 -0.00146
H10 -0.00506 0.00450 -0.00799
H11 -0.00058 0.00085 0.00029
H12 0.00058 0.00013 -0.00028
N1 0.00010 -0.00238 0.00060
N2 -0.00202 -0.00210 0.00077
N3 0.00572 0.00879 -0.00076
N4 0.32539 -0.15096 -0.02123
N5 -0.00051 0.00081 -0.00246
N6 -0.00041 -0.00070 -0.00192
O1 0.00137 -0.00033 -0.00061
O2 -0.00048 0.00469 0.00300
O3 0.02399 -0.00166 -0.01164
O4 -0.00080 0.00230 -0.00083
O5 0.00059 -0.00042 -0.00034
O6 -0.00160 0.00026 0.00650
O7 -0.04155 -0.03511 0.00773
O8 -0.00005 -0.00477 -0.00202
O9 -0.00002 -0.00013 -0.00011
O10 0.00051 -0.00146 0.00077
O11 -0.00107 0.00029 -0.00052
O12 -0.00026 0.00112 0.00022
O13 0.00006 0.00041 -0.00143
O14 0.00025 0.00100 -0.00255
O15 0.00065 0.00115 -0.00017
O16 0.00222 0.00035 -0.00085
O17 -0.00343 -0.00330 0.00043
O18 -0.45590 0.25651 0.04892
O19 -0.00011 -0.00109 0.00224
O20 0.00056 0.00085 -0.00134
O21 0.00048 -0.00008 0.00028
O22 0.15460 -0.08111 -0.02731
O23 0.00008 0.00052 0.00065
O24 -0.00096 -0.00005 0.00200
O25 0.00504 -0.00252 0.00672
O26 0.00002 -0.00174 -0.00186
O27 -0.00033 0.00003 0.00100
O28 0.00109 -0.00003 0.00216
O29 0.00153 0.00191 -0.00089
O30 -0.00020 -0.00150 -0.00036
K1 0.00013 -0.00047 0.00104
Zn1 -0.00155 -0.00015 0.00109
Zn2 -0.00338 -0.00536 0.00270
Zn3 -0.00037 0.00004 -0.00073
Zn4 0.00145 0.00077 -0.00050
Zn5 -0.00129 0.00124 0.00082
Zn6 -0.00483 0.00716 0.00002
Cs1 0.00228 0.00029 -0.00048
Cs2 -0.00632 -0.00074 0.00070
Au1 -0.00051 -0.00034 -0.00107
Au2 0.00210 -0.00104 -0.00146
Au3 0.00132 0.00105 -0.00098

O18 moved by -0.01500 0.00001 0.00000; energy -91862.329128
H1 0.00052 0.00142 -0.00040
H2 -0.01424 -0.00256 -0.00161
H3 -0.00123 -0.00058 0.00102
H4 0.00028 -0.00067 0.00028
H5 0.01523 -0.00195 -0.00735
H6 -0.00091 -0.00168 0.00514
H7 -0.00056 0.00040 0.00064
H8 0.00080 0.00205 0.00115
H9 -0.00008 -0.00003 -0.00141
H10 0.00491 -0.00445 0.00664
H11 -0.00052 0.00051 -0.00027
H12 0.00106 0.00015 -0.00025
N1 -0.00142 0.00388 -0.00148
N2 -0.00067 -0.00204 -0.00061
N3 -0.00308 -0.00233 -0.00473
N4 -0.30731 0.12720 0.02215
N5 0.00146 -0.00127 -0.00192
N6 0.00160 0.00129 -0.00532
O1 0.00187 0.00001 0.00040
O2 0.00416 -0.00541 -0.00362
O3 -0.02437 -0.00178 0.01369
O4 -0.00051 0.00147 -0.00112
O5 0.00057 -0.00077 0.00006
O6 0.00050 0.00128 -0.00272
O7 0.04013 0.03467 -0.00529
O8 0.00107 0.00388 0.00185
O9 -0.00040 -0.00137 0.00045
O10 -0.00040 -0.00030 -0.00009
O11 0.00142 -0.00319 0.00028
O12 -0.00098 0.00157 0.00090
O13 -0.00003 0.00092 -0.00088
O14 -0.00034 -0.00041 0.00001
O15 -0.00063 -0.00259 -0.00056
O16 0.00144 0.00012 0.00011
O17 0.00123 0.00073 0.00080
O18 0.43214 -0.22785 -0.04272
O19 0.00065 0.00254 0.00122
O20 0.00024 0.00061 -0.00083
O21 -0.00069 0.00005 0.00061
O22 -0.14690 0.07682 0.02604
O23 -0.00098 -0.00063 0.00115
O24 -0.00140 -0.00009 0.00389
O25 -0.00464 0.00185 -0.00351
O26 -0.00129 0.00134 -0.00017
O27 -0.00099 -0.00195 0.00072
O28 -0.00240 -0.00141 0.00022
O29 0.00021 0.00052 -0.00067
O30 -0.00014 0.00042 -0.00211
K1 -0.00036 -0.00103 0.00010
Zn1 -0.00075 0.00073 0.00106
Zn2 0.00377 0.00613 -0.00317
Zn3 -0.00044 -0.00020 0.00286
Zn4 0.00023 -0.00106 0.00025
Zn5 -0.00122 -0.00231 0.00020
Zn6 0.00280 -0.00490 -0.00019
Cs1 -0.00384 0.00090 0.00119
Cs2 0.00530 0.00074 -0.00041
Au1 -0.00200 0.00213 -0.00100
Au2 0.00165 -0.00103 0.00022
Au3 0.00047 -0.00046 -0.00090

O18 moved by -0.00568 0.01388 -0.00001; energy -91862.327793
H1 0.00009 -0.00028 0.00057
H2 -0.01641 -0.01560 -0.01097
H3 -0.00133 -0.00066 0.00125
H4 0.00054 -0.00076 0.00015
H5 0.01555 0.00919 -0.00697
H6 -0.00210 -0.00392 0.01721
H7 -0.00054 0.00045 0.00074
H8 -0.00381 0.00178 0.00338
H9 -0.00129 -0.00110 -0.00069
H10 0.00553 -0.00300 0.00484
H11 -0.00039 0.00066 -0.00014
H12 0.00069 0.00029 -0.00023
N1 -0.00271 0.00135 -0.00297
N2 -0.00084 -0.00229 -0.00067
N3 -0.00015 -0.00314 -0.00759
N4 -0.22575 0.34295 0.01129
N5 0.00205 -0.00135 -0.00192
N6 0.00185 0.00242 -0.00464
O1 0.00195 -0.00062 0.00003
O2 0.01830 0.01309 0.01277
O3 -0.01652 -0.00677 0.00923
O4 -0.00062 0.00022 -0.00044
O5 0.00091 -0.00068 -0.00017
O6 0.00150 0.00156 -0.01028
O7 -0.03883 0.15804 -0.01706
O8 0.00048 0.00447 0.00223
O9 -0.00040 -0.00224 0.00023
O10 -0.00067 -0.00031 -0.00036
O11 0.00186 -0.00173 0.00040
O12 -0.00081 0.00176 0.00100
O13 -0.00038 0.00088 -0.00112
O14 -0.00033 -0.00080 -0.00016
O15 0.00028 -0.00122 -0.00017
O16 0.00154 0.00049 0.00020
O17 -0.00055 0.00136 0.00058
O18 0.36980 -0.50272 -0.01904
O19 -0.00109 0.00371 0.00258
O20 0.00030 0.00080 -0.00083
O21 -0.00099 0.00015 0.00078
O22 -0.10632 0.00157 0.01920
O23 -0.00023 0.00012 0.00191
O24 -0.00179 -0.00034 0.00305
O25 -0.00523 0.00137 -0.00317
O26 -0.00069 0.00142 -0.00057
O27 0.00116 0.00034 0.00059
O28 0.00105 -0.00067 -0.00115
O29 0.00061 0.00066 -0.00116
O30 -0.00069 0.00141 -0.00139
K1 -0.00021 -0.00125 -0.00067
Zn1 -0.00120 0.00045 0.00087
Zn2 0.00298 0.00470 -0.00121
Zn3 0.00147 0.00018 0.00465
Zn4 -0.00133 -0.00251 0.00108
Zn5 0.00091 -0.00847 -0.00030
Zn6 0.00258 -0.00347 -0.00054
Cs1 -0.00282 0.00068 0.00147
Cs2 0.00421 0.00135 -0.00077
Au1 -0.00268 0.00388 -0.00015
Au2 0.00091 0.00234 -0.00386
Au3 0.00059 -0.00022 -0.00094

O18 moved by 0.00568 -0.01388 0.00001; energy -91862.327427
H1 0.00122 0.00283 -0.00059
H2 0.01427 0.01275 0.00910
H3 -0.00150 -0.00073 0.00139
H4 0.00025 -0.00064 0.00084
H5 -0.01296 -0.00941 0.00726
H6 0.00118 0.00537 -0.02047
H7 -0.00032 -0.00005 0.00080
H8 0.00498 -0.00055 -0.00225
H9 0.00216 0.00035 -0.00217
H10 -0.00570 0.00297 -0.00607
H11 -0.00071 0.00071 0.00016
H12 0.00094 -0.00001 -0.00030
N1 0.00148 -0.00003 0.00215
N2 -0.00185 -0.00188 0.00083
N3 0.00287 0.00979 0.00219
N4 0.26611 -0.38798 -0.01161
N5 -0.00108 0.00093 -0.00246
N6 -0.00065 -0.00183 -0.00261
O1 0.00128 0.00029 -0.00025
O2 -0.01406 -0.01349 -0.01296
O3 0.01730 0.00306 -0.00773
O4 -0.00068 0.00353 -0.00150
O5 0.00024 -0.00050 -0.00010
O6 -0.00267 -0.00004 0.01448
O7 0.04091 -0.16695 0.02017
O8 0.00050 -0.00542 -0.00245
O9 -0.00001 0.00074 0.00011
O10 0.00078 -0.00146 0.00105
O11 -0.00159 -0.00108 -0.00065
O12 -0.00044 0.00093 0.00013
O13 0.00040 0.00043 -0.00120
O14 0.00023 0.00139 -0.00237
O15 -0.00024 -0.00012 -0.00057
O16 0.00212 -0.00001 -0.00094
O17 -0.00172 -0.00392 0.00063
O18 -0.41534 0.55616 0.02535
O19 0.00163 -0.00234 0.00089
O20 0.00049 0.00067 -0.00134
O21 0.00078 -0.00019 0.00012
O22 0.10958 -0.00127 -0.01937
O23 -0.00067 -0.00019 -0.00013
O24 -0.00058 0.00022 0.00286
O25 0.00569 -0.00195 0.00630
O26 -0.00056 -0.00187 -0.00149
O27 -0.00250 -0.00220 0.00112
O28 -0.00229 -0.00081 0.00352
O29 0.00115 0.00180 -0.00042
O30 0.00036 -0.00248 -0.00106
K1 -0.00002 -0.00026 0.00183
Zn1 -0.00110 0.00011 0.00127
Zn2 -0.00263 -0.00410 0.00087
Zn3 -0.00235 -0.00035 -0.00255
Zn4 0.00306 0.00226 -0.00137
Zn5 -0.00340 0.00731 0.00129
Zn6 -0.00464 0.00597 0.00037
Cs1 0.00129 0.00056 -0.00076
Cs2 -0.00526 -0.00134 0.00099
Au1 0.00022 -0.00216 -0.00194
Au2 0.00283 -0.00435 0.00256
Au3 0.00121 0.00083 -0.00095

O18 moved by -0.00185 -0.00283 0.01461; energy -91862.331782
H1 0.00072 0.00104 0.00071
H2 -0.00423 -0.00626 0.00292
H3 -0.00113 -0.00052 0.00015
H4 0.00042 -0.00067 -0.00010
H5 0.00566 -0.00369 0.00408
H6 -0.00173 0.00139 -0.00222
H7 -0.00040 0.00029 0.00031
H8 -0.00051 0.00104 0.00179
H9 0.00059 -0.00022 -0.00082
H10 0.00168 -0.00191 0.00197
H11 -0.00050 0.00060 -0.00014
H12 0.00067 0.00016 -0.00041
N1 -0.00097 -0.00118 0.00140
N2 -0.00051 -0.00153 -0.00110
N3 0.00092 0.00450 0.00080
N4 -0.03244 -0.04754 0.13099
N5 -0.00020 0.00128 -0.00247
N6 0.00076 -0.00038 -0.00602
O1 0.00136 0.00010 0.00084
O2 0.00662 0.00590 0.00049
O3 -0.00952 -0.00043 0.00210
O4 -0.00041 0.00149 -0.00036
O5 0.00033 -0.00082 0.00062
O6 0.00055 0.00026 0.00187
O7 0.02309 -0.03756 -0.03644
O8 0.00076 -0.00200 -0.00136
O9 -0.00031 -0.00021 0.00101
O10 0.00060 -0.00150 0.00123
O11 -0.00055 -0.00053 -0.00092
O12 -0.00097 0.00135 0.00110
O13 0.00000 0.00008 -0.00028
O14 -0.00052 0.00032 -0.00027
O15 0.00063 0.00101 -0.00072
O16 0.00137 -0.00051 0.00040
O17 -0.00119 -0.00157 -0.00022
O18 0.05544 0.05401 -0.06784
O19 0.00098 0.00108 -0.00016
O20 0.00027 0.00023 -0.00047
O21 0.00027 -0.00032 0.00047
O22 -0.04241 0.03223 -0.03407
O23 0.00005 0.00011 -0.00024
O24 -0.00106 0.00027 0.00464
O25 -0.00162 0.00060 -0.00071
O26 -0.00057 0.00031 -0.00086
O27 -0.00091 -0.00085 0.00066
O28 -0.00047 -0.00065 -0.00042
O29 0.00057 0.00099 -0.00033
O30 -0.00019 0.00007 -0.00113
K1 -0.00003 -0.00070 0.00033
Zn1 -0.00090 0.00044 0.00012
Zn2 0.00203 0.00212 -0.00119
Zn3 -0.00095 0.00011 0.00129
Zn4 0.00083 0.00003 -0.00057
Zn5 -0.00008 -0.00243 0.00083
Zn6 -0.00079 -0.00096 0.00078
Cs1 -0.00183 0.00103 0.00119
Cs2 -0.00059 -0.00009 -0.00013
Au1 -0.00139 0.00092 -0.00107
Au2 0.00203 -0.00029 -0.00117
Au3 0.00070 -0.00007 -0.00091

O18 moved by 0.00185 0.00283 -0.01461; energy -91862.331744
H1 0.00057 0.00151 -0.00076
H2 0.00221 0.00326 -0.00462
H3 -0.00170 -0.00087 0.00249
H4 0.00037 -0.00074 0.00109
H5 -0.00271 0.00310 -0.00395
H6 0.00071 -0.00005 -0.00042
H7 -0.00047 0.00011 0.00122
H8 0.00166 0.00021 -0.00065
H9 0.00024 -0.00052 -0.00204
H10 -0.00173 0.00183 -0.00310
H11 -0.00060 0.00076 0.00016
H12 0.00096 0.00012 -0.00012
N1 -0.00030 0.00268 -0.00236
N2 -0.00217 -0.00265 0.00126
N3 0.00179 0.00193 -0.00629
N4 0.02908 0.04928 -0.12810
N5 0.00122 -0.00175 -0.00191
N6 0.00045 0.00101 -0.00124
O1 0.00187 -0.00043 -0.00105
O2 -0.00262 -0.00637 -0.00096
O3 0.00991 -0.00308 -0.00048
O4 -0.00088 0.00226 -0.00159
O5 0.00082 -0.00038 -0.00090
O6 -0.00163 0.00127 0.00190
O7 -0.02354 0.03648 0.03817
O8 0.00027 0.00107 0.00120
O9 -0.00010 -0.00132 -0.00068
O10 -0.00051 -0.00025 -0.00056
O11 0.00089 -0.00237 0.00070
O12 -0.00028 0.00135 0.00003
O13 0.00001 0.00125 -0.00204
O14 0.00043 0.00024 -0.00225
O15 -0.00063 -0.00247 0.00000
O16 0.00229 0.00100 -0.00113
O17 -0.00104 -0.00095 0.00145
O18 -0.05223 -0.05422 0.07106
O19 -0.00045 0.00035 0.00363
O20 0.00052 0.00124 -0.00170
O21 -0.00051 0.00028 0.00044
O22 0.04315 -0.03221 0.03520
O23 -0.00098 -0.00020 0.00207
O24 -0.00131 -0.00041 0.00125
O25 0.00195 -0.00116 0.00374
O26 -0.00068 -0.00072 -0.00120
O27 -0.00042 -0.00102 0.00105
O28 -0.00078 -0.00083 0.00278
O29 0.00117 0.00144 -0.00127
O30 -0.00015 -0.00110 -0.00135
K1 -0.00020 -0.00080 0.00080
Zn1 -0.00139 0.00013 0.00204
Zn2 -0.00158 -0.00141 0.00081
Zn3 0.00011 -0.00027 0.00090
Zn4 0.00085 -0.00033 0.00033
Zn5 -0.00237 0.00121 0.00018
Zn6 -0.00126 0.00331 -0.00094
Cs1 0.00035 0.00025 -0.00060
Cs2 -0.00034 0.00012 0.00033
Au1 -0.00113 0.00088 -0.00097
Au2 0.00170 -0.00172 -0.00011
Au3 0.00109 0.00065 -0.00096

O19 moved by 0.01500 -0.00001 0.00000; energy -91862.330343
H1 0.00019 0.00343 -0.00420
H2 -0.00110 0.00016 -0.00098
H3 -0.00168 -0.00084 0.00233
H4 0.00048 -0.00074 0.00086
H5 0.00286 -0.00068 -0.00083
H6 -0.00085 0.00349 -0.00166
H7 -0.00033 0.00018 0.00099
H8 -0.00387 0.00096 0.00473
H9 -0.00052 -0.00013 -0.00201
H10 0.00049 -0.00116 -0.00095
H11 0.00116 0.00018 0.00036
H12 0.00078 -0.00003 -0.00018
N1 -0.00222 0.00201 0.00047
N2 -0.00310 -0.00283 0.00208
N3 0.20751 0.04235 -0.08368
N4 0.00224 0.00204 0.00090
N5 0.00041 -0.00002 -0.00210
N6 0.00028 0.00076 -0.00169
O1 0.00142 -0.00026 -0.00092
O2 0.00792 -0.00459 0.00063
O3 0.00227 0.00541 -0.00042
O4 -0.00099 0.00209 -0.00094
O5 0.00123 -0.00088 -0.00122
O6 0.00035 -0.00294 -0.00005
O7 -0.00142 -0.00363 0.00273
O8 -0.05156 -0.00303 0.01783
O9 -0.00002 -0.00113 -0.00046
O10 0.00001 -0.00104 0.00015
O11 0.00019 -0.00290 0.00095
O12 0.00024 0.00097 -0.00046
O13 -0.00005 0.00055 -0.00206
O14 0.00031 0.00046 -0.00216
O15 0.00010 -0.00098 -0.00075
O16 0.00287 0.00090 -0.00172
O17 0.07491 0.04221 -0.11083
O18 -0.00057 0.00006 0.00192
O19 -0.27443 -0.11719 0.18333
O20 0.00075 0.00164 -0.00165
O21 -0.00004 -0.00009 0.00025
O22 -0.00106 -0.00043 0.00062
O23 0.00122 0.00002 0.00109
O24 -0.00134 -0.00034 0.00157
O25 0.00056 0.00394 0.00407
O26 0.00356 0.00070 -0.00900
O27 0.00215 -0.00050 0.00186
O28 0.01314 0.00092 0.00440
O29 0.00136 0.00173 -0.00110
O30 -0.00070 -0.00100 0.00099
K1 0.00025 -0.00102 0.00160
Zn1 -0.00211 -0.00005 0.00148
Zn2 -0.00214 -0.00212 0.00080
Zn3 0.00200 0.00051 0.00137
Zn4 -0.00162 0.00263 0.00167
Zn5 -0.00932 -0.00285 -0.01132
Zn6 0.02980 0.02954 0.00135
Cs1 -0.00251 0.00281 0.00214
Cs2 -0.00071 -0.00104 -0.00065
Au1 -0.00180 0.00167 -0.00069
Au2 0.00144 -0.00064 -0.00201
Au3 0.00158 0.00071 0.00115

O19 moved by -0.01500 0.00001 0.00000; energy -91862.330344
H1 0.00113 -0.00089 0.00423
H2 -0.00075 -0.00311 -0.00076
H3 -0.00114 -0.00055 0.00028
H4 0.00031 -0.00066 0.00012
H5 0.00015 0.00018 0.00096
H6 -0.00015 -0.00217 -0.00112
H7 -0.00053 0.00022 0.00054
H8 0.00505 0.00028 -0.00366
H9 0.00139 -0.00062 -0.00085
H10 -0.00059 0.00111 -0.00023
H11 -0.00223 0.00119 -0.00035
H12 0.00085 0.00031 -0.00035
N1 0.00093 -0.00056 -0.00132
N2 0.00044 -0.00134 -0.00194
N3 -0.20214 -0.03482 0.07154
N4 -0.00277 -0.00325 0.00213
N5 0.00059 -0.00044 -0.00231
N6 0.00093 -0.00017 -0.00560
O1 0.00180 -0.00007 0.00073
O2 -0.00398 0.00403 -0.00108
O3 -0.00174 -0.00902 0.00203
O4 -0.00031 0.00166 -0.00099
O5 -0.00008 -0.00032 0.00096
O6 -0.00147 0.00456 0.00397
O7 0.00110 0.00211 -0.00022
O8 0.05237 0.00222 -0.01652
O9 -0.00039 -0.00037 0.00081
O10 0.00009 -0.00072 0.00054
O11 0.00014 0.00002 -0.00121
O12 -0.00150 0.00173 0.00160
O13 0.00006 0.00077 -0.00023
O14 -0.00040 0.00012 -0.00035
O15 -0.00007 -0.00042 0.00001
O16 0.00078 -0.00043 0.00100
O17 -0.07539 -0.04281 0.10787
O18 0.00019 0.00331 0.00118
O19 0.27308 0.11858 -0.17126
O20 0.00004 -0.00017 -0.00051
O21 -0.00020 0.00006 0.00066
O22 0.00222 0.00030 -0.00039
O23 -0.00213 -0.00011 0.00069
O24 -0.00103 0.00021 0.00435
O25 -0.00020 -0.00453 -0.00102
O26 -0.00493 -0.00117 0.00700
O27 -0.00349 -0.00137 -0.00015
O28 -0.01473 -0.00246 -0.00215
O29 0.00039 0.00071 -0.00048
O30 0.00036 -0.00003 -0.00344
K1 -0.00049 -0.00047 -0.00048
Zn1 -0.00019 0.00061 0.00066
Zn2 0.00257 0.00280 -0.00119
Zn3 -0.00287 -0.00067 0.00079
Zn4 0.00335 -0.00290 -0.00197
Zn5 0.00703 0.00168 0.01239
Zn6 -0.03396 -0.03017 -0.00073
Cs1 0.00099 -0.00164 -0.00139
Cs2 -0.00029 0.00103 0.00089
Au1 -0.00068 0.00009 -0.00139
Au2 0.00228 -0.00137 0.00071
Au3 0.00022 -0.00011 -0.00300

O19 moved by -0.00568 0.01388 -0.00001; energy -91862.331794
H1 0.00107 0.00143 0.00087
H2 -0.00002 -0.00196 -0.00184
H3 -0.00141 -0.00070 0.00115
H4 0.00042 -0.00071 0.00044
H5 0.00271 -0.00164 -0.00062
H6 0.00074 -0.00198 -0.00206
H7 -0.00040 0.00017 0.00070
H8 0.00140 0.00057 -0.00022
H9 0.00094 -0.00070 -0.00140
H10 -0.00057 -0.00075 -0.00040
H11 -0.00095 0.00072 0.00005
H12 0.00069 0.00013 -0.00032
N1 -0.00049 0.00051 0.00022
N2 -0.00139 -0.00192 0.00015
N3 -0.04511 0.12508 0.04137
N4 -0.00104 -0.00571 0.00238
N5 0.00105 -0.00111 -0.00227
N6 0.00074 0.00030 -0.00391
O1 0.00147 0.00014 0.00009
O2 -0.00048 0.00036 0.00050
O3 0.00294 0.00804 -0.00125
O4 -0.00060 0.00210 -0.00080
O5 0.00041 -0.00061 0.00017
O6 -0.00272 0.00434 0.00480
O7 0.00065 0.00406 -0.00053
O8 0.01243 -0.03098 0.04226
O9 -0.00015 -0.00087 0.00015
O10 -0.00021 -0.00052 0.00017
O11 0.00026 -0.00138 -0.00043
O12 -0.00070 0.00128 0.00046
O13 -0.00002 0.00098 -0.00093
O14 -0.00009 0.00016 -0.00108
O15 0.00005 -0.00051 -0.00058
O16 0.00176 0.00024 -0.00035
O17 0.02109 -0.03466 -0.01034
O18 -0.00171 0.00464 0.00200
O19 -0.00384 -0.08957 -0.07009
O20 0.00038 0.00071 -0.00098
O21 -0.00041 0.00021 0.00078
O22 0.00098 0.00092 -0.00026
O23 -0.00034 0.00007 0.00052
O24 -0.00116 -0.00010 0.00323
O25 0.00279 0.00152 0.00237
O26 -0.00055 -0.00093 0.00021
O27 -0.00124 -0.00024 0.00085
O28 -0.00251 -0.00157 0.00024
O29 0.00098 0.00137 -0.00057
O30 -0.00003 -0.00132 -0.00037
K1 -0.00044 -0.00037 0.00017
Zn1 -0.00101 0.00024 0.00082
Zn2 -0.00107 -0.00160 0.00116
Zn3 -0.00136 -0.00059 -0.00097
Zn4 0.00198 0.00020 -0.00130
Zn5 -0.00271 0.00172 0.00007
Zn6 0.01535 0.02120 0.00102
Cs1 -0.00001 0.00017 0.00038
Cs2 -0.00083 -0.00019 -0.00012
Au1 -0.00051 -0.00052 -0.00146
Au2 0.00217 -0.00123 -0.00031
Au3 0.00060 0.00134 -0.00400

O19 moved by 0.00568 -0.01388 0.00001; energy -91862.331789
H1 0.00024 0.00113 -0.00087
H2 -0.00188 -0.00098 0.00011
H3 -0.00142 -0.00068 0.00145
H4 0.00038 -0.00069 0.00053
H5 0.00032 0.00115 0.00076
H6 -0.00173 0.00333 -0.00075
H7 -0.00046 0.00023 0.00083
H8 -0.00025 0.00066 0.00138
H9 -0.00008 -0.00004 -0.00144
H10 0.00045 0.00068 -0.00077
H11 -0.00014 0.00065 -0.00003
H12 0.00094 0.00015 -0.00021
N1 -0.00077 0.00096 -0.00110
N2 -0.00125 -0.00223 -0.00004
N3 0.04640 -0.11793 -0.04421
N4 0.00041 0.00449 0.00066
N5 -0.00007 0.00066 -0.00212
N6 0.00047 0.00028 -0.00340
O1 0.00175 -0.00047 -0.00028
O2 0.00445 -0.00087 -0.00097
O3 -0.00239 -0.01172 0.00285
O4 -0.00070 0.00164 -0.00113
O5 0.00074 -0.00059 -0.00043
O6 0.00157 -0.00274 -0.00086
O7 -0.00097 -0.00548 0.00299
O8 -0.01179 0.03076 -0.04220
O9 -0.00027 -0.00062 0.00020
O10 0.00032 -0.00124 0.00052
O11 0.00006 -0.00151 0.00018
O12 -0.00056 0.00143 0.00070
O13 0.00003 0.00034 -0.00136
O14 -0.00001 0.00042 -0.00142
O15 -0.00003 -0.00091 -0.00014
O16 0.00187 0.00023 -0.00035
O17 -0.02390 0.03169 0.01217
O18 0.00137 -0.00126 0.00111
O19 0.00720 0.08967 0.06985
O20 0.00041 0.00074 -0.00117
O21 0.00019 -0.00024 0.00013
O22 0.00023 -0.00104 0.00048
O23 -0.00059 -0.00017 0.00127
O24 -0.00121 -0.00002 0.00270
O25 -0.00236 -0.00211 0.00069
O26 -0.00075 0.00049 -0.00224
O27 -0.00011 -0.00164 0.00085
O28 0.00130 0.00009 0.00210
O29 0.00077 0.00107 -0.00099
O30 -0.00028 0.00029 -0.00210
K1 0.00021 -0.00112 0.00095
Zn1 -0.00129 0.00032 0.00129
Zn2 0.00149 0.00230 -0.00157
Zn3 0.00051 0.00042 0.00309
Zn4 -0.00026 -0.00049 0.00101
Zn5 0.00025 -0.00292 0.00108
Zn6 -0.01786 -0.01847 -0.00101
Cs1 -0.00152 0.00097 0.00035
Cs2 -0.00017 0.00019 0.00035
Au1 -0.00198 0.00228 -0.00060
Au2 0.00155 -0.00078 -0.00099
Au3 0.00118 -0.00075 0.00213

O19 moved by -0.00185 -0.00283 0.01461; energy -91862.328192
H1 -0.00057 -0.00055 0.00392
H2 -0.00240 -0.00178 0.00176
H3 -0.00041 -0.00032 -0.00244
H4 0.00033 -0.00045 -0.00074
H5 -0.00027 0.00101 0.00246
H6 0.00026 -0.00275 0.00043
H7 -0.00044 0.00008 0.00000
H8 0.00123 0.00032 0.00105
H9 0.00115 -0.00044 0.00069
H10 -0.00022 0.00139 0.00081
H11 -0.00199 0.00150 -0.00081
H12 0.00077 0.00020 -0.00082
N1 -0.00124 0.00310 0.00000
N2 0.00244 -0.00040 -0.00483
N3 -0.09716 -0.02072 0.32342
N4 -0.00327 -0.00282 0.00129
N5 0.00191 -0.00037 -0.00401
N6 0.00114 -0.00160 -0.00965
O1 0.00113 -0.00123 0.00226
O2 0.00201 0.00326 -0.00544
O3 -0.00251 -0.01215 -0.00118
O4 -0.00023 0.00142 -0.00005
O5 0.00002 -0.00012 0.00246
O6 -0.00206 0.00570 0.00401
O7 0.00088 0.00139 -0.00041
O8 0.00186 0.04429 0.13118
O9 -0.00035 0.00059 0.00230
O10 0.00018 -0.00076 0.00168
O11 0.00164 -0.00230 -0.00132
O12 -0.00190 0.00220 0.00325
O13 -0.00038 0.00055 0.00204
O14 -0.00107 -0.00013 0.00141
O15 0.00020 -0.00143 0.00028
O16 -0.00041 -0.00128 0.00270
O17 -0.10350 -0.03871 0.04985
O18 0.00071 0.00246 -0.00021
O19 0.21690 0.03898 -0.53248
O20 -0.00016 -0.00111 0.00120
O21 -0.00132 0.00033 0.00195
O22 0.00250 0.00031 -0.00094
O23 -0.00113 -0.00102 -0.00137
O24 -0.00143 0.00121 0.00717
O25 0.00051 -0.00308 -0.00261
O26 -0.01052 -0.00100 0.01167
O27 -0.00238 -0.00111 -0.00121
O28 -0.00365 -0.00084 -0.00459
O29 0.00069 0.00140 0.00060
O30 0.00225 0.00222 0.00045
K1 -0.00092 0.00067 -0.00263
Zn1 -0.00164 -0.00040 -0.00252
Zn2 0.00214 0.00286 -0.00125
Zn3 -0.00162 -0.00264 -0.00067
Zn4 0.00440 -0.00444 -0.00289
Zn5 -0.00221 -0.00294 0.01573
Zn6 -0.00395 -0.00367 0.00710
Cs1 0.00314 -0.00214 -0.00273
Cs2 -0.00140 -0.00094 0.00069
Au1 -0.00089 0.00045 -0.00135
Au2 0.00167 -0.00054 0.00048
Au3 0.00154 -0.00175 0.00282

O19 moved by 0.00185 0.00283 -0.01461; energy -91862.327856
H1 0.00189 0.00316 -0.00407
H2 0.00057 -0.00115 -0.00356
H3 -0.00244 -0.00108 0.00514
H4 0.00046 -0.00096 0.00174
H5 0.00332 -0.00154 -0.00238
H6 -0.00127 0.00415 -0.00320
H7 -0.00042 0.00032 0.00155
H8 -0.00010 0.00092 0.00013
H9 -0.00032 -0.00029 -0.00358
H10 0.00013 -0.00147 -0.00202
H11 0.00093 -0.00016 0.00085
H12 0.00086 0.00008 0.00030
N1 -0.00004 -0.00166 -0.00090
N2 -0.00518 -0.00379 0.00506
N3 0.12135 0.02917 -0.37829
N4 0.00280 0.00176 0.00174
N5 -0.00095 -0.00008 -0.00033
N6 0.00006 0.00223 0.00249
O1 0.00209 0.00091 -0.00249
O2 0.00193 -0.00389 0.00511
O3 0.00311 0.00875 0.00273
O4 -0.00108 0.00233 -0.00191
O5 0.00114 -0.00108 -0.00278
O6 0.00092 -0.00413 -0.00012
O7 -0.00125 -0.00305 0.00295
O8 -0.00022 -0.04738 -0.13677
O9 -0.00006 -0.00212 -0.00200
O10 -0.00008 -0.00101 -0.00102
O11 -0.00134 -0.00058 0.00112
O12 0.00067 0.00048 -0.00217
O13 0.00041 0.00077 -0.00441
O14 0.00100 0.00071 -0.00397
O15 -0.00018 0.00003 -0.00101
O16 0.00410 0.00178 -0.00348
O17 0.10495 0.03702 -0.05027
O18 -0.00106 0.00083 0.00336
O19 -0.24134 -0.03780 0.59226
O20 0.00096 0.00260 -0.00340
O21 0.00112 -0.00037 -0.00108
O22 -0.00138 -0.00047 0.00120
O23 0.00023 0.00094 0.00321
O24 -0.00094 -0.00137 -0.00134
O25 -0.00015 0.00255 0.00573
O26 0.00912 0.00055 -0.01364
O27 0.00106 -0.00076 0.00295
O28 0.00261 -0.00065 0.00706
O29 0.00106 0.00105 -0.00221
O30 -0.00256 -0.00328 -0.00290
K1 0.00071 -0.00220 0.00382
Zn1 -0.00065 0.00098 0.00472
Zn2 -0.00175 -0.00222 0.00090
Zn3 0.00078 0.00250 0.00284
Zn4 -0.00273 0.00422 0.00266
Zn5 -0.00016 0.00181 -0.01493
Zn6 0.00097 0.00538 -0.00719
Cs1 -0.00480 0.00337 0.00355
Cs2 0.00044 0.00097 -0.00049
Au1 -0.00160 0.00132 -0.00072
Au2 0.00206 -0.00148 -0.00179
Au3 0.00022 0.00236 -0.00479

O20 moved by 0.01500 -0.00001 0.00000; energy -91862.331140
H1 0.00070 0.00138 -0.00002
H2 -0.00089 -0.00145 -0.00077
H3 -0.00143 -0.00076 0.00153
H4 0.00048 0.00035 0.00030
H5 0.00147 -0.00029 0.00016
H6 -0.00042 0.00067 -0.00111
H7 -0.00117 -0.00036 0.00025
H8 0.00056 0.00062 0.00072
H9 0.00033 -0.00037 -0.00127
H10 -0.00007 -0.00005 -0.00045
H11 -0.00072 0.00075 0.00000
H12 0.00096 0.00016 -0.00027
N1 0.00104 0.00202 -0.00192
N2 0.15276 -0.03733 -0.03030
N3 0.00064 0.00293 -0.00222
N4 -0.00083 -0.00082 0.00164
N5 0.00219 -0.00280 -0.00149
N6 0.00389 0.00298 -0.00287
O1 0.00168 -0.00003 -0.00024
O2 0.00184 -0.00022 -0.00040
O3 0.00033 -0.00172 0.00028
O4 -0.00092 0.00121 -0.00092
O5 0.01072 -0.00093 -0.00607
O6 -0.00015 0.00094 0.00172
O7 -0.00003 -0.00055 0.00109
O8 0.00066 -0.00047 -0.00023
O9 -0.00036 -0.00137 0.00047
O10 0.00073 0.00291 0.00120
O11 0.00021 -0.00224 0.00029
O12 -0.01345 -0.08451 0.00463
O13 0.00039 0.00199 -0.00149
O14 -0.00005 -0.00130 0.00057
O15 -0.00007 -0.00196 0.00128
O16 -0.02086 0.06410 -0.04211
O17 -0.00078 -0.00100 0.00028
O18 -0.00002 0.00164 0.00145
O19 0.00063 0.00083 0.00122
O20 -0.16789 0.05165 0.11119
O21 -0.00077 0.00028 0.00057
O22 0.00087 0.00002 -0.00018
O23 -0.00178 -0.00027 0.00185
O24 0.00276 -0.00291 0.00323
O25 0.00014 -0.00040 0.00129
O26 -0.00029 -0.00084 -0.00184
O27 -0.00096 -0.00083 0.00022
O28 -0.00064 -0.00087 0.00091
O29 0.00050 0.00005 -0.00124
O30 -0.00193 -0.00021 -0.00142
K1 -0.00205 -0.00062 -0.00040
Zn1 0.03268 0.00727 -0.04058
Zn2 0.00031 0.00012 0.00040
Zn3 -0.00011 0.00066 -0.00020
Zn4 -0.00016 -0.00017 0.00263
Zn5 -0.00088 -0.00046 0.00079
Zn6 -0.00126 0.00126 0.00061
Cs1 -0.00083 0.00005 -0.00011
Cs2 0.00030 0.00093 -0.00056
Au1 -0.00127 0.00099 -0.00104
Au2 0.00193 -0.00106 -0.00044
Au3 0.00134 0.00041 -0.00061

O20 moved by -0.01500 0.00001 0.00000; energy -91862.331125
H1 0.00060 0.00117 0.00000
H2 -0.00097 -0.00148 -0.00098
H3 -0.00141 -0.00063 0.00110
H4 0.00032 -0.00177 0.00068
H5 0.00155 -0.00022 -0.00003
H6 -0.00058 0.00070 -0.00167
H7 0.00031 0.00075 0.00129
H8 0.00061 0.00062 0.00042
H9 0.00052 -0.00038 -0.00159
H10 -0.00003 -0.00001 -0.00073
H11 -0.00038 0.00061 0.00002
H12 0.00067 0.00010 -0.00025
N1 -0.00228 -0.00048 0.00103
N2 -0.15627 0.03559 0.02941
N3 0.00208 0.00357 -0.00322
N4 0.00029 -0.00034 0.00140
N5 -0.00128 0.00228 -0.00286
N6 -0.00290 -0.00240 -0.00446
O1 0.00154 -0.00030 0.00003
O2 0.00206 -0.00032 -0.00004
O3 0.00026 -0.00181 0.00131
O4 -0.00038 0.00256 -0.00103
O5 -0.00937 -0.00030 0.00570
O6 -0.00096 0.00060 0.00214
O7 -0.00030 -0.00101 0.00142
O8 0.00035 -0.00050 0.00004
O9 -0.00005 -0.00010 -0.00012
O10 -0.00059 -0.00460 -0.00051
O11 0.00012 -0.00068 -0.00055
O12 0.01137 0.08599 -0.00371
O13 -0.00034 -0.00062 -0.00084
O14 -0.00009 0.00191 -0.00310
O15 0.00012 0.00050 -0.00193
O16 0.02541 -0.06360 0.04173
O17 -0.00147 -0.00154 0.00093
O18 -0.00034 0.00171 0.00167
O19 -0.00007 0.00058 0.00224
O20 0.16919 -0.05221 -0.11005
O21 0.00059 -0.00027 0.00034
O22 0.00029 -0.00015 0.00041
O23 0.00083 0.00017 -0.00004
O24 -0.00526 0.00288 0.00266
O25 0.00024 -0.00017 0.00177
O26 -0.00096 0.00041 -0.00022
O27 -0.00037 -0.00105 0.00148
O28 -0.00061 -0.00060 0.00145
O29 0.00127 0.00241 -0.00038
O30 0.00165 -0.00084 -0.00105
K1 0.00185 -0.00086 0.00153
Zn1 -0.03477 -0.00603 0.04050
Zn2 0.00010 0.00057 -0.00076
Zn3 -0.00072 -0.00083 0.00240
Zn4 0.00186 -0.00010 -0.00285
Zn5 -0.00157 -0.00072 0.00024
Zn6 -0.00081 0.00111 -0.00075
Cs1 -0.00074 0.00106 0.00089
Cs2 -0.00124 -0.00093 0.00067
Au1 -0.00122 0.00078 -0.00103
Au2 0.00180 -0.00096 -0.00085
Au3 0.00046 0.00019 -0.00124

O20 moved by -0.00568 0.01388 -0.00001; energy -91862.328425
H1 0.00065 -0.00007 0.00144
H2 -0.00086 -0.00150 -0.00054
H3 -0.00215 -0.00113 0.00078
H4 0.00066 -0.00336 0.00005
H5 0.00106 -0.00011 0.00019
H6 -0.00051 0.00061 -0.00076
H7 -0.00135 0.00017 0.00115
H8 0.00038 0.00066 0.00094
H9 0.00046 -0.00046 -0.00022
H10 0.00016 -0.00002 -0.00036
H11 -0.00046 0.00042 -0.00007
H12 0.00245 -0.00146 -0.00017
N1 0.00054 0.00625 0.00020
N2 -0.08534 0.31685 -0.04364
N3 -0.00015 0.00277 -0.00087
N4 -0.00014 -0.00049 0.00149
N5 -0.00067 -0.01013 0.00008
N6 0.00168 0.00032 -0.01075
O1 0.00193 0.00009 0.00025
O2 0.00218 -0.00051 -0.00127
O3 0.00100 -0.00142 0.00065
O4 -0.00147 0.00419 -0.00096
O5 0.00008 -0.00360 -0.00075
O6 -0.00082 0.00077 0.00122
O7 -0.00031 -0.00088 0.00084
O8 0.00075 -0.00034 -0.00077
O9 -0.00415 0.00084 0.00050
O10 0.00204 0.00646 0.00197
O11 -0.00001 -0.00409 -0.00283
O12 -0.05967 0.14617 0.00785
O13 0.00259 0.00589 -0.00224
O14 0.00002 -0.00026 0.00034
O15 0.00064 -0.00260 0.00064
O16 0.04641 0.04227 -0.06787
O17 -0.00030 -0.00086 -0.00039
O18 -0.00013 0.00180 0.00116
O19 0.00097 0.00098 0.00035
O20 0.11018 -0.51909 0.09135
O21 0.00040 0.00275 0.00073
O22 0.00027 0.00004 -0.00019
O23 -0.00166 -0.00098 -0.00020
O24 -0.00532 0.00322 0.00602
O25 -0.00034 -0.00003 0.00026
O26 -0.00056 -0.00021 -0.00113
O27 -0.00005 -0.00128 -0.00051
O28 -0.00082 0.00054 0.00025
O29 0.00340 0.00751 -0.00859
O30 -0.00095 -0.00476 -0.00902
K1 0.00406 0.00074 0.00062
Zn1 -0.01485 0.00869 0.01939
Zn2 -0.00070 0.00087 0.00301
Zn3 0.00141 -0.00215 0.00428
Zn4 0.00075 0.00055 0.00035
Zn5 -0.00160 -0.00002 0.00362
Zn6 -0.00111 0.00007 0.00031
Cs1 -0.00197 -0.00550 0.00233
Cs2 -0.00027 0.00308 0.00239
Au1 -0.00135 0.00048 -0.00102
Au2 0.00193 -0.00131 -0.00050
Au3 0.00098 0.00256 -0.00141

O20 moved by 0.00568 -0.01388 0.00001; energy -91862.328161
H1 0.00065 0.00263 -0.00149
H2 -0.00100 -0.00144 -0.00122
H3 -0.00067 -0.00026 0.00188
H4 0.00013 0.00200 0.00097
H5 0.00196 -0.00041 -0.00008
H6 -0.00048 0.00076 -0.00204
H7 0.00050 0.00025 0.00040
H8 0.00079 0.00058 0.00018
H9 0.00039 -0.00028 -0.00266
H10 -0.00027 -0.00005 -0.00083
H11 -0.00064 0.00094 0.00010
H12 -0.00085 0.00175 -0.00035
N1 -0.00182 -0.00494 -0.00105
N2 0.08558 -0.36582 0.05870
N3 0.00290 0.00373 -0.00464
N4 -0.00038 -0.00066 0.00154
N5 0.00159 0.00976 -0.00448
N6 -0.00060 0.00038 0.00354
O1 0.00130 -0.00040 -0.00048
O2 0.00171 -0.00002 0.00087
O3 -0.00041 -0.00211 0.00096
O4 0.00018 -0.00046 -0.00101
O5 0.00081 0.00243 0.00061
O6 -0.00029 0.00076 0.00266
O7 -0.00003 -0.00069 0.00169
O8 0.00026 -0.00062 0.00060
O9 0.00367 -0.00234 -0.00019
O10 -0.00188 -0.00831 -0.00129
O11 0.00032 0.00128 0.00263
O12 0.06102 -0.15086 -0.00664
O13 -0.00259 -0.00462 -0.00008
O14 -0.00012 0.00085 -0.00289
O15 -0.00064 0.00126 -0.00144
O16 -0.04377 -0.04225 0.06840
O17 -0.00195 -0.00169 0.00163
O18 -0.00023 0.00155 0.00197
O19 -0.00043 0.00042 0.00315
O20 -0.11312 0.57266 -0.11034
O21 -0.00059 -0.00279 0.00017
O22 0.00089 -0.00018 0.00043
O23 0.00076 0.00091 0.00199
O24 0.00287 -0.00338 -0.00018
O25 0.00072 -0.00057 0.00284
O26 -0.00070 -0.00019 -0.00091
O27 -0.00129 -0.00060 0.00225
O28 -0.00044 -0.00201 0.00214
O29 -0.00162 -0.00504 0.00699
O30 0.00074 0.00375 0.00690
K1 -0.00435 -0.00230 0.00052
Zn1 0.01226 -0.00783 -0.01714
Zn2 0.00112 -0.00016 -0.00343
Zn3 -0.00229 0.00206 -0.00211
Zn4 0.00098 -0.00085 -0.00068
Zn5 -0.00084 -0.00117 -0.00269
Zn6 -0.00097 0.00231 -0.00049
Cs1 0.00044 0.00677 -0.00163
Cs2 -0.00074 -0.00304 -0.00200
Au1 -0.00114 0.00130 -0.00104
Au2 0.00181 -0.00071 -0.00077
Au3 0.00080 -0.00203 -0.00044

O20 moved by -0.00185 -0.00283 0.01461; energy -91862.329690
H1 0.00066 0.00211 -0.00138
H2 -0.00127 -0.00173 -0.00159
H3 -0.00126 -0.00041 0.00293
H4 0.00018 -0.00009 0.00105
H5 0.00170 -0.00041 -0.00050
H6 -0.00058 0.00087 -0.00273
H7 0.00004 0.00080 0.00171
H8 0.00179 0.00071 -0.00050
H9 0.00045 -0.00028 -0.00326
H10 -0.00030 -0.00014 -0.00140
H11 -0.00073 0.00073 0.00008
H12 -0.00006 0.00135 -0.00014
N1 -0.00260 0.00044 -0.00140
N2 -0.04825 -0.12676 0.18851
N3 0.00280 0.00317 -0.00651
N4 0.00071 -0.00007 0.00136
N5 0.00170 0.00431 -0.00353
N6 -0.00187 0.00044 0.00705
O1 0.00191 0.00048 -0.00097
O2 0.00129 0.00023 0.00207
O3 0.00009 -0.00221 0.00311
O4 -0.00008 0.00103 -0.00121
O5 -0.00702 0.00036 0.00449
O6 -0.00034 0.00055 0.00317
O7 -0.00038 -0.00135 0.00213
O8 0.00063 0.00012 0.00165
O9 0.00167 -0.00172 -0.00149
O10 -0.00051 -0.00407 -0.00127
O11 0.00070 -0.00171 0.00090
O12 0.01160 0.01361 -0.04723
O13 -0.00158 -0.00194 -0.00156
O14 -0.00002 0.00229 -0.00546
O15 0.00040 -0.00139 0.00034
O16 -0.03192 -0.13502 0.06843
O17 -0.00165 -0.00158 0.00226
O18 -0.00047 0.00182 0.00228
O19 -0.00050 0.00049 0.00433
O20 0.11776 0.25735 -0.30467
O21 -0.00082 -0.00132 -0.00012
O22 0.00005 -0.00042 0.00111
O23 0.00116 -0.00001 0.00287
O24 0.00236 -0.00324 -0.00172
O25 0.00033 -0.00189 0.00418
O26 -0.00082 0.00041 0.00023
O27 -0.00146 -0.00104 0.00323
O28 -0.00111 -0.00089 0.00357
O29 -0.00125 -0.00094 0.00352
O30 0.00589 0.00380 0.02168
K1 -0.00056 -0.00144 0.00210
Zn1 -0.04389 -0.01356 0.05559
Zn2 0.00118 0.00100 -0.00360
Zn3 -0.00338 0.00323 -0.00051
Zn4 0.00162 -0.00069 -0.00291
Zn5 0.00019 -0.00080 -0.00571
Zn6 -0.00126 0.00137 -0.00252
Cs1 -0.00041 0.00500 -0.00029
Cs2 -0.00257 0.00154 0.01057
Au1 -0.00104 0.00094 -0.00118
Au2 0.00189 -0.00075 -0.00127
Au3 -0.00080 -0.00271 0.00008

O20 moved by 0.00185 0.00283 -0.01461; energy -91862.329732
H1 0.00064 0.00043 0.00136
H2 -0.00059 -0.00121 -0.00017
H3 -0.00158 -0.00098 -0.00029
H4 0.00063 -0.00135 -0.00008
H5 0.00131 -0.00010 0.00062
H6 -0.00041 0.00050 -0.00005
H7 -0.00091 -0.00039 -0.00017
H8 -0.00063 0.00052 0.00163
H9 0.00041 -0.00046 0.00041
H10 0.00020 0.00008 0.00022
H11 -0.00036 0.00063 -0.00006
H12 0.00168 -0.00109 -0.00037
N1 0.00127 0.00101 0.00055
N2 0.04605 0.11194 -0.18517
N3 -0.00006 0.00334 0.00105
N4 -0.00124 -0.00109 0.00167
N5 -0.00073 -0.00484 -0.00085
N6 0.00313 0.00020 -0.01446
O1 0.00131 -0.00082 0.00075
O2 0.00262 -0.00078 -0.00251
O3 0.00050 -0.00132 -0.00151
O4 -0.00123 0.00274 -0.00073
O5 0.00828 -0.00156 -0.00488
O6 -0.00078 0.00099 0.00070
O7 0.00005 -0.00022 0.00039
O8 0.00039 -0.00109 -0.00183
O9 -0.00210 0.00023 0.00186
O10 0.00063 0.00236 0.00199
O11 -0.00037 -0.00118 -0.00117
O12 -0.01332 -0.00940 0.04807
O13 0.00161 0.00329 -0.00079
O14 -0.00008 -0.00177 0.00301
O15 -0.00036 -0.00002 -0.00107
O16 0.03392 0.13041 -0.06756
O17 -0.00060 -0.00097 -0.00105
O18 0.00011 0.00152 0.00084
O19 0.00104 0.00091 -0.00086
O20 -0.12001 -0.24357 0.30341
O21 0.00060 0.00133 0.00104
O22 0.00111 0.00029 -0.00088
O23 -0.00206 -0.00008 -0.00107
O24 -0.00479 0.00314 0.00767
O25 0.00006 0.00135 -0.00112
O26 -0.00043 -0.00083 -0.00228
O27 0.00014 -0.00083 -0.00152
O28 -0.00014 -0.00057 -0.00121
O29 0.00307 0.00338 -0.00518
O30 -0.00637 -0.00492 -0.02473
K1 0.00039 -0.00005 -0.00095
Zn1 0.04627 0.01580 -0.05862
Zn2 -0.00078 -0.00031 0.00320
Zn3 0.00256 -0.00342 0.00268
Zn4 0.00009 0.00041 0.00264
Zn5 -0.00268 -0.00039 0.00675
Zn6 -0.00081 0.00100 0.00236
Cs1 -0.00119 -0.00382 0.00105
Cs2 0.00153 -0.00126 -0.00989
Au1 -0.00145 0.00084 -0.00089
Au2 0.00183 -0.00127 -0.00003
Au3 0.00262 0.00334 -0.00195

O21 moved by 0.01500 -0.00001 0.00000; energy -91862.326177
H1 0.00005 0.00099 0.00114
H2 -0.00092 -0.00152 -0.00106
H3 -0.00355 -0.00177 0.01902
H4 -0.00284 -0.00136 -0.00159
H5 0.00185 -0.00026 0.00042
H6 -0.00046 0.00069 -0.00095
H7 -0.00306 0.00313 0.00383
H8 -0.00019 0.00052 0.00070
H9 0.00038 -0.00029 -0.00088
H10 -0.00029 0.00007 -0.00042
H11 0.00053 0.00030 0.00031
H12 0.00093 -0.00069 -0.00579
N1 -0.00191 0.00564 -0.00154
N2 -0.00403 -0.00301 0.00322
N3 0.00280 0.00496 -0.00119
N4 -0.00132 0.00041 0.00134
N5 0.61366 -0.05553 -0.06093
N6 -0.00329 -0.00919 -0.00332
O1 0.00477 0.00083 -0.01124
O2 0.00241 -0.00035 -0.00036
O3 -0.00045 -0.00172 -0.00070
O4 0.00179 0.00238 0.00358
O5 0.00133 -0.00332 -0.00304
O6 0.00047 0.00031 0.00155
O7 -0.00012 -0.00111 0.00092
O8 -0.00089 -0.00135 -0.00138
O9 0.00807 0.00470 0.00213
O10 0.09911 -0.09375 0.00321
O11 0.00162 -0.00506 -0.00085
O12 0.00067 0.00139 0.00010
O13 0.12835 0.06831 -0.04127
O14 0.00327 0.00319 -0.00393
O15 -0.00054 -0.00290 0.00080
O16 0.00405 0.00193 -0.00110
O17 -0.00246 -0.00192 0.00045
O18 0.00041 0.00095 0.00190
O19 0.00035 0.00041 0.00041
O20 -0.00029 0.00101 -0.00185
O21 -0.84414 0.07657 0.09044
O22 0.00133 -0.00031 0.00027
O23 0.00028 -0.00096 0.00009
O24 -0.00101 0.00240 0.00499
O25 0.00036 0.00007 0.00147
O26 -0.00113 -0.00046 -0.00184
O27 -0.00115 -0.00076 0.00010
O28 0.00014 -0.00058 0.00001
O29 -0.00259 0.00369 0.00366
O30 0.00034 0.00129 -0.00141
K1 0.00289 0.00488 -0.00081
Zn1 0.00367 -0.00081 0.00278
Zn2 0.00138 0.00046 -0.00039
Zn3 -0.00111 -0.00201 -0.00020
Zn4 0.00055 0.00019 0.00155
Zn5 -0.00123 -0.00104 0.00139
Zn6 -0.00068 0.00120 0.00168
Cs1 -0.00603 -0.00011 -0.00350
Cs2 0.00040 -0.00198 0.00086
Au1 -0.00336 0.00313 -0.00015
Au2 0.00136 0.00038 -0.00178
Au3 -0.00060 -0.00224 -0.00090

O21 moved by -0.01500 0.00001 0.00000; energy -91862.326610
H1 0.00124 0.00156 -0.00116
H2 -0.00094 -0.00142 -0.00070
H3 0.00068 0.00038 -0.01597
H4 0.00361 -0.00004 0.00256
H5 0.00117 -0.00026 -0.00030
H6 -0.00053 0.00069 -0.00182
H7 0.00215 -0.00266 -0.00223
H8 0.00135 0.00072 0.00043
H9 0.00047 -0.00044 -0.00198
H10 0.00019 -0.00013 -0.00076
H11 -0.00161 0.00106 -0.00028
H12 0.00064 0.00097 0.00517
N1 0.00062 -0.00412 0.00067
N2 0.00131 -0.00121 -0.00301
N3 0.00000 0.00161 -0.00420
N4 0.00077 -0.00156 0.00169
N5 -0.53487 0.04484 0.04723
N6 0.00443 0.00969 -0.00394
O1 -0.00148 -0.00113 0.01075
O2 0.00150 -0.00018 -0.00008
O3 0.00103 -0.00181 0.00227
O4 -0.00307 0.00137 -0.00551
O5 -0.00017 0.00206 0.00270
O6 -0.00156 0.00122 0.00231
O7 -0.00022 -0.00046 0.00159
O8 0.00185 0.00034 0.00114
O9 -0.00858 -0.00619 -0.00181
O10 -0.09581 0.08898 -0.00261
O11 -0.00127 0.00215 0.00061
O12 -0.00190 0.00131 0.00102
O13 -0.12314 -0.06448 0.03723
O14 -0.00332 -0.00260 0.00140
O15 0.00056 0.00147 -0.00152
O16 -0.00036 -0.00142 0.00036
O17 0.00017 -0.00066 0.00076
O18 -0.00076 0.00238 0.00122
O19 0.00020 0.00099 0.00301
O20 0.00107 0.00049 -0.00033
O21 0.75802 -0.06589 -0.07862
O22 -0.00016 0.00017 -0.00004
O23 -0.00119 0.00085 0.00170
O24 -0.00134 -0.00251 0.00091
O25 0.00003 -0.00064 0.00161
O26 -0.00013 0.00003 -0.00022
O27 -0.00020 -0.00111 0.00160
O28 -0.00138 -0.00088 0.00234
O29 0.00429 -0.00117 -0.00510
O30 -0.00067 -0.00230 -0.00107
K1 -0.00313 -0.00625 0.00193
Zn1 -0.00590 0.00133 -0.00060
Zn2 -0.00094 0.00024 -0.00002
Zn3 0.00025 0.00182 0.00234
Zn4 0.00114 -0.00046 -0.00178
Zn5 -0.00122 -0.00014 -0.00035
Zn6 -0.00140 0.00116 -0.00180
Cs1 0.00442 0.00127 0.00418
Cs2 -0.00142 0.00188 -0.00054
Au1 0.00083 -0.00132 -0.00190
Au2 0.00236 -0.00239 0.00048
Au3 0.00237 0.00278 -0.00097

O21 moved by -0.00568 0.01388 -0.00001; energy -91862.329820
H1 0.00102 0.00161 -0.00073
H2 -0.00091 -0.00132 -0.00069
H3 -0.00074 -0.00027 0.00082
H4 0.00181 -0.00018 0.00126
H5 0.00136 -0.00025 0.00007
H6 -0.00051 0.00060 -0.00140
H7 0.00155 -0.00250 -0.00218
H8 0.00083 0.00066 0.00061
H9 0.00046 -0.00041 -0.00163
H10 0.00001 -0.00012 -0.00052
H11 -0.00098 0.00066 0.00029
H12 0.00053 0.00139 0.00190
N1 0.00063 -0.00349 -0.00008
N2 0.00041 -0.00577 0.00007
N3 0.00028 0.00193 -0.00387
N4 -0.00002 -0.00169 0.00174
N5 -0.25092 0.19710 0.00986
N6 0.00230 0.00428 -0.00506
O1 0.00109 -0.00024 0.00024
O2 0.00182 -0.00025 -0.00034
O3 0.00046 -0.00192 0.00090
O4 -0.00163 0.00123 -0.00285
O5 -0.00052 0.00224 0.00197
O6 -0.00084 0.00079 0.00200
O7 -0.00005 -0.00023 0.00132
O8 0.00157 -0.00009 0.00097
O9 -0.00231 -0.00280 -0.00031
O10 -0.14771 0.05448 0.00204
O11 -0.00132 0.00149 0.00063
O12 -0.00226 0.00277 0.00093
O13 0.03912 -0.04058 -0.00507
O14 -0.00209 -0.00049 0.00040
O15 -0.00012 0.00133 -0.00096
O16 0.00146 0.00060 -0.00053
O17 -0.00018 -0.00079 0.00077
O18 -0.00046 0.00209 0.00117
O19 0.00017 0.00101 0.00259
O20 0.00091 0.00352 -0.00146
O21 0.35829 -0.22299 -0.00516
O22 0.00057 0.00018 -0.00012
O23 -0.00129 0.00093 0.00151
O24 -0.00121 -0.00110 0.00250
O25 0.00027 -0.00030 0.00151
O26 -0.00056 0.00020 -0.00101
O27 -0.00056 -0.00095 0.00122
O28 -0.00099 -0.00109 0.00153
O29 0.00193 -0.00055 -0.00077
O30 0.00007 -0.00067 -0.00091
K1 0.00101 0.00341 0.00091
Zn1 -0.00373 -0.00123 -0.00242
Zn2 -0.00005 0.00036 -0.00027
Zn3 -0.00032 0.00071 0.00141
Zn4 0.00137 -0.00059 -0.00126
Zn5 -0.00139 -0.00062 0.00011
Zn6 -0.00103 0.00153 -0.00040
Cs1 0.00148 0.00253 0.00170
Cs2 -0.00031 0.00428 -0.00292
Au1 -0.00092 0.00076 -0.00106
Au2 0.00212 -0.00158 -0.00008
Au3 0.00104 0.00044 -0.00089

O21 moved by 0.00568 -0.01388 0.00001; energy -91862.329774
H1 0.00029 0.00095 0.00068
H2 -0.00095 -0.00162 -0.00107
H3 -0.00204 -0.00112 0.00156
H4 -0.00099 -0.00122 -0.00024
H5 0.00166 -0.00026 0.00005
H6 -0.00048 0.00077 -0.00139
H7 -0.00241 0.00294 0.00377
H8 0.00034 0.00058 0.00052
H9 0.00039 -0.00033 -0.00124
H10 -0.00012 0.00006 -0.00065
H11 -0.00014 0.00071 -0.00027
H12 0.00107 -0.00108 -0.00242
N1 -0.00187 0.00493 -0.00083
N2 -0.00305 0.00158 0.00006
N3 0.00247 0.00457 -0.00161
N4 -0.00052 0.00052 0.00129
N5 0.26770 -0.19747 -0.01579
N6 -0.00114 -0.00367 -0.00214
O1 0.00209 -0.00010 -0.00028
O2 0.00208 -0.00029 -0.00009
O3 0.00013 -0.00161 0.00070
O4 0.00032 0.00251 0.00086
O5 0.00165 -0.00345 -0.00231
O6 -0.00028 0.00075 0.00187
O7 -0.00028 -0.00133 0.00120
O8 -0.00055 -0.00088 -0.00115
O9 0.00191 0.00127 0.00063
O10 0.15409 -0.05794 -0.00132
O11 0.00163 -0.00434 -0.00085
O12 0.00098 -0.00006 0.00020
O13 -0.04074 0.04151 0.00311
O14 0.00204 0.00106 -0.00293
O15 0.00013 -0.00274 0.00024
O16 0.00218 -0.00012 -0.00020
O17 -0.00207 -0.00175 0.00045
O18 0.00010 0.00126 0.00196
O19 0.00037 0.00039 0.00089
O20 -0.00012 -0.00204 -0.00070
O21 -0.37893 0.22426 0.00718
O22 0.00059 -0.00031 0.00035
O23 0.00035 -0.00101 0.00032
O24 -0.00115 0.00094 0.00335
O25 0.00012 -0.00027 0.00157
O26 -0.00068 -0.00063 -0.00105
O27 -0.00078 -0.00092 0.00050
O28 -0.00026 -0.00039 0.00085
O29 -0.00018 0.00300 -0.00077
O30 -0.00041 -0.00039 -0.00156
K1 -0.00122 -0.00412 0.00024
Zn1 0.00148 0.00176 0.00456
Zn2 0.00046 0.00031 -0.00014
Zn3 -0.00054 -0.00086 0.00075
Zn4 0.00032 0.00031 0.00103
Zn5 -0.00106 -0.00056 0.00089
Zn6 -0.00105 0.00085 0.00024
Cs1 -0.00301 -0.00140 -0.00093
Cs2 -0.00073 -0.00428 0.00322
Au1 -0.00155 0.00098 -0.00101
Au2 0.00162 -0.00045 -0.00120
Au3 0.00077 0.00018 -0.00098

O21 moved by -0.00185 -0.00283 0.01461; energy -91862.331528
H1 0.00111 0.00142 -0.00079
H2 -0.00111 -0.00158 -0.00100
H3 0.00022 -0.00077 -0.00323
H4 -0.00010 -0.00089 0.00079
H5 0.00138 -0.00026 -0.00028
H6 -0.00048 0.00072 -0.00191
H7 -0.00063 0.00062 0.00135
H8 0.00135 0.00070 0.00021
H9 0.00041 -0.00029 -0.00206
H10 0.00010 0.00004 -0.00095
H11 -0.00052 0.00101 -0.00049
H12 -0.00036 -0.00015 -0.00194
N1 -0.00009 -0.00095 0.00004
N2 -0.00094 -0.00105 -0.00018
N3 -0.00001 0.00143 -0.00484
N4 0.00016 -0.00071 0.00162
N5 -0.10881 -0.03945 0.14559
N6 0.00056 0.00015 -0.00280
O1 0.00060 -0.00045 0.00240
O2 0.00180 -0.00058 0.00055
O3 0.00048 -0.00197 0.00230
O4 0.00034 0.00218 0.00027
O5 0.00033 -0.00083 -0.00064
O6 -0.00060 0.00103 0.00246
O7 -0.00024 -0.00085 0.00160
O8 0.00192 0.00056 0.00154
O9 -0.00024 -0.00040 -0.00023
O10 0.01953 0.00344 -0.04335
O11 -0.00049 -0.00003 -0.00004
O12 -0.00062 0.00109 0.00040
O13 -0.07577 -0.01706 -0.02537
O14 -0.00012 0.00049 -0.00179
O15 0.00040 -0.00026 -0.00084
O16 0.00114 -0.00054 -0.00101
O17 0.00024 -0.00050 0.00115
O18 -0.00040 0.00202 0.00162
O19 0.00007 0.00097 0.00339
O20 0.00055 0.00046 -0.00135
O21 0.16846 0.05820 -0.08730
O22 0.00010 -0.00004 0.00025
O23 -0.00082 0.00021 0.00172
O24 -0.00100 -0.00037 0.00244
O25 0.00020 -0.00021 0.00254
O26 -0.00068 -0.00044 -0.00013
O27 -0.00076 -0.00076 0.00171
O28 -0.00132 -0.00073 0.00231
O29 0.00001 0.00287 0.00287
O30 -0.00011 -0.00055 -0.00078
K1 -0.00189 -0.00304 0.00279
Zn1 -0.00095 -0.00131 0.00116
Zn2 0.00036 0.00048 -0.00232
Zn3 -0.00076 -0.00053 0.00040
Zn4 0.00073 -0.00006 -0.00046
Zn5 -0.00141 -0.00055 -0.00068
Zn6 -0.00094 0.00120 -0.00183
Cs1 -0.00012 -0.00001 0.00144
Cs2 -0.00234 -0.00377 0.00557
Au1 -0.00079 0.00027 -0.00159
Au2 0.00171 -0.00048 -0.00137
Au3 0.00115 0.00085 -0.00096

O21 moved by 0.00185 0.00283 -0.01461; energy -91862.331531
H1 0.00020 0.00113 0.00075
H2 -0.00075 -0.00136 -0.00076
H3 -0.00305 -0.00061 0.00572
H4 0.00091 -0.00052 0.00021
H5 0.00163 -0.00025 0.00039
H6 -0.00051 0.00066 -0.00089
H7 -0.00020 -0.00025 0.00014
H8 -0.00017 0.00054 0.00092
H9 0.00044 -0.00046 -0.00081
H10 -0.00020 -0.00011 -0.00023
H11 -0.00059 0.00036 0.00051
H12 0.00202 0.00042 0.00144
N1 -0.00119 0.00236 -0.00089
N2 -0.00174 -0.00312 0.00035
N3 0.00273 0.00504 -0.00066
N4 -0.00068 -0.00045 0.00142
N5 0.10803 0.03918 -0.14811
N6 0.00068 0.00053 -0.00448
O1 0.00259 0.00012 -0.00251
O2 0.00210 0.00004 -0.00097
O3 0.00012 -0.00157 -0.00068
O4 -0.00166 0.00157 -0.00225
O5 0.00082 -0.00033 0.00041
O6 -0.00052 0.00052 0.00142
O7 -0.00009 -0.00072 0.00092
O8 -0.00086 -0.00151 -0.00166
O9 -0.00021 -0.00114 0.00056
O10 -0.02048 -0.00473 0.04386
O11 0.00079 -0.00280 -0.00020
O12 -0.00063 0.00160 0.00072
O13 0.07649 0.01854 0.02434
O14 -0.00001 0.00006 -0.00071
O15 -0.00036 -0.00113 0.00010
O16 0.00252 0.00101 0.00027
O17 -0.00246 -0.00203 0.00008
O18 0.00003 0.00133 0.00150
O19 0.00046 0.00044 0.00013
O20 0.00026 0.00102 -0.00082
O21 -0.16645 -0.05865 0.08497
O22 0.00104 -0.00010 -0.00002
O23 -0.00010 -0.00030 0.00008
O24 -0.00137 0.00021 0.00344
O25 0.00018 -0.00037 0.00054
O26 -0.00057 0.00002 -0.00190
O27 -0.00056 -0.00112 0.00002
O28 0.00005 -0.00073 0.00007
O29 0.00179 -0.00049 -0.00459
O30 -0.00023 -0.00052 -0.00168
K1 0.00165 0.00145 -0.00160
Zn1 -0.00141 0.00189 0.00095
Zn2 0.00004 0.00021 0.00192
Zn3 -0.00007 0.00038 0.00174
Zn4 0.00097 -0.00023 0.00017
Zn5 -0.00106 -0.00063 0.00167
Zn6 -0.00113 0.00117 0.00164
Cs1 -0.00142 0.00120 -0.00064
Cs2 0.00119 0.00350 -0.00505
Au1 -0.00168 0.00148 -0.00048
Au2 0.00202 -0.00155 0.00007
Au3 0.00066 -0.00023 -0.00092

O22 moved by 0.01500 -0.00001 0.00000; energy -91862.327149
H1 0.00012 -0.00098 0.00182
H2 0.00841 0.00527 0.00312
H3 -0.00173 -0.00091 0.00210
H4 0.00072 -0.00069 0.00080
H5 -0.01137 -0.00171 0.00580
H6 0.00160 -0.00410 0.01284
H7 -0.00034 0.00008 0.00113
H8 0.00139 -0.00268 -0.00131
H9 -0.00127 -0.00158 -0.00101
H10 -0.00704 0.01086 -0.01364
H11 -0.00059 0.00087 0.00027
H12 0.00065 0.00006 -0.00045
N1 -0.00156 -0.00229 -0.00195
N2 -0.00260 -0.00150 0.00091
N3 0.00759 0.00747 -0.00402
N4 0.47775 0.06051 -0.07598
N5 -0.00079 -0.00014 -0.00225
N6 -0.00090 0.00002 0.00057
O1 0.00180 -0.00118 -0.00092
O2 -0.00388 -0.00091 -0.00231
O3 0.01108 -0.00129 -0.00338
O4 -0.00140 0.00189 -0.00058
O5 0.00120 -0.00033 -0.00093
O6 -0.00182 0.00229 -0.00804
O7 0.06037 0.09704 -0.03521
O8 -0.00088 -0.00297 -0.00129
O9 -0.00022 -0.00049 -0.00072
O10 0.00047 -0.00112 0.00033
O11 0.00042 -0.00010 -0.00060
O12 0.00022 0.00088 0.00015
O13 0.00028 0.00091 -0.00173
O14 0.00063 0.00121 -0.00398
O15 0.00176 0.00086 0.00034
O16 0.00246 0.00026 -0.00089
O17 -0.00415 -0.00362 0.00049
O18 0.14728 -0.05236 -0.03299
O19 -0.00135 0.00044 0.00345
O20 0.00068 0.00051 -0.00163
O21 0.00064 0.00028 0.00012
O22 -0.68849 -0.10670 0.14014
O23 0.00067 0.00076 0.00254
O24 -0.00104 -0.00062 -0.00030
O25 0.00788 -0.01055 0.01557
O26 -0.00010 -0.00012 -0.00138
O27 0.00271 -0.00056 0.00059
O28 0.00272 0.00443 0.00222
O29 0.00204 0.00152 -0.00024
O30 -0.00045 -0.00242 0.00024
K1 0.00032 -0.00061 0.00022
Zn1 -0.00208 0.00017 0.00124
Zn2 -0.00632 -0.00240 0.00021
Zn3 0.00466 0.00126 -0.00059
Zn4 -0.00115 -0.00207 0.00142
Zn5 -0.00289 0.00365 0.00102
Zn6 -0.00569 0.00263 -0.00073
Cs1 0.00217 -0.00176 0.00089
Cs2 -0.00261 0.00054 -0.00059
Au1 -0.00198 0.00265 0.00011
Au2 0.00237 -0.00186 0.00002
Au3 0.00163 0.00131 -0.00102

O22 moved by -0.01500 0.00001 0.00000; energy -91862.326763
H1 0.00119 0.00355 -0.00185
H2 -0.01053 -0.00826 -0.00488
H3 -0.00109 -0.00048 0.00052
H4 0.00007 -0.00071 0.00017
H5 0.01470 0.00129 -0.00581
H6 -0.00262 0.00552 -0.01582
H7 -0.00052 0.00032 0.00039
H8 -0.00018 0.00396 0.00246
H9 0.00214 0.00085 -0.00185
H10 0.00705 -0.01083 0.01231
H11 -0.00051 0.00049 -0.00025
H12 0.00098 0.00022 -0.00009
N1 0.00028 0.00377 0.00111
N2 -0.00006 -0.00265 -0.00077
N3 -0.00493 -0.00105 -0.00141
N4 -0.54475 -0.07773 0.09534
N5 0.00176 -0.00031 -0.00213
N6 0.00214 0.00060 -0.00792
O1 0.00142 0.00087 0.00073
O2 0.00790 0.00035 0.00185
O3 -0.01074 -0.00226 0.00508
O4 0.00010 0.00187 -0.00136
O5 -0.00005 -0.00087 0.00067
O6 0.00071 -0.00078 0.01209
O7 -0.06186 -0.10101 0.03877
O8 0.00191 0.00203 0.00111
O9 -0.00020 -0.00102 0.00108
O10 -0.00036 -0.00064 0.00036
O11 -0.00010 -0.00279 0.00035
O12 -0.00148 0.00182 0.00098
O13 -0.00025 0.00041 -0.00057
O14 -0.00075 -0.00066 0.00152
O15 -0.00173 -0.00228 -0.00109
O16 0.00119 0.00020 0.00018
O17 0.00195 0.00109 0.00072
O18 -0.15422 0.05766 0.03796
O19 0.00192 0.00097 -0.00001
O20 0.00010 0.00095 -0.00052
O21 -0.00085 -0.00031 0.00078
O22 0.76344 0.12299 -0.15895
O23 -0.00159 -0.00086 -0.00077
O24 -0.00133 0.00050 0.00627
O25 -0.00745 0.00980 -0.01222
O26 -0.00117 -0.00029 -0.00066
O27 -0.00406 -0.00133 0.00113
O28 -0.00399 -0.00587 0.00013
O29 -0.00030 0.00092 -0.00132
O30 0.00012 0.00136 -0.00270
K1 -0.00056 -0.00090 0.00091
Zn1 -0.00021 0.00041 0.00089
Zn2 0.00675 0.00313 -0.00065
Zn3 -0.00552 -0.00143 0.00271
Zn4 0.00287 0.00181 -0.00171
Zn5 0.00043 -0.00480 0.00000
Zn6 0.00368 -0.00031 0.00057
Cs1 -0.00376 0.00302 -0.00018
Cs2 0.00190 -0.00050 0.00070
Au1 -0.00051 -0.00089 -0.00220
Au2 0.00137 -0.00018 -0.00131
Au3 0.00017 -0.00073 -0.00085

O22 moved by -0.00568 0.01388 -0.00001; energy -91862.330759
H1 0.00043 0.00076 0.00011
H2 -0.00262 -0.00571 -0.00408
H3 -0.00136 -0.00066 0.00141
H4 0.00036 -0.00080 0.00050
H5 0.00978 0.00186 -0.00419
H6 0.00022 0.00005 0.00248
H7 -0.00046 0.00031 0.00077
H8 -0.00105 0.00041 0.00081
H9 -0.00022 -0.00062 -0.00140
H10 0.00567 0.00021 0.00457
H11 -0.00051 0.00068 -0.00004
H12 0.00076 0.00028 -0.00012
N1 -0.00035 0.00098 -0.00178
N2 -0.00127 -0.00241 0.00007
N3 -0.00107 -0.00026 -0.00370
N4 -0.12686 0.16026 0.00853
N5 0.00138 -0.00046 -0.00218
N6 0.00122 0.00130 -0.00383
O1 0.00171 -0.00011 -0.00004
O2 0.00286 0.00360 0.00356
O3 -0.00647 -0.00273 0.00436
O4 -0.00042 0.00128 -0.00110
O5 0.00052 -0.00064 -0.00019
O6 -0.00026 0.00062 -0.00058
O7 0.08826 0.00847 -0.02077
O8 0.00120 0.00111 0.00105
O9 -0.00025 -0.00147 0.00003
O10 -0.00033 -0.00074 0.00000
O11 0.00049 -0.00134 0.00010
O12 -0.00072 0.00157 0.00065
O13 -0.00042 0.00066 -0.00134
O14 -0.00016 -0.00025 -0.00088
O15 -0.00025 -0.00110 -0.00034
O16 0.00186 0.00064 -0.00035
O17 -0.00009 0.00086 0.00064
O18 -0.13203 -0.00632 0.03124
O19 0.00054 0.00165 0.00159
O20 0.00037 0.00095 -0.00118
O21 -0.00061 0.00003 0.00060
O22 0.17022 -0.16611 -0.01212
O23 -0.00055 0.00007 0.00179
O24 -0.00135 -0.00022 0.00296
O25 -0.00623 0.00339 -0.00698
O26 -0.00078 0.00034 -0.00075
O27 -0.00083 -0.00044 0.00062
O28 0.00008 -0.00061 0.00083
O29 0.00046 0.00094 -0.00155
O30 -0.00025 0.00097 -0.00204
K1 -0.00024 -0.00097 0.00022
Zn1 -0.00097 0.00022 0.00143
Zn2 0.00312 0.00293 -0.00039
Zn3 -0.00136 -0.00039 0.00359
Zn4 0.00069 -0.00074 0.00041
Zn5 -0.00005 -0.00495 0.00034
Zn6 0.00014 -0.00064 -0.00045
Cs1 -0.00243 0.00155 0.00030
Cs2 0.00017 0.00028 0.00054
Au1 -0.00160 0.00161 -0.00089
Au2 0.00134 0.00000 -0.00189
Au3 0.00059 -0.00016 -0.00094

O22 moved by 0.00568 -0.01388 0.00001; energy -91862.330771
H1 0.00087 0.00178 -0.00014
H2 0.00080 0.00287 0.00237
H3 -0.00147 -0.00073 0.00124
H4 0.00044 -0.00060 0.00049
H5 -0.00672 -0.00237 0.00428
H6 -0.00120 0.00125 -0.00504
H7 -0.00041 0.00009 0.00077
H8 0.00224 0.00084 0.00033
H9 0.00105 -0.00013 -0.00146
H10 -0.00589 -0.00023 -0.00581
H11 -0.00059 0.00068 0.00006
H12 0.00087 0.00000 -0.00041
N1 -0.00095 0.00047 0.00088
N2 -0.00143 -0.00174 0.00009
N3 0.00388 0.00680 -0.00179
N4 0.12790 -0.16167 -0.00578
N5 -0.00041 0.00001 -0.00220
N6 -0.00002 -0.00070 -0.00338
O1 0.00152 -0.00023 -0.00017
O2 0.00098 -0.00412 -0.00398
O3 0.00702 -0.00079 -0.00273
O4 -0.00089 0.00247 -0.00084
O5 0.00063 -0.00055 -0.00009
O6 -0.00085 0.00094 0.00430
O7 -0.08909 -0.00938 0.02323
O8 -0.00020 -0.00210 -0.00124
O9 -0.00016 -0.00004 0.00030
O10 0.00044 -0.00102 0.00068
O11 -0.00015 -0.00154 -0.00034
O12 -0.00052 0.00112 0.00047
O13 0.00045 0.00067 -0.00098
O14 0.00008 0.00084 -0.00168
O15 0.00030 -0.00030 -0.00037
O16 0.00180 -0.00016 -0.00038
O17 -0.00218 -0.00344 0.00058
O18 0.12824 0.00897 -0.02737
O19 -0.00002 -0.00024 0.00191
O20 0.00043 0.00050 -0.00099
O21 0.00040 -0.00006 0.00029
O22 -0.16667 0.16620 0.01167
O23 -0.00035 -0.00017 0.00003
O24 -0.00102 0.00008 0.00291
O25 0.00680 -0.00412 0.01036
O26 -0.00048 -0.00075 -0.00130
O27 -0.00046 -0.00144 0.00109
O28 -0.00135 -0.00084 0.00153
O29 0.00130 0.00150 -0.00002
O30 -0.00009 -0.00204 -0.00042
K1 0.00002 -0.00053 0.00091
Zn1 -0.00134 0.00035 0.00072
Zn2 -0.00277 -0.00224 -0.00002
Zn3 0.00059 0.00025 -0.00146
Zn4 0.00097 0.00044 -0.00065
Zn5 -0.00243 0.00381 0.00068
Zn6 -0.00223 0.00297 0.00029
Cs1 0.00084 -0.00031 0.00035
Cs2 -0.00120 -0.00026 -0.00028
Au1 -0.00091 0.00019 -0.00117
Au2 0.00240 -0.00203 0.00060
Au3 0.00121 0.00076 -0.00094

O22 moved by -0.00185 -0.00283 0.01461; energy -91862.331165
H1 0.00114 0.00235 -0.00009
H2 -0.00270 -0.00371 -0.00104
H3 -0.00127 -0.00059 0.00032
H4 0.00071 -0.00036 -0.00043
H5 0.00298 -0.00057 -0.00176
H6 0.00039 0.00211 -0.00733
H7 -0.00062 0.00020 0.00039
H8 -0.00012 0.00124 0.00189
H9 0.00124 0.00010 -0.00138
H10 -0.00447 -0.00089 0.00192
H11 -0.00053 0.00061 -0.00016
H12 0.00079 0.00005 -0.00053
N1 -0.00098 0.00251 0.00116
N2 0.00035 -0.00182 -0.00162
N3 -0.00053 0.00290 -0.00063
N4 -0.16479 -0.07518 0.16549
N5 0.00032 0.00000 -0.00216
N6 0.00251 0.00112 -0.00875
O1 0.00135 -0.00009 0.00059
O2 0.00298 0.00209 0.00017
O3 -0.00068 -0.00120 0.00096
O4 -0.00080 0.00167 0.00031
O5 0.00063 -0.00067 0.00079
O6 -0.00099 0.00068 0.00531
O7 -0.06493 -0.05013 -0.01779
O8 0.00069 -0.00031 -0.00070
O9 -0.00069 -0.00115 0.00154
O10 0.00024 -0.00088 0.00078
O11 0.00015 -0.00205 -0.00031
O12 -0.00148 0.00170 0.00135
O13 0.00027 0.00051 -0.00027
O14 -0.00127 -0.00103 0.00218
O15 -0.00103 -0.00153 -0.00114
O16 0.00073 -0.00063 0.00072
O17 -0.00053 -0.00110 -0.00044
O18 -0.02949 0.02391 -0.03375
O19 0.00103 0.00037 0.00039
O20 0.00006 0.00030 -0.00009
O21 -0.00001 -0.00026 0.00061
O22 0.26000 0.10458 -0.11497
O23 -0.00070 -0.00048 -0.00106
O24 -0.00183 0.00055 0.00676
O25 0.00590 -0.00393 0.00577
O26 -0.00062 -0.00028 -0.00090
O27 -0.00052 -0.00129 0.00129
O28 -0.00160 -0.00236 -0.00022
O29 0.00101 0.00120 0.00043
O30 -0.00029 -0.00103 0.00014
K1 -0.00065 -0.00105 0.00033
Zn1 -0.00110 0.00052 -0.00047
Zn2 -0.00078 -0.00053 -0.00101
Zn3 0.00012 0.00037 -0.00178
Zn4 0.00099 0.00047 -0.00155
Zn5 -0.00122 0.00068 0.00071
Zn6 0.00002 0.00114 0.00053
Cs1 -0.00126 0.00144 0.00127
Cs2 0.00015 -0.00047 0.00147
Au1 -0.00079 0.00025 -0.00178
Au2 0.00149 -0.00058 -0.00054
Au3 0.00100 0.00053 -0.00093

O22 moved by 0.00185 0.00283 -0.01461; energy -91862.331153
H1 0.00016 0.00021 0.00005
H2 0.00090 0.00083 -0.00068
H3 -0.00157 -0.00080 0.00234
H4 0.00008 -0.00104 0.00143
H5 -0.00008 0.00005 0.00192
H6 -0.00134 -0.00077 0.00461
H7 -0.00024 0.00020 0.00115
H8 0.00130 -0.00001 -0.00078
H9 -0.00040 -0.00086 -0.00150
H10 0.00437 0.00071 -0.00293
H11 -0.00057 0.00075 0.00019
H12 0.00084 0.00023 0.00000
N1 -0.00027 -0.00106 -0.00208
N2 -0.00305 -0.00235 0.00180
N3 0.00329 0.00361 -0.00488
N4 0.15814 0.07264 -0.16387
N5 0.00067 -0.00046 -0.00223
N6 -0.00134 -0.00054 0.00158
O1 0.00188 -0.00025 -0.00081
O2 0.00088 -0.00263 -0.00063
O3 0.00137 -0.00233 0.00060
O4 -0.00051 0.00209 -0.00226
O5 0.00052 -0.00052 -0.00109
O6 -0.00013 0.00089 -0.00151
O7 0.06375 0.04810 0.01899
O8 0.00032 -0.00067 0.00054
O9 0.00029 -0.00035 -0.00122
O10 -0.00014 -0.00088 -0.00011
O11 0.00017 -0.00082 0.00008
O12 0.00024 0.00099 -0.00023
O13 -0.00026 0.00081 -0.00206
O14 0.00120 0.00163 -0.00477
O15 0.00105 0.00011 0.00043
O16 0.00295 0.00113 -0.00146
O17 -0.00174 -0.00145 0.00166
O18 0.02990 -0.02055 0.03606
O19 -0.00050 0.00103 0.00311
O20 0.00074 0.00118 -0.00209
O21 -0.00021 0.00023 0.00029
O22 -0.25284 -0.10287 0.11864
O23 -0.00022 0.00040 0.00290
O24 -0.00053 -0.00069 -0.00093
O25 -0.00537 0.00326 -0.00262
O26 -0.00063 -0.00014 -0.00116
O27 -0.00079 -0.00058 0.00043
O28 0.00036 0.00091 0.00261
O29 0.00075 0.00125 -0.00202
O30 -0.00005 -0.00003 -0.00261
K1 0.00043 -0.00044 0.00082
Zn1 -0.00121 0.00004 0.00264
Zn2 0.00115 0.00118 0.00064
Zn3 -0.00093 -0.00053 0.00395
Zn4 0.00068 -0.00077 0.00132
Zn5 -0.00125 -0.00184 0.00031
Zn6 -0.00212 0.00126 -0.00070
Cs1 -0.00035 -0.00017 -0.00062
Cs2 -0.00107 0.00048 -0.00128
Au1 -0.00171 0.00154 -0.00028
Au2 0.00223 -0.00145 -0.00073
Au3 0.00080 0.00007 -0.00095

O23 moved by 0.01500 -0.00001 0.00000; energy -91862.329592
H1 0.00534 0.01025 -0.01158
H2 -0.00129 -0.00195 -0.00112
H3 -0.00175 -0.00078 0.00246
H4 0.00039 -0.00069 0.00103
H5 0.00256 0.00026 -0.00008
H6 -0.00044 0.00084 -0.00199
H7 -0.00059 0.00000 0.00135
H8 0.00278 -0.00111 0.00054
H9 0.00614 -0.00342 0.01133
H10 -0.00113 0.00053 -0.00050
H11 -0.00067 0.00082 0.00037
H12 0.00083 0.00031 -0.00003
N1 0.31539 -0.03255 -0.20835
N2 0.00752 -0.00186 -0.00656
N3 -0.00448 -0.00117 -0.00552
N4 -0.00216 -0.00250 0.00140
N5 -0.00076 -0.00124 -0.00209
N6 -0.00008 -0.00030 -0.00185
O1 0.00191 -0.00016 -0.00095
O2 0.00146 0.00151 -0.00074
O3 0.00002 -0.00429 -0.00023
O4 -0.00068 0.00180 -0.00186
O5 0.00043 -0.00014 -0.00253
O6 -0.00087 0.00058 0.00183
O7 0.00123 0.00094 0.00160
O8 0.00357 0.00116 0.00282
O9 0.00005 -0.00029 -0.00005
O10 0.00028 -0.00064 0.00017
O11 0.03774 -0.07147 -0.06972
O12 -0.00627 0.00387 0.00165
O13 0.00106 0.00142 -0.00189
O14 0.00097 0.00101 -0.00213
O15 0.01231 0.03810 -0.08044
O16 0.00052 -0.00046 0.00682
O17 0.00337 0.00167 0.00082
O18 0.00035 0.00211 0.00225
O19 0.00194 0.00152 0.00142
O20 -0.00090 -0.00109 0.00004
O21 0.00064 -0.00060 0.00006
O22 0.00169 0.00027 0.00009
O23 -0.37621 0.06419 0.35501
O24 -0.00096 -0.00019 0.00172
O25 0.00168 -0.00080 -0.00011
O26 -0.00063 -0.00014 -0.00147
O27 -0.00331 0.00019 -0.01077
O28 -0.00279 -0.00610 0.00776
O29 0.00091 0.00116 -0.00208
O30 0.00007 -0.00024 -0.00250
K1 -0.00341 -0.00059 0.00479
Zn1 -0.00042 -0.00009 0.00309
Zn2 -0.00012 0.00228 0.00302
Zn3 -0.00111 -0.00023 0.00258
Zn4 0.00239 -0.00080 0.00229
Zn5 -0.00461 -0.00251 0.00509
Zn6 -0.00253 0.00250 -0.00100
Cs1 -0.00054 -0.00172 -0.00162
Cs2 0.00164 0.00115 -0.00186
Au1 -0.00141 0.00106 -0.00089
Au2 0.00210 -0.00136 0.00007
Au3 0.00078 -0.00005 -0.00094

O23 moved by -0.01500 0.00001 0.00000; energy -91862.329687
H1 -0.00397 -0.00771 0.01145
H2 -0.00057 -0.00098 -0.00063
H3 -0.00108 -0.00061 0.00019
H4 0.00040 -0.00071 -0.00004
H5 0.00045 -0.00075 0.00022
H6 -0.00054 0.00053 -0.00077
H7 -0.00027 0.00040 0.00019
H8 -0.00163 0.00232 0.00060
H9 -0.00558 0.00271 -0.01388
H10 0.00103 -0.00060 -0.00067
H11 -0.00043 0.00054 -0.00034
H12 0.00080 -0.00003 -0.00050
N1 -0.29973 0.03112 0.18265
N2 -0.01025 -0.00234 0.00674
N3 0.00721 0.00768 0.00005
N4 0.00167 0.00145 0.00161
N5 0.00172 0.00079 -0.00229
N6 0.00129 0.00092 -0.00540
O1 0.00132 -0.00017 0.00074
O2 0.00245 -0.00207 0.00031
O3 0.00059 0.00075 0.00182
O4 -0.00062 0.00195 -0.00009
O5 0.00073 -0.00105 0.00223
O6 -0.00024 0.00096 0.00203
O7 -0.00154 -0.00255 0.00091
O8 -0.00256 -0.00214 -0.00300
O9 -0.00046 -0.00123 0.00038
O10 -0.00017 -0.00113 0.00051
O11 -0.03719 0.06676 0.06719
O12 0.00503 -0.00118 -0.00053
O13 -0.00103 -0.00010 -0.00044
O14 -0.00106 -0.00043 -0.00040
O15 -0.01289 -0.03902 0.07813
O16 0.00313 0.00095 -0.00764
O17 -0.00566 -0.00423 0.00040
O18 -0.00071 0.00120 0.00088
O19 -0.00142 -0.00012 0.00208
O20 0.00171 0.00259 -0.00222
O21 -0.00084 0.00056 0.00083
O22 -0.00057 -0.00044 0.00016
O23 0.35896 -0.06008 -0.32445
O24 -0.00141 0.00005 0.00417
O25 -0.00130 0.00023 0.00317
O26 -0.00062 -0.00028 -0.00060
O27 0.00213 -0.00208 0.01231
O28 0.00151 0.00464 -0.00536
O29 0.00084 0.00128 0.00049
O30 -0.00041 -0.00080 0.00001
K1 0.00316 -0.00092 -0.00364
Zn1 -0.00189 0.00065 -0.00091
Zn2 0.00052 -0.00158 -0.00341
Zn3 0.00027 0.00007 -0.00042
Zn4 -0.00068 0.00051 -0.00251
Zn5 0.00215 0.00133 -0.00409
Zn6 0.00047 -0.00012 0.00086
Cs1 -0.00102 0.00292 0.00236
Cs2 -0.00266 -0.00107 0.00202
Au1 -0.00109 0.00072 -0.00117
Au2 0.00164 -0.00066 -0.00136
Au3 0.00102 0.00064 -0.00093

O23 moved by -0.00568 0.01388 -0.00001; energy -91862.330461
H1 -0.00009 -0.00751 0.00853
H2 -0.00108 -0.00187 -0.00093
H3 -0.00124 -0.00064 0.00078
H4 0.00032 -0.00076 0.00030
H5 0.00048 -0.00168 -0.00107
H6 -0.00065 0.00092 -0.00147
H7 -0.00042 0.00017 0.00070
H8 -0.00223 0.00002 0.00212
H9 -0.00416 0.00341 -0.01113
H10 0.00030 -0.00012 -0.00075
H11 -0.00041 0.00049 -0.00023
H12 0.00087 0.00003 -0.00039
N1 -0.14698 0.18822 0.08492
N2 -0.00442 -0.00051 0.00286
N3 0.00428 0.00577 -0.00020
N4 -0.00097 -0.00094 0.00169
N5 0.00225 -0.00121 -0.00210
N6 0.00071 0.00017 -0.00385
O1 0.00145 -0.00008 0.00035
O2 0.00299 -0.00049 -0.00108
O3 -0.00058 0.00201 0.00333
O4 -0.00062 0.00207 -0.00073
O5 0.00077 -0.00086 0.00059
O6 -0.00032 0.00072 0.00212
O7 0.00116 -0.00072 0.00142
O8 -0.00160 -0.00103 -0.00218
O9 -0.00048 -0.00053 0.00007
O10 -0.00056 0.00013 0.00009
O11 -0.08892 0.03996 0.09563
O12 0.00172 -0.00031 0.00019
O13 -0.00028 0.00088 -0.00070
O14 -0.00035 0.00024 -0.00125
O15 0.04759 -0.03198 -0.04175
O16 0.00231 -0.00007 -0.00292
O17 -0.00298 -0.00286 0.00038
O18 0.00015 0.00188 0.00158
O19 -0.00031 0.00053 0.00098
O20 0.00070 0.00042 -0.00170
O21 -0.00121 0.00083 0.00085
O22 0.00090 0.00022 -0.00011
O23 0.19309 -0.19969 -0.13446
O24 -0.00113 -0.00003 0.00325
O25 -0.00046 -0.00024 0.00212
O26 -0.00078 -0.00013 -0.00133
O27 0.00085 -0.00385 0.00669
O28 -0.00143 0.00670 -0.00430
O29 0.00081 0.00127 -0.00026
O30 -0.00035 -0.00079 -0.00095
K1 0.00120 0.00104 -0.00212
Zn1 -0.00129 0.00034 0.00074
Zn2 0.00079 0.00002 -0.00212
Zn3 -0.00024 -0.00005 0.00052
Zn4 -0.00003 0.00056 -0.00080
Zn5 0.00068 0.00127 -0.00103
Zn6 0.00150 -0.00141 0.00202
Cs1 -0.00219 -0.00031 0.00002
Cs2 -0.00075 0.00037 -0.00034
Au1 -0.00120 0.00075 -0.00117
Au2 0.00189 -0.00118 -0.00049
Au3 0.00096 0.00044 -0.00093

O23 moved by 0.00568 -0.01388 0.00001; energy -91862.330444
H1 0.00144 0.00991 -0.00851
H2 -0.00078 -0.00106 -0.00082
H3 -0.00158 -0.00074 0.00185
H4 0.00047 -0.00064 0.00068
H5 0.00252 0.00115 0.00118
H6 -0.00035 0.00045 -0.00131
H7 -0.00044 0.00023 0.00083
H8 0.00340 0.00121 -0.00099
H9 0.00480 -0.00374 0.00825
H10 -0.00039 0.00004 -0.00043
H11 -0.00069 0.00087 0.00024
H12 0.00076 0.00025 -0.00015
N1 0.14864 -0.18611 -0.08994
N2 0.00166 -0.00367 -0.00268
N3 -0.00151 0.00074 -0.00526
N4 0.00045 -0.00021 0.00135
N5 -0.00132 0.00081 -0.00229
N6 0.00051 0.00046 -0.00343
O1 0.00177 -0.00025 -0.00055
O2 0.00093 -0.00006 0.00063
O3 0.00117 -0.00549 -0.00170
O4 -0.00068 0.00169 -0.00120
O5 0.00038 -0.00034 -0.00084
O6 -0.00079 0.00082 0.00175
O7 -0.00149 -0.00087 0.00109
O8 0.00259 0.00005 0.00198
O9 0.00005 -0.00100 0.00027
O10 0.00069 -0.00192 0.00061
O11 0.09244 -0.04395 -0.09966
O12 -0.00293 0.00299 0.00094
O13 0.00030 0.00042 -0.00161
O14 0.00024 0.00032 -0.00126
O15 -0.04796 0.03007 0.04190
O16 0.00136 0.00055 0.00217
O17 0.00071 0.00029 0.00085
O18 -0.00051 0.00147 0.00153
O19 0.00084 0.00086 0.00251
O20 0.00011 0.00107 -0.00046
O21 0.00102 -0.00087 0.00004
O22 0.00025 -0.00036 0.00034
O23 -0.19956 0.20017 0.14353
O24 -0.00124 -0.00011 0.00266
O25 0.00082 -0.00031 0.00098
O26 -0.00047 -0.00029 -0.00072
O27 -0.00209 0.00183 -0.00489
O28 0.00022 -0.00816 0.00660
O29 0.00094 0.00117 -0.00130
O30 0.00001 -0.00026 -0.00150
K1 -0.00138 -0.00259 0.00321
Zn1 -0.00101 0.00024 0.00137
Zn2 -0.00038 0.00063 0.00168
Zn3 -0.00059 -0.00010 0.00160
Zn4 0.00170 -0.00084 0.00051
Zn5 -0.00311 -0.00237 0.00197
Zn6 -0.00356 0.00376 -0.00217
Cs1 0.00063 0.00149 0.00074
Cs2 -0.00041 -0.00008 0.00044
Au1 -0.00129 0.00102 -0.00089
Au2 0.00184 -0.00085 -0.00080
Au3 0.00084 0.00016 -0.00094

O23 moved by -0.00185 -0.00283 0.01461; energy -91862.328448
H1 -0.00456 -0.00632 0.01649
H2 -0.00047 -0.00123 -0.00023
H3 -0.00082 -0.00050 -0.00117
H4 0.00052 -0.00058 -0.00089
H5 -0.00016 -0.00254 0.00031
H6 -0.00164 0.00026 -0.00098
H7 -0.00034 0.00034 -0.00034
H8 -0.00035 0.00392 0.00074
H9 0.00467 0.00002 -0.01861
H10 0.00085 -0.00060 -0.00002
H11 -0.00055 0.00040 -0.00073
H12 0.00104 -0.00013 -0.00059
N1 -0.20008 -0.02223 0.35044
N2 -0.00616 -0.00151 0.00009
N3 0.00620 0.00794 0.00386
N4 0.00059 -0.00332 0.00296
N5 0.00188 0.00213 -0.00253
N6 0.00179 0.00082 -0.00913
O1 0.00111 0.00002 0.00175
O2 0.00159 -0.00272 -0.00012
O3 0.00006 0.00402 0.00177
O4 -0.00063 0.00185 0.00092
O5 0.00047 -0.00120 0.00512
O6 0.00106 0.00154 0.00280
O7 0.00261 0.00179 -0.00028
O8 -0.00311 -0.00229 -0.00480
O9 -0.00038 -0.00137 0.00156
O10 0.00007 -0.00175 0.00124
O11 -0.05356 0.06486 0.00665
O12 0.00255 0.00049 0.00219
O13 -0.00163 -0.00085 0.00045
O14 -0.00181 -0.00115 0.00148
O15 -0.09504 -0.05541 0.10506
O16 0.00226 0.00005 -0.00031
O17 -0.00473 -0.00384 -0.00059
O18 -0.00060 0.00251 0.00042
O19 0.00024 0.00025 -0.00037
O20 0.00151 0.00037 0.00077
O21 -0.00083 0.00023 0.00123
O22 0.00190 0.00138 -0.00130
O23 0.34531 0.01820 -0.48782
O24 -0.00157 0.00054 0.00673
O25 -0.00269 0.00040 0.00291
O26 0.00008 -0.00089 0.00026
O27 -0.00512 -0.00300 0.04077
O28 0.00271 0.00086 -0.00869
O29 0.00005 0.00155 0.00238
O30 -0.00135 -0.00115 0.00164
K1 0.00388 -0.00213 -0.00561
Zn1 -0.00073 0.00159 -0.00478
Zn2 0.00323 -0.00620 -0.00580
Zn3 0.00026 0.00029 -0.00202
Zn4 -0.00481 0.00195 -0.00777
Zn5 0.00760 0.00318 -0.00224
Zn6 -0.00096 -0.00044 0.00121
Cs1 -0.00124 0.00158 0.00230
Cs2 -0.00195 -0.00273 0.00561
Au1 -0.00070 0.00021 -0.00156
Au2 0.00157 -0.00031 -0.00183
Au3 0.00097 0.00086 -0.00099

O23 moved by 0.00185 0.00283 -0.01461; energy -91862.328231
H1 0.00588 0.00885 -0.01647
H2 -0.00139 -0.00171 -0.00152
H3 -0.00202 -0.00089 0.00380
H4 0.00027 -0.00083 0.00187
H5 0.00319 0.00205 -0.00016
H6 0.00064 0.00111 -0.00179
H7 -0.00053 0.00006 0.00189
H8 0.00150 -0.00267 0.00040
H9 -0.00327 -0.00082 0.01549
H10 -0.00095 0.00052 -0.00115
H11 -0.00055 0.00096 0.00076
H12 0.00059 0.00041 0.00007
N1 0.23155 0.01988 -0.38421
N2 0.00365 -0.00254 -0.00008
N3 -0.00346 -0.00144 -0.00932
N4 -0.00113 0.00217 0.00007
N5 -0.00085 -0.00260 -0.00185
N6 -0.00060 -0.00025 0.00187
O1 0.00212 -0.00035 -0.00196
O2 0.00231 0.00216 -0.00031
O3 0.00053 -0.00754 -0.00022
O4 -0.00067 0.00191 -0.00286
O5 0.00068 0.00000 -0.00539
O6 -0.00216 0.00000 0.00108
O7 -0.00297 -0.00337 0.00280
O8 0.00411 0.00131 0.00460
O9 -0.00002 -0.00012 -0.00121
O10 0.00001 0.00001 -0.00056
O11 0.05450 -0.06855 -0.00600
O12 -0.00387 0.00221 -0.00103
O13 0.00165 0.00217 -0.00276
O14 0.00174 0.00173 -0.00401
O15 0.09975 0.05591 -0.10954
O16 0.00135 0.00039 -0.00029
O17 0.00247 0.00129 0.00180
O18 0.00023 0.00082 0.00270
O19 0.00030 0.00115 0.00384
O20 -0.00075 0.00103 -0.00291
O21 0.00058 -0.00026 -0.00032
O22 -0.00074 -0.00152 0.00153
O23 -0.38438 -0.01543 0.52401
O24 -0.00080 -0.00066 -0.00082
O25 0.00305 -0.00096 0.00018
O26 -0.00132 0.00046 -0.00231
O27 0.00346 0.00103 -0.03747
O28 -0.00394 -0.00241 0.01105
O29 0.00168 0.00091 -0.00394
O30 0.00100 0.00009 -0.00409
K1 -0.00413 0.00068 0.00679
Zn1 -0.00153 -0.00101 0.00689
Zn2 -0.00280 0.00682 0.00542
Zn3 -0.00110 -0.00045 0.00416
Zn4 0.00645 -0.00222 0.00748
Zn5 -0.01001 -0.00434 0.00325
Zn6 -0.00111 0.00284 -0.00135
Cs1 -0.00036 -0.00047 -0.00155
Cs2 0.00092 0.00286 -0.00545
Au1 -0.00179 0.00156 -0.00051
Au2 0.00216 -0.00171 0.00053
Au3 0.00083 -0.00026 -0.00088

O24 moved by 0.01500 -0.00001 0.00000; energy -91862.331552
H1 0.00062 0.00111 0.00017
H2 -0.00065 -0.00107 -0.00068
H3 -0.00140 -0.00067 0.00098
H4 0.00101 -0.00119 0.00025
H5 0.00142 -0.00016 -0.00005
H6 -0.00049 0.00102 -0.00174
H7 -0.00352 0.00240 0.00246
H8 0.00003 0.00056 0.00086
H9 0.00050 -0.00042 -0.00128
H10 0.00008 -0.00003 -0.00024
H11 -0.00029 0.00055 -0.00014
H12 -0.00019 -0.00002 -0.00026
N1 -0.00098 0.00010 0.00004
N2 -0.00048 0.00240 -0.00164
N3 0.00166 0.00362 -0.00213
N4 -0.00088 0.00000 0.00172
N5 0.00009 0.00032 -0.00236
N6 0.14323 0.02612 -0.02857
O1 0.00160 -0.00180 0.00005
O2 0.00206 -0.00049 -0.00134
O3 0.00071 -0.00189 0.00076
O4 0.00020 0.00935 -0.00315
O5 0.01278 0.00003 0.00117
O6 -0.00171 0.00001 0.00641
O7 -0.00015 -0.00111 0.00149
O8 0.00027 -0.00077 -0.00054
O9 -0.03365 0.03170 0.03636
O10 0.00029 -0.00136 0.00024
O11 0.00029 -0.00108 -0.00026
O12 0.00002 0.00055 0.00042
O13 -0.00026 0.00050 -0.00097
O14 -0.02459 -0.00692 -0.06684
O15 0.00032 -0.00029 -0.00061
O16 0.00056 -0.00055 0.00072
O17 -0.00147 -0.00126 0.00040
O18 0.00004 0.00111 0.00160
O19 0.00012 0.00067 0.00144
O20 0.00449 -0.00212 0.00264
O21 0.00004 0.00002 0.00067
O22 0.00074 -0.00018 -0.00057
O23 -0.00023 0.00011 0.00055
O24 -0.11148 -0.05831 0.05945
O25 0.00070 0.00007 0.00067
O26 -0.00091 0.00043 -0.00056
O27 0.00035 -0.00080 0.00104
O28 -0.00025 -0.00069 0.00087
O29 0.00237 0.00087 -0.00076
O30 0.00661 -0.00496 -0.00597
K1 -0.00140 -0.00292 0.00125
Zn1 -0.00725 0.00060 -0.00012
Zn2 -0.00101 0.00001 0.00019
Zn3 0.00857 0.00596 -0.00225
Zn4 0.00099 -0.00102 -0.00393
Zn5 -0.00192 -0.00106 0.00272
Zn6 -0.00090 0.00138 -0.00003
Cs1 -0.00097 0.00189 0.00082
Cs2 0.00007 0.00020 0.00016
Au1 -0.00096 0.00074 -0.00069
Au2 0.00253 -0.00147 0.00097
Au3 0.00264 0.00020 -0.00190

O24 moved by -0.01500 0.00001 0.00000; energy -91862.331588
H1 0.00069 0.00144 -0.00018
H2 -0.00121 -0.00187 -0.00106
H3 -0.00142 -0.00071 0.00161
H4 -0.00018 -0.00016 0.00060
H5 0.00159 -0.00035 0.00018
H6 -0.00052 0.00035 -0.00102
H7 0.00269 -0.00204 -0.00102
H8 0.00113 0.00068 0.00029
H9 0.00036 -0.00032 -0.00157
H10 -0.00019 -0.00004 -0.00093
H11 -0.00080 0.00081 0.00016
H12 0.00183 0.00029 -0.00028
N1 -0.00032 0.00136 -0.00090
N2 -0.00215 -0.00640 0.00174
N3 0.00107 0.00289 -0.00327
N4 0.00029 -0.00120 0.00134
N5 0.00094 -0.00076 -0.00203
N6 -0.14213 -0.02706 0.01775
O1 0.00160 0.00148 -0.00024
O2 0.00185 -0.00005 0.00087
O3 -0.00013 -0.00163 0.00080
O4 -0.00153 -0.00553 0.00127
O5 -0.01202 -0.00129 -0.00145
O6 0.00061 0.00156 -0.00268
O7 -0.00017 -0.00043 0.00099
O8 0.00074 -0.00021 0.00033
O9 0.03246 -0.03341 -0.03639
O10 -0.00018 -0.00040 0.00046
O11 0.00003 -0.00180 0.00001
O12 -0.00127 0.00209 0.00071
O13 0.00026 0.00079 -0.00132
O14 0.02559 0.00729 0.06442
O15 -0.00029 -0.00111 -0.00012
O16 0.00304 0.00100 -0.00140
O17 -0.00077 -0.00129 0.00080
O18 -0.00039 0.00224 0.00151
O19 0.00044 0.00074 0.00200
O20 -0.00353 0.00345 -0.00464
O21 -0.00029 -0.00005 0.00023
O22 0.00045 0.00005 0.00077
O23 -0.00068 -0.00020 0.00122
O24 0.10911 0.06002 -0.04895
O25 -0.00032 -0.00063 0.00240
O26 -0.00034 -0.00085 -0.00150
O27 -0.00168 -0.00108 0.00065
O28 -0.00100 -0.00078 0.00146
O29 -0.00064 0.00160 -0.00082
O30 -0.00685 0.00386 0.00338
K1 0.00115 0.00140 -0.00014
Zn1 0.00496 -0.00006 0.00224
Zn2 0.00143 0.00067 -0.00056
Zn3 -0.00942 -0.00597 0.00388
Zn4 0.00067 0.00076 0.00365
Zn5 -0.00054 -0.00013 -0.00166
Zn6 -0.00116 0.00099 -0.00009
Cs1 -0.00063 -0.00066 -0.00002
Cs2 -0.00102 -0.00021 0.00010
Au1 -0.00153 0.00103 -0.00137
Au2 0.00119 -0.00054 -0.00225
Au3 -0.00085 0.00037 0.00002

O24 moved by -0.00568 0.01388 -0.00001; energy -91862.330945
H1 0.00062 0.00135 -0.00054
H2 -0.00109 -0.00167 -0.00133
H3 -0.00149 -0.00104 0.00254
H4 -0.00197 -0.00416 0.00581
H5 0.00157 -0.00032 -0.00003
H6 -0.00002 0.00003 -0.00153
H7 -0.00033 0.00030 0.00092
H8 0.00118 0.00061 0.00005
H9 0.00035 -0.00038 -0.00201
H10 -0.00018 -0.00002 -0.00102
H11 -0.00079 0.00021 -0.00019
H12 0.00005 0.00066 0.00010
N1 -0.00006 0.00043 -0.00081
N2 -0.00112 -0.00813 0.00241
N3 0.00163 0.00279 -0.00480
N4 0.00055 0.00033 0.00136
N5 -0.00244 -0.00038 -0.00160
N6 -0.02913 0.19434 0.11419
O1 0.00185 0.00191 -0.00064
O2 0.00127 0.00012 0.00111
O3 -0.00003 -0.00160 0.00144
O4 0.00224 0.00530 -0.00656
O5 -0.00001 -0.00146 -0.00096
O6 0.00147 -0.00070 0.00252
O7 -0.00041 -0.00147 0.00187
O8 0.00066 0.00017 0.00102
O9 0.03620 0.05306 0.08966
O10 0.00063 -0.00134 -0.00010
O11 0.00010 -0.00115 0.00020
O12 -0.00116 0.00303 0.00066
O13 0.00131 0.00188 -0.00232
O14 0.01005 -0.04136 -0.00013
O15 -0.00009 -0.00088 -0.00040
O16 0.00304 0.00127 -0.00185
O17 -0.00125 -0.00109 0.00129
O18 -0.00024 0.00161 0.00181
O19 0.00008 0.00057 0.00300
O20 -0.00374 0.00395 -0.00536
O21 0.00210 -0.00012 0.00036
O22 0.00002 -0.00038 0.00081
O23 -0.00065 -0.00010 0.00157
O24 -0.01581 -0.21632 -0.19682
O25 0.00002 -0.00106 0.00238
O26 -0.00036 0.00031 -0.00037
O27 -0.00101 -0.00135 0.00162
O28 -0.00081 -0.00067 0.00222
O29 0.00097 0.00007 -0.00116
O30 -0.00737 0.00252 0.00351
K1 -0.00105 -0.00133 0.00202
Zn1 0.00173 0.00175 0.00298
Zn2 0.00096 0.00111 -0.00059
Zn3 0.00608 0.00809 -0.00885
Zn4 -0.00101 -0.00017 -0.00119
Zn5 -0.00069 -0.00032 -0.00266
Zn6 -0.00118 0.00081 -0.00133
Cs1 0.00134 -0.00128 -0.00173
Cs2 -0.00169 0.00104 -0.00138
Au1 -0.00222 0.00229 -0.00153
Au2 0.00281 -0.00219 0.00006
Au3 -0.00149 0.00049 0.00028

O24 moved by 0.00568 -0.01388 0.00001; energy -91862.330937
H1 0.00068 0.00120 0.00051
H2 -0.00077 -0.00127 -0.00042
H3 -0.00134 -0.00035 0.00008
H4 0.00277 0.00278 -0.00483
H5 0.00145 -0.00019 0.00015
H6 -0.00097 0.00136 -0.00123
H7 -0.00051 0.00009 0.00057
H8 -0.00001 0.00063 0.00108
H9 0.00050 -0.00036 -0.00085
H10 0.00008 -0.00004 -0.00015
H11 -0.00031 0.00116 0.00022
H12 0.00159 -0.00038 -0.00063
N1 -0.00123 0.00102 -0.00006
N2 -0.00156 0.00409 -0.00229
N3 0.00110 0.00372 -0.00064
N4 -0.00112 -0.00150 0.00169
N5 0.00342 -0.00004 -0.00279
N6 0.03102 -0.19203 -0.11413
O1 0.00137 -0.00224 0.00043
O2 0.00264 -0.00067 -0.00155
O3 0.00062 -0.00193 0.00014
O4 -0.00351 -0.00162 0.00463
O5 0.00111 0.00026 0.00072
O6 -0.00257 0.00228 0.00133
O7 0.00008 -0.00008 0.00064
O8 0.00035 -0.00115 -0.00121
O9 -0.03498 -0.05378 -0.08663
O10 -0.00051 -0.00045 0.00079
O11 0.00022 -0.00173 -0.00044
O12 -0.00009 -0.00038 0.00045
O13 -0.00129 -0.00057 0.00001
O14 -0.00976 0.04161 -0.00348
O15 0.00012 -0.00052 -0.00033
O16 0.00060 -0.00080 0.00115
O17 -0.00100 -0.00146 -0.00008
O18 -0.00011 0.00173 0.00130
O19 0.00047 0.00083 0.00046
O20 0.00465 -0.00254 0.00328
O21 -0.00231 0.00008 0.00054
O22 0.00116 0.00025 -0.00060
O23 -0.00026 0.00001 0.00022
O24 0.01049 0.21431 0.19382
O25 0.00035 0.00050 0.00069
O26 -0.00090 -0.00076 -0.00170
O27 -0.00032 -0.00053 0.00008
O28 -0.00045 -0.00080 0.00013
O29 0.00076 0.00239 -0.00042
O30 0.00717 -0.00359 -0.00608
K1 0.00082 -0.00020 -0.00091
Zn1 -0.00403 -0.00121 -0.00083
Zn2 -0.00054 -0.00042 0.00020
Zn3 -0.00698 -0.00860 0.01103
Zn4 0.00281 -0.00010 0.00102
Zn5 -0.00176 -0.00085 0.00370
Zn6 -0.00090 0.00156 0.00119
Cs1 -0.00290 0.00248 0.00249
Cs2 0.00072 -0.00103 0.00160
Au1 -0.00031 -0.00048 -0.00057
Au2 0.00090 0.00018 -0.00137
Au3 0.00330 0.00013 -0.00215

O24 moved by -0.00185 -0.00283 0.01461; energy -91862.328229
H1 0.00069 0.00221 -0.00204
H2 -0.00137 -0.00205 -0.00211
H3 -0.00224 -0.00106 0.00576
H4 -0.00198 -0.00320 0.01207
H5 0.00190 -0.00025 -0.00129
H6 0.00183 0.00178 -0.00630
H7 -0.00168 -0.00002 0.00589
H8 0.00202 0.00058 -0.00101
H9 0.00019 -0.00038 -0.00381
H10 -0.00031 0.00016 -0.00204
H11 -0.00096 0.00020 0.00028
H12 0.00200 0.00008 0.00087
N1 0.00179 0.00204 -0.00405
N2 -0.00530 -0.00634 0.00559
N3 0.00233 0.00242 -0.00922
N4 0.00510 0.00309 -0.00017
N5 -0.00192 -0.00237 -0.00133
N6 -0.04562 0.06421 0.39226
O1 0.00359 0.00002 -0.00270
O2 0.00178 -0.00018 0.00338
O3 0.00048 -0.00250 0.00410
O4 -0.00390 -0.01113 -0.00599
O5 0.00486 0.00060 -0.00633
O6 0.00701 -0.00305 0.02553
O7 -0.00143 -0.00418 0.00487
O8 0.00103 0.00090 0.00312
O9 0.02382 0.07533 0.00750
O10 -0.00024 -0.00031 -0.00110
O11 -0.00020 -0.00179 0.00146
O12 0.00045 0.00163 -0.00178
O13 0.00163 0.00237 -0.00431
O14 -0.04922 0.01509 0.17121
O15 -0.00123 -0.00258 0.00112
O16 0.00544 0.00185 -0.00365
O17 -0.00157 -0.00102 0.00294
O18 -0.00114 0.00154 0.00303
O19 -0.00101 0.00046 0.00557
O20 0.00068 0.00405 -0.00498
O21 0.00139 0.00037 0.00024
O22 -0.00254 -0.00126 0.00331
O23 -0.00166 -0.00024 0.00443
O24 0.07762 -0.14018 -0.59789
O25 -0.00094 -0.00085 0.00413
O26 -0.00046 0.00139 0.00069
O27 0.00013 -0.00101 0.00343
O28 -0.00090 -0.00109 0.00455
O29 0.00023 0.00072 -0.00275
O30 -0.01168 0.00615 0.00371
K1 0.00291 0.00309 0.00315
Zn1 0.00040 0.00127 0.00770
Zn2 -0.00022 0.00120 -0.00179
Zn3 0.00032 -0.00184 -0.00185
Zn4 -0.00671 -0.00329 -0.00311
Zn5 -0.00122 -0.00096 -0.00512
Zn6 -0.00097 0.00131 -0.00387
Cs1 0.00202 -0.00437 -0.00326
Cs2 -0.00395 0.00027 -0.00379
Au1 -0.00225 0.00334 0.00009
Au2 0.00128 -0.00062 -0.00339
Au3 -0.00013 -0.00162 -0.00093

O24 moved by 0.00185 0.00283 -0.01461; energy -91862.328338
H1 0.00062 0.00034 0.00200
H2 -0.00049 -0.00090 0.00034
H3 -0.00059 -0.00034 -0.00312
H4 0.00276 0.00181 -0.01109
H5 0.00113 -0.00026 0.00140
H6 -0.00282 -0.00041 0.00343
H7 0.00070 0.00048 -0.00428
H8 -0.00085 0.00066 0.00213
H9 0.00067 -0.00036 0.00093
H10 0.00019 -0.00021 0.00085
H11 -0.00014 0.00115 -0.00027
H12 -0.00038 0.00020 -0.00140
N1 -0.00306 -0.00055 0.00315
N2 0.00261 0.00202 -0.00534
N3 0.00042 0.00409 0.00374
N4 -0.00559 -0.00425 0.00319
N5 0.00290 0.00188 -0.00305
N6 0.04519 -0.04442 -0.35886
O1 -0.00037 -0.00034 0.00249
O2 0.00212 -0.00036 -0.00380
O3 0.00011 -0.00103 -0.00249
O4 0.00269 0.01514 0.00403
O5 -0.00350 -0.00180 0.00611
O6 -0.00843 0.00472 -0.02236
O7 0.00109 0.00260 -0.00235
O8 -0.00001 -0.00187 -0.00329
O9 -0.02412 -0.07631 -0.00833
O10 0.00033 -0.00142 0.00175
O11 0.00053 -0.00110 -0.00170
O12 -0.00170 0.00111 0.00290
O13 -0.00161 -0.00104 0.00198
O14 0.04683 -0.01322 -0.16593
O15 0.00124 0.00114 -0.00184
O16 -0.00176 -0.00134 0.00287
O17 -0.00068 -0.00153 -0.00172
O18 0.00076 0.00183 0.00010
O19 0.00155 0.00094 -0.00208
O20 0.00003 -0.00249 0.00274
O21 -0.00162 -0.00039 0.00065
O22 0.00368 0.00112 -0.00305
O23 0.00074 0.00015 -0.00261
O24 -0.07734 0.11817 0.55871
O25 0.00129 0.00027 -0.00097
O26 -0.00080 -0.00182 -0.00273
O27 -0.00147 -0.00087 -0.00170
O28 -0.00035 -0.00038 -0.00217
O29 0.00153 0.00171 0.00118
O30 0.01156 -0.00731 -0.00625
K1 -0.00314 -0.00458 -0.00192
Zn1 -0.00273 -0.00067 -0.00558
Zn2 0.00065 -0.00051 0.00139
Zn3 0.00006 0.00227 0.00255
Zn4 0.00847 0.00303 0.00276
Zn5 -0.00123 -0.00023 0.00612
Zn6 -0.00110 0.00107 0.00370
Cs1 -0.00358 0.00546 0.00401
Cs2 0.00292 -0.00027 0.00402
Au1 -0.00023 -0.00158 -0.00215
Au2 0.00245 -0.00140 0.00211
Au3 0.00190 0.00223 -0.00095

O25 moved by 0.01500 -0.00001 0.00000; energy -91862.330526
H1 0.00036 0.00144 0.00018
H2 -0.00081 -0.00088 -0.00044
H3 -0.00161 -0.00097 0.00137
H4 -0.00116 -0.00213 0.00107
H5 -0.00150 0.00235 0.00066
H6 -0.00484 -0.00011 -0.00222
H7 -0.00095 0.00020 0.00082
H8 0.00169 0.00144 0.00030
H9 -0.00068 -0.00041 0.00108
H10 0.14087 -0.10661 0.21590
H11 -0.00071 0.00016 -0.00036
H12 0.00460 -0.00139 -0.00065
N1 -0.00351 0.00065 0.00244
N2 -0.00169 -0.00148 0.00031
N3 0.00079 0.00194 -0.00611
N4 -0.01038 0.00425 0.00218
N5 0.00028 -0.00086 -0.00243
N6 0.00037 0.00052 -0.00223
O1 0.00251 -0.00014 -0.00024
O2 0.00088 -0.00160 0.00058
O3 0.01193 0.00827 -0.00438
O4 0.00019 -0.00101 -0.00698
O5 0.00151 -0.00098 0.00038
O6 0.01736 0.00351 -0.00202
O7 0.00235 -0.00233 0.00341
O8 0.00092 -0.00063 0.00107
O9 -0.00026 -0.00065 -0.00043
O10 0.00008 -0.00044 0.00073
O11 0.00117 -0.00240 -0.00086
O12 -0.00046 0.00102 0.00036
O13 0.00017 0.00085 -0.00105
O14 0.00034 0.00061 -0.00205
O15 0.00104 0.00028 -0.00145
O16 0.00181 -0.00002 -0.00047
O17 -0.00310 0.00041 0.00145
O18 0.00467 -0.00223 -0.00042
O19 0.00067 0.00363 0.00267
O20 0.00034 0.00014 -0.00107
O21 0.00006 0.00013 0.00051
O22 0.00831 -0.00395 0.00612
O23 0.00104 -0.00013 -0.00188
O24 -0.00067 -0.00003 0.00187
O25 -0.25113 0.11852 -0.23416
O26 -0.00026 0.00026 0.00011
O27 0.02210 -0.01239 0.00745
O28 -0.00149 -0.00098 0.00083
O29 0.00230 0.00119 0.01325
O30 -0.00909 -0.00277 0.00138
K1 -0.00030 -0.00084 0.00055
Zn1 0.00020 0.00436 0.00045
Zn2 0.04187 0.01770 0.00729
Zn3 0.01554 -0.00302 0.00151
Zn4 -0.00606 -0.00129 -0.00336
Zn5 0.01543 -0.02069 -0.00255
Zn6 -0.00087 -0.00373 -0.00018
Cs1 -0.00069 0.00115 0.00004
Cs2 0.00017 -0.00044 0.00148
Au1 -0.00393 0.00362 0.00036
Au2 0.00148 -0.00137 -0.00216
Au3 0.00068 0.00026 -0.00005

O25 moved by -0.01500 0.00001 0.00000; energy -91862.330566
H1 0.00094 0.00111 -0.00021
H2 -0.00106 -0.00207 -0.00131
H3 -0.00123 -0.00042 0.00127
H4 0.00195 0.00071 -0.00008
H5 0.00453 -0.00285 -0.00056
H6 0.00393 0.00150 -0.00055
H7 0.00008 0.00020 0.00071
H8 -0.00051 -0.00019 0.00082
H9 0.00153 -0.00033 -0.00393
H10 -0.13585 0.10988 -0.22262
H11 -0.00039 0.00120 0.00037
H12 -0.00296 0.00167 0.00012
N1 0.00221 0.00081 -0.00330
N2 -0.00100 -0.00269 -0.00015
N3 0.00184 0.00453 0.00073
N4 0.00973 -0.00562 0.00092
N5 0.00070 0.00042 -0.00196
N6 0.00083 0.00008 -0.00502
O1 0.00072 -0.00017 0.00005
O2 0.00299 0.00106 -0.00101
O3 -0.01122 -0.01161 0.00591
O4 -0.00145 0.00472 0.00501
O5 -0.00038 -0.00022 -0.00064
O6 -0.01872 -0.00201 0.00600
O7 -0.00270 0.00087 -0.00097
O8 0.00012 -0.00032 -0.00126
O9 -0.00015 -0.00086 0.00077
O10 0.00003 -0.00132 -0.00005
O11 -0.00084 -0.00049 0.00062
O12 -0.00079 0.00167 0.00077
O13 -0.00016 0.00046 -0.00127
O14 -0.00042 -0.00003 -0.00048
O15 -0.00102 -0.00168 0.00071
O16 0.00185 0.00051 -0.00027
O17 0.00095 -0.00286 -0.00015
O18 -0.00500 0.00562 0.00354
O19 -0.00009 -0.00224 0.00076
O20 0.00045 0.00133 -0.00111
O21 -0.00028 -0.00016 0.00039
O22 -0.00701 0.00383 -0.00588
O23 -0.00195 0.00003 0.00366
O24 -0.00169 -0.00010 0.00402
O25 0.24233 -0.12364 0.23935
O26 -0.00098 -0.00070 -0.00215
O27 -0.02292 0.01020 -0.00561
O28 0.00022 -0.00050 0.00153
O29 -0.00050 0.00128 -0.01464
O30 0.00852 0.00192 -0.00403
K1 0.00007 -0.00067 0.00059
Zn1 -0.00246 -0.00375 0.00172
Zn2 -0.03723 -0.01521 -0.00580
Zn3 -0.01691 0.00261 0.00188
Zn4 0.00775 0.00104 0.00304
Zn5 -0.01796 0.01913 0.00366
Zn6 -0.00120 0.00610 0.00003
Cs1 -0.00087 0.00003 0.00072
Cs2 -0.00115 0.00044 -0.00125
Au1 0.00142 -0.00189 -0.00246
Au2 0.00226 -0.00065 0.00084
Au3 0.00108 0.00029 -0.00181

O25 moved by -0.00568 0.01388 -0.00001; energy -91862.329903
H1 0.00042 0.00081 0.00032
H2 -0.00079 -0.00298 -0.00125
H3 -0.00150 -0.00061 0.00128
H4 0.00203 0.00051 -0.00058
H5 0.00201 0.00118 -0.00018
H6 0.00087 0.00226 -0.00205
H7 -0.00041 0.00048 0.00064
H8 0.00051 -0.00038 0.00064
H9 0.00095 0.00023 -0.00352
H10 -0.15532 0.16720 -0.29907
H11 -0.00074 0.00071 0.00005
H12 -0.00115 0.00080 -0.00141
N1 0.00108 0.00123 -0.00221
N2 -0.00131 -0.00334 0.00033
N3 -0.00970 -0.00263 0.00055
N4 0.01309 0.00299 -0.00167
N5 0.00009 -0.00036 -0.00221
N6 0.00120 0.00145 -0.00326
O1 0.00194 0.00150 0.00065
O2 0.00132 0.00155 -0.00256
O3 0.00565 -0.00037 -0.00128
O4 -0.00318 0.00281 0.00562
O5 -0.00021 -0.00098 -0.00073
O6 -0.00608 -0.00253 0.00326
O7 -0.00239 -0.00393 0.00170
O8 0.00472 0.00301 0.00201
O9 -0.00067 -0.00178 0.00072
O10 0.00012 -0.00096 0.00026
O11 -0.00006 -0.00109 0.00009
O12 -0.00096 0.00178 0.00051
O13 0.00015 0.00085 -0.00108
O14 -0.00044 -0.00007 -0.00116
O15 -0.00074 -0.00170 0.00043
O16 0.00209 0.00063 -0.00047
O17 0.00945 0.00866 0.01051
O18 -0.00403 0.00400 0.00305
O19 0.00403 0.00300 -0.00013
O20 0.00031 0.00119 -0.00260
O21 0.00016 0.00005 0.00056
O22 -0.01173 0.00129 -0.00680
O23 -0.00150 -0.00018 0.00250
O24 -0.00105 -0.00073 0.00274
O25 0.20671 -0.27244 0.32485
O26 -0.00061 0.00128 -0.00159
O27 -0.02172 0.00165 -0.00512
O28 -0.00004 0.00069 0.00085
O29 0.00120 -0.00342 -0.00168
O30 0.00139 0.01711 -0.02894
K1 -0.00010 -0.00075 0.00035
Zn1 0.00134 0.00280 0.00410
Zn2 -0.01243 0.00859 -0.00537
Zn3 -0.00375 0.01006 -0.00595
Zn4 0.00494 -0.00073 0.00285
Zn5 -0.02015 0.05757 0.01138
Zn6 -0.00301 -0.00308 0.00065
Cs1 -0.00028 -0.00061 0.00027
Cs2 -0.00119 0.00020 0.00125
Au1 0.00002 0.00012 -0.00186
Au2 0.00155 -0.00035 0.00158
Au3 -0.00214 -0.00427 -0.00184

O25 moved by 0.00568 -0.01388 0.00001; energy -91862.329868
H1 0.00088 0.00174 -0.00035
H2 -0.00107 0.00005 -0.00050
H3 -0.00133 -0.00077 0.00135
H4 -0.00123 -0.00196 0.00157
H5 0.00102 -0.00171 0.00030
H6 -0.00187 -0.00087 -0.00075
H7 -0.00045 -0.00008 0.00090
H8 0.00067 0.00162 0.00049
H9 -0.00009 -0.00098 0.00066
H10 0.15121 -0.16963 0.28122
H11 -0.00035 0.00066 -0.00003
H12 0.00276 -0.00049 0.00092
N1 -0.00236 0.00023 0.00133
N2 -0.00136 -0.00084 -0.00018
N3 0.01249 0.00917 -0.00604
N4 -0.01366 -0.00422 0.00472
N5 0.00090 -0.00007 -0.00217
N6 0.00001 -0.00084 -0.00399
O1 0.00127 -0.00187 -0.00086
O2 0.00252 -0.00191 0.00217
O3 -0.00509 -0.00324 0.00292
O4 0.00189 0.00083 -0.00753
O5 0.00135 -0.00020 0.00046
O6 0.00506 0.00407 0.00062
O7 0.00206 0.00237 0.00083
O8 -0.00372 -0.00403 -0.00220
O9 0.00026 0.00026 -0.00039
O10 -0.00002 -0.00081 0.00042
O11 0.00038 -0.00179 -0.00033
O12 -0.00030 0.00092 0.00062
O13 -0.00014 0.00046 -0.00124
O14 0.00035 0.00065 -0.00137
O15 0.00077 0.00029 -0.00116
O16 0.00156 -0.00014 -0.00026
O17 -0.01184 -0.01127 -0.00952
O18 0.00369 -0.00064 0.00007
O19 -0.00352 -0.00161 0.00362
O20 0.00048 0.00029 0.00044
O21 -0.00038 -0.00009 0.00033
O22 0.01294 -0.00145 0.00702
O23 0.00059 0.00008 -0.00070
O24 -0.00131 0.00060 0.00316
O25 -0.20477 0.28212 -0.30504
O26 -0.00064 -0.00170 -0.00046
O27 0.02087 -0.00358 0.00694
O28 -0.00121 -0.00215 0.00151
O29 0.00046 0.00592 -0.00009
O30 -0.00183 -0.01843 0.02710
K1 -0.00013 -0.00075 0.00079
Zn1 -0.00364 -0.00229 -0.00194
Zn2 0.01259 -0.00810 0.00486
Zn3 0.00301 -0.01032 0.00798
Zn4 -0.00327 0.00044 -0.00313
Zn5 0.02010 -0.06590 -0.01063
Zn6 0.00091 0.00547 -0.00080
Cs1 -0.00129 0.00179 0.00049
Cs2 0.00020 -0.00019 -0.00101
Au1 -0.00251 0.00167 -0.00020
Au2 0.00218 -0.00166 -0.00293
Au3 0.00395 0.00487 -0.00002

O25 moved by -0.00185 -0.00283 0.01461; energy -91862.328085
H1 0.00057 0.00107 0.00001
H2 -0.00013 -0.00025 0.00022
H3 -0.00151 -0.00097 0.00017
H4 0.00136 0.00231 -0.00075
H5 0.00095 -0.00176 0.00051
H6 -0.00090 -0.00006 0.00288
H7 -0.00042 0.00017 0.00034
H8 -0.00035 0.00088 0.00153
H9 0.00239 -0.00139 0.00010
H10 0.20002 -0.21409 0.45586
H11 -0.00011 0.00045 0.00032
H12 0.00091 -0.00099 -0.00156
N1 0.00070 0.00085 -0.00334
N2 0.00068 0.00012 -0.00316
N3 -0.00706 0.00010 0.00132
N4 -0.01465 -0.00540 0.00563
N5 0.00074 0.00008 -0.00271
N6 0.00145 0.00026 -0.00806
O1 0.00047 -0.00141 -0.00020
O2 0.00136 0.00127 -0.00410
O3 -0.00498 -0.00585 -0.00015
O4 -0.00512 0.00919 0.00709
O5 0.00187 -0.00106 0.00026
O6 -0.00852 -0.00042 0.00003
O7 0.00285 0.00285 -0.00072
O8 0.00358 0.00028 0.00044
O9 -0.00037 -0.00088 0.00172
O10 0.00020 -0.00084 0.00130
O11 -0.00040 -0.00060 0.00094
O12 -0.00124 0.00137 0.00199
O13 -0.00021 0.00033 -0.00024
O14 -0.00088 -0.00068 0.00126
O15 -0.00024 -0.00110 0.00104
O16 0.00044 -0.00083 0.00201
O17 0.00411 0.00748 0.00261
O18 0.00462 -0.00094 -0.00051
O19 0.00191 0.00154 -0.00154
O20 0.00019 -0.00068 0.00155
O21 -0.00026 -0.00012 0.00139
O22 0.01513 -0.00315 0.00557
O23 -0.00213 -0.00006 0.00228
O24 -0.00214 0.00061 0.00572
O25 -0.20834 0.25817 -0.56323
O26 -0.00044 -0.00086 -0.00309
O27 0.00066 -0.00074 -0.00603
O28 0.00003 -0.00125 0.00037
O29 0.00729 0.00315 0.01047
O30 0.00452 -0.03227 0.02280
K1 -0.00002 -0.00073 -0.00088
Zn1 -0.00431 0.00105 -0.00406
Zn2 0.01410 0.00177 0.01774
Zn3 -0.01930 -0.00376 0.02953
Zn4 0.00184 0.00106 0.00133
Zn5 0.00530 -0.02042 0.01627
Zn6 -0.00223 0.00337 0.00326
Cs1 -0.00060 0.00081 -0.00159
Cs2 0.00026 0.00104 -0.00378
Au1 -0.00149 0.00045 -0.00095
Au2 0.00264 -0.00306 0.00301
Au3 0.00521 0.00455 -0.00020

O25 moved by 0.00185 0.00283 -0.01461; energy -91862.327895
H1 0.00074 0.00149 -0.00005
H2 -0.00173 -0.00269 -0.00198
H3 -0.00132 -0.00042 0.00247
H4 -0.00057 -0.00366 0.00174
H5 0.00207 0.00124 -0.00039
H6 -0.00008 0.00144 -0.00569
H7 -0.00044 0.00023 0.00120
H8 0.00153 0.00035 -0.00041
H9 -0.00154 0.00066 -0.00302
H10 -0.22729 0.23604 -0.48994
H11 -0.00098 0.00091 -0.00029
H12 0.00070 0.00128 0.00103
N1 -0.00198 0.00060 0.00249
N2 -0.00337 -0.00430 0.00333
N3 0.00984 0.00639 -0.00681
N4 0.01407 0.00413 -0.00255
N5 0.00023 -0.00053 -0.00166
N6 -0.00024 0.00039 0.00085
O1 0.00274 0.00105 -0.00001
O2 0.00256 -0.00182 0.00365
O3 0.00560 0.00229 0.00185
O4 0.00374 -0.00526 -0.00883
O5 -0.00072 -0.00013 -0.00055
O6 0.00732 0.00194 0.00386
O7 -0.00320 -0.00439 0.00325
O8 -0.00259 -0.00124 -0.00063
O9 -0.00005 -0.00065 -0.00139
O10 -0.00009 -0.00093 -0.00063
O11 0.00073 -0.00229 -0.00119
O12 0.00000 0.00133 -0.00087
O13 0.00023 0.00099 -0.00208
O14 0.00079 0.00125 -0.00381
O15 0.00027 -0.00032 -0.00178
O16 0.00323 0.00132 -0.00276
O17 -0.00633 -0.01013 -0.00132
O18 -0.00497 0.00431 0.00363
O19 -0.00136 -0.00013 0.00505
O20 0.00060 0.00216 -0.00373
O21 0.00005 0.00009 -0.00050
O22 -0.01389 0.00301 -0.00527
O23 0.00124 -0.00003 -0.00048
O24 -0.00020 -0.00075 0.00011
O25 0.23863 -0.27988 0.59571
O26 -0.00083 0.00046 0.00104
O27 -0.00236 -0.00100 0.00763
O28 -0.00128 -0.00020 0.00202
O29 -0.00541 -0.00067 -0.01192
O30 -0.00467 0.03038 -0.02478
K1 -0.00021 -0.00078 0.00203
Zn1 0.00200 -0.00050 0.00623
Zn2 -0.01392 -0.00099 -0.01838
Zn3 0.01616 0.00302 -0.02445
Zn4 -0.00010 -0.00136 -0.00153
Zn5 -0.00798 0.01961 -0.01542
Zn6 0.00015 -0.00101 -0.00343
Cs1 -0.00097 0.00037 0.00235
Cs2 -0.00126 -0.00107 0.00407
Au1 -0.00100 0.00133 -0.00112
Au2 0.00110 0.00101 -0.00429
Au3 -0.00338 -0.00396 -0.00166

O26 moved by 0.01500 -0.00001 0.00000; energy -91862.330127
H1 0.00132 0.00228 -0.00054
H2 -0.00147 -0.00200 -0.00124
H3 0.00099 -0.00160 -0.00059
H4 -0.00014 -0.00038 0.00110
H5 0.00000 -0.00071 -0.00001
H6 -0.00003 0.00062 -0.00140
H7 0.00101 0.00041 -0.00010
H8 -0.00028 0.00032 -0.00072
H9 0.00086 -0.00012 -0.00274
H10 0.00023 -0.00016 -0.00083
H11 0.23796 -0.17500 0.27393
H12 0.00134 -0.00057 -0.00019
N1 -0.00039 0.00096 -0.00066
N2 -0.00088 -0.00255 -0.00008
N3 -0.00029 0.00427 0.00392
N4 -0.00089 -0.00065 0.00158
N5 0.00138 0.00128 -0.00247
N6 0.00077 0.00029 -0.00416
O1 0.00866 -0.00731 0.00308
O2 0.00433 -0.00106 0.00138
O3 0.00181 -0.00894 -0.00274
O4 -0.00005 0.00424 -0.00250
O5 0.00141 -0.00588 -0.00562
O6 -0.00131 0.00219 0.00077
O7 -0.00009 -0.00073 0.00108
O8 0.00058 -0.00075 -0.00194
O9 0.00003 -0.00056 0.00003
O10 0.00019 -0.00164 0.00018
O11 0.00005 -0.00180 0.00021
O12 -0.00012 0.00180 0.00127
O13 -0.00093 -0.00011 -0.00004
O14 -0.00031 0.00024 -0.00117
O15 -0.00010 -0.00107 -0.00020
O16 0.00174 0.00023 -0.00054
O17 0.00226 -0.00036 -0.00100
O18 0.00047 0.00187 0.00174
O19 0.00451 0.00255 -0.00745
O20 0.00073 0.00095 -0.00120
O21 -0.00061 -0.00016 0.00030
O22 0.00111 -0.00001 0.00020
O23 -0.00046 -0.00021 0.00159
O24 -0.00147 0.00011 0.00312
O25 0.00055 -0.00012 0.00181
O26 -0.30230 0.24408 -0.23402
O27 0.00577 -0.00854 0.00483
O28 0.00032 -0.00097 0.00688
O29 0.00084 0.00092 -0.00066
O30 0.00236 0.00215 -0.00164
K1 0.00023 -0.00097 0.00175
Zn1 -0.00462 0.00025 0.00089
Zn2 0.00030 0.00480 -0.00108
Zn3 -0.00035 -0.00275 0.00064
Zn4 0.01261 -0.03532 -0.00345
Zn5 -0.00555 -0.00080 0.00060
Zn6 0.02107 -0.01568 -0.03437
Cs1 -0.00112 0.00080 0.00030
Cs2 -0.00028 0.00004 0.00047
Au1 -0.00349 0.00293 0.00157
Au2 0.00378 0.00065 -0.00073
Au3 0.00599 -0.00174 0.00085

O26 moved by -0.01500 0.00001 0.00000; energy -91862.330158
H1 0.00000 0.00030 0.00049
H2 -0.00039 -0.00093 -0.00051
H3 -0.00382 0.00021 0.00322
H4 0.00093 -0.00102 -0.00012
H5 0.00303 0.00022 0.00014
H6 -0.00097 0.00076 -0.00139
H7 -0.00186 0.00000 0.00165
H8 0.00143 0.00092 0.00189
H9 -0.00001 -0.00062 -0.00012
H10 -0.00033 0.00009 -0.00035
H11 -0.23660 0.16497 -0.25661
H12 0.00029 0.00085 -0.00034
N1 -0.00089 0.00051 -0.00022
N2 -0.00178 -0.00162 0.00023
N3 0.00303 0.00226 -0.00942
N4 0.00035 -0.00049 0.00145
N5 -0.00039 -0.00172 -0.00191
N6 0.00044 0.00032 -0.00311
O1 -0.00538 0.00683 -0.00319
O2 -0.00045 0.00053 -0.00188
O3 -0.00127 0.00537 0.00432
O4 -0.00125 -0.00053 0.00058
O5 -0.00023 0.00469 0.00535
O6 0.00012 -0.00078 0.00312
O7 -0.00024 -0.00085 0.00145
O8 0.00043 -0.00023 0.00176
O9 -0.00044 -0.00095 0.00031
O10 -0.00009 -0.00013 0.00050
O11 0.00028 -0.00109 -0.00044
O12 -0.00113 0.00090 -0.00012
O13 0.00095 0.00142 -0.00227
O14 0.00022 0.00033 -0.00135
O15 0.00013 -0.00035 -0.00053
O16 0.00191 0.00025 -0.00018
O17 -0.00453 -0.00221 0.00223
O18 -0.00083 0.00147 0.00138
O19 -0.00398 -0.00112 0.01092
O20 0.00006 0.00053 -0.00096
O21 0.00039 0.00013 0.00060
O22 0.00004 -0.00013 0.00003
O23 -0.00045 0.00012 0.00021
O24 -0.00090 -0.00024 0.00278
O25 -0.00017 -0.00045 0.00125
O26 0.29860 -0.23264 0.21545
O27 -0.00718 0.00677 -0.00317
O28 -0.00147 -0.00053 -0.00450
O29 0.00091 0.00153 -0.00092
O30 -0.00267 -0.00316 -0.00083
K1 -0.00045 -0.00054 -0.00062
Zn1 0.00230 0.00030 0.00124
Zn2 0.00011 -0.00414 0.00070
Zn3 -0.00047 0.00258 0.00153
Zn4 -0.01030 0.03518 0.00313
Zn5 0.00311 -0.00039 0.00044
Zn6 -0.02364 0.01767 0.03344
Cs1 -0.00045 0.00038 0.00046
Cs2 -0.00071 -0.00003 -0.00026
Au1 0.00098 -0.00111 -0.00364
Au2 -0.00012 -0.00270 -0.00054
Au3 -0.00421 0.00233 -0.00274

O26 moved by -0.00568 0.01388 -0.00001; energy -91862.328734
H1 0.00078 0.00145 -0.00017
H2 -0.00069 -0.00141 -0.00087
H3 -0.00352 -0.00012 0.00369
H4 0.00038 -0.00069 0.00106
H5 0.00476 0.00172 0.00057
H6 -0.00071 0.00080 0.00106
H7 -0.00292 -0.00068 0.00218
H8 0.00123 0.00124 0.00145
H9 0.00003 -0.00061 0.00076
H10 -0.00056 -0.00018 -0.00040
H11 -0.24791 0.20033 -0.26961
H12 0.00030 -0.00078 0.00047
N1 -0.00114 0.00098 -0.00023
N2 -0.00117 -0.00137 -0.00040
N3 0.00296 0.00290 -0.00438
N4 0.00024 -0.00381 0.00161
N5 0.00033 -0.00303 -0.00141
N6 0.00035 -0.00177 -0.00550
O1 -0.01151 0.00773 -0.00433
O2 0.00132 -0.00139 -0.00007
O3 -0.00732 0.01110 0.00745
O4 -0.00002 0.00313 -0.00130
O5 -0.00585 0.00978 0.01129
O6 0.00532 0.01568 0.00100
O7 0.00001 0.00104 -0.00002
O8 0.00004 -0.00080 0.00030
O9 0.00006 0.00080 0.00055
O10 -0.00050 0.00081 0.00068
O11 0.00019 -0.00166 -0.00005
O12 -0.00117 0.00085 0.00041
O13 0.00099 0.00183 -0.00294
O14 0.00034 0.00060 -0.00078
O15 0.00021 -0.00052 -0.00040
O16 0.00171 0.00009 0.00012
O17 -0.00270 -0.00162 0.00109
O18 -0.00185 0.00266 0.00201
O19 -0.00048 -0.00035 0.00456
O20 -0.00031 0.00040 -0.00057
O21 -0.00014 0.00036 0.00032
O22 0.00046 0.00049 0.00014
O23 -0.00039 0.00012 0.00002
O24 -0.00048 0.00065 0.00464
O25 0.00048 0.00132 0.00118
O26 0.32880 -0.39432 0.20017
O27 -0.01112 0.01063 -0.00490
O28 -0.00160 -0.00274 -0.00159
O29 0.00027 0.00493 -0.00203
O30 -0.00187 -0.00224 -0.00097
K1 -0.00038 0.00041 -0.00030
Zn1 0.00449 -0.00191 0.00141
Zn2 0.00102 -0.01069 0.00031
Zn3 -0.00390 -0.00108 -0.00003
Zn4 -0.03151 0.12962 0.02638
Zn5 0.00298 0.00063 0.00112
Zn6 -0.02328 0.02101 0.03421
Cs1 -0.00055 0.00048 0.00027
Cs2 -0.00081 -0.00027 -0.00097
Au1 0.00225 -0.00472 -0.00534
Au2 0.00278 -0.00105 -0.00102
Au3 0.00129 0.00321 -0.00192

O26 moved by 0.00568 -0.01388 0.00001; energy -91862.328767
H1 0.00056 0.00114 0.00012
H2 -0.00118 -0.00154 -0.00089
H3 0.00067 -0.00126 -0.00102
H4 0.00042 -0.00071 -0.00008
H5 -0.00176 -0.00224 -0.00047
H6 -0.00029 0.00057 -0.00385
H7 0.00205 0.00109 -0.00060
H8 -0.00009 0.00001 -0.00030
H9 0.00083 -0.00013 -0.00361
H10 0.00046 0.00011 -0.00078
H11 0.25986 -0.20021 0.28996
H12 0.00136 0.00108 -0.00102
N1 -0.00016 0.00050 -0.00064
N2 -0.00152 -0.00278 0.00056
N3 -0.00020 0.00359 -0.00116
N4 -0.00078 0.00264 0.00143
N5 0.00065 0.00258 -0.00297
N6 0.00086 0.00237 -0.00176
O1 0.01485 -0.00807 0.00423
O2 0.00259 0.00083 -0.00036
O3 0.00797 -0.01480 -0.00598
O4 -0.00130 0.00063 -0.00065
O5 0.00690 -0.01082 -0.01137
O6 -0.00628 -0.01389 0.00286
O7 -0.00034 -0.00260 0.00253
O8 0.00097 -0.00017 -0.00046
O9 -0.00048 -0.00231 -0.00021
O10 0.00060 -0.00257 0.00001
O11 0.00014 -0.00125 -0.00018
O12 -0.00008 0.00183 0.00071
O13 -0.00096 -0.00051 0.00062
O14 -0.00043 -0.00002 -0.00174
O15 -0.00018 -0.00090 -0.00032
O16 0.00195 0.00039 -0.00084
O17 0.00041 -0.00094 0.00015
O18 0.00150 0.00069 0.00111
O19 0.00098 0.00175 -0.00099
O20 0.00110 0.00106 -0.00159
O21 -0.00007 -0.00040 0.00058
O22 0.00071 -0.00062 0.00009
O23 -0.00052 -0.00022 0.00176
O24 -0.00188 -0.00078 0.00127
O25 -0.00013 -0.00190 0.00189
O26 -0.34031 0.38207 -0.22429
O27 0.00956 -0.01228 0.00650
O28 0.00043 0.00117 0.00409
O29 0.00148 -0.00253 0.00049
O30 0.00151 0.00115 -0.00150
K1 0.00015 -0.00192 0.00143
Zn1 -0.00677 0.00251 0.00074
Zn2 -0.00063 0.01147 -0.00069
Zn3 0.00305 0.00094 0.00216
Zn4 0.03026 -0.11788 -0.02421
Zn5 -0.00538 -0.00177 -0.00010
Zn6 0.02141 -0.01802 -0.03536
Cs1 -0.00102 0.00069 0.00048
Cs2 -0.00018 0.00027 0.00119
Au1 -0.00473 0.00647 0.00325
Au2 0.00100 -0.00095 -0.00027
Au3 0.00039 -0.00262 0.00002

O26 moved by -0.00185 -0.00283 0.01461; energy -91862.328653
H1 0.00272 0.00583 -0.00306
H2 -0.00045 -0.00169 -0.00054
H3 -0.00177 -0.00039 0.00014
H4 0.00056 -0.00058 0.00016
H5 0.00342 0.00112 0.00035
H6 -0.00023 0.00154 -0.00034
H7 -0.00242 0.00041 0.00119
H8 -0.00484 0.00001 0.00183
H9 0.00010 0.00027 -0.00169
H10 -0.00010 0.00006 -0.00034
H11 0.28344 -0.19847 0.35593
H12 0.00110 0.00166 -0.00061
N1 -0.00025 0.00369 -0.00219
N2 0.00014 -0.00184 -0.00215
N3 0.00276 0.00249 -0.01240
N4 0.00022 -0.00057 0.00142
N5 0.00150 0.00119 -0.00271
N6 0.00058 -0.00086 -0.00613
O1 0.00988 -0.00496 -0.00164
O2 0.00339 0.00149 -0.00352
O3 -0.00445 0.00497 0.00332
O4 -0.00138 0.00017 -0.00158
O5 -0.00476 0.00680 0.00703
O6 -0.00170 -0.00309 -0.00141
O7 -0.00021 -0.00068 0.00086
O8 0.00012 -0.00035 0.00229
O9 -0.00009 0.00019 0.00118
O10 0.00008 -0.00116 0.00118
O11 0.00011 -0.00398 0.00211
O12 -0.00176 0.00162 0.00139
O13 -0.00015 -0.00027 0.00026
O14 0.00009 0.00039 -0.00032
O15 -0.00050 -0.00241 0.00116
O16 0.00112 -0.00011 0.00144
O17 -0.00557 -0.00313 0.00344
O18 -0.00080 0.00158 0.00153
O19 -0.00811 -0.00130 0.01422
O20 -0.00031 0.00033 -0.00009
O21 -0.00078 -0.00037 0.00124
O22 0.00015 -0.00005 0.00021
O23 -0.00090 -0.00054 0.00209
O24 -0.00081 0.00064 0.00450
O25 0.00116 -0.00079 -0.00040
O26 -0.24222 0.17368 -0.50908
O27 0.00454 -0.00602 0.00062
O28 0.00716 -0.00346 0.01694
O29 0.00052 0.00062 -0.00220
O30 -0.00032 0.00003 -0.00337
K1 0.00039 -0.00066 -0.00380
Zn1 0.00274 -0.00017 0.00159
Zn2 -0.00095 0.00046 0.00581
Zn3 -0.00023 0.00068 0.00378
Zn4 0.00685 -0.00772 0.00927
Zn5 -0.00154 -0.00062 0.00397
Zn6 -0.04666 0.03523 0.10991
Cs1 -0.00104 0.00029 -0.00149
Cs2 -0.00059 -0.00077 -0.00225
Au1 -0.00261 0.00310 0.00151
Au2 0.00246 -0.00207 0.00080
Au3 0.00119 -0.00149 -0.00137

O26 moved by 0.00185 0.00283 -0.01461; energy -91862.328696
H1 -0.00144 -0.00330 0.00303
H2 -0.00141 -0.00125 -0.00122
H3 -0.00114 -0.00096 0.00254
H4 0.00024 -0.00082 0.00083
H5 -0.00038 -0.00165 -0.00024
H6 -0.00077 -0.00017 -0.00248
H7 0.00156 0.00002 0.00033
H8 0.00606 0.00124 -0.00069
H9 0.00076 -0.00104 -0.00118
H10 0.00000 -0.00012 -0.00085
H11 -0.25938 0.18582 -0.34273
H12 0.00054 -0.00134 0.00008
N1 -0.00100 -0.00225 0.00130
N2 -0.00283 -0.00233 0.00232
N3 0.00002 0.00405 0.00698
N4 -0.00075 -0.00059 0.00162
N5 -0.00054 -0.00161 -0.00168
N6 0.00062 0.00146 -0.00110
O1 -0.00672 0.00471 0.00136
O2 0.00049 -0.00205 0.00313
O3 0.00508 -0.00847 -0.00179
O4 0.00005 0.00357 -0.00040
O5 0.00587 -0.00794 -0.00738
O6 0.00056 0.00458 0.00533
O7 -0.00013 -0.00089 0.00167
O8 0.00089 -0.00063 -0.00247
O9 -0.00033 -0.00170 -0.00084
O10 0.00003 -0.00062 -0.00050
O11 0.00021 0.00112 -0.00235
O12 0.00050 0.00107 -0.00027
O13 0.00019 0.00158 -0.00258
O14 -0.00017 0.00020 -0.00222
O15 0.00051 0.00100 -0.00189
O16 0.00255 0.00060 -0.00217
O17 0.00336 0.00060 -0.00225
O18 0.00043 0.00177 0.00160
O19 0.00888 0.00279 -0.01093
O20 0.00110 0.00115 -0.00208
O21 0.00058 0.00032 -0.00033
O22 0.00101 -0.00009 0.00003
O23 -0.00003 0.00045 -0.00027
O24 -0.00155 -0.00077 0.00138
O25 -0.00078 0.00022 0.00348
O26 0.21159 -0.15545 0.50349
O27 -0.00589 0.00415 0.00115
O28 -0.00860 0.00200 -0.01499
O29 0.00124 0.00180 0.00061
O30 -0.00003 -0.00112 0.00090
K1 -0.00060 -0.00087 0.00485
Zn1 -0.00503 0.00075 0.00059
Zn2 0.00132 0.00023 -0.00617
Zn3 -0.00059 -0.00083 -0.00161
Zn4 -0.00474 0.00630 -0.00973
Zn5 -0.00093 -0.00056 -0.00299
Zn6 0.04851 -0.03663 -0.11866
Cs1 -0.00052 0.00088 0.00225
Cs2 -0.00040 0.00078 0.00247
Au1 0.00012 -0.00133 -0.00361
Au2 0.00132 0.00007 -0.00210
Au3 0.00047 0.00209 -0.00053

O27 moved by 0.01500 -0.00001 0.00000; energy -91862.330563
H1 0.00067 0.00154 0.00100
H2 -0.00327 -0.00063 -0.00219
H3 -0.00104 -0.00022 0.00084
H4 -0.00019 -0.00096 0.00053
H5 0.00194 -0.00149 0.00043
H6 -0.00465 -0.00114 0.00216
H7 -0.00057 -0.00025 0.00059
H8 0.00471 0.00142 -0.00032
H9 0.11230 0.00972 -0.20657
H10 0.00142 0.00000 -0.00508
H11 -0.00190 -0.00075 -0.00177
H12 -0.00073 0.00091 -0.00099
N1 -0.00381 0.00043 0.00332
N2 -0.00116 -0.00302 0.00032
N3 -0.00351 0.00033 -0.00144
N4 -0.00339 -0.00685 0.00257
N5 0.00119 -0.00004 -0.00208
N6 0.00071 -0.00056 -0.00451
O1 0.00172 0.00170 0.00111
O2 0.00422 0.01291 0.00268
O3 -0.00127 -0.00477 0.00090
O4 0.00153 0.00159 -0.00188
O5 -0.00138 -0.00036 0.00264
O6 0.02108 0.01088 0.00682
O7 0.00150 0.00365 -0.00117
O8 0.00209 0.00082 0.00072
O9 0.00000 -0.00017 0.00034
O10 -0.00012 -0.00085 0.00035
O11 0.00025 -0.00177 -0.00050
O12 -0.00103 0.00153 0.00047
O13 -0.00015 0.00054 -0.00084
O14 -0.00008 0.00050 -0.00104
O15 0.00040 -0.00013 -0.00065
O16 0.00198 0.00053 -0.00057
O17 0.00247 0.00099 0.00056
O18 0.00014 0.00380 0.00176
O19 0.00310 0.00124 0.00043
O20 0.00010 0.00128 -0.00183
O21 -0.00058 -0.00009 0.00028
O22 0.00397 0.00113 0.00091
O23 -0.00323 0.00044 -0.00358
O24 -0.00018 -0.00002 0.00392
O25 0.02244 -0.01389 0.00326
O26 0.00586 -0.00878 0.00352
O27 -0.24250 0.01301 0.17546
O28 -0.00237 -0.00311 -0.00023
O29 0.00260 -0.00171 -0.00610
O30 0.00884 0.00311 -0.01086
K1 -0.00022 -0.00039 0.00023
Zn1 0.00227 -0.00085 0.00456
Zn2 0.01581 -0.01465 -0.00122
Zn3 -0.01067 0.00012 0.00324
Zn4 0.03603 -0.01497 0.01683
Zn5 0.02742 0.00742 0.01043
Zn6 -0.00436 0.00441 0.00309
Cs1 -0.00050 0.00035 -0.00013
Cs2 -0.00034 0.00018 -0.00026
Au1 0.00257 0.00110 -0.00098
Au2 0.00260 -0.00159 0.00162
Au3 -0.00075 -0.00359 -0.00109

O27 moved by -0.01500 0.00001 0.00000; energy -91862.330542
H1 0.00064 0.00100 -0.00100
H2 0.00141 -0.00233 0.00042
H3 -0.00179 -0.00117 0.00179
H4 0.00099 -0.00044 0.00044
H5 0.00110 0.00097 -0.00032
H6 0.00359 0.00248 -0.00492
H7 -0.00028 0.00067 0.00094
H8 -0.00354 -0.00019 0.00145
H9 -0.11716 -0.01076 0.20096
H10 -0.00156 -0.00004 0.00391
H11 0.00080 0.00209 0.00181
H12 0.00235 -0.00061 0.00046
N1 0.00276 0.00095 -0.00431
N2 -0.00152 -0.00113 -0.00017
N3 0.00625 0.00618 -0.00401
N4 0.00286 0.00562 0.00047
N5 -0.00021 -0.00039 -0.00231
N6 0.00050 0.00116 -0.00277
O1 0.00150 -0.00203 -0.00132
O2 -0.00029 -0.01356 -0.00311
O3 0.00187 0.00114 0.00074
O4 -0.00283 0.00219 -0.00004
O5 0.00259 -0.00086 -0.00304
O6 -0.02170 -0.00914 -0.00277
O7 -0.00182 -0.00518 0.00365
O8 -0.00109 -0.00180 -0.00092
O9 -0.00041 -0.00134 0.00001
O10 0.00023 -0.00092 0.00033
O11 0.00003 -0.00105 0.00028
O12 -0.00022 0.00116 0.00067
O13 0.00016 0.00078 -0.00147
O14 -0.00002 0.00007 -0.00147
O15 -0.00043 -0.00130 -0.00002
O16 0.00167 -0.00005 -0.00015
O17 -0.00474 -0.00355 0.00067
O18 -0.00052 -0.00042 0.00136
O19 -0.00255 0.00015 0.00304
O20 0.00069 0.00018 -0.00033
O21 0.00037 0.00006 0.00063
O22 -0.00280 -0.00125 -0.00069
O23 0.00220 -0.00050 0.00574
O24 -0.00220 -0.00011 0.00201
O25 -0.02258 0.01370 -0.00021
O26 -0.00710 0.00826 -0.00553
O27 0.24926 -0.01224 -0.17350
O28 0.00111 0.00163 0.00256
O29 -0.00085 0.00419 0.00458
O30 -0.00935 -0.00423 0.00856
K1 0.00001 -0.00112 0.00091
Zn1 -0.00459 0.00142 -0.00250
Zn2 -0.01544 0.01596 0.00106
Zn3 0.00980 -0.00028 -0.00117
Zn4 -0.03218 0.01337 -0.01445
Zn5 -0.03413 -0.01042 -0.01026
Zn6 0.00227 -0.00198 -0.00323
Cs1 -0.00107 0.00081 0.00090
Cs2 -0.00066 -0.00016 0.00049
Au1 -0.00509 0.00061 -0.00114
Au2 0.00113 -0.00044 -0.00291
Au3 0.00256 0.00421 -0.00079

O27 moved by -0.00568 0.01388 -0.00001; energy -91862.331219
H1 0.00095 0.00224 -0.00302
H2 -0.00191 -0.00114 -0.00229
H3 -0.00140 -0.00068 0.00093
H4 0.00012 -0.00039 0.00013
H5 -0.00080 -0.00063 0.00131
H6 0.00075 0.00185 -0.00230
H7 -0.00021 0.00129 0.00032
H8 -0.00078 -0.00259 -0.00174
H9 -0.03553 0.02431 0.04445
H10 -0.00147 -0.00103 0.00238
H11 0.00064 0.00172 0.00249
H12 0.00331 -0.00129 0.00130
N1 -0.00091 0.00117 -0.00209
N2 -0.00164 -0.00148 0.00011
N3 0.00179 0.00343 -0.00356
N4 0.00093 0.00002 0.00140
N5 0.00005 -0.00015 -0.00249
N6 0.00093 0.00133 -0.00334
O1 0.00067 0.00138 0.00040
O2 0.00821 0.00842 0.00231
O3 -0.00010 0.01499 -0.00355
O4 -0.00137 0.00303 -0.00129
O5 0.00142 -0.00257 -0.00366
O6 -0.00835 -0.00627 0.00041
O7 -0.00032 -0.00139 0.00124
O8 0.00014 -0.00025 -0.00004
O9 -0.00040 -0.00149 0.00013
O10 0.00021 -0.00100 0.00048
O11 0.00108 -0.00289 0.00054
O12 -0.00031 0.00120 0.00050
O13 -0.00003 0.00066 -0.00086
O14 -0.00036 0.00005 -0.00127
O15 -0.00036 -0.00134 0.00001
O16 0.00185 0.00004 -0.00030
O17 -0.00133 -0.00235 0.00059
O18 0.00062 0.00252 0.00200
O19 -0.00038 0.00137 0.00228
O20 0.00061 0.00022 -0.00094
O21 0.00023 0.00006 0.00072
O22 -0.00034 0.00013 -0.00035
O23 0.00158 -0.00263 0.00052
O24 -0.00144 -0.00044 0.00246
O25 -0.01897 0.00329 -0.00065
O26 -0.01011 0.01150 -0.00677
O27 0.10636 -0.12711 -0.02940
O28 -0.00241 0.00383 0.00550
O29 -0.00375 0.00424 0.00663
O30 0.00012 -0.00367 -0.00048
K1 0.00001 -0.00111 0.00096
Zn1 -0.00331 0.00397 0.00013
Zn2 -0.01606 0.04595 0.00182
Zn3 0.00372 0.00177 -0.00183
Zn4 -0.02011 0.01585 -0.01257
Zn5 -0.01031 0.00731 -0.00060
Zn6 0.00544 -0.00747 -0.00325
Cs1 -0.00108 0.00047 -0.00011
Cs2 -0.00025 -0.00032 0.00084
Au1 0.00160 0.00482 0.00249
Au2 0.00193 -0.00313 0.00169
Au3 0.00085 0.00037 -0.00071

O27 moved by 0.00568 -0.01388 0.00001; energy -91862.331279
H1 0.00035 0.00027 0.00305
H2 0.00002 -0.00180 0.00053
H3 -0.00143 -0.00071 0.00170
H4 0.00068 -0.00101 0.00085
H5 0.00380 0.00011 -0.00117
H6 -0.00174 -0.00048 -0.00051
H7 -0.00066 -0.00089 0.00121
H8 0.00200 0.00387 0.00289
H9 0.03271 -0.02370 -0.03888
H10 0.00135 0.00097 -0.00358
H11 -0.00173 -0.00039 -0.00246
H12 -0.00169 0.00157 -0.00182
N1 -0.00018 0.00020 0.00109
N2 -0.00104 -0.00268 0.00004
N3 0.00092 0.00306 -0.00188
N4 -0.00146 -0.00116 0.00163
N5 0.00093 -0.00030 -0.00189
N6 0.00028 -0.00072 -0.00392
O1 0.00257 -0.00171 -0.00060
O2 -0.00440 -0.00897 -0.00277
O3 0.00068 -0.01821 0.00503
O4 0.00007 0.00072 -0.00065
O5 -0.00024 0.00135 0.00341
O6 0.00721 0.00780 0.00346
O7 -0.00002 -0.00019 0.00127
O8 0.00088 -0.00072 -0.00015
O9 -0.00002 -0.00002 0.00021
O10 -0.00011 -0.00077 0.00020
O11 -0.00079 0.00006 -0.00076
O12 -0.00095 0.00150 0.00063
O13 0.00005 0.00066 -0.00146
O14 0.00027 0.00052 -0.00125
O15 0.00034 -0.00008 -0.00068
O16 0.00181 0.00044 -0.00042
O17 -0.00090 -0.00018 0.00061
O18 -0.00097 0.00082 0.00112
O19 0.00096 0.00005 0.00118
O20 0.00018 0.00124 -0.00122
O21 -0.00045 -0.00010 0.00018
O22 0.00150 -0.00026 0.00058
O23 -0.00260 0.00256 0.00154
O24 -0.00093 0.00031 0.00343
O25 0.01899 -0.00384 0.00371
O26 0.00896 -0.01207 0.00480
O27 -0.10305 0.11808 0.01941
O28 0.00116 -0.00537 -0.00324
O29 0.00544 -0.00171 -0.00814
O30 -0.00048 0.00260 -0.00200
K1 -0.00023 -0.00039 0.00017
Zn1 0.00104 -0.00340 0.00196
Zn2 0.01429 -0.03972 -0.00087
Zn3 -0.00455 -0.00192 0.00397
Zn4 0.02325 -0.01607 0.01400
Zn5 0.00805 -0.00842 0.00178
Zn6 -0.00756 0.00985 0.00309
Cs1 -0.00049 0.00070 0.00088
Cs2 -0.00074 0.00034 -0.00061
Au1 -0.00410 -0.00305 -0.00456
Au2 0.00181 0.00112 -0.00298
Au3 0.00094 0.00022 -0.00117

O27 moved by -0.00185 -0.00283 0.01461; energy -91862.327219
H1 0.00073 -0.00154 0.00123
H2 -0.00045 -0.00077 -0.00098
H3 -0.00142 -0.00087 0.00027
H4 0.00031 -0.00067 0.00000
H5 0.00213 0.00083 0.00044
H6 0.00072 0.00053 0.00129
H7 -0.00120 -0.00193 0.00157
H8 -0.00115 -0.00095 0.00159
H9 -0.20444 -0.04419 0.55078
H10 -0.00040 0.00012 -0.00049
H11 -0.00041 0.00001 -0.00122
H12 0.00296 -0.00017 0.00147
N1 0.02240 -0.00431 -0.01585
N2 0.00027 0.00010 -0.00372
N3 0.00045 0.00311 -0.00031
N4 0.00034 0.00166 0.00112
N5 0.00144 -0.00028 -0.00233
N6 0.00044 -0.00118 -0.00727
O1 0.00177 -0.00050 0.00026
O2 0.00275 0.00265 -0.00383
O3 0.00052 -0.00817 -0.00017
O4 -0.00135 0.00198 -0.00157
O5 0.00145 0.00061 0.01376
O6 0.00292 0.00300 -0.00087
O7 -0.00101 -0.00201 0.00020
O8 0.00046 -0.00057 -0.00094
O9 -0.00004 0.00020 0.00127
O10 -0.00018 -0.00030 0.00138
O11 -0.00438 0.00462 0.00273
O12 -0.00129 0.00113 0.00206
O13 -0.00029 0.00037 -0.00035
O14 -0.00010 0.00002 0.00045
O15 -0.00644 -0.00583 0.00715
O16 0.00090 -0.00069 0.00255
O17 -0.00007 -0.00068 -0.00014
O18 -0.00027 0.00086 0.00121
O19 0.00083 0.00086 0.00001
O20 -0.00021 -0.00098 0.00101
O21 -0.00082 0.00006 0.00120
O22 -0.00016 -0.00070 0.00038
O23 -0.01165 0.00198 0.03984
O24 -0.00114 0.00089 0.00561
O25 0.00597 -0.00204 -0.00506
O26 0.00393 -0.00531 -0.00138
O27 0.18290 0.06436 -0.66398
O28 -0.00044 0.00240 -0.00062
O29 -0.00476 0.00632 0.00393
O30 -0.00939 -0.00243 0.00219
K1 0.00066 -0.00015 -0.00226
Zn1 0.00372 0.00067 -0.00422
Zn2 -0.00389 0.00877 0.01410
Zn3 -0.00033 -0.00174 0.00352
Zn4 0.02949 -0.01906 0.03717
Zn5 -0.01236 -0.00717 0.01334
Zn6 -0.00121 0.00235 0.00535
Cs1 -0.00139 -0.00005 -0.00101
Cs2 -0.00148 0.00102 -0.00153
Au1 0.00021 0.00301 -0.00050
Au2 0.00241 -0.00162 0.00104
Au3 0.00101 0.00236 -0.00090

O27 moved by 0.00185 0.00283 -0.01461; energy -91862.326878
H1 0.00056 0.00409 -0.00123
H2 -0.00143 -0.00216 -0.00078
H3 -0.00141 -0.00052 0.00237
H4 0.00048 -0.00073 0.00099
H5 0.00089 -0.00137 -0.00031
H6 -0.00174 0.00083 -0.00410
H7 0.00034 0.00233 -0.00001
H8 0.00235 0.00222 -0.00047
H9 0.23203 0.04528 -0.61399
H10 0.00034 -0.00019 -0.00074
H11 -0.00068 0.00135 0.00125
H12 -0.00133 0.00046 -0.00199
N1 -0.02348 0.00566 0.01491
N2 -0.00295 -0.00426 0.00387
N3 0.00229 0.00340 -0.00517
N4 -0.00090 -0.00285 0.00193
N5 -0.00045 -0.00018 -0.00205
N6 0.00076 0.00178 0.00002
O1 0.00146 0.00017 -0.00047
O2 0.00118 -0.00312 0.00346
O3 0.00005 0.00466 0.00180
O4 0.00004 0.00177 -0.00038
O5 -0.00027 -0.00182 -0.01373
O6 -0.00402 -0.00146 0.00475
O7 0.00070 0.00047 0.00231
O8 0.00055 -0.00041 0.00076
O9 -0.00037 -0.00171 -0.00094
O10 0.00028 -0.00146 -0.00070
O11 0.00471 -0.00749 -0.00297
O12 0.00003 0.00156 -0.00093
O13 0.00031 0.00095 -0.00198
O14 0.00001 0.00056 -0.00298
O15 0.00644 0.00445 -0.00787
O16 0.00276 0.00117 -0.00327
O17 -0.00219 -0.00186 0.00136
O18 -0.00009 0.00250 0.00191
O19 -0.00027 0.00054 0.00347
O20 0.00100 0.00245 -0.00317
O21 0.00060 -0.00010 -0.00030
O22 0.00135 0.00057 -0.00014
O23 0.01059 -0.00196 -0.03818
O24 -0.00122 -0.00102 0.00028
O25 -0.00544 0.00137 0.00826
O26 -0.00515 0.00488 -0.00067
O27 -0.21414 -0.06705 0.72510
O28 -0.00081 -0.00391 0.00297
O29 0.00646 -0.00380 -0.00550
O30 0.00892 0.00135 -0.00467
K1 -0.00089 -0.00135 0.00340
Zn1 -0.00596 -0.00013 0.00634
Zn2 0.00457 -0.00846 -0.01482
Zn3 -0.00052 0.00157 -0.00135
Zn4 -0.02545 0.01794 -0.03622
Zn5 0.01037 0.00616 -0.01252
Zn6 -0.00088 0.00005 -0.00552
Cs1 -0.00018 0.00122 0.00177
Cs2 0.00049 -0.00101 0.00176
Au1 -0.00274 -0.00126 -0.00160
Au2 0.00132 -0.00040 -0.00233
Au3 0.00078 -0.00176 -0.00099

O28 moved by 0.01500 -0.00001 0.00000; energy -91862.327867
H1 0.07967 0.02253 -0.03675
H2 -0.00207 -0.00522 -0.00620
H3 -0.00138 -0.00065 0.00152
H4 0.00005 -0.00065 0.00099
H5 -0.00054 -0.00132 0.00138
H6 -0.00055 -0.00014 -0.00119
H7 -0.00058 0.00019 0.00086
H8 0.39292 -0.05807 -0.15105
H9 0.00127 0.00051 -0.00170
H10 0.00030 -0.00063 -0.00059
H11 -0.00254 0.00158 0.00071
H12 0.00154 0.00007 -0.00024
N1 0.00370 -0.00354 -0.00665
N2 -0.00163 -0.00184 0.00056
N3 -0.00937 -0.00281 0.00186
N4 -0.00339 -0.00397 0.00281
N5 -0.00086 -0.00026 -0.00184
N6 0.00044 -0.00011 -0.00319
O1 0.00234 0.00004 -0.00011
O2 0.05244 0.00251 -0.03173
O3 0.00570 -0.01218 0.00536
O4 -0.00119 0.00322 -0.00231
O5 0.00025 -0.00023 -0.00003
O6 -0.00035 0.00189 0.00212
O7 0.00115 0.00229 0.00017
O8 0.00677 0.00208 -0.00068
O9 -0.00032 -0.00030 -0.00007
O10 0.00052 -0.00091 0.00041
O11 -0.01150 0.00739 -0.00553
O12 -0.00045 0.00107 0.00029
O13 0.00069 0.00087 -0.00107
O14 0.00003 0.00066 -0.00158
O15 0.00031 0.00217 0.00040
O16 0.00194 -0.00013 -0.00078
O17 0.00681 0.00216 0.00009
O18 0.00155 0.00421 0.00244
O19 0.01436 0.00441 0.00101
O20 0.00038 0.00052 -0.00163
O21 0.00065 -0.00010 -0.00017
O22 0.00389 0.00205 -0.00004
O23 -0.00254 -0.00182 0.00364
O24 -0.00081 -0.00011 0.00271
O25 -0.00066 -0.00001 0.00216
O26 0.00027 -0.00094 0.00705
O27 -0.00241 -0.00359 0.00030
O28 -0.59716 0.03857 0.17965
O29 0.00028 0.00084 -0.00056
O30 0.00048 -0.00179 -0.00273
K1 -0.00023 -0.00093 0.00102
Zn1 -0.00052 0.00057 0.00196
Zn2 0.00153 0.00347 -0.00275
Zn3 -0.00109 -0.00069 0.00037
Zn4 0.00240 -0.00251 -0.00078
Zn5 -0.00539 0.00851 0.00066
Zn6 0.05896 -0.00381 0.03747
Cs1 -0.00196 0.00105 -0.00122
Cs2 0.00126 -0.00090 -0.00021
Au1 -0.00139 0.00078 -0.00100
Au2 0.00518 -0.00586 0.00560
Au3 0.00083 -0.00021 -0.00122

O28 moved by -0.01500 0.00001 0.00000; energy -91862.327692
H1 -0.08021 -0.02351 0.04100
H2 0.00026 0.00220 0.00428
H3 -0.00145 -0.00073 0.00111
H4 0.00074 -0.00075 0.00000
H5 0.00357 0.00082 -0.00127
H6 -0.00044 0.00151 -0.00161
H7 -0.00028 0.00021 0.00067
H8 -0.43224 0.06326 0.17902
H9 -0.00042 -0.00125 -0.00114
H10 -0.00040 0.00057 -0.00059
H11 0.00144 -0.00022 -0.00068
H12 0.00009 0.00021 -0.00029
N1 -0.00534 0.00542 0.00607
N2 -0.00107 -0.00231 -0.00040
N3 0.01201 0.00925 -0.00728
N4 0.00298 0.00283 0.00019
N5 0.00187 -0.00018 -0.00254
N6 0.00077 0.00073 -0.00406
O1 0.00088 -0.00037 -0.00010
O2 -0.04864 -0.00301 0.03164
O3 -0.00508 0.00851 -0.00368
O4 -0.00011 0.00053 0.00037
O5 0.00090 -0.00096 -0.00024
O6 -0.00076 -0.00036 0.00176
O7 -0.00152 -0.00390 0.00235
O8 -0.00562 -0.00300 0.00044
O9 -0.00010 -0.00122 0.00041
O10 -0.00042 -0.00085 0.00027
O11 0.01188 -0.01106 0.00581
O12 -0.00079 0.00162 0.00084
O13 -0.00069 0.00044 -0.00125
O14 -0.00012 -0.00009 -0.00095
O15 -0.00025 -0.00380 -0.00113
O16 0.00173 0.00062 0.00005
O17 -0.00899 -0.00467 0.00113
O18 -0.00194 -0.00083 0.00071
O19 -0.01351 -0.00288 0.00249
O20 0.00041 0.00095 -0.00054
O21 -0.00088 0.00007 0.00108
O22 -0.00283 -0.00225 0.00028
O23 0.00175 0.00172 -0.00196
O24 -0.00156 -0.00003 0.00319
O25 0.00105 -0.00057 0.00092
O26 -0.00152 0.00051 -0.00908
O27 0.00107 0.00169 0.00139
O28 0.63454 -0.03869 -0.21337
O29 0.00147 0.00160 -0.00102
O30 -0.00080 0.00073 0.00026
K1 0.00003 -0.00057 0.00009
Zn1 -0.00178 0.00001 0.00018
Zn2 -0.00113 -0.00276 0.00235
Zn3 0.00025 0.00053 0.00176
Zn4 -0.00069 0.00222 0.00052
Zn5 0.00289 -0.00961 0.00035
Zn6 -0.05748 0.00501 -0.03371
Cs1 0.00038 0.00011 0.00200
Cs2 -0.00231 0.00096 0.00048
Au1 -0.00110 0.00100 -0.00107
Au2 -0.00144 0.00380 -0.00684
Au3 0.00097 0.00080 -0.00067

O28 moved by -0.00568 0.01388 -0.00001; energy -91862.329164
H1 -0.03333 0.25329 -0.19664
H2 -0.00156 -0.00021 0.00195
H3 -0.00158 -0.00078 0.00174
H4 0.00047 -0.00063 0.00061
H5 0.00300 0.00127 -0.00210
H6 -0.00083 0.00045 -0.00148
H7 -0.00042 0.00004 0.00092
H8 -0.18139 0.06897 0.04410
H9 0.00095 -0.00368 -0.00355
H10 -0.00042 -0.00064 -0.00036
H11 -0.00006 -0.00047 -0.00052
H12 0.00075 0.00013 -0.00007
N1 0.00839 -0.02054 -0.00414
N2 -0.00045 -0.00399 0.00078
N3 0.00476 0.00514 -0.00455
N4 -0.00430 -0.00272 0.00273
N5 0.00077 -0.00037 -0.00235
N6 0.00034 -0.00005 -0.00332
O1 0.00140 -0.00021 -0.00055
O2 -0.01274 -0.00936 0.00968
O3 -0.00861 0.00938 -0.00257
O4 -0.00043 0.00167 -0.00095
O5 0.00083 -0.00061 -0.00067
O6 -0.00038 0.00087 0.00204
O7 0.00148 0.00168 0.00104
O8 -0.00132 -0.00170 0.00063
O9 0.00007 -0.00065 0.00021
O10 -0.00012 -0.00083 0.00035
O11 0.00421 0.02806 -0.02946
O12 -0.00161 0.00196 0.00021
O13 0.00005 0.00065 -0.00151
O14 0.00038 0.00048 -0.00139
O15 -0.00067 0.00941 -0.00281
O16 0.00166 0.00092 -0.00077
O17 -0.00381 -0.00234 0.00099
O18 -0.00020 0.00107 0.00147
O19 -0.00342 -0.00086 0.00211
O20 0.00028 0.00203 -0.00081
O21 -0.00025 -0.00028 0.00064
O22 0.00406 0.00119 -0.00037
O23 -0.00457 0.00609 0.00169
O24 -0.00128 0.00003 0.00273
O25 0.00029 0.00094 0.00104
O26 -0.00118 -0.00196 -0.00711
O27 -0.00222 0.00380 0.00452
O28 0.26635 -0.35664 0.21252
O29 0.00086 0.00189 -0.00114
O30 -0.00073 -0.00036 -0.00093
K1 -0.00132 -0.00075 0.00225
Zn1 -0.00108 -0.00009 0.00129
Zn2 -0.00003 -0.00464 0.00204
Zn3 -0.00034 -0.00019 0.00146
Zn4 -0.00123 0.00166 -0.00182
Zn5 0.00246 -0.00290 -0.00055
Zn6 -0.03123 0.01004 -0.02590
Cs1 -0.00059 0.00185 0.00035
Cs2 -0.00052 0.00151 0.00083
Au1 -0.00117 0.00069 -0.00102
Au2 0.00054 0.00060 -0.00274
Au3 0.00104 0.00067 -0.00078

O28 moved by 0.00568 -0.01388 0.00001; energy -91862.329195
H1 0.03892 -0.24067 0.17752
H2 -0.00029 -0.00280 -0.00379
H3 -0.00125 -0.00061 0.00089
H4 0.00032 -0.00078 0.00038
H5 0.00001 -0.00180 0.00224
H6 -0.00017 0.00092 -0.00131
H7 -0.00044 0.00037 0.00061
H8 0.17898 -0.07268 -0.04192
H9 -0.00008 0.00285 0.00070
H10 0.00032 0.00058 -0.00082
H11 -0.00103 0.00182 0.00054
H12 0.00089 0.00015 -0.00046
N1 -0.01010 0.02233 0.00370
N2 -0.00225 -0.00015 -0.00063
N3 -0.00212 0.00130 -0.00095
N4 0.00378 0.00153 0.00030
N5 0.00021 -0.00008 -0.00203
N6 0.00087 0.00065 -0.00394
O1 0.00183 -0.00011 0.00034
O2 0.01721 0.00876 -0.01030
O3 0.00938 -0.01315 0.00425
O4 -0.00087 0.00210 -0.00100
O5 0.00032 -0.00058 0.00040
O6 -0.00072 0.00067 0.00184
O7 -0.00181 -0.00324 0.00147
O8 0.00242 0.00077 -0.00081
O9 -0.00048 -0.00086 0.00013
O10 0.00023 -0.00093 0.00034
O11 -0.00361 -0.03144 0.02926
O12 0.00037 0.00072 0.00092
O13 -0.00003 0.00067 -0.00081
O14 -0.00048 0.00010 -0.00113
O15 0.00078 -0.01097 0.00203
O16 0.00200 -0.00045 0.00004
O17 0.00162 -0.00019 0.00024
O18 -0.00015 0.00231 0.00166
O19 0.00402 0.00228 0.00140
O20 0.00052 -0.00058 -0.00136
O21 0.00004 0.00025 0.00025
O22 -0.00292 -0.00132 0.00060
O23 0.00374 -0.00606 -0.00013
O24 -0.00108 -0.00016 0.00318
O25 0.00008 -0.00151 0.00204
O26 -0.00008 0.00158 0.00505
O27 0.00083 -0.00561 -0.00276
O28 -0.27034 0.35022 -0.19304
O29 0.00087 0.00055 -0.00042
O30 0.00040 -0.00071 -0.00154
K1 0.00111 -0.00075 -0.00114
Zn1 -0.00121 0.00066 0.00085
Zn2 0.00045 0.00534 -0.00247
Zn3 -0.00051 0.00003 0.00067
Zn4 0.00291 -0.00193 0.00152
Zn5 -0.00491 0.00184 0.00156
Zn6 0.03026 -0.00722 0.02683
Cs1 -0.00099 -0.00067 0.00041
Cs2 -0.00040 -0.00165 -0.00077
Au1 -0.00133 0.00108 -0.00105
Au2 0.00321 -0.00268 0.00152
Au3 0.00076 -0.00009 -0.00110

O28 moved by -0.00185 -0.00283 0.01461; energy -91862.327724
H1 -0.01998 -0.27319 0.26148
H2 -0.00208 0.00168 0.00432
H3 -0.00099 -0.00044 -0.00110
H4 0.00079 -0.00064 -0.00109
H5 0.00074 -0.00126 0.00241
H6 -0.00050 0.00045 -0.00001
H7 -0.00054 0.00028 0.00007
H8 -0.23353 -0.00309 0.16106
H9 0.00066 -0.00216 0.00370
H10 0.00012 0.00044 0.00034
H11 -0.00280 0.00369 0.00187
H12 0.00038 0.00035 -0.00077
N1 -0.02394 0.03174 0.01903
N2 0.00009 -0.00034 -0.00360
N3 0.00416 0.00711 0.00782
N4 -0.00067 0.00293 0.00085
N5 0.00252 0.00128 -0.00261
N6 0.00106 -0.00079 -0.00877
O1 0.00180 -0.00090 0.00143
O2 -0.03312 0.00004 0.00863
O3 0.00661 -0.00643 -0.00190
O4 -0.00051 0.00042 0.00134
O5 -0.00016 -0.00029 0.00267
O6 0.00006 0.00118 0.00138
O7 -0.00072 -0.00268 0.00057
O8 -0.00380 -0.00322 -0.00448
O9 0.00000 -0.00022 0.00208
O10 -0.00013 -0.00106 0.00127
O11 0.00469 -0.05906 0.03508
O12 -0.00080 0.00150 0.00239
O13 -0.00100 -0.00054 0.00070
O14 -0.00088 -0.00033 0.00107
O15 0.00254 -0.01623 0.00098
O16 0.00104 -0.00041 0.00238
O17 -0.00282 -0.00221 -0.00256
O18 0.00042 -0.00078 -0.00046
O19 0.00136 0.00058 -0.00351
O20 0.00016 -0.00059 0.00111
O21 -0.00137 -0.00005 0.00149
O22 0.00021 -0.00071 -0.00102
O23 0.00723 -0.00407 -0.00952
O24 -0.00152 0.00091 0.00655
O25 0.00000 -0.00107 0.00055
O26 0.00490 -0.00039 0.01530
O27 -0.00138 0.00270 -0.00096
O28 0.26345 0.33786 -0.53794
O29 0.00090 0.00082 0.00072
O30 -0.00024 0.00073 0.00059
K1 0.00174 -0.00037 -0.00308
Zn1 -0.00079 0.00073 -0.00258
Zn2 0.00068 0.00131 -0.00063
Zn3 -0.00013 0.00052 0.00014
Zn4 0.00161 -0.00535 -0.00323
Zn5 0.00079 -0.00615 0.00180
Zn6 0.02836 -0.00957 0.04018
Cs1 -0.00313 -0.00027 -0.00019
Cs2 -0.00205 0.00229 0.00282
Au1 -0.00100 0.00114 -0.00111
Au2 0.00089 0.00204 -0.00405
Au3 0.00060 0.00013 -0.00102

O28 moved by 0.00185 0.00283 -0.01461; energy -91862.327560
H1 0.02429 0.30819 -0.28205
H2 0.00021 -0.00467 -0.00616
H3 -0.00185 -0.00095 0.00375
H4 0.00000 -0.00077 0.00209
H5 0.00228 0.00076 -0.00231
H6 -0.00050 0.00092 -0.00277
H7 -0.00033 0.00012 0.00146
H8 0.22085 0.00610 -0.15968
H9 0.00019 0.00141 -0.00656
H10 -0.00022 -0.00050 -0.00152
H11 0.00170 -0.00229 -0.00180
H12 0.00126 -0.00007 0.00024
N1 0.02247 -0.03008 -0.01972
N2 -0.00280 -0.00381 0.00378
N3 -0.00146 -0.00066 -0.01349
N4 0.00016 -0.00409 0.00219
N5 -0.00154 -0.00173 -0.00177
N6 0.00016 0.00141 0.00153
O1 0.00144 0.00057 -0.00165
O2 0.03715 -0.00051 -0.00927
O3 -0.00603 0.00298 0.00344
O4 -0.00080 0.00334 -0.00330
O5 0.00130 -0.00090 -0.00294
O6 -0.00117 0.00036 0.00248
O7 0.00038 0.00111 0.00193
O8 0.00493 0.00230 0.00435
O9 -0.00042 -0.00130 -0.00175
O10 0.00023 -0.00071 -0.00060
O11 -0.00420 0.05652 -0.03569
O12 -0.00044 0.00119 -0.00126
O13 0.00102 0.00186 -0.00303
O14 0.00078 0.00090 -0.00360
O15 -0.00246 0.01476 -0.00175
O16 0.00262 0.00090 -0.00312
O17 0.00059 -0.00032 0.00384
O18 -0.00078 0.00414 0.00360
O19 -0.00094 0.00076 0.00705
O20 0.00063 0.00206 -0.00328
O21 0.00115 0.00002 -0.00059
O22 0.00094 0.00057 0.00127
O23 -0.00810 0.00396 0.01131
O24 -0.00084 -0.00105 -0.00066
O25 0.00038 0.00050 0.00252
O26 -0.00605 0.00000 -0.01700
O27 0.00002 -0.00454 0.00267
O28 -0.25628 -0.37370 0.55990
O29 0.00085 0.00162 -0.00231
O30 -0.00009 -0.00179 -0.00307
K1 -0.00195 -0.00114 0.00420
Zn1 -0.00150 -0.00016 0.00474
Zn2 -0.00028 -0.00064 0.00026
Zn3 -0.00072 -0.00068 0.00202
Zn4 0.00008 0.00502 0.00295
Zn5 -0.00325 0.00505 -0.00078
Zn6 -0.02834 0.01154 -0.03940
Cs1 0.00158 0.00144 0.00095
Cs2 0.00106 -0.00232 -0.00263
Au1 -0.00150 0.00064 -0.00095
Au2 0.00288 -0.00411 0.00282
Au3 0.00119 0.00046 -0.00086

O29 moved by 0.01500 -0.00001 0.00000; energy -91862.328825
H1 0.00058 0.00139 0.00004
H2 -0.00130 -0.00187 -0.00107
H3 -0.00185 -0.00239 -0.00063
H4 0.00256 -0.00327 0.00530
H5 0.00099 -0.00037 0.00030
H6 -0.00062 0.00061 -0.00089
H7 -0.00252 0.00057 -0.00090
H8 0.00147 0.00094 0.00027
H9 0.00038 -0.00209 -0.00062
H10 -0.00057 0.00169 -0.00046
H11 -0.00011 0.00018 0.00018
H12 0.38933 -0.25550 -0.08948
N1 -0.00119 0.00091 0.00003
N2 -0.00097 -0.00437 0.00015
N3 0.00030 0.00257 -0.00279
N4 -0.00187 -0.00097 0.00188
N5 0.00753 -0.00149 -0.00295
N6 -0.00118 -0.00237 -0.00288
O1 0.00945 0.01235 -0.00132
O2 0.00150 -0.00131 0.00125
O3 -0.00030 -0.00136 -0.00144
O4 0.04230 -0.01554 0.00500
O5 0.01055 -0.01059 0.00264
O6 0.00290 0.00074 0.00165
O7 0.00023 -0.00038 0.00096
O8 0.00088 -0.00015 0.00024
O9 0.00081 0.00143 -0.00095
O10 -0.00127 0.00132 0.00301
O11 0.00027 -0.00168 -0.00019
O12 -0.00100 0.00172 0.00055
O13 -0.00129 0.00006 0.00083
O14 0.00114 0.00145 -0.00240
O15 0.00012 -0.00057 -0.00053
O16 0.00230 0.00116 -0.00107
O17 -0.00032 -0.00072 0.00095
O18 0.00048 0.00165 0.00133
O19 0.00076 0.00101 0.00167
O20 0.00000 0.00329 -0.00284
O21 -0.00354 -0.00028 -0.00095
O22 0.00175 -0.00005 0.00040
O23 -0.00043 -0.00010 0.00006
O24 0.00032 0.00066 0.00261
O25 0.00164 0.00070 0.00840
O26 -0.00066 -0.00088 -0.00153
O27 0.00105 -0.00522 -0.00552
O28 -0.00122 -0.00098 0.00108
O29 -0.47216 0.26839 0.11594
O30 0.00239 0.01232 0.00123
K1 0.00002 -0.00036 0.00018
Zn1 0.00779 0.00049 -0.00343
Zn2 0.01123 0.00086 -0.02661
Zn3 -0.01025 -0.00775 -0.00295
Zn4 -0.00238 0.00135 0.00211
Zn5 0.00211 -0.00070 -0.00045
Zn6 -0.00094 0.00027 0.00052
Cs1 -0.00116 0.00054 0.00024
Cs2 -0.00016 0.00017 0.00045
Au1 0.00488 0.00148 -0.00120
Au2 0.00197 0.00483 -0.00695
Au3 -0.00272 -0.00382 0.00154

O29 moved by -0.01500 0.00001 0.00000; energy -91862.328652
H1 0.00072 0.00116 -0.00007
H2 -0.00056 -0.00106 -0.00069
H3 -0.00094 0.00102 0.00326
H4 -0.00174 0.00188 -0.00422
H5 0.00204 -0.00014 -0.00017
H6 -0.00037 0.00076 -0.00189
H7 0.00165 -0.00017 0.00242
H8 -0.00030 0.00030 0.00087
H9 0.00046 0.00135 -0.00227
H10 0.00049 -0.00175 -0.00074
H11 -0.00099 0.00119 -0.00015
H12 -0.41674 0.28652 0.09910
N1 -0.00009 0.00055 -0.00091
N2 -0.00171 0.00020 0.00001
N3 0.00244 0.00393 -0.00267
N4 0.00132 -0.00019 0.00116
N5 -0.00659 0.00108 -0.00140
N6 0.00240 0.00299 -0.00440
O1 -0.00615 -0.01238 0.00112
O2 0.00240 0.00079 -0.00171
O3 0.00087 -0.00211 0.00301
O4 -0.04409 0.01974 -0.00703
O5 -0.00940 0.00927 -0.00283
O6 -0.00400 0.00078 0.00221
O7 -0.00056 -0.00119 0.00156
O8 0.00014 -0.00083 -0.00042
O9 -0.00123 -0.00294 0.00129
O10 0.00136 -0.00311 -0.00233
O11 0.00005 -0.00119 -0.00005
O12 -0.00025 0.00098 0.00058
O13 0.00131 0.00126 -0.00315
O14 -0.00123 -0.00088 -0.00011
O15 -0.00010 -0.00085 -0.00020
O16 0.00136 -0.00067 0.00033
O17 -0.00194 -0.00183 0.00027
O18 -0.00084 0.00170 0.00179
O19 -0.00021 0.00039 0.00181
O20 0.00077 -0.00181 0.00071
O21 0.00334 0.00025 0.00186
O22 -0.00059 -0.00009 -0.00017
O23 -0.00049 0.00001 0.00175
O24 -0.00269 -0.00079 0.00329
O25 -0.00116 -0.00126 -0.00536
O26 -0.00059 0.00046 -0.00052
O27 -0.00240 0.00331 0.00722
O28 -0.00003 -0.00049 0.00128
O29 0.50327 -0.29816 -0.12792
O30 -0.00254 -0.01337 -0.00366
K1 -0.00025 -0.00114 0.00096
Zn1 -0.00998 0.00085 0.00529
Zn2 -0.01143 -0.00022 0.02666
Zn3 0.00956 0.00766 0.00517
Zn4 0.00408 -0.00163 -0.00237
Zn5 -0.00457 -0.00052 0.00144
Zn6 -0.00113 0.00211 -0.00068
Cs1 -0.00040 0.00063 0.00052
Cs2 -0.00083 -0.00016 -0.00023
Au1 -0.00722 0.00030 -0.00090
Au2 0.00174 -0.00684 0.00569
Au3 0.00453 0.00437 -0.00340

O29 moved by -0.00568 0.01388 -0.00001; energy -91862.327986
H1 0.00060 0.00090 0.00019
H2 -0.00090 -0.00133 -0.00076
H3 -0.00428 -0.00165 0.00002
H4 -0.00164 0.00079 -0.00461
H5 0.00039 0.00044 -0.00064
H6 -0.00050 0.00071 -0.00165
H7 0.00189 0.00123 0.00287
H8 0.00039 0.00035 0.00061
H9 0.00035 0.00158 -0.00247
H10 0.00026 -0.00071 -0.00043
H11 -0.00148 -0.00178 0.00028
H12 -0.42532 0.31369 0.08902
N1 -0.00008 0.00006 -0.00043
N2 -0.00092 -0.00605 0.00141
N3 0.00151 0.00315 -0.00298
N4 -0.00006 0.00033 0.00143
N5 -0.00477 0.00730 -0.00437
N6 0.00223 0.00403 -0.00281
O1 0.01243 0.00654 -0.00304
O2 0.00158 0.00193 -0.00072
O3 0.00375 -0.00011 -0.00303
O4 -0.03866 0.00833 -0.00524
O5 -0.01769 0.01368 -0.00239
O6 -0.00198 -0.00040 0.00205
O7 -0.00033 -0.00127 0.00140
O8 0.00051 -0.00024 0.00012
O9 -0.00096 -0.00365 0.00101
O10 0.00120 -0.00527 -0.00222
O11 0.00003 -0.00094 -0.00026
O12 -0.00071 0.00280 0.00033
O13 -0.00010 -0.00114 0.00121
O14 -0.00122 -0.00080 -0.00084
O15 -0.00021 -0.00061 -0.00058
O16 0.00268 0.00187 -0.00218
O17 -0.00114 -0.00137 0.00044
O18 0.00021 0.00137 0.00146
O19 0.00056 0.00093 0.00205
O20 -0.00053 0.00558 -0.00150
O21 0.00345 -0.00078 0.00271
O22 0.00042 -0.00024 -0.00001
O23 -0.00052 0.00000 0.00152
O24 -0.00208 -0.00163 0.00231
O25 -0.00036 -0.00535 -0.00013
O26 -0.00089 0.00368 -0.00075
O27 -0.00403 0.00253 0.00803
O28 -0.00075 -0.00011 0.00089
O29 0.46876 -0.44941 -0.06761
O30 0.01471 0.01619 0.00706
K1 0.00049 -0.00258 0.00083
Zn1 0.00531 0.07926 -0.03481
Zn2 -0.01009 0.01108 0.01424
Zn3 -0.00038 0.01017 0.00235
Zn4 0.00579 -0.00230 -0.00513
Zn5 -0.00259 -0.00082 -0.00367
Zn6 -0.00101 -0.00095 0.00072
Cs1 -0.00090 0.00033 0.00039
Cs2 -0.00053 0.00052 0.00070
Au1 -0.00412 0.00242 0.00036
Au2 0.00261 -0.00647 0.00455
Au3 -0.00039 -0.00582 0.00267

O29 moved by 0.00568 -0.01388 0.00001; energy -91862.328092
H1 0.00070 0.00166 -0.00023
H2 -0.00096 -0.00161 -0.00100
H3 0.00138 0.00027 0.00263
H4 0.00249 -0.00222 0.00572
H5 0.00263 -0.00095 0.00076
H6 -0.00049 0.00066 -0.00114
H7 -0.00279 -0.00084 -0.00135
H8 0.00079 0.00089 0.00052
H9 0.00050 -0.00234 -0.00040
H10 -0.00035 0.00068 -0.00075
H11 0.00034 0.00309 -0.00025
H12 0.38562 -0.29540 -0.07964
N1 -0.00119 0.00140 -0.00046
N2 -0.00178 0.00184 -0.00123
N3 0.00122 0.00334 -0.00248
N4 -0.00049 -0.00149 0.00161
N5 0.00569 -0.00767 -0.00003
N6 -0.00104 -0.00345 -0.00443
O1 -0.00905 -0.00692 0.00280
O2 0.00232 -0.00249 0.00030
O3 -0.00315 -0.00339 0.00464
O4 0.03752 -0.00477 0.00331
O5 0.01928 -0.01526 0.00225
O6 0.00088 0.00196 0.00182
O7 0.00000 -0.00030 0.00112
O8 0.00051 -0.00073 -0.00030
O9 0.00055 0.00217 -0.00070
O10 -0.00109 0.00349 0.00288
O11 0.00029 -0.00193 0.00002
O12 -0.00054 -0.00009 0.00079
O13 0.00013 0.00244 -0.00351
O14 0.00114 0.00139 -0.00170
O15 0.00024 -0.00080 -0.00015
O16 0.00099 -0.00138 0.00144
O17 -0.00110 -0.00117 0.00079
O18 -0.00057 0.00197 0.00167
O19 -0.00001 0.00048 0.00142
O20 0.00136 -0.00415 -0.00072
O21 -0.00365 0.00073 -0.00177
O22 0.00075 0.00010 0.00025
O23 -0.00040 -0.00010 0.00028
O24 -0.00027 0.00151 0.00358
O25 0.00081 0.00478 0.00331
O26 -0.00035 -0.00407 -0.00134
O27 0.00272 -0.00441 -0.00643
O28 -0.00051 -0.00136 0.00147
O29 -0.42461 0.44109 0.05163
O30 -0.01529 -0.01737 -0.00964
K1 -0.00071 0.00106 0.00028
Zn1 -0.00875 -0.08513 0.04019
Zn2 0.01010 -0.01041 -0.01344
Zn3 -0.00051 -0.01042 -0.00022
Zn4 -0.00414 0.00200 0.00493
Zn5 0.00015 -0.00038 0.00470
Zn6 -0.00108 0.00333 -0.00084
Cs1 -0.00067 0.00085 0.00036
Cs2 -0.00045 -0.00051 -0.00049
Au1 0.00152 -0.00059 -0.00240
Au2 0.00114 0.00451 -0.00589
Au3 0.00219 0.00640 -0.00457

O29 moved by -0.00185 -0.00283 0.01461; energy -91862.330573
H1 0.00083 0.00188 -0.00134
H2 -0.00080 -0.00124 -0.00105
H3 -0.00392 -0.00287 0.00610
H4 0.00268 -0.00135 0.00236
H5 0.00379 -0.00088 0.00057
H6 -0.00064 0.00072 -0.00170
H7 -0.00230 0.00056 0.00106
H8 0.00051 0.00042 0.00026
H9 0.00022 0.00141 -0.00371
H10 0.00111 0.00425 -0.00150
H11 -0.00047 0.00191 0.00088
H12 -0.08812 0.04278 0.05417
N1 0.00167 0.00129 -0.00375
N2 -0.00394 0.00575 -0.00109
N3 0.00011 0.00193 -0.00545
N4 -0.00070 -0.00025 0.00146
N5 -0.00456 -0.00870 0.00037
N6 0.00103 0.00154 -0.00170
O1 -0.00162 -0.00494 -0.00370
O2 0.00248 -0.00012 -0.00043
O3 -0.00340 -0.00109 0.00591
O4 -0.00517 0.00530 -0.01333
O5 0.00787 -0.00534 -0.00456
O6 -0.00103 0.00132 0.00095
O7 -0.00006 -0.00101 0.00176
O8 0.00139 0.00019 0.00164
O9 -0.00128 -0.00100 -0.00061
O10 0.00094 0.00467 0.00590
O11 -0.00037 -0.00133 0.00122
O12 0.00023 -0.00109 0.00017
O13 0.00250 0.00367 -0.00377
O14 0.00060 0.00020 -0.00176
O15 -0.00060 -0.00181 0.00143
O16 0.00103 -0.00275 0.00287
O17 -0.00039 -0.00001 0.00197
O18 -0.00050 0.00131 0.00200
O19 -0.00019 0.00069 0.00308
O20 0.00022 -0.00921 0.00208
O21 0.00416 0.00197 0.00495
O22 0.00090 -0.00062 0.00126
O23 -0.00170 -0.00001 0.00395
O24 -0.00127 -0.00028 0.00110
O25 0.01349 0.00521 0.01424
O26 -0.00044 -0.00214 -0.00261
O27 -0.00548 0.00480 0.00575
O28 -0.00026 -0.00110 0.00276
O29 0.12238 0.02360 -0.22573
O30 -0.00372 -0.00348 -0.01061
K1 -0.00010 -0.00144 -0.00003
Zn1 -0.01143 -0.03739 0.03282
Zn2 -0.01436 -0.02268 0.11461
Zn3 -0.00177 -0.00241 0.00956
Zn4 0.00094 -0.00088 0.00637
Zn5 -0.00273 -0.00671 0.00175
Zn6 -0.00144 0.00493 -0.00097
Cs1 -0.00143 0.00077 -0.00144
Cs2 0.00004 0.00022 -0.00333
Au1 -0.00786 0.00117 -0.00100
Au2 0.00124 -0.00233 0.00091
Au3 0.00166 0.00200 -0.00306

O29 moved by 0.00185 0.00283 -0.01461; energy -91862.330527
H1 0.00047 0.00068 0.00131
H2 -0.00107 -0.00170 -0.00072
H3 0.00110 0.00150 -0.00341
H4 -0.00185 -0.00009 -0.00129
H5 -0.00079 0.00039 -0.00048
H6 -0.00035 0.00066 -0.00109
H7 0.00146 -0.00016 0.00049
H8 0.00067 0.00082 0.00086
H9 0.00064 -0.00218 0.00083
H10 -0.00126 -0.00432 0.00029
H11 -0.00064 -0.00056 -0.00087
H12 0.09500 -0.04545 -0.05920
N1 -0.00295 0.00017 0.00287
N2 0.00121 -0.00985 0.00128
N3 0.00264 0.00457 -0.00003
N4 0.00016 -0.00091 0.00158
N5 0.00546 0.00821 -0.00458
N6 0.00018 -0.00093 -0.00552
O1 0.00483 0.00464 0.00353
O2 0.00141 -0.00044 0.00002
O3 0.00407 -0.00249 -0.00448
O4 0.00432 -0.00167 0.01145
O5 -0.00679 0.00419 0.00432
O6 -0.00006 0.00022 0.00294
O7 -0.00028 -0.00056 0.00076
O8 -0.00037 -0.00116 -0.00182
O9 0.00086 -0.00050 0.00092
O10 -0.00079 -0.00638 -0.00510
O11 0.00069 -0.00155 -0.00146
O12 -0.00146 0.00376 0.00094
O13 -0.00245 -0.00232 0.00141
O14 -0.00068 0.00038 -0.00078
O15 0.00062 0.00039 -0.00215
O16 0.00263 0.00321 -0.00359
O17 -0.00186 -0.00254 -0.00075
O18 0.00014 0.00204 0.00112
O19 0.00073 0.00071 0.00041
O20 0.00052 0.01054 -0.00414
O21 -0.00431 -0.00195 -0.00392
O22 0.00026 0.00049 -0.00103
O23 0.00079 -0.00009 -0.00215
O24 -0.00109 0.00014 0.00477
O25 -0.01337 -0.00594 -0.01136
O26 -0.00082 0.00172 0.00058
O27 0.00424 -0.00680 -0.00416
O28 -0.00100 -0.00037 -0.00038
O29 -0.12856 -0.01591 0.24043
O30 0.00347 0.00258 0.00821
K1 -0.00013 -0.00008 0.00118
Zn1 0.00906 0.03519 -0.03060
Zn2 0.01725 0.02413 -0.12702
Zn3 0.00086 0.00219 -0.00747
Zn4 0.00072 0.00062 -0.00665
Zn5 0.00029 0.00557 -0.00078
Zn6 -0.00063 -0.00259 0.00081
Cs1 -0.00015 0.00040 0.00219
Cs2 -0.00102 -0.00020 0.00355
Au1 0.00536 0.00058 -0.00105
Au2 0.00248 0.00037 -0.00227
Au3 0.00012 -0.00143 0.00122

O30 moved by 0.01500 -0.00001 0.00000; energy -91862.330961
H1 0.00063 0.00150 -0.00005
H2 0.00054 -0.00162 -0.00105
H3 -0.00271 0.00054 0.00409
H4 0.00085 -0.00021 0.00046
H5 0.00137 -0.00050 -0.00026
H6 -0.00027 0.00089 -0.00287
H7 0.00045 -0.00171 0.00061
H8 -0.00001 0.00081 0.00101
H9 0.00199 0.00059 0.00062
H10 -0.00215 0.00052 -0.00008
H11 -0.00209 0.00033 -0.00007
H12 0.00498 0.00044 -0.00028
N1 -0.00166 0.00119 0.00015
N2 -0.00117 0.00175 -0.00227
N3 0.00361 0.00378 -0.00506
N4 -0.00013 0.00044 0.00145
N5 -0.00044 -0.00351 -0.00205
N6 0.00320 0.00511 0.00582
O1 -0.00800 0.01137 -0.00366
O2 0.00121 -0.00531 -0.00197
O3 0.00068 -0.00116 0.00099
O4 -0.00189 0.00111 0.00042
O5 0.01055 0.00305 0.00362
O6 0.00604 -0.00119 0.00457
O7 -0.00015 -0.00144 0.00212
O8 0.00034 -0.00029 0.00104
O9 -0.00132 -0.00289 -0.00133
O10 -0.00011 0.00097 0.00088
O11 0.00045 -0.00191 -0.00015
O12 -0.00080 -0.00034 0.00130
O13 0.00121 0.00211 -0.00272
O14 0.00107 0.00094 -0.00591
O15 0.00038 -0.00052 -0.00046
O16 0.00064 -0.00120 0.00148
O17 -0.00219 -0.00153 0.00109
O18 -0.00021 0.00109 0.00142
O19 -0.00026 0.00061 0.00411
O20 -0.00138 -0.00087 0.00462
O21 0.00039 0.00045 0.00066
O22 0.00031 -0.00026 -0.00008
O23 -0.00022 -0.00014 -0.00030
O24 0.00548 -0.00514 -0.00903
O25 -0.00858 -0.00224 0.00491
O26 0.00189 -0.00102 -0.00101
O27 0.00850 0.00314 -0.00669
O28 0.00001 -0.00109 0.00112
O29 0.00333 0.01852 -0.00082
O30 -0.19117 -0.07077 -0.00736
K1 -0.00111 -0.00049 0.00014
Zn1 0.04031 0.01103 0.03645
Zn2 -0.00024 -0.00445 0.00393
Zn3 0.04302 -0.04166 0.00122
Zn4 -0.00770 -0.00060 0.00181
Zn5 0.01385 -0.00248 -0.01556
Zn6 -0.00243 0.00085 -0.00085
Cs1 -0.00084 0.00105 0.00071
Cs2 -0.00009 -0.00029 -0.00013
Au1 0.00147 0.00196 -0.00167
Au2 0.00152 -0.00034 -0.00264
Au3 0.07899 0.08105 -0.01649

O30 moved by -0.01500 0.00001 0.00000; energy -91862.330960
H1 0.00067 0.00106 0.00001
H2 -0.00240 -0.00132 -0.00071
H3 -0.00012 -0.00195 -0.00143
H4 -0.00007 -0.00121 0.00053
H5 0.00165 -0.00001 0.00038
H6 -0.00074 0.00048 0.00010
H7 -0.00127 0.00211 0.00093
H8 0.00119 0.00044 0.00011
H9 -0.00110 -0.00131 -0.00347
H10 0.00197 -0.00062 -0.00112
H11 0.00099 0.00103 0.00009
H12 -0.00335 -0.00014 -0.00023
N1 0.00038 0.00027 -0.00102
N2 -0.00147 -0.00601 0.00243
N3 -0.00090 0.00270 -0.00039
N4 -0.00044 -0.00163 0.00160
N5 0.00143 0.00306 -0.00233
N6 -0.00204 -0.00456 -0.01313
O1 0.01125 -0.01215 0.00349
O2 0.00265 0.00477 0.00153
O3 -0.00010 -0.00237 0.00060
O4 0.00060 0.00255 -0.00243
O5 -0.00921 -0.00421 -0.00381
O6 -0.00732 0.00279 -0.00077
O7 -0.00018 -0.00011 0.00038
O8 0.00068 -0.00068 -0.00123
O9 0.00092 0.00141 0.00167
O10 0.00021 -0.00273 -0.00020
O11 -0.00013 -0.00097 -0.00009
O12 -0.00048 0.00304 -0.00015
O13 -0.00119 -0.00079 0.00040
O14 -0.00115 -0.00037 0.00343
O15 -0.00036 -0.00088 -0.00026
O16 0.00300 0.00170 -0.00221
O17 -0.00004 -0.00101 0.00013
O18 -0.00015 0.00226 0.00170
O19 0.00081 0.00078 -0.00067
O20 0.00219 0.00240 -0.00687
O21 -0.00062 -0.00049 0.00024
O22 0.00088 0.00013 0.00032
O23 -0.00070 0.00005 0.00209
O24 -0.00796 0.00509 0.01511
O25 0.00902 0.00148 -0.00158
O26 -0.00313 0.00058 -0.00104
O27 -0.00968 -0.00494 0.00823
O28 -0.00127 -0.00039 0.00125
O29 -0.00159 -0.01590 -0.00072
O30 0.19190 0.06833 0.00145
K1 0.00088 -0.00101 0.00099
Zn1 -0.04103 -0.00919 -0.03134
Zn2 0.00072 0.00508 -0.00431
Zn3 -0.04566 0.04473 0.00072
Zn4 0.00933 0.00034 -0.00205
Zn5 -0.01660 0.00130 0.01643
Zn6 0.00036 0.00153 0.00070
Cs1 -0.00073 0.00012 0.00005
Cs2 -0.00090 0.00031 0.00035
Au1 -0.00400 -0.00024 -0.00040
Au2 0.00219 -0.00164 0.00136
Au3 -0.07781 -0.08312 0.01517

O30 moved by -0.00568 0.01388 -0.00001; energy -91862.330600
H1 0.00066 0.00171 -0.00044
H2 -0.00277 -0.00215 -0.00141
H3 -0.00134 -0.00014 0.00555
H4 0.00040 -0.00045 0.00031
H5 0.00141 -0.00005 -0.00012
H6 -0.00056 0.00080 -0.00048
H7 -0.00098 0.00062 0.00086
H8 0.00275 0.00089 -0.00057
H9 0.00039 -0.00087 -0.00153
H10 0.00545 0.00073 -0.00128
H11 -0.00199 0.00041 -0.00004
H12 0.00180 -0.00185 -0.00128
N1 -0.00081 0.00109 -0.00014
N2 -0.00456 0.00270 0.00229
N3 0.00297 0.00335 -0.00396
N4 0.00208 -0.00248 0.00118
N5 -0.00173 -0.00253 -0.00212
N6 -0.00162 -0.00504 -0.01128
O1 0.01063 0.00041 -0.00502
O2 0.00009 0.00480 0.00504
O3 0.00165 -0.00018 0.00059
O4 -0.00506 0.01011 -0.00344
O5 -0.00257 -0.00289 -0.00130
O6 -0.00732 0.00414 0.00161
O7 -0.00054 0.00006 0.00051
O8 0.00007 0.00001 0.00042
O9 -0.00009 0.00095 0.00105
O10 0.00008 0.00002 0.00038
O11 0.00028 -0.00187 -0.00007
O12 0.00026 -0.00062 -0.00245
O13 0.00131 0.00203 -0.00290
O14 -0.00060 -0.00018 0.00320
O15 -0.00003 -0.00091 -0.00046
O16 0.00260 -0.00061 -0.00050
O17 -0.00199 -0.00248 0.00036
O18 -0.00106 0.00348 0.00236
O19 0.00003 -0.00025 0.00320
O20 0.00137 -0.00276 0.00006
O21 0.00136 0.00034 0.00067
O22 -0.00107 0.00079 -0.00036
O23 -0.00029 -0.00017 0.00077
O24 -0.00788 0.00326 0.01373
O25 0.00144 0.01741 -0.02676
O26 0.00087 -0.00059 -0.00031
O27 -0.00076 -0.00423 0.00202
O28 -0.00203 -0.00090 0.00220
O29 0.01195 0.01639 0.00209
O30 0.01364 -0.25400 0.02355
K1 0.00002 -0.00051 0.00093
Zn1 -0.00019 0.00840 0.00244
Zn2 -0.00734 -0.00219 0.00210
Zn3 -0.05600 0.06912 -0.00124
Zn4 0.00293 0.00243 -0.00094
Zn5 -0.00861 0.00882 0.01143
Zn6 -0.00101 0.00013 -0.00152
Cs1 -0.00056 0.00003 0.00012
Cs2 -0.00085 -0.00020 0.00026
Au1 0.00098 -0.00440 -0.00348
Au2 0.00140 -0.00098 0.00345
Au3 0.05129 0.13103 -0.01931

O30 moved by 0.00568 -0.01388 0.00001; energy -91862.330644
H1 0.00064 0.00084 0.00041
H2 0.00090 -0.00079 -0.00036
H3 -0.00151 -0.00127 -0.00295
H4 0.00039 -0.00095 0.00068
H5 0.00161 -0.00046 0.00025
H6 -0.00043 0.00058 -0.00231
H7 0.00011 -0.00020 0.00068
H8 -0.00157 0.00034 0.00170
H9 0.00043 0.00012 -0.00136
H10 -0.00554 -0.00078 0.00000
H11 0.00090 0.00094 0.00007
H12 -0.00021 0.00210 0.00074
N1 -0.00045 0.00037 -0.00075
N2 0.00189 -0.00693 -0.00210
N3 -0.00023 0.00315 -0.00152
N4 -0.00261 0.00132 0.00185
N5 0.00271 0.00212 -0.00227
N6 0.00280 0.00564 0.00398
O1 -0.00793 -0.00099 0.00494
O2 0.00382 -0.00535 -0.00553
O3 -0.00105 -0.00335 0.00101
O4 0.00368 -0.00619 0.00146
O5 0.00365 0.00168 0.00100
O6 0.00613 -0.00254 0.00226
O7 0.00020 -0.00163 0.00201
O8 0.00094 -0.00098 -0.00059
O9 -0.00031 -0.00244 -0.00071
O10 0.00002 -0.00180 0.00030
O11 0.00004 -0.00100 -0.00017
O12 -0.00153 0.00333 0.00359
O13 -0.00130 -0.00072 0.00060
O14 0.00051 0.00074 -0.00567
O15 0.00005 -0.00050 -0.00026
O16 0.00106 0.00111 -0.00024
O17 -0.00026 -0.00007 0.00085
O18 0.00070 -0.00013 0.00076
O19 0.00053 0.00166 0.00028
O20 -0.00057 0.00425 -0.00230
O21 -0.00158 -0.00038 0.00023
O22 0.00222 -0.00093 0.00059
O23 -0.00063 0.00008 0.00104
O24 0.00537 -0.00339 -0.00770
O25 -0.00088 -0.01777 0.02926
O26 -0.00214 0.00018 -0.00175
O27 -0.00068 0.00232 -0.00023
O28 0.00078 -0.00057 0.00017
O29 -0.00997 -0.01386 -0.00360
O30 -0.00267 0.25082 -0.02604
K1 -0.00024 -0.00100 0.00020
Zn1 -0.00271 -0.00801 -0.00077
Zn2 0.00772 0.00292 -0.00248
Zn3 0.04901 -0.06261 0.00286
Zn4 -0.00118 -0.00272 0.00069
Zn5 0.00586 -0.00977 -0.01002
Zn6 -0.00107 0.00223 0.00138
Cs1 -0.00101 0.00114 0.00063
Cs2 -0.00014 0.00021 -0.00003
Au1 -0.00350 0.00620 0.00142
Au2 0.00232 -0.00105 -0.00470
Au3 -0.05311 -0.13522 0.01851

O30 moved by -0.00185 -0.00283 0.01461; energy -91862.330740
H1 0.00056 0.00185 -0.00123
H2 -0.00304 -0.00154 -0.00112
H3 0.00051 0.00121 0.00033
H4 -0.00020 -0.00112 0.00152
H5 0.00133 -0.00054 0.00021
H6 -0.00084 0.00072 -0.00079
H7 0.00049 -0.00039 0.00058
H8 0.00293 0.00081 -0.00061
H9 -0.00089 -0.00092 -0.00395
H10 -0.00431 -0.00383 -0.00336
H11 0.00037 0.00062 0.00056
H12 0.00135 0.00000 0.00019
N1 0.00138 0.00188 -0.00410
N2 -0.00080 0.01232 -0.00535
N3 -0.00141 0.00126 -0.00632
N4 -0.00229 -0.00073 0.00189
N5 0.00116 -0.00043 -0.00240
N6 -0.00032 -0.00256 -0.00911
O1 0.00123 -0.00725 -0.01513
O2 -0.00176 0.01040 0.00385
O3 -0.00098 -0.00282 0.00049
O4 0.00009 0.00288 -0.00417
O5 0.00340 0.00163 -0.00060
O6 0.00283 -0.00078 -0.00075
O7 0.00030 -0.00044 0.00112
O8 0.00178 0.00076 0.00216
O9 0.00024 0.00106 0.00077
O10 0.00018 -0.00058 0.00091
O11 -0.00012 -0.00156 0.00123
O12 0.00125 -0.00155 0.00206
O13 -0.00016 0.00047 -0.00088
O14 -0.00017 0.00013 0.00072
O15 -0.00044 -0.00210 0.00181
O16 -0.00145 -0.00439 0.00390
O17 0.00058 0.00019 0.00177
O18 0.00085 0.00160 0.00168
O19 0.00255 0.00269 0.00322
O20 0.00039 -0.00668 0.01933
O21 -0.00067 0.00009 0.00084
O22 0.00240 -0.00047 0.00175
O23 -0.00176 -0.00021 0.00383
O24 -0.00577 0.00348 0.00819
O25 0.00432 -0.03144 0.02499
O26 -0.00183 0.00014 -0.00333
O27 -0.01184 -0.00412 0.00374
O28 -0.00192 -0.00090 0.00258
O29 0.00050 0.00434 -0.00855
O30 0.03022 0.08943 -0.20323
K1 -0.00032 -0.00035 -0.00040
Zn1 0.03189 0.00853 0.04083
Zn2 0.00690 0.00661 0.00613
Zn3 0.00374 -0.01079 0.01381
Zn4 0.00271 -0.00109 0.00607
Zn5 -0.02004 0.00190 0.07082
Zn6 -0.00149 0.00070 0.00216
Cs1 -0.00046 0.00097 -0.00185
Cs2 -0.00034 -0.00062 -0.00284
Au1 -0.00443 0.00279 0.00119
Au2 0.00289 -0.00357 0.00284
Au3 -0.04128 -0.06770 0.03994

O30 moved by 0.00185 0.00283 -0.01461; energy -91862.330734
H1 0.00075 0.00070 0.00119
H2 0.00117 -0.00140 -0.00064
H3 -0.00332 -0.00256 0.00233
H4 0.00099 -0.00028 -0.00052
H5 0.00169 0.00003 -0.00010
H6 -0.00014 0.00065 -0.00202
H7 -0.00134 0.00080 0.00096
H8 -0.00178 0.00042 0.00174
H9 0.00177 0.00018 0.00107
H10 0.00419 0.00385 0.00214
H11 -0.00148 0.00074 -0.00054
H12 0.00024 0.00029 -0.00071
N1 -0.00266 -0.00042 0.00323
N2 -0.00187 -0.01630 0.00548
N3 0.00414 0.00524 0.00093
N4 0.00178 -0.00042 0.00114
N5 -0.00019 -0.00002 -0.00198
N6 0.00154 0.00319 0.00187
O1 0.00175 0.00662 0.01467
O2 0.00580 -0.01110 -0.00438
O3 0.00158 -0.00071 0.00113
O4 -0.00136 0.00083 0.00226
O5 -0.00227 -0.00280 0.00032
O6 -0.00392 0.00230 0.00465
O7 -0.00064 -0.00114 0.00140
O8 -0.00077 -0.00174 -0.00237
O9 -0.00065 -0.00257 -0.00044
O10 -0.00007 -0.00119 -0.00024
O11 0.00045 -0.00132 -0.00147
O12 -0.00247 0.00420 -0.00093
O13 0.00018 0.00085 -0.00146
O14 0.00008 0.00044 -0.00326
O15 0.00047 0.00069 -0.00254
O16 0.00505 0.00482 -0.00460
O17 -0.00280 -0.00273 -0.00056
O18 -0.00122 0.00175 0.00145
O19 -0.00208 -0.00132 0.00018
O20 0.00042 0.00809 -0.02097
O21 0.00046 -0.00012 0.00006
O22 -0.00126 0.00033 -0.00153
O23 0.00085 0.00012 -0.00203
O24 0.00334 -0.00359 -0.00233
O25 -0.00400 0.03179 -0.02237
O26 0.00059 -0.00056 0.00130
O27 0.01070 0.00230 -0.00207
O28 0.00067 -0.00057 -0.00022
O29 0.00118 -0.00211 0.00703
O30 -0.03483 -0.08959 0.20823
K1 0.00009 -0.00116 0.00155
Zn1 -0.03217 -0.00694 -0.03745
Zn2 -0.00653 -0.00596 -0.00661
Zn3 -0.00418 0.01009 -0.01155
Zn4 -0.00103 0.00082 -0.00636
Zn5 0.01990 -0.00383 -0.07773
Zn6 -0.00057 0.00168 -0.00236
Cs1 -0.00111 0.00021 0.00262
Cs2 -0.00065 0.00062 0.00306
Au1 0.00192 -0.00102 -0.00325
Au2 0.00081 0.00160 -0.00416
Au3 0.04278 0.06721 -0.04224

K1 moved by 0.01500 -0.00001 0.00000; energy -91862.332184
H1 0.00089 0.00335 -0.00213
H2 -0.00086 -0.00154 -0.00087
H3 -0.00045 -0.00138 -0.00051
H4 0.00092 0.00046 0.00023
H5 0.00144 -0.00046 -0.00012
H6 -0.00052 0.00074 -0.00158
H7 -0.00156 -0.00009 0.00078
H8 0.00112 0.00070 0.00034
H9 0.00035 -0.00025 -0.00265
H10 0.00002 0.00002 -0.00056
H11 -0.00064 0.00049 -0.00092
H12 0.00059 0.00012 -0.00044
N1 0.00595 0.00111 -0.00986
N2 0.01177 -0.00958 -0.00844
N3 0.00167 0.00372 -0.00086
N4 -0.00124 -0.00086 0.00184
N5 -0.00404 -0.01290 0.00058
N6 0.00590 0.00748 -0.00716
O1 0.00083 0.00007 0.00124
O2 0.00153 -0.00035 0.00008
O3 0.00041 -0.00151 0.00118
O4 -0.00107 0.00088 -0.00093
O5 0.00375 -0.00205 0.00102
O6 -0.00039 0.00084 0.00229
O7 0.00024 -0.00051 0.00135
O8 0.00016 -0.00044 -0.00130
O9 -0.00258 -0.00473 0.00019
O10 -0.00009 0.00360 -0.00054
O11 0.00215 -0.00094 -0.00100
O12 -0.00249 0.00561 0.00374
O13 0.00812 0.00023 -0.00294
O14 0.00213 0.00250 0.00113
O15 0.00288 -0.00389 -0.00161
O16 -0.00358 -0.00018 0.00394
O17 -0.00151 -0.00117 0.00006
O18 0.00007 0.00167 0.00168
O19 0.00064 0.00050 0.00091
O20 -0.00155 0.00446 -0.00109
O21 0.00293 0.00244 -0.00052
O22 0.00102 -0.00003 -0.00038
O23 -0.00376 0.00001 0.00462
O24 -0.00246 -0.00161 0.00560
O25 0.00001 -0.00034 0.00160
O26 -0.00028 -0.00036 -0.00051
O27 -0.00078 -0.00085 0.00165
O28 -0.00075 -0.00210 0.00279
O29 0.00101 0.00192 -0.00062
O30 -0.00116 -0.00079 -0.00161
K1 -0.02825 0.00634 0.00853
Zn1 0.00005 -0.00265 0.00402
Zn2 0.00024 -0.00005 -0.00065
Zn3 0.00046 0.00039 0.00002
Zn4 -0.00062 0.00012 0.00011
Zn5 -0.00050 -0.00034 0.00044
Zn6 -0.00172 0.00103 -0.00067
Cs1 0.00088 0.00132 0.00092
Cs2 0.00047 -0.00062 0.00029
Au1 -0.00088 0.00055 -0.00136
Au2 0.00187 -0.00097 -0.00068
Au3 0.00125 0.00088 -0.00070

K1 moved by -0.01500 0.00001 0.00000; energy -91862.332185
H1 0.00041 -0.00079 0.00209
H2 -0.00100 -0.00140 -0.00089
H3 -0.00239 -0.00002 0.00314
H4 -0.00013 -0.00186 0.00075
H5 0.00158 -0.00005 0.00024
H6 -0.00048 0.00064 -0.00121
H7 0.00070 0.00047 0.00078
H8 0.00005 0.00054 0.00079
H9 0.00050 -0.00049 -0.00022
H10 -0.00013 -0.00009 -0.00062
H11 -0.00047 0.00087 0.00095
H12 0.00104 0.00017 -0.00009
N1 -0.00721 0.00036 0.00904
N2 -0.01457 0.00548 0.00856
N3 0.00106 0.00276 -0.00461
N4 0.00069 -0.00031 0.00120
N5 0.00492 0.01246 -0.00495
N6 -0.00470 -0.00684 -0.00004
O1 0.00240 -0.00039 -0.00145
O2 0.00237 -0.00019 -0.00050
O3 0.00018 -0.00202 0.00041
O4 -0.00023 0.00287 -0.00101
O5 -0.00261 0.00089 -0.00135
O6 -0.00072 0.00070 0.00158
O7 -0.00057 -0.00105 0.00117
O8 0.00086 -0.00053 0.00112
O9 0.00217 0.00325 0.00013
O10 0.00022 -0.00539 0.00123
O11 -0.00189 -0.00198 0.00091
O12 0.00077 -0.00293 -0.00271
O13 -0.00781 0.00074 0.00055
O14 -0.00208 -0.00168 -0.00367
O15 -0.00300 0.00260 0.00109
O16 0.00722 0.00064 -0.00466
O17 -0.00073 -0.00137 0.00116
O18 -0.00043 0.00168 0.00144
O19 -0.00010 0.00090 0.00257
O20 0.00236 -0.00304 -0.00106
O21 -0.00309 -0.00243 0.00141
O22 0.00014 -0.00011 0.00061
O23 0.00281 -0.00010 -0.00280
O24 0.00010 0.00146 0.00030
O25 0.00037 -0.00023 0.00148
O26 -0.00096 -0.00006 -0.00156
O27 -0.00055 -0.00102 0.00006
O28 -0.00050 0.00063 -0.00043
O29 0.00073 0.00052 -0.00096
O30 0.00083 -0.00027 -0.00084
K1 0.02842 -0.00788 -0.00761
Zn1 -0.00230 0.00325 -0.00192
Zn2 0.00017 0.00073 0.00027
Zn3 -0.00130 -0.00054 0.00212
Zn4 0.00230 -0.00041 -0.00033
Zn5 -0.00195 -0.00083 0.00057
Zn6 -0.00035 0.00134 0.00052
Cs1 -0.00245 -0.00017 -0.00015
Cs2 -0.00146 0.00065 -0.00006
Au1 -0.00162 0.00122 -0.00071
Au2 0.00186 -0.00105 -0.00062
Au3 0.00054 -0.00029 -0.00118

K1 moved by -0.00568 0.01388 -0.00001; energy -91862.332053
H1 0.00069 0.00052 0.00041
H2 -0.00094 -0.00125 -0.00086
H3 -0.00315 -0.00040 0.00492
H4 0.00131 0.00010 0.00031
H5 0.00140 -0.00009 0.00015
H6 -0.00046 0.00054 -0.00139
H7 -0.00117 0.00490 -0.00192
H8 0.00053 0.00058 0.00053
H9 0.00056 -0.00051 -0.00093
H10 0.00000 -0.00014 -0.00056
H11 -0.00076 0.00021 0.00094
H12 0.00115 0.00081 0.00075
N1 -0.00307 -0.00986 0.00683
N2 -0.00687 -0.00163 0.00339
N3 -0.00016 0.00126 -0.00595
N4 -0.00031 0.00041 0.00182
N5 -0.01123 0.02122 -0.00445
N6 0.00520 0.00777 -0.00766
O1 0.00300 -0.00024 -0.00258
O2 0.00210 -0.00031 -0.00016
O3 0.00034 -0.00211 0.00073
O4 -0.00148 0.00091 -0.00150
O5 -0.00045 0.00344 -0.00192
O6 -0.00070 0.00034 0.00230
O7 -0.00039 -0.00130 0.00107
O8 0.00168 0.00007 0.00222
O9 -0.00186 -0.00517 0.00038
O10 0.00523 -0.01098 0.00139
O11 -0.00053 0.00404 -0.00141
O12 0.00049 0.00091 -0.00035
O13 -0.00452 0.00251 -0.00016
O14 0.00026 0.00269 0.00111
O15 -0.00320 0.00696 0.00120
O16 0.00365 0.00087 -0.00219
O17 -0.00005 -0.00063 0.00125
O18 -0.00002 0.00129 0.00152
O19 -0.00012 0.00105 0.00343
O20 0.00125 0.00091 -0.00142
O21 0.00392 0.00458 0.00047
O22 0.00055 -0.00025 0.00000
O23 0.00092 0.00181 -0.00143
O24 -0.00270 -0.00086 0.00507
O25 0.00018 -0.00030 0.00153
O26 -0.00095 0.00093 -0.00094
O27 -0.00028 -0.00119 0.00113
O28 -0.00074 -0.00029 0.00091
O29 0.00118 -0.00071 -0.00177
O30 0.00045 -0.00008 -0.00060
K1 0.01697 -0.04170 0.00105
Zn1 -0.00491 0.00372 -0.00079
Zn2 -0.00004 0.00099 0.00029
Zn3 0.00030 0.00071 0.00034
Zn4 0.00208 -0.00067 -0.00373
Zn5 -0.00198 -0.00089 -0.00012
Zn6 -0.00050 0.00151 -0.00033
Cs1 -0.00216 0.00157 -0.00014
Cs2 -0.00027 0.00155 -0.00017
Au1 -0.00183 0.00176 -0.00061
Au2 0.00196 -0.00122 -0.00042
Au3 0.00044 -0.00066 -0.00096

K1 moved by 0.00568 -0.01388 0.00001; energy -91862.332068
H1 0.00061 0.00205 -0.00046
H2 -0.00092 -0.00169 -0.00089
H3 0.00034 -0.00099 -0.00233
H4 -0.00052 -0.00150 0.00068
H5 0.00162 -0.00042 -0.00003
H6 -0.00054 0.00084 -0.00140
H7 0.00031 -0.00444 0.00338
H8 0.00065 0.00066 0.00060
H9 0.00029 -0.00023 -0.00194
H10 -0.00011 0.00008 -0.00062
H11 -0.00035 0.00116 -0.00091
H12 0.00047 -0.00053 -0.00129
N1 0.00186 0.01127 -0.00777
N2 0.00421 -0.00265 -0.00325
N3 0.00291 0.00527 0.00050
N4 -0.00022 -0.00159 0.00122
N5 0.01234 -0.02192 0.00005
N6 -0.00399 -0.00718 0.00043
O1 0.00021 -0.00009 0.00240
O2 0.00180 -0.00023 -0.00026
O3 0.00025 -0.00142 0.00087
O4 0.00019 0.00284 -0.00044
O5 0.00148 -0.00436 0.00128
O6 -0.00041 0.00120 0.00158
O7 0.00006 -0.00026 0.00145
O8 -0.00067 -0.00105 -0.00242
O9 0.00147 0.00370 -0.00005
O10 -0.00512 0.00920 -0.00068
O11 0.00084 -0.00688 0.00117
O12 -0.00181 0.00181 0.00147
O13 0.00498 -0.00169 -0.00225
O14 -0.00018 -0.00194 -0.00366
O15 0.00298 -0.00824 -0.00162
O16 -0.00001 -0.00038 0.00147
O17 -0.00221 -0.00193 -0.00004
O18 -0.00035 0.00207 0.00160
O19 0.00067 0.00035 0.00003
O20 -0.00044 0.00062 -0.00075
O21 -0.00410 -0.00531 0.00043
O22 0.00062 0.00012 0.00023
O23 -0.00187 -0.00190 0.00327
O24 0.00033 0.00074 0.00083
O25 0.00020 -0.00028 0.00155
O26 -0.00030 -0.00135 -0.00112
O27 -0.00105 -0.00068 0.00059
O28 -0.00051 -0.00119 0.00146
O29 0.00056 0.00317 0.00021
O30 -0.00078 -0.00097 -0.00186
K1 -0.01761 0.04101 0.00040
Zn1 0.00258 -0.00317 0.00290
Zn2 0.00045 -0.00030 -0.00069
Zn3 -0.00114 -0.00087 0.00181
Zn4 -0.00039 0.00038 0.00347
Zn5 -0.00047 -0.00029 0.00113
Zn6 -0.00158 0.00087 0.00018
Cs1 0.00062 -0.00039 0.00091
Cs2 -0.00073 -0.00156 0.00041
Au1 -0.00066 0.00001 -0.00146
Au2 0.00177 -0.00080 -0.00087
Au3 0.00136 0.00126 -0.00091

K1 moved by -0.00185 -0.00283 0.01461; energy -91862.332182
H1 -0.00007 -0.00198 0.00359
H2 -0.00055 -0.00115 -0.00031
H3 -0.00200 0.00014 0.00036
H4 0.00057 -0.00046 0.00024
H5 0.00115 -0.00013 0.00070
H6 -0.00045 0.00052 0.00032
H7 0.00026 -0.00277 0.00128
H8 -0.00051 0.00058 0.00147
H9 0.00024 -0.00056 0.00092
H10 0.00013 0.00002 0.00002
H11 -0.00208 0.00155 0.00192
H12 0.00091 0.00082 -0.00036
N1 -0.01247 0.00638 0.01094
N2 -0.00027 -0.00068 -0.00360
N3 0.00301 0.00559 0.00352
N4 0.00007 0.00216 0.00135
N5 0.00592 -0.00017 -0.00367
N6 -0.00127 -0.00483 -0.00747
O1 0.00232 -0.00072 -0.00008
O2 0.00196 0.00030 -0.00214
O3 0.00066 -0.00175 -0.00088
O4 -0.00100 0.00133 -0.00165
O5 0.00073 -0.00446 0.00438
O6 -0.00012 0.00099 0.00018
O7 -0.00064 -0.00220 -0.00023
O8 -0.00144 -0.00108 -0.00381
O9 0.00040 0.00148 0.00153
O10 -0.00114 -0.00043 0.00081
O11 -0.00111 -0.00516 0.00408
O12 -0.00068 0.00145 0.00232
O13 -0.00213 0.00018 0.00135
O14 -0.00017 0.00001 0.00029
O15 -0.00150 0.00122 0.00300
O16 0.00074 -0.00039 0.00269
O17 -0.00213 -0.00172 -0.00080
O18 0.00020 0.00062 0.00115
O19 0.00129 0.00067 -0.00154
O20 -0.00032 -0.00036 0.00033
O21 -0.00286 -0.00171 0.00263
O22 0.00015 -0.00054 -0.00014
O23 0.00402 -0.00157 -0.00526
O24 0.00005 0.00222 0.00493
O25 0.00021 -0.00052 0.00002
O26 0.00052 -0.00085 -0.00539
O27 -0.00105 -0.00063 -0.00218
O28 -0.00012 0.00142 -0.00228
O29 0.00040 0.00161 -0.00126
O30 -0.00051 -0.00035 -0.00227
K1 0.01038 0.00952 -0.02708
Zn1 0.00324 -0.00131 0.00072
Zn2 0.00029 0.00040 0.00193
Zn3 -0.00084 -0.00005 0.00258
Zn4 0.00054 -0.00249 0.00610
Zn5 -0.00080 -0.00063 0.00325
Zn6 -0.00171 0.00076 0.00387
Cs1 -0.00093 -0.00015 -0.00064
Cs2 -0.00120 0.00010 -0.00045
Au1 -0.00151 0.00122 -0.00064
Au2 0.00226 -0.00160 0.00048
Au3 0.00094 0.00013 -0.00110

K1 moved by 0.00185 0.00283 -0.01461; energy -91862.332162
H1 0.00137 0.00452 -0.00362
H2 -0.00131 -0.00179 -0.00145
H3 -0.00083 -0.00153 0.00232
H4 0.00023 -0.00094 0.00076
H5 0.00187 -0.00038 -0.00058
H6 -0.00054 0.00085 -0.00311
H7 -0.00114 0.00320 0.00026
H8 0.00167 0.00066 -0.00034
H9 0.00061 -0.00019 -0.00378
H10 -0.00023 -0.00008 -0.00120
H11 0.00101 -0.00021 -0.00192
H12 0.00072 -0.00054 -0.00016
N1 0.01106 -0.00483 -0.01173
N2 -0.00238 -0.00352 0.00373
N3 -0.00024 0.00094 -0.00895
N4 -0.00059 -0.00328 0.00167
N5 -0.00498 -0.00014 -0.00074
N6 0.00245 0.00542 0.00034
O1 0.00090 0.00040 -0.00015
O2 0.00194 -0.00084 0.00171
O3 -0.00007 -0.00177 0.00248
O4 -0.00030 0.00242 -0.00031
O5 0.00024 0.00370 -0.00510
O6 -0.00099 0.00054 0.00368
O7 0.00030 0.00061 0.00274
O8 0.00243 0.00011 0.00360
O9 -0.00079 -0.00297 -0.00121
O10 0.00127 -0.00139 -0.00012
O11 0.00108 0.00208 -0.00379
O12 -0.00056 0.00126 -0.00118
O13 0.00214 0.00113 -0.00366
O14 0.00007 0.00057 -0.00284
O15 0.00134 -0.00252 -0.00354
O16 0.00292 0.00087 -0.00340
O17 -0.00014 -0.00084 0.00201
O18 -0.00055 0.00272 0.00198
O19 -0.00075 0.00073 0.00501
O20 0.00111 0.00186 -0.00250
O21 0.00265 0.00166 -0.00173
O22 0.00100 0.00040 0.00038
O23 -0.00493 0.00147 0.00706
O24 -0.00243 -0.00238 0.00091
O25 0.00017 -0.00005 0.00305
O26 -0.00179 0.00044 0.00338
O27 -0.00027 -0.00125 0.00389
O28 -0.00112 -0.00288 0.00465
O29 0.00134 0.00083 -0.00034
O30 0.00017 -0.00070 -0.00020
K1 -0.00968 -0.01156 0.02788
Zn1 -0.00555 0.00190 0.00145
Zn2 0.00011 0.00028 -0.00230
Zn3 0.00000 -0.00011 -0.00042
Zn4 0.00115 0.00226 -0.00640
Zn5 -0.00166 -0.00055 -0.00222
Zn6 -0.00036 0.00160 -0.00403
Cs1 -0.00065 0.00132 0.00138
Cs2 0.00021 -0.00009 0.00066
Au1 -0.00098 0.00056 -0.00142
Au2 0.00147 -0.00043 -0.00176
Au3 0.00085 0.00046 -0.00078

Zn1 moved by 0.01500 -0.00001 0.00000; energy -91862.330584
H1 0.00074 0.00118 -0.00008
H2 -0.00063 -0.00112 -0.00074
H3 -0.00068 -0.00026 -0.00052
H4 0.00078 -0.00076 0.00056
H5 0.00162 0.00008 -0.00018
H6 -0.00071 0.00060 -0.00236
H7 0.01890 -0.00056 0.00520
H8 -0.00045 0.00032 0.00072
H9 0.00176 -0.00038 -0.00232
H10 0.00077 0.00021 -0.00045
H11 0.00130 0.00006 -0.00001
H12 -0.00262 -0.00801 0.00315
N1 -0.00107 0.00029 -0.00048
N2 -0.00528 0.03162 -0.00982
N3 0.00206 0.00419 -0.00162
N4 0.00098 0.00030 0.00125
N5 -0.00702 0.01060 -0.00409
N6 0.00530 0.00387 -0.00722
O1 -0.00005 -0.00400 0.00077
O2 0.00352 -0.00164 -0.00168
O3 0.00039 -0.00183 0.00154
O4 0.00004 0.00367 -0.00164
O5 0.11529 -0.02002 0.01603
O6 -0.00463 -0.00063 0.00364
O7 -0.00053 -0.00153 0.00180
O8 0.00005 -0.00118 -0.00109
O9 -0.00175 -0.00291 0.00044
O10 0.00390 -0.00913 -0.00259
O11 0.00042 -0.00111 -0.00025
O12 0.00809 -0.00727 -0.00106
O13 -0.00112 -0.00274 0.00021
O14 -0.00332 -0.00146 0.00071
O15 0.00063 -0.00058 -0.00044
O16 -0.00213 -0.00862 0.00494
O17 -0.00173 -0.00176 0.00038
O18 -0.00058 0.00145 0.00172
O19 -0.00069 0.00046 0.00106
O20 0.03386 -0.00042 -0.04210
O21 0.00469 -0.00087 0.00113
O22 -0.00035 -0.00025 0.00002
O23 0.00027 0.00011 0.00144
O24 -0.00726 0.00053 0.00387
O25 0.00151 0.00294 -0.00090
O26 -0.00410 0.00447 0.00343
O27 0.00278 -0.00189 0.00608
O28 0.00000 -0.00041 0.00169
O29 0.00961 0.01196 -0.00786
O30 0.03973 0.01690 0.03883
K1 0.00106 -0.00433 0.00454
Zn1 -0.24225 -0.01162 -0.00276
Zn2 -0.00376 0.00252 -0.00233
Zn3 0.01550 -0.01065 0.00976
Zn4 0.01692 -0.00297 -0.02496
Zn5 -0.00784 -0.00167 0.00869
Zn6 0.00060 0.00106 -0.00234
Cs1 0.00003 0.00190 0.00065
Cs2 -0.00087 -0.00140 -0.00137
Au1 -0.00174 0.00193 -0.00031
Au2 0.00140 -0.00106 -0.00002
Au3 0.00869 0.01181 -0.00070

Zn1 moved by -0.01500 0.00001 0.00000; energy -91862.330664
H1 0.00056 0.00137 0.00004
H2 -0.00123 -0.00182 -0.00102
H3 -0.00216 -0.00113 0.00317
H4 0.00001 -0.00063 0.00042
H5 0.00140 -0.00059 0.00029
H6 -0.00028 0.00077 -0.00044
H7 -0.01900 0.00088 -0.00354
H8 0.00162 0.00092 0.00041
H9 -0.00089 -0.00036 -0.00055
H10 -0.00087 -0.00028 -0.00073
H11 -0.00240 0.00130 0.00003
H12 0.00430 0.00833 -0.00366
N1 -0.00021 0.00117 -0.00041
N2 0.00265 -0.03570 0.00988
N3 0.00069 0.00231 -0.00385
N4 -0.00151 -0.00146 0.00179
N5 0.00797 -0.01105 -0.00032
N6 -0.00409 -0.00322 0.00008
O1 0.00330 0.00367 -0.00097
O2 0.00038 0.00110 0.00126
O3 0.00021 -0.00170 0.00006
O4 -0.00139 0.00008 -0.00030
O5 -0.10329 0.01610 -0.01568
O6 0.00354 0.00216 0.00025
O7 0.00020 -0.00004 0.00073
O8 0.00096 0.00020 0.00090
O9 0.00134 0.00138 -0.00012
O10 -0.00376 0.00734 0.00327
O11 -0.00010 -0.00177 0.00002
O12 -0.00933 0.00992 0.00223
O13 0.00114 0.00406 -0.00254
O14 0.00322 0.00204 -0.00328
O15 -0.00060 -0.00084 -0.00028
O16 0.00573 0.00904 -0.00556
O17 -0.00053 -0.00079 0.00084
O18 0.00022 0.00189 0.00141
O19 0.00123 0.00094 0.00241
O20 -0.03359 0.00134 0.04214
O21 -0.00488 0.00083 -0.00022
O22 0.00151 0.00012 0.00021
O23 -0.00119 -0.00020 0.00037
O24 0.00494 -0.00070 0.00198
O25 -0.00115 -0.00352 0.00398
O26 0.00283 -0.00488 -0.00548
O27 -0.00409 0.00000 -0.00436
O28 -0.00125 -0.00106 0.00068
O29 -0.00817 -0.01039 0.00658
O30 -0.04162 -0.01921 -0.04422
K1 -0.00129 0.00280 -0.00339
Zn1 0.23071 0.01775 0.00483
Zn2 0.00411 -0.00185 0.00203
Zn3 -0.01649 0.01064 -0.00782
Zn4 -0.01503 0.00262 0.02453
Zn5 0.00539 0.00050 -0.00766
Zn6 -0.00267 0.00131 0.00217
Cs1 -0.00159 -0.00071 0.00011
Cs2 -0.00010 0.00140 0.00158
Au1 -0.00077 -0.00017 -0.00173
Au2 0.00233 -0.00096 -0.00128
Au3 -0.00694 -0.01129 -0.00126

Zn1 moved by -0.00568 0.01388 -0.00001; energy -91862.331330
H1 0.00070 0.00171 -0.00047
H2 -0.00082 -0.00140 -0.00086
H3 0.00050 0.00091 0.00114
H4 -0.00027 -0.00059 0.00167
H5 0.00225 -0.00064 0.00014
H6 -0.00032 0.00077 -0.00122
H7 0.00298 -0.00337 -0.00041
H8 0.00070 0.00065 0.00060
H9 -0.00020 0.00057 -0.00182
H10 0.00004 0.00133 -0.00081
H11 -0.00080 0.00264 -0.00021
H12 -0.00494 0.01420 -0.00377
N1 0.00009 0.00193 -0.00228
N2 0.02199 -0.01325 -0.02325
N3 0.00121 0.00338 -0.00228
N4 -0.00050 -0.00115 0.00155
N5 0.00525 0.00632 0.00038
N6 -0.00262 -0.00561 -0.00319
O1 -0.00130 -0.00379 0.00040
O2 0.00183 -0.00081 0.00014
O3 -0.00101 -0.00300 0.00311
O4 0.00676 -0.00227 0.00146
O5 -0.06171 0.01891 -0.00688
O6 0.00059 0.00292 0.00097
O7 0.00000 -0.00042 0.00130
O8 0.00055 -0.00076 -0.00032
O9 0.00187 0.00241 -0.00013
O10 -0.00152 -0.00251 -0.00170
O11 0.00008 -0.00186 0.00058
O12 -0.01002 0.00411 0.00921
O13 -0.00139 -0.00146 -0.00086
O14 0.00170 0.00225 -0.00246
O15 -0.00010 -0.00139 0.00105
O16 -0.00223 0.00412 0.00295
O17 -0.00099 -0.00104 0.00074
O18 -0.00043 0.00176 0.00159
O19 0.00033 0.00063 0.00126
O20 -0.00594 0.01182 0.00339
O21 -0.00296 -0.00160 -0.00184
O22 0.00083 -0.00011 0.00035
O23 -0.00108 -0.00019 0.00187
O24 0.00144 0.00132 0.00387
O25 0.00345 0.00258 0.00448
O26 0.00065 -0.00421 -0.00359
O27 -0.00302 0.00268 -0.00026
O28 -0.00060 -0.00113 0.00139
O29 -0.00224 0.08229 -0.01809
O30 -0.00599 0.00471 -0.00582
K1 -0.00327 0.00293 -0.00234
Zn1 0.07220 -0.12574 0.04992
Zn2 0.00662 -0.00150 -0.02038
Zn3 -0.01262 -0.00521 -0.00487
Zn4 -0.00778 -0.00126 0.01507
Zn5 -0.00073 -0.00347 0.00274
Zn6 -0.00162 0.00340 0.00080
Cs1 -0.00003 0.00137 0.00030
Cs2 -0.00082 -0.00099 0.00012
Au1 -0.00044 0.00085 -0.00195
Au2 0.00131 0.00097 -0.00294
Au3 0.00440 0.00428 0.00044

Zn1 moved by 0.00568 -0.01388 0.00001; energy -91862.331334
H1 0.00060 0.00084 0.00044
H2 -0.00104 -0.00154 -0.00089
H3 -0.00332 -0.00230 0.00148
H4 0.00105 -0.00082 -0.00068
H5 0.00076 0.00013 -0.00002
H6 -0.00067 0.00061 -0.00157
H7 -0.00401 0.00378 0.00196
H8 0.00047 0.00059 0.00053
H9 0.00105 -0.00132 -0.00104
H10 -0.00014 -0.00139 -0.00037
H11 -0.00030 -0.00128 0.00023
H12 0.00665 -0.01332 0.00295
N1 -0.00138 -0.00046 0.00141
N2 -0.02506 0.00968 0.02356
N3 0.00152 0.00313 -0.00316
N4 -0.00004 -0.00001 0.00149
N5 -0.00411 -0.00680 -0.00470
N6 0.00381 0.00615 -0.00411
O1 0.00452 0.00343 -0.00059
O2 0.00209 0.00025 -0.00057
O3 0.00161 -0.00052 -0.00153
O4 -0.00801 0.00600 -0.00336
O5 0.06618 -0.02014 0.00664
O6 -0.00168 -0.00137 0.00290
O7 -0.00033 -0.00115 0.00122
O8 0.00046 -0.00022 0.00013
O9 -0.00226 -0.00388 0.00047
O10 0.00160 0.00082 0.00240
O11 0.00025 -0.00102 -0.00082
O12 0.00899 -0.00160 -0.00824
O13 0.00139 0.00279 -0.00146
O14 -0.00179 -0.00167 -0.00006
O15 0.00012 -0.00002 -0.00178
O16 0.00596 -0.00374 -0.00370
O17 -0.00126 -0.00151 0.00047
O18 0.00008 0.00159 0.00153
O19 0.00021 0.00077 0.00220
O20 0.00725 -0.01038 -0.00629
O21 0.00266 0.00156 0.00270
O22 0.00034 -0.00002 -0.00012
O23 0.00017 0.00010 -0.00008
O24 -0.00381 -0.00142 0.00207
O25 -0.00306 -0.00313 -0.00139
O26 -0.00191 0.00377 0.00153
O27 0.00169 -0.00455 0.00194
O28 -0.00065 -0.00034 0.00097
O29 0.00473 -0.07354 0.01375
O30 0.00619 -0.00567 0.00401
K1 0.00308 -0.00443 0.00350
Zn1 -0.07957 0.11898 -0.04472
Zn2 -0.00617 0.00219 0.01993
Zn3 0.01173 0.00494 0.00699
Zn4 0.00948 0.00103 -0.01529
Zn5 -0.00174 0.00230 -0.00165
Zn6 -0.00045 -0.00103 -0.00095
Cs1 -0.00154 -0.00020 0.00046
Cs2 -0.00016 0.00100 0.00010
Au1 -0.00207 0.00091 -0.00011
Au2 0.00242 -0.00296 0.00164
Au3 -0.00259 -0.00360 -0.00234

Zn1 moved by -0.00185 -0.00283 0.01461; energy -91862.331069
H1 0.00043 -0.00038 0.00267
H2 -0.00028 -0.00107 0.00003
H3 -0.00138 -0.00153 -0.00400
H4 0.00066 -0.00032 -0.00271
H5 0.00100 -0.00004 0.00088
H6 -0.00055 0.00035 0.00026
H7 0.00405 0.00005 -0.00260
H8 -0.00115 0.00072 0.00210
H9 0.00050 -0.00082 0.00270
H10 0.00039 -0.00062 0.00074
H11 -0.00021 0.00002 -0.00048
H12 0.00562 -0.00190 -0.00241
N1 -0.00405 -0.00320 0.00630
N2 -0.00804 -0.05460 0.03303
N3 0.00168 0.00468 0.00270
N4 -0.00083 -0.00109 0.00172
N5 -0.00094 0.01254 -0.00499
N6 -0.00151 -0.00117 -0.01138
O1 0.00109 -0.00153 0.00334
O2 0.00242 -0.00150 -0.00310
O3 0.00107 -0.00042 -0.00247
O4 -0.00477 0.00379 0.00126
O5 -0.00772 0.00163 0.00882
O6 -0.00130 0.00093 0.00168
O7 -0.00007 -0.00022 0.00004
O8 -0.00042 -0.00184 -0.00311
O9 0.00128 0.00010 0.00276
O10 0.00015 -0.00827 -0.00065
O11 0.00027 -0.00004 -0.00252
O12 -0.00472 0.01657 0.00104
O13 -0.00240 -0.00440 0.00378
O14 -0.00077 -0.00104 0.00263
O15 0.00035 0.00267 -0.00513
O16 0.00798 0.01275 -0.01613
O17 -0.00175 -0.00185 -0.00162
O18 -0.00003 0.00149 0.00053
O19 0.00085 0.00068 -0.00163
O20 -0.04668 0.00086 0.06178
O21 0.00115 -0.00254 0.00051
O22 0.00089 0.00043 -0.00135
O23 0.00147 0.00042 -0.00490
O24 -0.00164 0.00108 0.00938
O25 -0.00134 0.00140 -0.00322
O26 -0.00036 -0.00005 -0.00087
O27 0.00256 -0.00105 -0.00473
O28 0.00011 -0.00013 -0.00240
O29 -0.00436 -0.05672 0.02701
O30 0.02500 0.00954 0.03707
K1 0.00320 -0.00155 0.00022
Zn1 0.03119 0.07640 -0.16508
Zn2 -0.00390 -0.00921 0.01419
Zn3 0.01333 -0.00488 -0.00022
Zn4 -0.00871 0.00272 -0.00163
Zn5 0.00116 0.00313 0.01439
Zn6 -0.00084 0.00042 0.00255
Cs1 -0.00116 -0.00159 0.00271
Cs2 -0.00166 0.00252 0.00627
Au1 -0.00174 0.00052 -0.00085
Au2 0.00179 -0.00139 -0.00024
Au3 0.00366 0.00855 -0.00469

Zn1 moved by 0.00185 0.00283 -0.01461; energy -91862.331062
H1 0.00087 0.00292 -0.00270
H2 -0.00158 -0.00187 -0.00179
H3 -0.00146 0.00013 0.00663
H4 0.00013 -0.00109 0.00369
H5 0.00202 -0.00047 -0.00076
H6 -0.00044 0.00102 -0.00304
H7 -0.00502 0.00044 0.00407
H8 0.00231 0.00051 -0.00097
H9 0.00035 0.00009 -0.00561
H10 -0.00049 0.00057 -0.00192
H11 -0.00089 0.00134 0.00050
H12 -0.00399 0.00218 0.00188
N1 0.00277 0.00462 -0.00717
N2 0.00481 0.05013 -0.03212
N3 0.00105 0.00183 -0.00815
N4 0.00029 -0.00006 0.00131
N5 0.00190 -0.01290 0.00058
N6 0.00272 0.00175 0.00408
O1 0.00213 0.00119 -0.00354
O2 0.00149 0.00097 0.00265
O3 -0.00048 -0.00312 0.00404
O4 0.00346 -0.00004 -0.00322
O5 0.00753 -0.00259 -0.00910
O6 0.00018 0.00060 0.00218
O7 -0.00026 -0.00135 0.00247
O8 0.00143 0.00086 0.00292
O9 -0.00168 -0.00160 -0.00241
O10 -0.00005 0.00646 0.00135
O11 0.00005 -0.00281 0.00228
O12 0.00351 -0.01388 0.00007
O13 0.00241 0.00568 -0.00608
O14 0.00068 0.00161 -0.00513
O15 -0.00033 -0.00406 0.00437
O16 -0.00438 -0.01240 0.01544
O17 -0.00049 -0.00070 0.00283
O18 -0.00033 0.00185 0.00259
O19 -0.00031 0.00072 0.00508
O20 0.04322 -0.00115 -0.05854
O21 -0.00136 0.00248 0.00039
O22 0.00027 -0.00056 0.00159
O23 -0.00238 -0.00051 0.00671
O24 -0.00073 -0.00120 -0.00346
O25 0.00175 -0.00198 0.00630
O26 -0.00089 -0.00037 -0.00120
O27 -0.00390 -0.00083 0.00644
O28 -0.00136 -0.00133 0.00476
O29 0.00630 0.06183 -0.02876
O30 -0.02720 -0.01161 -0.04081
K1 -0.00341 0.00004 0.00090
Zn1 -0.02550 -0.07567 0.16274
Zn2 0.00433 0.01014 -0.01469
Zn3 -0.01422 0.00470 0.00242
Zn4 0.01048 -0.00304 0.00145
Zn5 -0.00374 -0.00440 -0.01349
Zn6 -0.00123 0.00195 -0.00269
Cs1 -0.00041 0.00277 -0.00195
Cs2 0.00066 -0.00251 -0.00603
Au1 -0.00076 0.00127 -0.00121
Au2 0.00194 -0.00063 -0.00104
Au3 -0.00180 -0.00791 0.00282

Zn2 moved by 0.01500 -0.00001 0.00000; energy -91862.331617
H1 0.00095 0.00122 -0.00038
H2 -0.00070 -0.00096 -0.00106
H3 -0.00323 -0.00213 0.00359
H4 0.00164 0.00042 0.00017
H5 0.00494 0.00943 -0.01092
H6 0.00207 0.00099 -0.00316
H7 -0.00080 -0.00006 0.00132
H8 -0.00041 -0.00042 0.00073
H9 0.00150 -0.00623 -0.00639
H10 0.00450 -0.00330 0.00404
H11 -0.00163 0.00109 0.00014
H12 0.00424 -0.00058 -0.01494
N1 0.00187 0.00042 -0.00239
N2 -0.00159 -0.00076 -0.00021
N3 0.00706 0.00658 -0.00361
N4 0.00858 -0.00038 -0.00020
N5 -0.00126 -0.00180 -0.00225
N6 0.00043 0.00045 -0.00267
O1 0.00304 -0.00139 -0.00143
O2 0.00304 0.00083 0.00001
O3 0.02118 0.01140 -0.02101
O4 -0.00688 0.00432 0.00139
O5 0.00308 -0.00053 -0.00225
O6 -0.00781 0.00173 0.00335
O7 -0.00270 -0.00196 0.00216
O8 -0.00150 -0.00196 -0.00115
O9 -0.00061 -0.00099 0.00030
O10 0.00039 -0.00022 0.00066
O11 -0.00055 -0.00088 0.00023
O12 -0.00032 0.00096 0.00058
O13 0.00097 0.00140 -0.00245
O14 0.00015 0.00013 -0.00128
O15 -0.00059 -0.00132 0.00039
O16 0.00161 -0.00018 0.00004
O17 -0.00489 -0.00506 -0.00136
O18 -0.00373 0.00323 0.00326
O19 -0.00207 -0.00162 0.00298
O20 0.00050 -0.00022 -0.00025
O21 0.00107 0.00019 0.00080
O22 -0.00593 0.00043 -0.00160
O23 -0.00077 0.00045 0.00404
O24 -0.00240 0.00024 0.00239
O25 0.03766 0.00168 0.02050
O26 -0.00054 0.00073 -0.00198
O27 0.01499 -0.01120 -0.00347
O28 0.00068 -0.00045 0.00190
O29 0.01246 -0.00507 -0.01685
O30 -0.00068 -0.00886 0.00396
K1 -0.00008 -0.00101 0.00062
Zn1 -0.00506 0.00568 -0.00265
Zn2 -0.10374 -0.02521 0.05103
Zn3 0.01907 0.00539 -0.01317
Zn4 0.00608 -0.00648 0.00493
Zn5 -0.01278 0.02079 0.00185
Zn6 -0.00360 0.00610 0.00024
Cs1 -0.00102 0.00069 0.00077
Cs2 -0.00133 -0.00054 0.00022
Au1 0.00858 0.00258 0.00125
Au2 0.00280 -0.00294 0.00107
Au3 0.00403 0.00512 -0.00186

Zn2 moved by -0.01500 0.00001 0.00000; energy -91862.331594
H1 0.00035 0.00133 0.00036
H2 -0.00117 -0.00198 -0.00070
H3 0.00036 0.00070 -0.00091
H4 -0.00084 -0.00184 0.00085
H5 -0.00196 -0.00978 0.01082
H6 -0.00306 0.00038 0.00033
H7 -0.00009 0.00045 0.00022
H8 0.00161 0.00168 0.00039
H9 -0.00070 0.00540 0.00351
H10 -0.00484 0.00308 -0.00528
H11 0.00051 0.00025 -0.00014
H12 -0.00246 0.00087 0.01456
N1 -0.00318 0.00104 0.00154
N2 -0.00111 -0.00338 0.00038
N3 -0.00437 -0.00011 -0.00184
N4 -0.00915 -0.00075 0.00324
N5 0.00221 0.00131 -0.00214
N6 0.00077 0.00015 -0.00453
O1 0.00026 0.00107 0.00120
O2 0.00086 -0.00141 -0.00041
O3 -0.02094 -0.01460 0.02247
O4 0.00550 -0.00056 -0.00341
O5 -0.00188 -0.00067 0.00196
O6 0.00671 -0.00015 0.00054
O7 0.00236 0.00037 0.00038
O8 0.00253 0.00101 0.00098
O9 0.00019 -0.00051 0.00001
O10 -0.00028 -0.00152 0.00002
O11 0.00089 -0.00200 -0.00048
O12 -0.00093 0.00172 0.00054
O13 -0.00093 -0.00007 0.00011
O14 -0.00022 0.00046 -0.00127
O15 0.00063 -0.00008 -0.00113
O16 0.00205 0.00065 -0.00077
O17 0.00268 0.00254 0.00259
O18 0.00342 0.00009 -0.00014
O19 0.00263 0.00306 0.00049
O20 0.00029 0.00166 -0.00191
O21 -0.00126 -0.00022 0.00010
O22 0.00714 -0.00058 0.00185
O23 -0.00013 -0.00055 -0.00227
O24 0.00003 -0.00037 0.00347
O25 -0.04143 -0.00370 -0.01936
O26 -0.00072 -0.00113 -0.00003
O27 -0.01627 0.00877 0.00512
O28 -0.00197 -0.00102 0.00046
O29 -0.01019 0.00751 0.01509
O30 0.00028 0.00780 -0.00647
K1 -0.00015 -0.00050 0.00052
Zn1 0.00280 -0.00492 0.00474
Zn2 0.10744 0.02772 -0.04927
Zn3 -0.02003 -0.00568 0.01545
Zn4 -0.00448 0.00609 -0.00520
Zn5 0.01049 -0.02201 -0.00083
Zn6 0.00157 -0.00390 -0.00041
Cs1 -0.00055 0.00049 -0.00001
Cs2 0.00036 0.00055 0.00003
Au1 -0.01035 -0.00061 -0.00302
Au2 0.00093 0.00092 -0.00239
Au3 -0.00223 -0.00452 -0.00002

Zn2 moved by -0.00568 0.01388 -0.00001; energy -91862.331450
H1 0.00095 0.00275 -0.00039
H2 -0.00008 -0.00142 -0.00019
H3 -0.00159 -0.00064 0.00186
H4 0.00032 -0.00077 0.00095
H5 0.00700 -0.00588 0.00226
H6 -0.00209 0.00004 0.00016
H7 -0.00030 -0.00060 0.00058
H8 -0.00032 0.00232 0.00203
H9 -0.00252 0.00402 0.00884
H10 -0.00502 -0.00188 -0.00082
H11 0.00012 0.00265 0.00121
H12 -0.00263 -0.00133 0.01258
N1 -0.00621 0.00120 0.00427
N2 -0.00068 -0.00252 -0.00015
N3 0.00403 0.00472 -0.00402
N4 -0.00001 -0.00671 0.00217
N5 0.00085 -0.00056 -0.00204
N6 0.00019 -0.00098 -0.00487
O1 -0.00150 -0.00015 -0.00044
O2 0.00094 -0.00490 -0.00122
O3 0.00929 0.04099 -0.04069
O4 0.00123 0.00184 -0.00109
O5 0.00022 -0.00034 0.00356
O6 0.00305 0.00264 0.00249
O7 0.00081 0.00244 0.00009
O8 -0.00012 -0.00169 -0.00013
O9 0.00023 0.00003 0.00035
O10 -0.00026 -0.00067 0.00023
O11 0.00138 -0.00331 -0.00063
O12 -0.00109 0.00143 0.00064
O13 0.00005 0.00082 -0.00167
O14 0.00018 0.00047 -0.00084
O15 0.00174 0.00116 -0.00234
O16 0.00163 0.00044 -0.00039
O17 -0.00344 -0.00157 0.00117
O18 -0.00415 0.00331 0.00235
O19 -0.00112 -0.00129 0.00284
O20 0.00015 0.00151 -0.00072
O21 -0.00044 -0.00002 0.00048
O22 0.00048 0.00128 -0.00007
O23 0.00144 0.00019 -0.00613
O24 -0.00103 0.00046 0.00406
O25 0.00054 0.01337 0.00014
O26 0.00347 -0.00998 -0.00184
O27 -0.01959 0.03728 0.01526
O28 0.00175 -0.00465 0.00148
O29 -0.00280 0.01470 -0.01553
O30 -0.00438 -0.00176 0.00135
K1 -0.00048 -0.00016 0.00066
Zn1 0.00234 -0.00270 -0.00666
Zn2 0.01383 -0.13009 0.03399
Zn3 -0.00306 -0.00367 0.00144
Zn4 -0.01545 0.01084 -0.01241
Zn5 0.02295 0.01445 0.00713
Zn6 -0.00402 0.02139 -0.00391
Cs1 -0.00053 0.00091 0.00039
Cs2 -0.00073 -0.00069 -0.00218
Au1 0.00099 -0.00278 -0.00148
Au2 0.00163 0.00047 -0.00275
Au3 0.00187 0.00357 -0.00140

Zn2 moved by 0.00568 -0.01388 0.00001; energy -91862.331416
H1 0.00035 -0.00019 0.00035
H2 -0.00179 -0.00153 -0.00158
H3 -0.00125 -0.00076 0.00078
H4 0.00047 -0.00063 0.00004
H5 -0.00396 0.00535 -0.00204
H6 0.00112 0.00134 -0.00295
H7 -0.00056 0.00102 0.00096
H8 0.00149 -0.00108 -0.00091
H9 0.00347 -0.00504 -0.01185
H10 0.00491 0.00174 -0.00038
H11 -0.00119 -0.00127 -0.00115
H12 0.00423 0.00152 -0.01304
N1 0.00497 0.00025 -0.00517
N2 -0.00201 -0.00164 0.00031
N3 -0.00128 0.00178 -0.00145
N4 -0.00050 0.00555 0.00087
N5 0.00012 0.00010 -0.00235
N6 0.00102 0.00160 -0.00239
O1 0.00470 -0.00016 0.00021
O2 0.00299 0.00439 0.00080
O3 -0.00784 -0.04349 0.04049
O4 -0.00256 0.00194 -0.00085
O5 0.00094 -0.00087 -0.00389
O6 -0.00420 -0.00115 0.00138
O7 -0.00115 -0.00402 0.00242
O8 0.00113 0.00073 -0.00005
O9 -0.00064 -0.00155 -0.00002
O10 0.00036 -0.00109 0.00045
O11 -0.00107 0.00043 0.00039
O12 -0.00015 0.00126 0.00049
O13 -0.00004 0.00050 -0.00064
O14 -0.00027 0.00011 -0.00169
O15 -0.00173 -0.00259 0.00163
O16 0.00203 0.00004 -0.00034
O17 0.00120 -0.00100 0.00005
O18 0.00378 0.00005 0.00078
O19 0.00166 0.00270 0.00065
O20 0.00065 -0.00005 -0.00145
O21 0.00023 -0.00001 0.00043
O22 0.00066 -0.00141 0.00030
O23 -0.00237 -0.00028 0.00800
O24 -0.00134 -0.00060 0.00184
O25 0.00005 -0.01378 0.00313
O26 -0.00473 0.00950 -0.00020
O27 0.02061 -0.04438 -0.01511
O28 -0.00301 0.00318 0.00090
O29 0.00474 -0.01192 0.01268
O30 0.00408 0.00065 -0.00382
K1 0.00026 -0.00135 0.00048
Zn1 -0.00469 0.00334 0.00882
Zn2 -0.01708 0.13502 -0.02976
Zn3 0.00232 0.00355 0.00061
Zn4 0.01732 -0.01120 0.01225
Zn5 -0.02573 -0.01571 -0.00621
Zn6 0.00204 -0.01891 0.00359
Cs1 -0.00104 0.00026 0.00037
Cs2 -0.00026 0.00069 0.00242
Au1 -0.00350 0.00454 -0.00059
Au2 0.00212 -0.00252 0.00146
Au3 -0.00007 -0.00299 -0.00047

Zn2 moved by -0.00185 -0.00283 0.01461; energy -91862.330361
H1 0.00015 0.00086 0.00111
H2 -0.00198 -0.00255 -0.00181
H3 0.00068 0.00142 0.00260
H4 0.00049 -0.00136 0.00180
H5 -0.00546 -0.00524 0.00787
H6 -0.00076 0.00124 -0.00403
H7 0.00102 -0.00018 0.00206
H8 0.00303 0.00091 -0.00110
H9 -0.00380 0.01098 -0.00035
H10 0.00636 0.00340 0.00059
H11 -0.00084 0.00219 -0.00152
H12 -0.01037 0.00473 0.01055
N1 -0.00547 0.00017 0.00572
N2 -0.00250 -0.00587 0.00362
N3 -0.00053 0.00229 -0.00060
N4 -0.00255 0.00246 0.00154
N5 0.00089 0.00085 -0.00041
N6 -0.00012 -0.00003 -0.00075
O1 -0.00088 -0.00186 0.00226
O2 0.00122 -0.00142 0.00362
O3 -0.03476 -0.06359 0.07936
O4 0.00763 -0.00078 0.00190
O5 -0.00463 0.00367 0.00012
O6 -0.00081 0.00180 0.00543
O7 0.00035 -0.00229 0.00212
O8 0.00081 0.00059 -0.00057
O9 0.00025 -0.00041 -0.00115
O10 -0.00015 -0.00191 -0.00200
O11 0.00207 -0.00279 -0.00238
O12 -0.00012 0.00199 -0.00052
O13 -0.00017 0.00052 -0.00232
O14 0.00022 0.00103 -0.00308
O15 0.00106 0.00059 -0.00313
O16 0.00310 0.00179 -0.00375
O17 0.00064 -0.00134 0.00026
O18 0.00418 0.00110 0.00044
O19 0.00200 0.00341 0.00066
O20 0.00099 0.00438 -0.00395
O21 -0.00045 -0.00020 -0.00179
O22 0.00232 -0.00046 -0.00029
O23 0.00233 -0.00091 -0.00363
O24 -0.00061 -0.00050 0.00125
O25 -0.00127 -0.00634 0.01625
O26 -0.00234 0.00176 0.00525
O27 -0.00095 -0.00606 0.01321
O28 -0.00386 0.00136 0.00047
O29 -0.02792 0.00372 0.12960
O30 0.00483 0.00548 0.00489
K1 -0.00049 -0.00049 0.00266
Zn1 -0.00323 -0.02234 0.01339
Zn2 0.06709 0.08275 -0.25501
Zn3 -0.00970 -0.00319 -0.00668
Zn4 0.00290 -0.00368 -0.00715
Zn5 0.00015 0.00420 -0.00926
Zn6 0.00419 -0.01824 -0.00478
Cs1 -0.00032 0.00049 0.00275
Cs2 0.00031 -0.00034 0.00692
Au1 0.00393 0.00070 -0.00366
Au2 0.00113 0.00184 -0.00424
Au3 0.00068 -0.00029 -0.00037

Zn2 moved by 0.00185 0.00283 -0.01461; energy -91862.330399
H1 0.00116 0.00168 -0.00113
H2 0.00013 -0.00038 0.00006
H3 -0.00348 -0.00278 0.00004
H4 0.00031 -0.00005 -0.00082
H5 0.00863 0.00509 -0.00800
H6 -0.00023 0.00013 0.00126
H7 -0.00187 0.00058 -0.00052
H8 -0.00187 0.00033 0.00224
H9 0.00470 -0.01180 -0.00247
H10 -0.00657 -0.00350 -0.00175
H11 -0.00025 -0.00084 0.00153
H12 0.01182 -0.00442 -0.01058
N1 0.00424 0.00129 -0.00665
N2 -0.00017 0.00170 -0.00346
N3 0.00329 0.00423 -0.00485
N4 0.00204 -0.00365 0.00150
N5 0.00009 -0.00129 -0.00396
N6 0.00133 0.00063 -0.00653
O1 0.00407 0.00155 -0.00243
O2 0.00268 0.00087 -0.00406
O3 0.03815 0.06606 -0.08303
O4 -0.00882 0.00451 -0.00381
O5 0.00574 -0.00484 -0.00039
O6 -0.00029 -0.00028 -0.00155
O7 -0.00069 0.00073 0.00039
O8 0.00020 -0.00157 0.00037
O9 -0.00066 -0.00110 0.00150
O10 0.00026 0.00015 0.00268
O11 -0.00177 -0.00007 0.00215
O12 -0.00113 0.00071 0.00165
O13 0.00018 0.00079 0.00001
O14 -0.00032 -0.00046 0.00057
O15 -0.00104 -0.00201 0.00242
O16 0.00055 -0.00131 0.00303
O17 -0.00291 -0.00122 0.00094
O18 -0.00458 0.00225 0.00269
O19 -0.00145 -0.00201 0.00281
O20 -0.00020 -0.00291 0.00179
O21 0.00024 0.00017 0.00270
O22 -0.00118 0.00034 0.00051
O23 -0.00328 0.00084 0.00546
O24 -0.00176 0.00037 0.00467
O25 0.00199 0.00580 -0.01302
O26 0.00109 -0.00218 -0.00730
O27 -0.00064 0.00465 -0.01134
O28 0.00261 -0.00284 0.00188
O29 0.02703 -0.00150 -0.11915
O30 -0.00512 -0.00648 -0.00729
K1 0.00027 -0.00102 -0.00153
Zn1 0.00088 0.02272 -0.01103
Zn2 -0.06688 -0.08878 0.24706
Zn3 0.00880 0.00303 0.00874
Zn4 -0.00121 0.00344 0.00681
Zn5 -0.00253 -0.00519 0.01030
Zn6 -0.00627 0.02072 0.00464
Cs1 -0.00125 0.00069 -0.00199
Cs2 -0.00131 0.00036 -0.00674
Au1 -0.00642 0.00106 0.00154
Au2 0.00259 -0.00385 0.00293
Au3 0.00110 0.00087 -0.00149

Zn3 moved by 0.01500 -0.00001 0.00000; energy -91862.331184
H1 0.00066 0.00136 -0.00012
H2 -0.00165 -0.00237 -0.00127
H3 -0.00042 0.00056 0.00107
H4 -0.00217 -0.00802 0.00053
H5 0.00244 -0.00103 0.00069
H6 -0.00065 0.00006 0.00967
H7 0.00124 0.00012 0.00043
H8 0.00164 0.00069 0.00011
H9 0.00134 -0.00004 -0.00120
H10 -0.00570 0.00197 -0.00041
H11 -0.00087 0.00110 -0.00011
H12 0.00323 0.00868 0.00548
N1 0.00021 0.00090 -0.00118
N2 -0.00228 -0.00518 0.00187
N3 -0.00223 0.00080 -0.00137
N4 -0.00574 -0.00893 0.00295
N5 0.00153 0.00042 -0.00162
N6 -0.00026 -0.01379 -0.02534
O1 0.00058 0.00534 0.00121
O2 0.00094 0.00192 0.00154
O3 -0.00290 -0.00243 0.00088
O4 0.00455 0.00660 -0.00180
O5 -0.00605 -0.00067 0.00075
O6 0.04637 0.01015 0.02868
O7 0.00158 0.00541 -0.00505
O8 0.00145 0.00056 0.00031
O9 0.00266 0.00660 0.00417
O10 -0.00038 -0.00119 -0.00019
O11 -0.00013 -0.00125 0.00017
O12 -0.00089 0.00183 -0.00034
O13 -0.00032 0.00041 -0.00113
O14 -0.00381 0.00033 0.00881
O15 -0.00046 -0.00111 -0.00010
O16 0.00329 0.00158 -0.00171
O17 0.00139 0.00096 0.00187
O18 -0.00015 0.00375 0.00142
O19 0.00270 0.00069 0.00082
O20 0.00071 0.00287 -0.00369
O21 -0.00078 -0.00018 -0.00003
O22 0.00566 0.00096 0.00150
O23 -0.00115 -0.00014 0.00150
O24 0.00770 0.01058 0.00661
O25 0.01672 0.00280 -0.01460
O26 -0.00057 -0.00393 -0.00155
O27 -0.01091 -0.00065 -0.00027
O28 -0.00129 -0.00092 0.00136
O29 -0.00903 -0.00279 -0.00420
O30 0.04509 -0.04069 0.00113
K1 0.00077 0.00039 0.00047
Zn1 0.01491 -0.00643 0.01608
Zn2 0.01983 0.00547 -0.00633
Zn3 -0.16076 0.04627 -0.00353
Zn4 0.01717 0.00917 -0.00258
Zn5 0.00991 -0.01464 -0.01484
Zn6 -0.00157 0.00283 0.00120
Cs1 -0.00017 -0.00067 -0.00043
Cs2 -0.00110 0.00045 -0.00080
Au1 0.01348 -0.01534 -0.00744
Au2 0.00137 -0.00163 -0.00148
Au3 -0.00674 -0.01055 0.00141

Zn3 moved by -0.01500 0.00001 0.00000; energy -91862.331178
H1 0.00064 0.00119 0.00009
H2 -0.00021 -0.00056 -0.00049
H3 -0.00241 -0.00194 0.00158
H4 0.00300 0.00654 0.00044
H5 0.00058 0.00052 -0.00057
H6 -0.00050 0.00129 -0.01259
H7 -0.00209 0.00028 0.00112
H8 -0.00048 0.00055 0.00102
H9 -0.00049 -0.00070 -0.00168
H10 0.00561 -0.00201 -0.00076
H11 -0.00023 0.00027 0.00013
H12 -0.00165 -0.00823 -0.00590
N1 -0.00149 0.00056 0.00030
N2 -0.00039 0.00100 -0.00171
N3 0.00498 0.00571 -0.00409
N4 0.00524 0.00782 0.00008
N5 -0.00056 -0.00086 -0.00275
N6 0.00143 0.01437 0.01801
O1 0.00263 -0.00571 -0.00140
O2 0.00296 -0.00246 -0.00199
O3 0.00350 -0.00111 0.00074
O4 -0.00588 -0.00360 -0.00056
O5 0.00719 -0.00049 -0.00104
O6 -0.05305 -0.00929 -0.02772
O7 -0.00193 -0.00702 0.00763
O8 -0.00044 -0.00154 -0.00050
O9 -0.00307 -0.00811 -0.00383
O10 0.00049 -0.00059 0.00086
O11 0.00045 -0.00162 -0.00041
O12 -0.00036 0.00087 0.00148
O13 0.00034 0.00091 -0.00120
O14 0.00371 0.00023 -0.01125
O15 0.00049 -0.00030 -0.00063
O16 0.00036 -0.00109 0.00098
O17 -0.00365 -0.00351 -0.00065
O18 -0.00022 -0.00041 0.00170
O19 -0.00217 0.00071 0.00266
O20 0.00009 -0.00138 0.00152
O21 0.00057 0.00014 0.00092
O22 -0.00452 -0.00110 -0.00127
O23 0.00024 0.00004 0.00031
O24 -0.01030 -0.01090 -0.00012
O25 -0.01574 -0.00314 0.01649
O26 -0.00068 0.00353 -0.00049
O27 0.00957 -0.00121 0.00202
O28 0.00005 -0.00055 0.00101
O29 0.01078 0.00520 0.00257
O30 -0.04361 0.03639 -0.00334
K1 -0.00099 -0.00189 0.00067
Zn1 -0.01708 0.00676 -0.01371
Zn2 -0.01927 -0.00472 0.00572
Zn3 0.16353 -0.04161 0.00945
Zn4 -0.01560 -0.00952 0.00229
Zn5 -0.01236 0.01331 0.01569
Zn6 -0.00050 -0.00045 -0.00137
Cs1 -0.00139 0.00184 0.00119
Cs2 0.00010 -0.00045 0.00102
Au1 -0.01621 0.01726 0.00535
Au2 0.00239 -0.00049 0.00026
Au3 0.00857 0.01124 -0.00329

Zn3 moved by -0.00568 0.01388 -0.00001; energy -91862.330854
H1 0.00075 0.00148 -0.00023
H2 -0.00098 -0.00131 -0.00113
H3 -0.00116 -0.00100 0.00084
H4 0.00060 0.00301 0.00986
H5 0.00122 0.00001 -0.00032
H6 -0.00155 -0.00029 -0.00497
H7 -0.00018 -0.00045 0.00111
H8 0.00070 0.00078 0.00016
H9 0.00053 -0.00025 -0.00150
H10 0.00296 0.00062 -0.00258
H11 0.00074 0.00143 -0.00004
H12 0.01265 -0.00296 0.00152
N1 -0.00085 0.00090 -0.00067
N2 -0.00104 0.00283 -0.00206
N3 0.00008 0.00333 0.00038
N4 0.00026 0.00128 0.00073
N5 0.00275 -0.00045 -0.00243
N6 -0.00513 -0.00886 -0.00664
O1 0.00148 -0.00683 -0.00020
O2 0.00475 -0.00619 0.00022
O3 0.00102 -0.00271 0.00162
O4 0.00389 0.07206 0.03652
O5 0.00379 0.00067 -0.00034
O6 -0.01794 0.00183 -0.00876
O7 -0.00040 -0.00214 0.00297
O8 0.00037 -0.00128 -0.00185
O9 0.00221 0.00584 -0.00200
O10 -0.00035 -0.00023 0.00053
O11 0.00018 -0.00162 -0.00002
O12 0.00040 0.00001 0.00132
O13 -0.00066 0.00014 -0.00088
O14 0.00189 0.00189 -0.00074
O15 0.00023 -0.00072 -0.00012
O16 0.00072 -0.00128 0.00083
O17 -0.00038 -0.00123 0.00024
O18 -0.00009 0.00121 0.00187
O19 -0.00011 0.00041 -0.00032
O20 0.00097 -0.00189 0.00278
O21 -0.00162 0.00011 -0.00001
O22 -0.00011 -0.00026 0.00021
O23 -0.00033 -0.00004 0.00101
O24 0.00093 0.00657 0.00251
O25 -0.00860 0.00773 0.00571
O26 -0.00311 -0.00083 -0.00081
O27 0.00340 0.00087 0.00012
O28 -0.00094 -0.00101 0.00155
O29 -0.00246 0.01011 -0.00116
O30 -0.05388 0.06019 -0.00719
K1 -0.00001 -0.00021 0.00087
Zn1 -0.01700 -0.00630 -0.01207
Zn2 -0.00214 -0.00311 -0.00051
Zn3 0.09780 -0.18163 -0.02440
Zn4 -0.00245 -0.00320 0.00212
Zn5 -0.01553 0.00526 0.02252
Zn6 0.00086 0.00252 -0.00046
Cs1 -0.00106 0.00126 0.00050
Cs2 -0.00027 -0.00043 -0.00022
Au1 -0.01381 0.00734 0.00055
Au2 -0.00251 0.01573 -0.01235
Au3 0.00854 0.02126 -0.00418

Zn3 moved by 0.00568 -0.01388 0.00001; energy -91862.330831
H1 0.00055 0.00108 0.00019
H2 -0.00089 -0.00164 -0.00065
H3 -0.00168 -0.00039 0.00183
H4 0.00027 -0.00417 -0.00867
H5 0.00180 -0.00052 0.00043
H6 0.00059 0.00163 0.00221
H7 -0.00067 0.00085 0.00044
H8 0.00049 0.00046 0.00095
H9 0.00032 -0.00049 -0.00137
H10 -0.00302 -0.00074 0.00137
H11 -0.00186 -0.00006 0.00006
H12 -0.01100 0.00316 -0.00207
N1 -0.00043 0.00056 -0.00020
N2 -0.00166 -0.00701 0.00225
N3 0.00268 0.00318 -0.00588
N4 -0.00077 -0.00249 0.00230
N5 -0.00179 -0.00002 -0.00194
N6 0.00630 0.00925 -0.00087
O1 0.00174 0.00653 -0.00002
O2 -0.00086 0.00562 -0.00066
O3 -0.00041 -0.00080 -0.00001
O4 -0.00420 -0.06265 -0.03563
O5 -0.00266 -0.00186 0.00005
O6 0.01693 -0.00068 0.01261
O7 0.00007 0.00059 -0.00047
O8 0.00064 0.00031 0.00168
O9 -0.00259 -0.00722 0.00233
O10 0.00046 -0.00153 0.00015
O11 0.00015 -0.00126 -0.00021
O12 -0.00166 0.00268 -0.00020
O13 0.00069 0.00119 -0.00146
O14 -0.00200 -0.00131 -0.00165
O15 -0.00020 -0.00069 -0.00060
O16 0.00295 0.00177 -0.00158
O17 -0.00188 -0.00133 0.00098
O18 -0.00028 0.00217 0.00126
O19 0.00065 0.00097 0.00382
O20 -0.00018 0.00337 -0.00498
O21 0.00141 -0.00014 0.00091
O22 0.00125 0.00014 0.00001
O23 -0.00058 -0.00005 0.00080
O24 -0.00330 -0.00652 0.00344
O25 0.00890 -0.00828 -0.00247
O26 0.00187 0.00038 -0.00124
O27 -0.00473 -0.00277 0.00161
O28 -0.00032 -0.00046 0.00083
O29 0.00427 -0.00767 -0.00039
O30 0.05975 -0.06800 0.00538
K1 -0.00021 -0.00129 0.00027
Zn1 0.01485 0.00693 0.01433
Zn2 0.00241 0.00377 0.00010
Zn3 -0.10630 0.18279 0.02304
Zn4 0.00420 0.00296 -0.00237
Zn5 0.01324 -0.00641 -0.02179
Zn6 -0.00293 -0.00015 0.00029
Cs1 -0.00050 -0.00010 0.00025
Cs2 -0.00072 0.00043 0.00044
Au1 0.01124 -0.00561 -0.00263
Au2 0.00624 -0.01748 0.01106
Au3 -0.00663 -0.02100 0.00233

Zn3 moved by -0.00185 -0.00283 0.01461; energy -91862.331820
H1 0.00074 0.00093 0.00118
H2 -0.00137 -0.00216 -0.00086
H3 -0.00131 -0.00036 0.00002
H4 0.00345 0.01270 0.00062
H5 0.00156 0.00047 -0.00008
H6 0.01082 0.00148 0.00262
H7 -0.00266 0.00075 0.00013
H8 0.00064 0.00064 0.00065
H9 0.00001 -0.00026 -0.00006
H10 0.00148 -0.00384 0.00544
H11 -0.00093 0.00022 -0.00079
H12 0.00479 0.00117 -0.00253
N1 -0.00286 0.00000 0.00346
N2 -0.00098 -0.00763 0.00208
N3 0.00446 0.00576 0.00157
N4 0.00315 -0.00560 0.00232
N5 0.00189 0.00021 -0.00241
N6 -0.00083 0.01640 0.03823
O1 0.00135 0.00115 0.00146
O2 0.00226 -0.00025 0.00242
O3 0.00326 0.00057 0.00017
O4 -0.00468 0.00459 0.01743
O5 0.00206 -0.00089 0.00297
O6 0.00132 0.00125 0.01879
O7 -0.00113 0.00156 -0.00085
O8 -0.00140 -0.00179 -0.00309
O9 -0.00179 -0.01071 -0.00747
O10 -0.00014 -0.00082 0.00016
O11 0.00060 -0.00170 -0.00171
O12 -0.00123 0.00309 0.00109
O13 -0.00070 0.00011 -0.00039
O14 0.00498 0.00279 -0.01904
O15 0.00064 0.00052 -0.00240
O16 0.00193 0.00142 -0.00218
O17 -0.00331 -0.00456 -0.00207
O18 -0.00194 0.00442 0.00209
O19 0.00015 -0.00126 0.00021
O20 -0.00106 0.00371 -0.00255
O21 -0.00090 -0.00017 -0.00022
O22 -0.00188 0.00176 -0.00286
O23 0.00112 0.00000 -0.00215
O24 -0.00683 -0.01553 -0.00194
O25 -0.00059 -0.00955 0.02790
O26 -0.00056 -0.00067 0.00142
O27 0.00268 -0.00353 0.00350
O28 -0.00110 -0.00051 0.00006
O29 -0.00036 -0.00004 0.00793
O30 0.00261 -0.00771 0.01183
K1 -0.00134 -0.00229 0.00166
Zn1 0.00744 0.00023 -0.00007
Zn2 -0.01713 -0.00525 -0.00936
Zn3 0.00457 0.00059 -0.07912
Zn4 0.00081 0.00266 -0.00870
Zn5 -0.01289 0.02196 -0.00102
Zn6 0.00024 0.00057 -0.00142
Cs1 -0.00211 0.00184 0.00377
Cs2 0.00029 -0.00029 0.00467
Au1 0.00093 -0.00295 -0.00561
Au2 0.00078 -0.00087 -0.00639
Au3 0.00100 -0.00435 -0.00054

Zn3 moved by 0.00185 0.00283 -0.01461; energy -91862.331776
H1 0.00056 0.00161 -0.00120
H2 -0.00048 -0.00077 -0.00088
H3 -0.00151 -0.00103 0.00257
H4 -0.00268 -0.01387 0.00028
H5 0.00145 -0.00098 0.00021
H6 -0.01203 -0.00015 -0.00538
H7 0.00178 -0.00034 0.00139
H8 0.00051 0.00060 0.00049
H9 0.00085 -0.00048 -0.00278
H10 -0.00134 0.00380 -0.00685
H11 -0.00016 0.00113 0.00081
H12 -0.00326 -0.00091 0.00193
N1 0.00157 0.00145 -0.00433
N2 -0.00166 0.00339 -0.00194
N3 -0.00176 0.00072 -0.00700
N4 -0.00378 0.00446 0.00072
N5 -0.00090 -0.00063 -0.00198
N6 0.00186 -0.01572 -0.04486
O1 0.00184 -0.00148 -0.00164
O2 0.00165 -0.00029 -0.00290
O3 -0.00268 -0.00410 0.00140
O4 0.00343 -0.00114 -0.01962
O5 -0.00087 -0.00031 -0.00320
O6 -0.00248 0.00025 -0.01468
O7 0.00083 -0.00312 0.00335
O8 0.00243 0.00082 0.00289
O9 0.00138 0.00908 0.00772
O10 0.00024 -0.00095 0.00053
O11 -0.00028 -0.00118 0.00146
O12 -0.00004 -0.00036 0.00007
O13 0.00071 0.00120 -0.00190
O14 -0.00504 -0.00219 0.01638
O15 -0.00061 -0.00192 0.00167
O16 0.00171 -0.00093 0.00146
O17 0.00108 0.00205 0.00329
O18 0.00161 -0.00109 0.00101
O19 0.00041 0.00268 0.00323
O20 0.00182 -0.00220 0.00039
O21 0.00068 0.00013 0.00112
O22 0.00310 -0.00190 0.00311
O23 -0.00203 -0.00009 0.00394
O24 0.00365 0.01485 0.00890
O25 0.00276 0.00968 -0.02774
O26 -0.00069 0.00024 -0.00348
O27 -0.00407 0.00166 -0.00184
O28 -0.00014 -0.00096 0.00228
O29 0.00219 0.00249 -0.00951
O30 -0.00320 0.00699 -0.01447
K1 0.00110 0.00077 -0.00054
Zn1 -0.00975 0.00036 0.00205
Zn2 0.01768 0.00596 0.00910
Zn3 -0.00639 -0.00083 0.08318
Zn4 0.00094 -0.00289 0.00839
Zn5 0.01055 -0.02336 0.00215
Zn6 -0.00233 0.00181 0.00131
Cs1 0.00053 -0.00066 -0.00299
Cs2 -0.00127 0.00030 -0.00443
Au1 -0.00331 0.00463 0.00352
Au2 0.00296 -0.00130 0.00519
Au3 0.00087 0.00502 -0.00138

Zn4 moved by 0.01500 -0.00001 0.00000; energy -91862.331517
H1 0.00058 0.00217 -0.00022
H2 -0.00012 -0.00118 -0.00035
H3 -0.00191 -0.00143 0.00286
H4 0.00075 -0.00015 0.00030
H5 0.00079 -0.00056 -0.00006
H6 0.00030 0.00204 -0.01053
H7 -0.00385 -0.00042 0.00334
H8 0.00017 0.00204 0.00176
H9 -0.00380 0.00057 0.00304
H10 0.00034 -0.00003 -0.00021
H11 0.00173 -0.00802 -0.00176
H12 0.00318 -0.00033 0.00002
N1 -0.00498 0.00184 0.00259
N2 -0.00043 -0.00165 -0.00092
N3 0.00421 0.00475 -0.00792
N4 0.00171 0.00534 0.00113
N5 0.00053 -0.00336 -0.00165
N6 -0.00270 0.00378 0.00775
O1 0.00225 -0.00134 -0.00145
O2 0.00054 -0.00401 -0.00036
O3 0.00054 0.00226 0.00101
O4 -0.00303 0.00025 -0.00133
O5 0.02666 -0.00230 -0.04779
O6 0.02886 0.01695 -0.01094
O7 -0.00064 -0.00503 0.00640
O8 0.00042 -0.00057 0.00161
O9 -0.00092 -0.00405 -0.00253
O10 -0.00051 0.00128 0.00103
O11 0.00134 -0.00314 -0.00048
O12 -0.00167 0.00097 0.00085
O13 0.00087 0.00196 -0.00226
O14 0.00272 0.00114 -0.00525
O15 0.00145 0.00041 -0.00158
O16 0.00112 -0.00012 0.00047
O17 -0.00367 -0.00246 0.00123
O18 0.00043 -0.00045 0.00121
O19 -0.00221 0.00090 0.00513
O20 -0.00062 0.00020 -0.00053
O21 -0.00041 0.00043 0.00037
O22 -0.00143 -0.00105 -0.00017
O23 0.00107 -0.00036 -0.00474
O24 -0.00100 -0.00209 -0.00526
O25 -0.00672 0.00132 0.00198
O26 0.01049 -0.02880 0.00089
O27 0.03244 -0.00980 0.03024
O28 0.00091 -0.00234 0.00184
O29 -0.00235 0.00525 -0.00031
O30 -0.00866 -0.00179 -0.00064
K1 -0.00158 -0.00001 0.00020
Zn1 0.01481 -0.00249 -0.00721
Zn2 0.00548 -0.01516 -0.00044
Zn3 0.01601 0.00310 0.00367
Zn4 -0.11807 0.02874 0.03930
Zn5 0.01437 0.00284 0.00377
Zn6 -0.00057 -0.00426 -0.00812
Cs1 -0.00083 0.00117 0.00056
Cs2 0.00015 -0.00044 0.00020
Au1 -0.00724 0.01457 0.00406
Au2 0.00126 -0.00053 -0.00244
Au3 0.00146 0.00343 -0.00138

Zn4 moved by -0.01500 0.00001 0.00000; energy -91862.331489
H1 0.00072 0.00038 0.00019
H2 -0.00175 -0.00176 -0.00141
H3 -0.00092 0.00005 -0.00023
H4 0.00004 -0.00125 0.00067
H5 0.00222 0.00004 0.00018
H6 -0.00123 -0.00060 0.00769
H7 0.00300 0.00082 -0.00190
H8 0.00103 -0.00080 -0.00063
H9 0.00466 -0.00135 -0.00591
H10 -0.00044 -0.00003 -0.00097
H11 -0.00290 0.00925 0.00181
H12 -0.00156 0.00062 -0.00055
N1 0.00371 -0.00038 -0.00347
N2 -0.00224 -0.00253 0.00108
N3 -0.00147 0.00176 0.00243
N4 -0.00225 -0.00648 0.00191
N5 0.00047 0.00291 -0.00273
N6 0.00385 -0.00313 -0.01486
O1 0.00099 0.00104 0.00126
O2 0.00335 0.00347 -0.00006
O3 0.00006 -0.00581 0.00057
O4 0.00173 0.00349 -0.00060
O5 -0.02515 0.00098 0.04878
O6 -0.02808 -0.01321 0.01386
O7 0.00030 0.00344 -0.00386
O8 0.00060 -0.00039 -0.00178
O9 0.00050 0.00250 0.00283
O10 0.00061 -0.00304 -0.00035
O11 -0.00102 0.00027 0.00024
O12 0.00041 0.00172 0.00028
O13 -0.00085 -0.00064 -0.00005
O14 -0.00279 -0.00055 0.00268
O15 -0.00142 -0.00182 0.00086
O16 0.00254 0.00060 -0.00120
O17 0.00142 -0.00009 0.00000
O18 -0.00078 0.00380 0.00190
O19 0.00276 0.00051 -0.00164
O20 0.00140 0.00127 -0.00164
O21 0.00018 -0.00046 0.00052
O22 0.00259 0.00091 0.00040
O23 -0.00199 0.00027 0.00655
O24 -0.00132 0.00192 0.01105
O25 0.00708 -0.00189 0.00111
O26 -0.01242 0.02859 -0.00281
O27 -0.03578 0.00909 -0.03116
O28 -0.00218 0.00086 0.00050
O29 0.00410 -0.00283 -0.00127
O30 0.00837 0.00074 -0.00183
K1 0.00135 -0.00148 0.00091
Zn1 -0.01714 0.00310 0.00953
Zn2 -0.00508 0.01593 0.00001
Zn3 -0.01675 -0.00314 -0.00156
Zn4 0.12031 -0.03266 -0.03725
Zn5 -0.01688 -0.00399 -0.00286
Zn6 -0.00157 0.00664 0.00804
Cs1 -0.00074 0.00000 0.00020
Cs2 -0.00113 0.00045 0.00003
Au1 0.00470 -0.01280 -0.00614
Au2 0.00249 -0.00147 0.00115
Au3 0.00028 -0.00285 -0.00050

Zn4 moved by -0.00568 0.01388 -0.00001; energy -91862.330916
H1 0.00008 -0.00125 0.00179
H2 -0.00104 -0.00032 -0.00079
H3 -0.00181 -0.00040 0.00141
H4 0.00091 -0.00079 0.00060
H5 0.00043 -0.00023 -0.00062
H6 0.00147 0.00135 -0.00486
H7 -0.00306 0.00008 0.00948
H8 0.00325 0.00032 0.00077
H9 0.00077 -0.00076 -0.00616
H10 0.00023 0.00030 -0.00105
H11 -0.00661 0.01386 -0.00052
H12 -0.00015 0.00152 -0.00082
N1 0.00272 -0.00156 -0.00293
N2 -0.00114 -0.00358 0.00037
N3 -0.00112 0.00247 0.00269
N4 0.00078 0.00310 0.00101
N5 0.00004 0.00215 -0.00248
N6 0.00139 0.00092 -0.00410
O1 0.00638 -0.00632 -0.00029
O2 0.00113 0.00169 -0.00016
O3 0.00364 -0.00958 0.00031
O4 -0.00138 -0.00062 -0.00089
O5 -0.00661 0.00531 0.02047
O6 0.01474 0.01275 -0.00838
O7 -0.00089 -0.00323 0.00334
O8 0.00099 -0.00057 -0.00166
O9 -0.00016 -0.00028 0.00068
O10 0.00057 -0.00233 -0.00004
O11 -0.00082 0.00102 -0.00044
O12 -0.00051 0.00226 0.00084
O13 -0.00015 -0.00041 -0.00068
O14 -0.00019 0.00032 -0.00126
O15 -0.00086 -0.00073 0.00045
O16 0.00189 0.00059 -0.00064
O17 0.00200 0.00039 -0.00075
O18 0.00043 0.00045 0.00158
O19 0.00377 0.00201 -0.00305
O20 0.00074 0.00162 -0.00168
O21 0.00031 -0.00051 0.00053
O22 -0.00045 -0.00102 0.00033
O23 -0.00164 0.00052 0.00503
O24 -0.00206 0.00033 0.00289
O25 0.00173 -0.00191 0.00219
O26 -0.03605 0.11516 0.00778
O27 -0.02740 0.01328 -0.02876
O28 -0.00340 0.00076 -0.00409
O29 0.00347 -0.00188 -0.00183
O30 0.00261 0.00234 -0.00196
K1 0.00068 -0.00144 -0.00160
Zn1 -0.00975 -0.00091 0.00624
Zn2 -0.00768 0.01491 -0.00259
Zn3 0.00198 -0.00082 0.00389
Zn4 0.07305 -0.18079 -0.01329
Zn5 -0.01010 -0.00602 -0.00123
Zn6 -0.00995 0.01151 0.02266
Cs1 -0.00080 0.00077 0.00075
Cs2 -0.00059 0.00068 0.00062
Au1 -0.00110 0.01468 0.00237
Au2 0.00424 0.00033 -0.00014
Au3 0.00102 -0.00151 -0.00134

Zn4 moved by 0.00568 -0.01388 0.00001; energy -91862.330866
H1 0.00123 0.00381 -0.00183
H2 -0.00082 -0.00262 -0.00098
H3 -0.00103 -0.00099 0.00126
H4 -0.00012 -0.00062 0.00040
H5 0.00259 -0.00028 0.00072
H6 -0.00247 0.00000 0.00211
H7 0.00225 0.00027 -0.00783
H8 -0.00208 0.00093 0.00036
H9 0.00006 0.00002 0.00330
H10 -0.00034 -0.00036 -0.00013
H11 0.00564 -0.01319 0.00035
H12 0.00177 -0.00124 0.00028
N1 -0.00401 0.00302 0.00206
N2 -0.00154 -0.00057 -0.00021
N3 0.00387 0.00404 -0.00818
N4 -0.00132 -0.00431 0.00203
N5 0.00094 -0.00263 -0.00189
N6 -0.00019 -0.00038 -0.00321
O1 -0.00319 0.00601 0.00009
O2 0.00276 -0.00226 -0.00026
O3 -0.00303 0.00602 0.00130
O4 0.00008 0.00440 -0.00106
O5 0.00815 -0.00678 -0.02138
O6 -0.01544 -0.01124 0.01219
O7 0.00056 0.00169 -0.00085
O8 0.00002 -0.00040 0.00148
O9 -0.00025 -0.00119 -0.00034
O10 -0.00047 0.00059 0.00072
O11 0.00115 -0.00391 0.00021
O12 -0.00075 0.00042 0.00028
O13 0.00018 0.00175 -0.00166
O14 0.00010 0.00027 -0.00124
O15 0.00089 -0.00068 -0.00118
O16 0.00177 -0.00010 -0.00008
O17 -0.00426 -0.00295 0.00197
O18 -0.00080 0.00292 0.00155
O19 -0.00323 -0.00062 0.00655
O20 0.00005 -0.00016 -0.00048
O21 -0.00052 0.00048 0.00036
O22 0.00162 0.00089 -0.00009
O23 0.00073 -0.00062 -0.00324
O24 -0.00029 -0.00044 0.00306
O25 -0.00135 0.00136 0.00089
O26 0.03786 -0.12735 -0.01196
O27 0.02468 -0.01504 0.02892
O28 0.00215 -0.00225 0.00647
O29 -0.00172 0.00435 0.00024
O30 -0.00297 -0.00342 -0.00050
K1 -0.00091 -0.00004 0.00274
Zn1 0.00749 0.00139 -0.00406
Zn2 0.00795 -0.01416 0.00211
Zn3 -0.00290 0.00062 -0.00178
Zn4 -0.07399 0.19312 0.01763
Zn5 0.00770 0.00487 0.00224
Zn6 0.00792 -0.00925 -0.02297
Cs1 -0.00077 0.00040 0.00001
Cs2 -0.00040 -0.00067 -0.00040
Au1 -0.00126 -0.01270 -0.00445
Au2 -0.00051 -0.00235 -0.00115
Au3 0.00075 0.00213 -0.00055

Zn4 moved by -0.00185 -0.00283 0.01461; energy -91862.330891
H1 0.00067 0.00059 0.00277
H2 -0.00100 -0.00194 -0.00065
H3 -0.00062 0.00000 -0.00100
H4 0.00072 -0.00020 -0.00132
H5 0.00154 -0.00072 0.00042
H6 -0.00934 -0.00747 0.00394
H7 -0.00358 0.00234 0.01058
H8 0.00198 0.00218 0.00125
H9 0.00943 -0.00471 0.01048
H10 -0.00060 -0.00031 0.00024
H11 0.00092 -0.00869 -0.00369
H12 -0.00042 -0.00058 0.00041
N1 -0.00579 -0.00105 0.00652
N2 -0.00395 -0.00411 0.00461
N3 0.00105 0.00342 0.00232
N4 -0.00221 -0.00668 0.00228
N5 -0.00126 0.00437 -0.00336
N6 0.00229 0.00650 0.00182
O1 0.00060 0.00102 0.00252
O2 0.00064 -0.00332 0.00071
O3 -0.00028 0.00118 0.00086
O4 0.00101 0.00237 0.00241
O5 -0.03584 0.01157 0.11630
O6 -0.01506 -0.00930 0.02324
O7 0.00098 0.00347 -0.00158
O8 -0.00013 -0.00117 -0.00232
O9 -0.00085 -0.00563 -0.00102
O10 0.00141 -0.00471 -0.00159
O11 0.00120 -0.00141 -0.00268
O12 0.00196 0.00230 -0.00077
O13 -0.00123 -0.00080 0.00013
O14 -0.00222 -0.00094 -0.00192
O15 0.00181 0.00195 -0.00408
O16 0.00303 0.00120 -0.00392
O17 -0.00106 -0.00134 -0.00058
O18 -0.00079 0.00348 0.00135
O19 0.00183 -0.00009 -0.00061
O20 0.00320 0.00229 -0.00319
O21 0.00149 -0.00055 0.00023
O22 0.00271 0.00150 -0.00089
O23 0.00182 0.00016 -0.00608
O24 -0.00475 -0.00243 0.00068
O25 -0.00186 0.00160 0.00271
O26 0.00118 0.00685 0.01065
O27 0.01203 -0.00929 0.03696
O28 -0.00101 -0.00273 -0.00144
O29 0.00318 -0.00336 0.00527
O30 0.00286 -0.00093 0.00524
K1 0.00023 -0.00447 0.00667
Zn1 -0.02677 0.00721 -0.00171
Zn2 0.00567 -0.01047 -0.00814
Zn3 -0.00659 0.00082 -0.00862
Zn4 0.05022 0.02823 -0.19548
Zn5 0.00953 0.00422 -0.00197
Zn6 -0.00301 0.00732 -0.00117
Cs1 -0.00068 0.00088 0.00291
Cs2 -0.00043 0.00018 0.00308
Au1 0.00252 -0.00997 -0.00659
Au2 0.00144 0.00048 -0.00271
Au3 0.00018 -0.00033 -0.00052

Zn4 moved by 0.00185 0.00283 -0.01461; energy -91862.330936
H1 0.00063 0.00196 -0.00282
H2 -0.00086 -0.00100 -0.00110
H3 -0.00220 -0.00139 0.00361
H4 0.00007 -0.00120 0.00229
H5 0.00147 0.00022 -0.00030
H6 0.00861 0.00909 -0.00676
H7 0.00245 -0.00186 -0.00860
H8 -0.00084 -0.00095 -0.00011
H9 -0.00896 0.00413 -0.01361
H10 0.00050 0.00024 -0.00141
H11 -0.00190 0.01011 0.00367
H12 0.00205 0.00087 -0.00094
N1 0.00451 0.00251 -0.00741
N2 0.00127 -0.00004 -0.00446
N3 0.00171 0.00310 -0.00779
N4 0.00167 0.00556 0.00076
N5 0.00225 -0.00481 -0.00102
N6 -0.00104 -0.00584 -0.00905
O1 0.00261 -0.00132 -0.00271
O2 0.00326 0.00278 -0.00115
O3 0.00088 -0.00471 0.00072
O4 -0.00230 0.00137 -0.00433
O5 0.03267 -0.01131 -0.10726
O6 0.01491 0.01157 -0.01951
O7 -0.00133 -0.00508 0.00410
O8 0.00114 0.00019 0.00213
O9 0.00043 0.00410 0.00135
O10 -0.00130 0.00294 0.00227
O11 -0.00087 -0.00147 0.00244
O12 -0.00320 0.00039 0.00189
O13 0.00124 0.00212 -0.00244
O14 0.00210 0.00149 -0.00060
O15 -0.00178 -0.00337 0.00334
O16 0.00063 -0.00072 0.00319
O17 -0.00120 -0.00121 0.00179
O18 0.00044 -0.00015 0.00177
O19 -0.00129 0.00150 0.00408
O20 -0.00241 -0.00083 0.00103
O21 -0.00171 0.00051 0.00067
O22 -0.00156 -0.00164 0.00112
O23 -0.00272 -0.00026 0.00789
O24 0.00234 0.00228 0.00522
O25 0.00224 -0.00217 0.00036
O26 -0.00288 -0.00589 -0.01259
O27 -0.01535 0.00814 -0.03673
O28 -0.00024 0.00129 0.00380
O29 -0.00142 0.00578 -0.00683
O30 -0.00318 -0.00011 -0.00769
K1 -0.00046 0.00294 -0.00548
Zn1 0.02433 -0.00659 0.00385
Zn2 -0.00525 0.01115 0.00776
Zn3 0.00573 -0.00099 0.01074
Zn4 -0.04231 -0.03326 0.18713
Zn5 -0.01196 -0.00539 0.00300
Zn6 0.00095 -0.00499 0.00109
Cs1 -0.00089 0.00029 -0.00215
Cs2 -0.00055 -0.00018 -0.00285
Au1 -0.00501 0.01168 0.00457
Au2 0.00230 -0.00249 0.00142
Au3 0.00160 0.00092 -0.00135

Zn5 moved by 0.01500 -0.00001 0.00000; energy -91862.331559
H1 0.00186 0.00092 -0.00136
H2 -0.00586 0.00343 -0.00207
H3 -0.00128 -0.00085 0.00140
H4 0.00025 -0.00044 0.00093
H5 0.00205 0.00148 -0.00039
H6 0.00237 0.00009 -0.00242
H7 -0.00007 0.00071 0.00080
H8 0.00371 -0.00412 -0.00299
H9 0.01136 0.00524 -0.00877
H10 0.00271 -0.00451 -0.00095
H11 0.00010 0.00111 0.00063
H12 0.00027 -0.00014 -0.00113
N1 0.00715 -0.00152 -0.00774
N2 -0.00155 -0.00122 -0.00042
N3 0.01988 0.01555 0.01877
N4 0.00215 -0.00200 0.00137
N5 0.00058 0.00082 -0.00203
N6 0.00045 0.00008 -0.00382
O1 0.00098 -0.00201 -0.00047
O2 0.01945 -0.02810 -0.00712
O3 0.00097 -0.00658 0.00190
O4 -0.00129 0.00379 -0.00152
O5 0.00129 -0.00081 -0.00351
O6 -0.00851 0.00029 0.00219
O7 -0.00147 -0.00040 0.00114
O8 -0.00465 -0.00610 -0.00853
O9 0.00003 -0.00066 -0.00002
O10 0.00021 -0.00146 0.00012
O11 -0.00234 0.00102 0.00143
O12 0.00018 0.00128 0.00097
O13 -0.00033 0.00009 -0.00137
O14 -0.00017 0.00029 -0.00121
O15 -0.00241 -0.00282 0.00285
O16 0.00186 0.00002 -0.00015
O17 -0.00225 -0.00496 -0.00144
O18 -0.00022 0.00398 0.00318
O19 -0.00791 -0.00422 -0.00121
O20 0.00074 0.00045 0.00040
O21 -0.00012 -0.00020 0.00023
O22 -0.00111 0.00053 0.00003
O23 -0.00385 0.00062 0.00969
O24 -0.00189 0.00023 0.00294
O25 0.01692 -0.01488 0.00758
O26 -0.00496 0.00255 -0.00138
O27 0.03216 0.00256 -0.00615
O28 -0.00473 0.00158 0.00317
O29 0.00424 0.00111 -0.00193
O30 0.01520 -0.00216 -0.01997
K1 0.00061 -0.00127 0.00100
Zn1 -0.00780 -0.00188 0.00229
Zn2 -0.01155 0.02192 0.00389
Zn3 0.01076 -0.01102 -0.01164
Zn4 0.01654 -0.00333 0.01232
Zn5 -0.11125 0.02630 0.02446
Zn6 0.00812 0.00544 -0.00295
Cs1 -0.00238 0.00125 0.00065
Cs2 -0.00083 0.00035 -0.00011
Au1 -0.00222 0.00134 -0.00075
Au2 0.00313 -0.00477 0.00421
Au3 0.00470 0.00603 -0.00503

Zn5 moved by -0.01500 0.00001 0.00000; energy -91862.331618
H1 -0.00055 0.00163 0.00131
H2 0.00404 -0.00633 0.00033
H3 -0.00156 -0.00054 0.00122
H4 0.00055 -0.00096 0.00005
H5 0.00098 -0.00199 0.00051
H6 -0.00338 0.00131 -0.00038
H7 -0.00079 -0.00030 0.00073
H8 -0.00265 0.00527 0.00413
H9 -0.01011 -0.00577 0.00585
H10 -0.00277 0.00456 -0.00017
H11 -0.00119 0.00025 -0.00060
H12 0.00135 0.00042 0.00059
N1 -0.00836 0.00298 0.00680
N2 -0.00113 -0.00291 0.00056
N3 -0.01695 -0.00905 -0.02497
N4 -0.00263 0.00092 0.00164
N5 0.00040 -0.00127 -0.00236
N6 0.00076 0.00053 -0.00346
O1 0.00223 0.00166 0.00026
O2 -0.01582 0.02696 0.00662
O3 -0.00036 0.00307 -0.00032
O4 -0.00003 -0.00004 -0.00038
O5 -0.00012 -0.00039 0.00321
O6 0.00741 0.00120 0.00167
O7 0.00112 -0.00123 0.00140
O8 0.00558 0.00511 0.00846
O9 -0.00044 -0.00085 0.00037
O10 -0.00010 -0.00031 0.00056
O11 0.00266 -0.00390 -0.00165
O12 -0.00143 0.00141 0.00017
O13 0.00035 0.00123 -0.00094
O14 0.00007 0.00028 -0.00130
O15 0.00241 0.00139 -0.00355
O16 0.00179 0.00046 -0.00057
O17 -0.00026 0.00229 0.00259
O18 -0.00015 -0.00067 -0.00007
O19 0.00844 0.00568 0.00490
O20 0.00006 0.00100 -0.00253
O21 -0.00010 0.00016 0.00067
O22 0.00222 -0.00068 0.00019
O23 0.00291 -0.00072 -0.00779
O24 -0.00050 -0.00036 0.00298
O25 -0.01647 0.01491 -0.00452
O26 0.00370 -0.00294 -0.00071
O27 -0.02938 -0.00278 0.00834
O28 0.00355 -0.00300 -0.00081
O29 -0.00245 0.00134 0.00037
O30 -0.01525 0.00105 0.01774
K1 -0.00083 -0.00023 0.00013
Zn1 0.00543 0.00244 -0.00021
Zn2 0.01172 -0.02115 -0.00425
Zn3 -0.01151 0.01098 0.01386
Zn4 -0.01471 0.00308 -0.01246
Zn5 0.10440 -0.02950 -0.02374
Zn6 -0.01025 -0.00316 0.00284
Cs1 0.00081 -0.00008 0.00011
Cs2 -0.00016 -0.00034 0.00033
Au1 -0.00029 0.00045 -0.00131
Au2 0.00057 0.00280 -0.00561
Au3 -0.00283 -0.00537 0.00315

Zn5 moved by -0.00568 0.01388 -0.00001; energy -91862.330852
H1 0.00036 -0.00097 0.00243
H2 0.00138 0.00680 0.00501
H3 -0.00130 -0.00041 0.00105
H4 0.00087 -0.00168 0.00007
H5 0.00267 -0.00101 -0.00006
H6 -0.00232 0.00104 -0.00213
H7 -0.00035 0.00018 0.00086
H8 -0.01420 0.00211 0.00863
H9 0.00003 -0.00345 -0.00124
H10 -0.00478 0.00770 -0.00401
H11 -0.00031 0.00140 0.00008
H12 -0.00081 0.00136 0.00077
N1 -0.00007 -0.00044 -0.00114
N2 -0.00092 -0.00337 -0.00003
N3 -0.00179 -0.00005 -0.00085
N4 -0.00783 0.00754 0.00187
N5 0.00114 0.00031 -0.00217
N6 0.00071 0.00093 -0.00325
O1 0.00166 -0.00046 0.00041
O2 -0.01800 0.07376 0.02560
O3 -0.00329 -0.00495 0.00220
O4 0.00137 -0.00362 -0.00003
O5 -0.00017 0.00006 0.00004
O6 0.00439 0.00007 0.00068
O7 0.00106 -0.00470 0.00335
O8 0.00375 -0.00020 0.00150
O9 -0.00016 -0.00114 0.00028
O10 -0.00011 -0.00120 0.00011
O11 -0.00024 0.00051 -0.00055
O12 -0.00103 0.00198 0.00079
O13 -0.00036 0.00037 -0.00109
O14 0.00001 0.00014 -0.00145
O15 -0.00002 -0.00012 -0.00047
O16 0.00185 0.00066 -0.00037
O17 -0.00166 0.00522 0.00014
O18 0.00148 -0.00640 -0.00196
O19 0.00124 0.00403 0.00066
O20 0.00039 0.00146 -0.00168
O21 -0.00053 -0.00015 0.00048
O22 0.00514 -0.00308 0.00131
O23 -0.00094 0.00079 0.00114
O24 -0.00136 -0.00008 0.00258
O25 -0.02581 0.06304 -0.01177
O26 0.00082 -0.00014 -0.00074
O27 -0.00418 0.00926 0.00051
O28 0.00928 -0.00055 -0.00360
O29 -0.00049 0.00103 -0.00627
O30 -0.00757 0.00859 0.00978
K1 -0.00016 -0.00076 0.00035
Zn1 0.00033 -0.00222 0.00337
Zn2 0.02459 0.01543 0.00980
Zn3 -0.01767 0.00462 0.02607
Zn4 -0.00195 -0.00305 -0.00068
Zn5 0.06531 -0.19569 -0.04611
Zn6 -0.00508 0.00374 -0.00065
Cs1 -0.00031 0.00060 0.00212
Cs2 -0.00039 0.00107 -0.00091
Au1 -0.00108 0.00275 -0.00045
Au2 -0.00384 0.01301 -0.01667
Au3 0.00123 -0.00167 -0.00369

Zn5 moved by 0.00568 -0.01388 0.00001; energy -91862.330847
H1 0.00095 0.00355 -0.00249
H2 -0.00309 -0.01009 -0.00685
H3 -0.00152 -0.00098 0.00159
H4 -0.00008 0.00027 0.00094
H5 0.00034 0.00049 0.00018
H6 0.00131 0.00032 -0.00066
H7 -0.00052 0.00021 0.00067
H8 0.01552 -0.00093 -0.00759
H9 0.00074 0.00269 -0.00161
H10 0.00457 -0.00738 0.00296
H11 -0.00079 -0.00004 -0.00006
H12 0.00245 -0.00108 -0.00129
N1 -0.00125 0.00192 0.00029
N2 -0.00175 -0.00078 0.00018
N3 0.00476 0.00671 -0.00458
N4 0.00727 -0.00874 0.00116
N5 -0.00015 -0.00075 -0.00221
N6 0.00049 -0.00033 -0.00400
O1 0.00156 0.00010 -0.00063
O2 0.02434 -0.08251 -0.02830
O3 0.00385 0.00139 -0.00059
O4 -0.00266 0.00737 -0.00189
O5 0.00133 -0.00124 -0.00031
O6 -0.00543 0.00149 0.00319
O7 -0.00137 0.00316 -0.00083
O8 -0.00280 -0.00087 -0.00174
O9 -0.00025 -0.00037 0.00006
O10 0.00022 -0.00056 0.00057
O11 0.00057 -0.00340 0.00032
O12 -0.00021 0.00071 0.00034
O13 0.00037 0.00094 -0.00123
O14 -0.00010 0.00044 -0.00108
O15 0.00006 -0.00127 -0.00027
O16 0.00180 -0.00018 -0.00036
O17 -0.00068 -0.00781 0.00111
O18 -0.00182 0.00980 0.00511
O19 -0.00078 -0.00265 0.00285
O20 0.00040 0.00001 -0.00046
O21 0.00031 0.00011 0.00042
O22 -0.00394 0.00293 -0.00106
O23 0.00005 -0.00090 0.00063
O24 -0.00102 -0.00004 0.00332
O25 0.02372 -0.05660 0.01461
O26 -0.00209 -0.00030 -0.00131
O27 0.00264 -0.01118 0.00126
O28 -0.01062 -0.00093 0.00601
O29 0.00221 0.00145 0.00464
O30 0.00743 -0.00979 -0.01267
K1 -0.00007 -0.00074 0.00079
Zn1 -0.00266 0.00273 -0.00128
Zn2 -0.02385 -0.01463 -0.01006
Zn3 0.01660 -0.00480 -0.02358
Zn4 0.00357 0.00280 0.00038
Zn5 -0.06799 0.19592 0.04957
Zn6 0.00307 -0.00131 0.00049
Cs1 -0.00126 0.00059 -0.00137
Cs2 -0.00059 -0.00106 0.00112
Au1 -0.00143 -0.00096 -0.00161
Au2 0.00765 -0.01527 0.01541
Au3 0.00060 0.00237 0.00176

Zn5 moved by -0.00185 -0.00283 0.01461; energy -91862.331415
H1 0.00066 0.00205 -0.00008
H2 -0.00384 0.00209 -0.00131
H3 -0.00192 -0.00051 0.00396
H4 0.00079 -0.00089 0.00111
H5 0.00166 -0.00003 -0.00082
H6 -0.00001 0.00053 -0.00413
H7 -0.00092 0.00064 0.00131
H8 0.00071 0.00310 -0.00073
H9 -0.01067 -0.00477 -0.00468
H10 0.00152 -0.00799 -0.00207
H11 -0.00209 0.00061 -0.00032
H12 0.00008 0.00077 -0.00009
N1 -0.00561 0.00030 0.00761
N2 -0.00483 -0.00710 0.00636
N3 0.04360 0.02613 -0.01465
N4 -0.00010 -0.00147 0.00183
N5 -0.00075 -0.00099 -0.00136
N6 0.00083 0.00302 0.00400
O1 0.00347 0.00488 -0.00119
O2 0.00270 0.00170 0.01089
O3 0.00048 -0.00263 0.00367
O4 -0.00060 0.00125 0.00125
O5 -0.00205 -0.00115 -0.00081
O6 0.00084 0.00110 0.00533
O7 -0.00044 -0.00058 0.00247
O8 -0.01150 -0.00977 -0.00384
O9 -0.00055 -0.00259 -0.00180
O10 -0.00013 -0.00084 -0.00086
O11 0.00112 -0.00255 -0.00200
O12 0.00006 0.00153 -0.00222
O13 0.00061 0.00133 -0.00316
O14 0.00079 0.00096 -0.00487
O15 0.00158 0.00187 -0.00475
O16 0.00449 0.00255 -0.00471
O17 -0.01858 -0.01225 0.01670
O18 -0.00022 0.00213 0.00217
O19 -0.00980 -0.00421 0.01535
O20 0.00060 0.00405 -0.00677
O21 0.00083 -0.00002 -0.00059
O22 0.00048 0.00045 0.00015
O23 0.00474 -0.00010 -0.00301
O24 0.00112 -0.00261 -0.00279
O25 -0.00107 0.00079 0.02049
O26 0.00004 -0.00010 0.00261
O27 0.00377 -0.00072 0.01711
O28 -0.00164 -0.00227 0.00284
O29 -0.00045 -0.00351 0.00080
O30 -0.01853 0.00322 0.07748
K1 -0.00031 -0.00132 0.00312
Zn1 0.00786 0.00686 0.01645
Zn2 -0.00115 0.00040 -0.01124
Zn3 -0.01407 0.01849 -0.00160
Zn4 0.00148 0.00060 -0.00473
Zn5 0.03221 -0.00754 -0.13384
Zn6 0.00174 0.00420 -0.00641
Cs1 -0.00195 0.00230 0.00448
Cs2 -0.00012 -0.00019 0.00266
Au1 0.00038 -0.00090 -0.00225
Au2 0.00318 -0.00283 -0.00563
Au3 -0.01055 -0.01752 0.00713

Zn5 moved by 0.00185 0.00283 -0.01461; energy -91862.331429
H1 0.00065 0.00047 0.00008
H2 0.00199 -0.00503 -0.00037
H3 -0.00091 -0.00087 -0.00132
H4 0.00001 -0.00051 -0.00014
H5 0.00135 -0.00048 0.00094
H6 -0.00098 0.00084 0.00135
H7 0.00005 -0.00023 0.00022
H8 0.00037 -0.00188 0.00193
H9 0.01161 0.00402 0.00190
H10 -0.00169 0.00805 0.00099
H11 0.00098 0.00075 0.00033
H12 0.00154 -0.00049 -0.00045
N1 0.00441 0.00112 -0.00861
N2 0.00216 0.00297 -0.00621
N3 -0.04125 -0.01983 0.00946
N4 -0.00042 0.00035 0.00120
N5 0.00173 0.00054 -0.00302
N6 0.00038 -0.00241 -0.01128
O1 -0.00024 -0.00520 0.00096
O2 0.00110 -0.00167 -0.01120
O3 0.00013 -0.00087 -0.00210
O4 -0.00071 0.00249 -0.00313
O5 0.00317 -0.00006 0.00055
O6 -0.00194 0.00043 -0.00144
O7 0.00010 -0.00102 0.00005
O8 0.01262 0.00885 0.00364
O9 0.00013 0.00107 0.00215
O10 0.00024 -0.00092 0.00155
O11 -0.00082 -0.00029 0.00177
O12 -0.00131 0.00116 0.00334
O13 -0.00059 -0.00001 0.00084
O14 -0.00089 -0.00040 0.00236
O15 -0.00158 -0.00331 0.00408
O16 -0.00084 -0.00208 0.00400
O17 0.01597 0.00969 -0.01677
O18 -0.00015 0.00119 0.00093
O19 0.01043 0.00566 -0.01202
O20 0.00020 -0.00261 0.00464
O21 -0.00104 -0.00001 0.00150
O22 0.00066 -0.00059 0.00006
O23 -0.00576 0.00002 0.00486
O24 -0.00349 0.00247 0.00870
O25 0.00159 -0.00157 -0.01739
O26 -0.00127 -0.00033 -0.00465
O27 -0.00542 -0.00125 -0.01547
O28 0.00045 0.00082 -0.00054
O29 0.00219 0.00592 -0.00233
O30 0.01574 -0.00366 -0.07202
K1 0.00008 -0.00018 -0.00199
Zn1 -0.01013 -0.00620 -0.01415
Zn2 0.00143 0.00008 0.01074
Zn3 0.01314 -0.01847 0.00366
Zn4 0.00017 -0.00086 0.00437
Zn5 -0.03088 0.00565 0.12769
Zn6 -0.00385 -0.00186 0.00627
Cs1 0.00039 -0.00116 -0.00373
Cs2 -0.00087 0.00021 -0.00244
Au1 -0.00286 0.00265 0.00017
Au2 0.00055 0.00086 0.00422
Au3 0.01215 0.01795 -0.00876

Zn6 moved by 0.01500 -0.00001 0.00000; energy -91862.331250
H1 -0.00515 -0.01062 0.01449
H2 0.00174 -0.00107 0.00006
H3 -0.00225 -0.00066 0.00182
H4 0.00074 -0.00087 0.00015
H5 0.00457 -0.01573 -0.00223
H6 -0.00138 0.00143 -0.00054
H7 -0.00069 0.00001 0.00085
H8 0.02184 0.00025 0.00135
H9 0.00114 -0.00322 -0.00162
H10 0.00010 0.00143 -0.00029
H11 -0.00571 0.00347 0.00479
H12 0.00046 0.00074 -0.00039
N1 0.00189 -0.00626 -0.00112
N2 -0.00134 -0.00185 0.00031
N3 0.02813 0.01295 -0.04356
N4 0.00609 -0.00278 0.00056
N5 -0.00015 -0.00104 -0.00249
N6 0.00085 0.00053 -0.00360
O1 0.00307 -0.00124 -0.00054
O2 -0.00866 0.00120 0.00226
O3 0.01807 -0.02035 -0.00717
O4 -0.00086 0.00069 -0.00032
O5 -0.00058 0.00061 0.00119
O6 0.00109 0.00158 0.00064
O7 -0.00114 -0.00071 0.00165
O8 0.00043 -0.00045 0.01144
O9 -0.00053 -0.00079 0.00035
O10 0.00012 -0.00066 0.00044
O11 0.00015 0.00684 -0.00577
O12 -0.00108 0.00118 0.00017
O13 0.00053 0.00124 -0.00130
O14 -0.00005 0.00020 -0.00119
O15 0.00041 0.00280 -0.00123
O16 0.00162 0.00010 -0.00041
O17 -0.01707 -0.00514 0.00693
O18 -0.00400 0.00404 0.00177
O19 0.03330 0.03308 0.00889
O20 0.00017 0.00057 -0.00137
O21 0.00026 0.00014 0.00062
O22 -0.00410 -0.00070 0.00050
O23 -0.00195 0.00207 0.00120
O24 -0.00105 -0.00017 0.00302
O25 0.00034 -0.00234 -0.00006
O26 0.02203 -0.01518 -0.04951
O27 -0.00398 0.00471 0.00136
O28 0.05574 -0.00958 0.03407
O29 0.00096 0.00129 -0.00118
O30 -0.00156 -0.00108 -0.00199
K1 -0.00080 -0.00045 -0.00015
Zn1 0.00050 0.00032 0.00149
Zn2 -0.00237 -0.00394 0.00399
Zn3 -0.00096 0.00175 0.00267
Zn4 0.00138 -0.00964 -0.00393
Zn5 0.00795 -0.00120 0.00441
Zn6 -0.15161 0.02969 0.01998
Cs1 0.00216 0.00004 0.00054
Cs2 -0.00229 0.00174 0.00150
Au1 -0.00010 0.00024 -0.00094
Au2 0.00272 0.00011 -0.00123
Au3 0.00086 0.00066 -0.00135

Zn6 moved by -0.01500 0.00001 0.00000; energy -91862.331275
H1 0.00642 0.01322 -0.01466
H2 -0.00359 -0.00189 -0.00184
H3 -0.00059 -0.00073 0.00083
H4 0.00004 -0.00053 0.00084
H5 -0.00156 0.01501 0.00228
H6 0.00038 -0.00007 -0.00224
H7 -0.00018 0.00039 0.00068
H8 -0.02102 0.00112 -0.00061
H9 -0.00029 0.00249 -0.00125
H10 -0.00020 -0.00150 -0.00089
H11 0.00461 -0.00214 -0.00484
H12 0.00118 -0.00045 -0.00014
N1 -0.00318 0.00772 0.00025
N2 -0.00135 -0.00231 -0.00014
N3 -0.02508 -0.00616 0.03795
N4 -0.00662 0.00156 0.00249
N5 0.00113 0.00060 -0.00189
N6 0.00035 0.00007 -0.00364
O1 0.00019 0.00091 0.00034
O2 0.01259 -0.00174 -0.00268
O3 -0.01818 0.01722 0.00900
O4 -0.00044 0.00307 -0.00163
O5 0.00172 -0.00179 -0.00145
O6 -0.00219 -0.00001 0.00324
O7 0.00081 -0.00083 0.00086
O8 0.00059 -0.00053 -0.01162
O9 0.00011 -0.00072 -0.00002
O10 -0.00001 -0.00110 0.00024
O11 0.00018 -0.00974 0.00556
O12 -0.00017 0.00151 0.00095
O13 -0.00051 0.00008 -0.00102
O14 -0.00004 0.00038 -0.00134
O15 -0.00038 -0.00422 0.00050
O16 0.00204 0.00038 -0.00033
O17 0.01489 0.00265 -0.00577
O18 0.00363 -0.00064 0.00135
O19 -0.03047 -0.02897 -0.00611
O20 0.00062 0.00090 -0.00079
O21 -0.00047 -0.00018 0.00028
O22 0.00527 0.00058 -0.00026
O23 0.00104 -0.00217 0.00060
O24 -0.00131 0.00003 0.00288
O25 0.00002 0.00176 0.00314
O26 -0.02267 0.01491 0.04829
O27 0.00264 -0.00663 0.00034
O28 -0.06070 0.00917 -0.03531
O29 0.00077 0.00114 -0.00039
O30 0.00122 0.00000 -0.00048
K1 0.00057 -0.00106 0.00128
Zn1 -0.00278 0.00026 0.00066
Zn2 0.00280 0.00474 -0.00444
Zn3 0.00011 -0.00191 -0.00054
Zn4 0.00038 0.00929 0.00367
Zn5 -0.01042 0.00007 -0.00341
Zn6 0.15091 -0.03194 -0.01601
Cs1 -0.00373 0.00113 0.00022
Cs2 0.00132 -0.00171 -0.00125
Au1 -0.00239 0.00152 -0.00113
Au2 0.00104 -0.00214 -0.00007
Au3 0.00091 -0.00009 -0.00056

Zn6 moved by -0.00568 0.01388 -0.00001; energy -91862.330778
H1 -0.00324 0.00765 -0.01150
H2 -0.00207 -0.00353 -0.00160
H3 -0.00025 -0.00035 0.00016
H4 0.00002 -0.00064 0.00024
H5 -0.00780 0.01064 0.00579
H6 -0.00034 0.00323 -0.00183
H7 -0.00029 0.00052 0.00048
H8 -0.01219 -0.00036 0.00211
H9 -0.00115 0.00352 -0.00111
H10 0.00140 0.00067 -0.00032
H11 0.00415 -0.00424 -0.00490
H12 0.00169 -0.00057 -0.00069
N1 -0.00455 0.00896 0.00114
N2 -0.00160 -0.00079 -0.00041
N3 0.00723 0.00350 -0.02094
N4 -0.00467 0.00762 0.00125
N5 0.00064 -0.00046 -0.00233
N6 0.00085 0.00079 -0.00384
O1 0.00078 0.00196 0.00243
O2 0.00689 0.00154 -0.00340
O3 -0.03985 0.11770 0.02272
O4 -0.00059 0.00285 -0.00130
O5 0.00161 -0.00206 -0.00092
O6 -0.00047 -0.00414 0.00095
O7 0.00009 -0.00464 0.00154
O8 -0.00026 0.00356 0.00523
O9 -0.00049 -0.00102 0.00016
O10 0.00013 -0.00071 0.00046
O11 0.00274 -0.00851 0.00283
O12 -0.00025 0.00097 0.00070
O13 -0.00015 0.00075 -0.00018
O14 -0.00044 0.00017 -0.00117
O15 -0.00003 -0.00426 0.00025
O16 0.00175 -0.00028 -0.00005
O17 -0.00558 -0.00585 0.00498
O18 0.00681 -0.00164 -0.00031
O19 0.01593 0.02000 0.00413
O20 0.00055 -0.00029 -0.00099
O21 -0.00023 0.00027 0.00047
O22 0.00370 -0.00107 -0.00015
O23 0.00132 -0.00294 -0.00102
O24 -0.00106 -0.00033 0.00300
O25 -0.00441 -0.00563 0.00245
O26 -0.02455 0.01846 0.05252
O27 0.00356 -0.01056 0.00068
O28 -0.02721 0.00971 -0.02163
O29 -0.00001 -0.00129 0.00233
O30 0.00005 -0.00149 -0.00168
K1 0.00000 -0.00061 0.00047
Zn1 -0.00189 0.00243 0.00060
Zn2 0.00580 0.02392 -0.01539
Zn3 0.00131 0.00118 0.00045
Zn4 -0.00439 0.01176 0.00819
Zn5 -0.00075 0.00379 0.00321
Zn6 0.08361 -0.19824 -0.03787
Cs1 -0.00134 -0.00029 -0.00085
Cs2 0.00128 -0.00025 0.00483
Au1 -0.00298 0.00253 -0.00120
Au2 0.00094 -0.00275 0.00113
Au3 0.00023 -0.00087 -0.00033

Zn6 moved by 0.00568 -0.01388 0.00001; energy -91862.330662
H1 0.00438 -0.00516 0.01133
H2 0.00021 0.00061 -0.00015
H3 -0.00258 -0.00105 0.00248
H4 0.00077 -0.00076 0.00074
H5 0.01098 -0.01182 -0.00580
H6 -0.00064 -0.00184 -0.00096
H7 -0.00057 -0.00012 0.00106
H8 0.01327 0.00156 -0.00108
H9 0.00198 -0.00423 -0.00177
H10 -0.00151 -0.00074 -0.00087
H11 -0.00515 0.00561 0.00479
H12 -0.00006 0.00086 0.00016
N1 0.00328 -0.00751 -0.00204
N2 -0.00108 -0.00338 0.00056
N3 -0.00465 0.00293 0.01550
N4 0.00417 -0.00881 0.00179
N5 0.00034 0.00002 -0.00205
N6 0.00036 -0.00019 -0.00341
O1 0.00246 -0.00231 -0.00264
O2 -0.00299 -0.00208 0.00299
O3 0.04360 -0.13377 -0.02288
O4 -0.00071 0.00089 -0.00064
O5 -0.00046 0.00088 0.00063
O6 -0.00064 0.00566 0.00290
O7 -0.00043 0.00306 0.00098
O8 0.00131 -0.00450 -0.00544
O9 0.00008 -0.00049 0.00018
O10 -0.00002 -0.00106 0.00022
O11 -0.00241 0.00565 -0.00307
O12 -0.00100 0.00173 0.00043
O13 0.00016 0.00056 -0.00214
O14 0.00035 0.00041 -0.00135
O15 0.00005 0.00286 -0.00098
O16 0.00191 0.00077 -0.00068
O17 0.00341 0.00330 -0.00376
O18 -0.00723 0.00501 0.00345
O19 -0.01514 -0.01879 -0.00061
O20 0.00024 0.00177 -0.00117
O21 0.00001 -0.00031 0.00043
O22 -0.00257 0.00094 0.00039
O23 -0.00224 0.00285 0.00283
O24 -0.00132 0.00020 0.00289
O25 0.00481 0.00509 0.00062
O26 0.02317 -0.01937 -0.05370
O27 -0.00485 0.00863 0.00103
O28 0.02508 -0.01134 0.02308
O29 0.00177 0.00374 -0.00393
O30 -0.00037 0.00046 -0.00078
K1 -0.00023 -0.00090 0.00066
Zn1 -0.00042 -0.00188 0.00156
Zn2 -0.00542 -0.02345 0.01510
Zn3 -0.00213 -0.00134 0.00171
Zn4 0.00605 -0.01202 -0.00831
Zn5 -0.00175 -0.00501 -0.00221
Zn6 -0.08796 0.21494 0.03978
Cs1 -0.00023 0.00147 0.00162
Cs2 -0.00228 0.00027 -0.00462
Au1 0.00047 -0.00073 -0.00087
Au2 0.00279 0.00074 -0.00243
Au3 0.00156 0.00147 -0.00155

Zn6 moved by -0.00185 -0.00283 0.01461; energy -91862.330992
H1 0.00626 -0.00440 0.01081
H2 -0.00176 -0.00111 -0.00181
H3 -0.00265 -0.00093 0.00480
H4 0.00034 -0.00086 0.00175
H5 0.00261 0.00579 -0.00225
H6 -0.00019 0.00023 -0.00534
H7 0.00021 0.00023 0.00125
H8 0.00995 0.00333 -0.01239
H9 0.00105 -0.00153 -0.00443
H10 -0.00035 -0.00040 -0.00194
H11 -0.00372 0.00236 0.01818
H12 0.00034 -0.00075 0.00056
N1 0.00237 -0.00709 -0.00077
N2 -0.00438 -0.00277 0.00430
N3 -0.02734 -0.01712 0.00538
N4 0.00031 -0.00030 0.00169
N5 -0.00202 -0.00224 -0.00104
N6 0.00008 0.00201 0.00236
O1 -0.00219 0.00223 -0.00256
O2 -0.00180 -0.00326 0.00905
O3 -0.00300 -0.00993 0.00808
O4 -0.00039 0.00318 -0.00166
O5 0.00295 -0.00314 -0.00459
O6 -0.00313 -0.00182 0.00535
O7 -0.00051 -0.00155 0.00318
O8 0.00867 0.00567 -0.00066
O9 -0.00044 -0.00195 -0.00201
O10 0.00012 -0.00053 -0.00107
O11 -0.00208 0.00487 -0.00360
O12 0.00072 0.00059 -0.00159
O13 0.00112 0.00211 -0.00419
O14 0.00057 0.00073 -0.00391
O15 0.00029 0.00242 -0.00192
O16 0.00335 0.00100 -0.00345
O17 0.00962 0.00439 0.00047
O18 -0.00073 0.00144 0.00268
O19 -0.00804 -0.00788 0.00723
O20 0.00107 0.00167 -0.00326
O21 0.00153 0.00025 -0.00104
O22 0.00025 -0.00038 0.00051
O23 -0.00142 0.00195 0.00274
O24 -0.00120 -0.00131 -0.00111
O25 0.00100 0.00194 0.00515
O26 -0.03508 0.02388 0.11672
O27 0.00222 -0.00219 0.00622
O28 0.02672 -0.01431 0.03979
O29 0.00162 0.00279 -0.00196
O30 -0.00069 -0.00205 0.00083
K1 -0.00058 -0.00134 0.00451
Zn1 -0.00352 -0.00014 0.00344
Zn2 -0.00011 -0.00744 -0.00338
Zn3 0.00059 -0.00058 -0.00032
Zn4 -0.00606 0.02015 0.00085
Zn5 -0.00600 -0.00313 -0.00788
Zn6 0.03214 0.00014 -0.18931
Cs1 -0.00069 0.00129 0.00360
Cs2 0.00010 0.00423 0.00534
Au1 0.00005 -0.00112 -0.00203
Au2 -0.00047 -0.00010 -0.00427
Au3 0.00230 0.00277 -0.00110

Zn6 moved by 0.00185 0.00283 -0.01461; energy -91862.331033
H1 -0.00527 0.00696 -0.01088
H2 -0.00011 -0.00183 0.00005
H3 -0.00019 -0.00046 -0.00215
H4 0.00045 -0.00055 -0.00076
H5 0.00043 -0.00626 0.00245
H6 -0.00080 0.00113 0.00255
H7 -0.00107 0.00018 0.00029
H8 -0.00874 -0.00213 0.01359
H9 -0.00019 0.00078 0.00157
H10 0.00025 0.00034 0.00076
H11 0.00241 -0.00078 -0.01742
H12 0.00128 0.00103 -0.00109
N1 -0.00367 0.00856 -0.00008
N2 0.00171 -0.00140 -0.00415
N3 0.03061 0.02416 -0.01022
N4 -0.00085 -0.00085 0.00134
N5 0.00301 0.00178 -0.00334
N6 0.00112 -0.00141 -0.00962
O1 0.00537 -0.00254 0.00235
O2 0.00571 0.00272 -0.00947
O3 0.00329 0.00793 -0.00663
O4 -0.00091 0.00056 -0.00027
O5 -0.00181 0.00196 0.00434
O6 0.00202 0.00337 -0.00145
O7 0.00017 -0.00003 -0.00066
O8 -0.00786 -0.00684 0.00026
O9 0.00002 0.00044 0.00235
O10 -0.00002 -0.00123 0.00175
O11 0.00244 -0.00775 0.00334
O12 -0.00197 0.00211 0.00271
O13 -0.00110 -0.00079 0.00186
O14 -0.00066 -0.00015 0.00139
O15 -0.00027 -0.00383 0.00118
O16 0.00031 -0.00051 0.00272
O17 -0.01183 -0.00697 0.00057
O18 0.00039 0.00190 0.00043
O19 0.00903 0.00947 -0.00392
O20 -0.00028 -0.00020 0.00110
O21 -0.00175 -0.00028 0.00195
O22 0.00091 0.00024 -0.00027
O23 0.00052 -0.00204 -0.00097
O24 -0.00116 0.00118 0.00701
O25 -0.00062 -0.00252 -0.00206
O26 0.03027 -0.02095 -0.11041
O27 -0.00356 0.00032 -0.00449
O28 -0.02986 0.01329 -0.03852
O29 0.00013 -0.00033 0.00038
O30 0.00035 0.00100 -0.00328
K1 0.00035 -0.00016 -0.00338
Zn1 0.00123 0.00069 -0.00129
Zn2 0.00052 0.00812 0.00292
Zn3 -0.00143 0.00042 0.00244
Zn4 0.00773 -0.02039 -0.00111
Zn5 0.00354 0.00194 0.00888
Zn6 -0.02874 -0.00385 0.18125
Cs1 -0.00087 -0.00012 -0.00283
Cs2 -0.00111 -0.00428 -0.00515
Au1 -0.00253 0.00287 -0.00006
Au2 0.00420 -0.00191 0.00297
Au3 -0.00050 -0.00215 -0.00079

Cs1 moved by 0.01500 -0.00001 0.00000; energy -91862.332145
H1 0.00290 0.00233 0.00218
H2 -0.00197 -0.00130 -0.00160
H3 -0.00207 -0.00105 0.00412
H4 0.00097 -0.00031 -0.00091
H5 0.00186 0.00011 -0.00013
H6 -0.00031 0.00058 -0.00152
H7 -0.00108 0.00076 0.00121
H8 -0.00063 0.00081 0.00275
H9 0.00042 -0.00026 -0.00066
H10 -0.00014 -0.00034 -0.00054
H11 -0.00046 0.00049 0.00008
H12 0.00135 0.00015 -0.00004
N1 -0.00146 0.00775 -0.00083
N2 -0.00364 0.00094 0.00095
N3 0.00335 -0.00064 -0.01313
N4 -0.00568 0.00192 0.00177
N5 0.01617 -0.00022 0.00213
N6 -0.00157 -0.00751 -0.00845
O1 0.00227 0.00005 -0.00176
O2 0.00353 -0.00076 -0.00056
O3 -0.00030 -0.00212 0.00047
O4 -0.00118 0.00158 -0.00001
O5 0.00089 -0.00101 -0.00049
O6 -0.00050 0.00076 0.00230
O7 0.00054 -0.00113 0.00113
O8 0.00313 0.00058 0.00261
O9 0.00566 -0.00198 -0.00510
O10 0.00029 0.00128 0.00174
O11 0.00078 -0.00463 -0.00102
O12 0.00069 -0.00052 0.00060
O13 0.00150 -0.00111 0.00154
O14 0.00199 0.00226 -0.00120
O15 -0.00056 -0.00316 0.00093
O16 0.00240 0.00008 -0.00026
O17 0.00126 -0.00285 0.00056
O18 0.00287 0.00068 0.00067
O19 -0.00148 0.00079 0.00561
O20 0.00036 -0.00057 -0.00095
O21 -0.00536 0.00028 0.00054
O22 0.00354 -0.00063 -0.00008
O23 -0.00020 -0.00147 0.00019
O24 -0.00136 0.00216 0.00623
O25 0.00028 0.00030 0.00185
O26 -0.00096 -0.00010 -0.00131
O27 -0.00038 -0.00114 0.00023
O28 -0.00177 -0.00100 -0.00143
O29 0.00049 0.00094 -0.00154
O30 -0.00023 -0.00031 -0.00086
K1 0.00155 -0.00156 0.00047
Zn1 -0.00034 0.00142 0.00101
Zn2 -0.00003 0.00052 0.00029
Zn3 0.00019 -0.00014 -0.00022
Zn4 0.00081 -0.00017 -0.00003
Zn5 -0.00282 -0.00074 -0.00092
Zn6 0.00191 0.00180 0.00052
Cs1 -0.03277 0.00953 0.00302
Cs2 0.00445 -0.00245 0.00058
Au1 -0.00163 0.00128 -0.00092
Au2 0.00183 -0.00082 -0.00083
Au3 0.00064 -0.00014 -0.00098

Cs1 moved by -0.01500 0.00001 0.00000; energy -91862.332165
H1 -0.00158 0.00024 -0.00217
H2 0.00012 -0.00163 -0.00019
H3 -0.00074 -0.00034 -0.00151
H4 -0.00018 -0.00110 0.00189
H5 0.00117 -0.00062 0.00024
H6 -0.00069 0.00080 -0.00128
H7 0.00022 -0.00036 0.00033
H8 0.00177 0.00043 -0.00161
H9 0.00043 -0.00048 -0.00220
H10 0.00003 0.00028 -0.00064
H11 -0.00064 0.00087 -0.00006
H12 0.00028 0.00013 -0.00050
N1 0.00015 -0.00624 -0.00001
N2 0.00091 -0.00516 -0.00073
N3 -0.00058 0.00725 0.00779
N4 0.00518 -0.00302 0.00124
N5 -0.01531 -0.00026 -0.00674
N6 0.00275 0.00809 0.00120
O1 0.00094 -0.00038 0.00157
O2 0.00038 0.00022 0.00015
O3 0.00088 -0.00141 0.00113
O4 -0.00012 0.00217 -0.00192
O5 0.00026 -0.00018 0.00021
O6 -0.00061 0.00077 0.00158
O7 -0.00088 -0.00047 0.00139
O8 -0.00237 -0.00150 -0.00271
O9 -0.00596 0.00032 0.00520
O10 -0.00038 -0.00310 -0.00122
O11 -0.00037 0.00179 0.00080
O12 -0.00191 0.00322 0.00051
O13 -0.00170 0.00243 -0.00406
O14 -0.00207 -0.00167 -0.00134
O15 0.00058 0.00174 -0.00166
O16 0.00127 0.00034 -0.00048
O17 -0.00359 0.00031 0.00069
O18 -0.00324 0.00262 0.00250
O19 0.00202 0.00058 -0.00214
O20 0.00045 0.00207 -0.00123
O21 0.00508 -0.00030 0.00042
O22 -0.00240 0.00048 0.00032
O23 -0.00068 0.00137 0.00159
O24 -0.00102 -0.00229 -0.00034
O25 0.00010 -0.00087 0.00122
O26 -0.00029 -0.00032 -0.00074
O27 -0.00095 -0.00073 0.00148
O28 0.00057 -0.00046 0.00381
O29 0.00126 0.00151 -0.00003
O30 -0.00011 -0.00074 -0.00161
K1 -0.00178 0.00008 0.00066
Zn1 -0.00196 -0.00087 0.00114
Zn2 0.00044 0.00016 -0.00068
Zn3 -0.00103 -0.00003 0.00237
Zn4 0.00089 -0.00011 -0.00023
Zn5 0.00037 -0.00045 0.00194
Zn6 -0.00398 0.00057 -0.00066
Cs1 0.03176 -0.00820 -0.00183
Cs2 -0.00536 0.00237 -0.00033
Au1 -0.00086 0.00049 -0.00114
Au2 0.00190 -0.00119 -0.00047
Au3 0.00116 0.00074 -0.00090

Cs1 moved by -0.00568 0.01388 -0.00001; energy -91862.332101
H1 0.00045 -0.00030 0.00061
H2 -0.00070 -0.00318 -0.00168
H3 -0.00137 -0.00071 -0.00005
H4 -0.00018 -0.00185 0.00195
H5 0.00246 -0.00030 -0.00032
H6 -0.00062 0.00129 -0.00231
H7 0.00032 0.00020 0.00125
H8 0.00082 -0.00022 -0.00004
H9 0.00065 -0.00029 -0.00095
H10 -0.00068 0.00074 -0.00120
H11 -0.00060 0.00073 0.00000
H12 0.00040 0.00018 -0.00032
N1 0.00243 0.00419 -0.00274
N2 0.00440 0.00810 -0.00966
N3 -0.00511 0.00284 0.00489
N4 0.00602 0.00596 -0.00250
N5 -0.00423 -0.00971 -0.00143
N6 -0.00267 0.00591 0.00923
O1 0.00132 0.00009 0.00074
O2 0.00128 0.00154 -0.00014
O3 -0.00013 -0.00136 0.00130
O4 -0.00005 0.00266 -0.00216
O5 -0.00065 -0.00085 -0.00011
O6 -0.00075 0.00050 0.00212
O7 -0.00180 -0.00403 0.00217
O8 0.00039 0.00079 -0.00125
O9 -0.00468 0.00179 0.00373
O10 0.00023 0.00351 -0.00017
O11 -0.00008 -0.00189 -0.00041
O12 -0.00336 0.00077 0.00357
O13 -0.00076 0.00614 -0.00422
O14 0.00069 0.00112 -0.00403
O15 -0.00090 -0.00257 0.00045
O16 -0.00095 0.01092 -0.00089
O17 -0.00294 0.00358 0.00292
O18 -0.00159 0.00196 0.00225
O19 0.00300 0.00110 -0.00199
O20 -0.00006 -0.00510 0.00178
O21 0.00121 0.00158 0.00011
O22 -0.00273 0.00010 0.00074
O23 -0.00270 -0.00127 0.00153
O24 0.00004 -0.00231 -0.00307
O25 0.00068 -0.00150 0.00150
O26 -0.00030 -0.00028 -0.00117
O27 -0.00099 -0.00106 0.00043
O28 0.00027 0.00081 0.00171
O29 0.00097 0.00105 -0.00039
O30 0.00028 -0.00098 -0.00102
K1 -0.00006 0.00081 0.00024
Zn1 -0.00024 0.00114 -0.00058
Zn2 0.00038 0.00064 -0.00039
Zn3 -0.00181 0.00015 0.00263
Zn4 0.00140 0.00028 0.00025
Zn5 0.00000 -0.00029 0.00282
Zn6 -0.00266 -0.00013 0.00009
Cs1 0.01959 -0.03557 -0.00305
Cs2 -0.00536 0.00323 -0.00011
Au1 -0.00084 0.00033 -0.00129
Au2 0.00204 -0.00132 -0.00037
Au3 0.00084 0.00034 -0.00096

Cs1 moved by 0.00568 -0.01388 0.00001; energy -91862.332078
H1 0.00083 0.00283 -0.00065
H2 -0.00115 0.00026 -0.00011
H3 -0.00146 -0.00069 0.00270
H4 0.00098 0.00045 -0.00097
H5 0.00056 -0.00021 0.00044
H6 -0.00037 0.00009 -0.00048
H7 -0.00119 0.00021 0.00029
H8 0.00034 0.00146 0.00115
H9 0.00020 -0.00045 -0.00191
H10 0.00058 -0.00081 0.00003
H11 -0.00049 0.00063 0.00003
H12 0.00123 0.00011 -0.00021
N1 -0.00366 -0.00280 0.00186
N2 -0.00699 -0.01213 0.00969
N3 0.00780 0.00364 -0.01033
N4 -0.00666 -0.00709 0.00560
N5 0.00532 0.00920 -0.00294
N6 0.00398 -0.00529 -0.01666
O1 0.00191 -0.00041 -0.00096
O2 0.00262 -0.00209 -0.00026
O3 0.00072 -0.00218 0.00030
O4 -0.00125 0.00109 0.00022
O5 0.00180 -0.00035 -0.00016
O6 -0.00036 0.00104 0.00175
O7 0.00147 0.00243 0.00033
O8 0.00058 -0.00172 0.00112
O9 0.00439 -0.00344 -0.00359
O10 -0.00016 -0.00523 0.00084
O11 0.00040 -0.00093 0.00018
O12 0.00205 0.00196 -0.00239
O13 0.00064 -0.00481 0.00177
O14 -0.00073 -0.00075 0.00144
O15 0.00092 0.00119 -0.00119
O16 0.00465 -0.00974 -0.00007
O17 0.00053 -0.00595 -0.00147
O18 0.00128 0.00133 0.00090
O19 -0.00244 0.00029 0.00547
O20 0.00084 0.00655 -0.00393
O21 -0.00147 -0.00160 0.00081
O22 0.00395 -0.00036 -0.00039
O23 0.00177 0.00120 0.00028
O24 -0.00245 0.00217 0.00899
O25 -0.00029 0.00093 0.00157
O26 -0.00095 -0.00014 -0.00088
O27 -0.00034 -0.00082 0.00129
O28 -0.00149 -0.00228 0.00067
O29 0.00077 0.00139 -0.00120
O30 -0.00062 -0.00006 -0.00144
K1 -0.00018 -0.00233 0.00089
Zn1 -0.00204 -0.00055 0.00272
Zn2 0.00003 0.00005 0.00000
Zn3 0.00098 -0.00030 -0.00050
Zn4 0.00029 -0.00056 -0.00052
Zn5 -0.00245 -0.00091 -0.00180
Zn6 0.00058 0.00250 -0.00025
Cs1 -0.02124 0.03622 0.00417
Cs2 0.00448 -0.00324 0.00036
Au1 -0.00166 0.00144 -0.00077
Au2 0.00169 -0.00069 -0.00093
Au3 0.00096 0.00025 -0.00092

Cs1 moved by -0.00185 -0.00283 0.01461; energy -91862.332126
H1 0.00192 0.00311 -0.00121
H2 -0.00153 -0.00176 0.00393
H3 -0.00098 -0.00111 0.00426
H4 -0.00064 -0.00086 0.00279
H5 0.00002 -0.00051 0.00099
H6 -0.00066 0.00025 0.00089
H7 -0.00014 0.00061 0.00139
H8 0.00192 0.00124 0.00299
H9 0.00037 -0.00012 -0.00119
H10 0.00067 -0.00035 0.00028
H11 -0.00025 0.00044 0.00038
H12 0.00092 0.00021 0.00016
N1 0.00088 0.00098 -0.00357
N2 -0.00119 -0.01021 0.00186
N3 -0.00502 0.00444 0.00394
N4 -0.00173 -0.01044 0.00452
N5 0.00839 0.00371 -0.00282
N6 0.00144 0.01029 0.00249
O1 0.00189 0.00008 -0.00209
O2 0.00161 0.00017 -0.00538
O3 0.00101 -0.00090 -0.00066
O4 -0.00042 0.00255 -0.00358
O5 0.00074 -0.00072 -0.00173
O6 -0.00039 0.00057 -0.00043
O7 0.00095 0.00370 -0.00056
O8 0.00091 -0.00108 -0.00109
O9 -0.00739 0.00046 0.00621
O10 0.00065 -0.00221 0.00278
O11 -0.00017 -0.00162 0.00174
O12 -0.00060 0.00402 -0.00002
O13 0.00205 -0.00191 0.00263
O14 -0.00108 -0.00172 -0.00074
O15 0.00003 -0.00131 0.00147
O16 0.00281 -0.00503 0.00165
O17 -0.00196 0.00227 0.00240
O18 -0.00135 0.00259 0.00265
O19 0.00179 0.00131 -0.00104
O20 0.00002 0.00408 -0.00207
O21 -0.00308 -0.00054 0.00105
O22 0.00119 0.00014 0.00114
O23 -0.00199 -0.00067 0.00238
O24 -0.00101 -0.00211 -0.00050
O25 -0.00026 -0.00041 -0.00058
O26 -0.00070 -0.00036 -0.00285
O27 -0.00116 -0.00160 -0.00052
O28 -0.00214 -0.00168 0.00073
O29 0.00079 0.00127 -0.00257
O30 0.00007 -0.00062 -0.00358
K1 0.00006 -0.00125 -0.00035
Zn1 -0.00123 -0.00009 0.00380
Zn2 0.00059 0.00041 0.00220
Zn3 -0.00104 -0.00031 0.00426
Zn4 0.00091 0.00024 0.00242
Zn5 -0.00090 0.00134 0.00484
Zn6 -0.00114 0.00010 0.00276
Cs1 0.00399 0.00332 -0.03630
Cs2 0.00025 -0.00075 -0.00332
Au1 -0.00193 0.00157 -0.00035
Au2 0.00248 -0.00301 0.00201
Au3 0.00074 -0.00020 -0.00091

Cs1 moved by 0.00185 0.00283 -0.01461; energy -91862.332117
H1 -0.00062 -0.00054 0.00114
H2 -0.00035 -0.00119 -0.00557
H3 -0.00188 -0.00028 -0.00161
H4 0.00144 -0.00055 -0.00180
H5 0.00298 0.00000 -0.00087
H6 -0.00034 0.00112 -0.00367
H7 -0.00073 -0.00021 0.00015
H8 -0.00069 0.00001 -0.00184
H9 0.00048 -0.00062 -0.00169
H10 -0.00077 0.00028 -0.00146
H11 -0.00085 0.00092 -0.00035
H12 0.00071 0.00007 -0.00069
N1 -0.00215 0.00043 0.00268
N2 -0.00156 0.00610 -0.00161
N3 0.00769 0.00212 -0.00942
N4 0.00119 0.00914 -0.00141
N5 -0.00739 -0.00420 -0.00155
N6 -0.00020 -0.00976 -0.00969
O1 0.00135 -0.00041 0.00188
O2 0.00228 -0.00073 0.00494
O3 -0.00041 -0.00263 0.00226
O4 -0.00089 0.00121 0.00163
O5 0.00041 -0.00047 0.00144
O6 -0.00072 0.00098 0.00430
O7 -0.00128 -0.00524 0.00305
O8 0.00009 0.00013 0.00094
O9 0.00727 -0.00222 -0.00614
O10 -0.00059 0.00047 -0.00213
O11 0.00049 -0.00123 -0.00196
O12 -0.00062 -0.00133 0.00110
O13 -0.00227 0.00328 -0.00514
O14 0.00103 0.00232 -0.00182
O15 -0.00001 -0.00009 -0.00220
O16 0.00087 0.00570 -0.00241
O17 -0.00039 -0.00469 -0.00107
O18 0.00092 0.00065 0.00065
O19 -0.00124 0.00008 0.00456
O20 0.00079 -0.00260 -0.00012
O21 0.00285 0.00052 -0.00013
O22 -0.00002 -0.00036 -0.00081
O23 0.00107 0.00059 -0.00055
O24 -0.00138 0.00197 0.00633
O25 0.00063 -0.00016 0.00365
O26 -0.00055 -0.00006 0.00079
O27 -0.00017 -0.00028 0.00224
O28 0.00088 0.00020 0.00169
O29 0.00096 0.00117 0.00097
O30 -0.00041 -0.00044 0.00109
K1 -0.00028 -0.00026 0.00150
Zn1 -0.00106 0.00066 -0.00163
Zn2 -0.00019 0.00027 -0.00259
Zn3 0.00020 0.00014 -0.00210
Zn4 0.00078 -0.00052 -0.00267
Zn5 -0.00157 -0.00249 -0.00381
Zn6 -0.00093 0.00227 -0.00292
Cs1 -0.00535 -0.00200 0.03692
Cs2 -0.00125 0.00077 0.00351
Au1 -0.00056 0.00020 -0.00171
Au2 0.00125 0.00098 -0.00329
Au3 0.00105 0.00080 -0.00096

Cs2 moved by 0.01500 -0.00001 0.00000; energy -91862.332191
H1 -0.00001 -0.00151 0.00154
H2 -0.00065 -0.00175 -0.00109
H3 -0.00108 -0.00059 0.00032
H4 -0.00003 -0.00132 0.00134
H5 0.00338 0.00005 0.00245
H6 -0.00044 0.00098 -0.00194
H7 0.00026 -0.00004 0.00056
H8 0.00088 -0.00030 -0.00015
H9 0.00056 -0.00072 -0.00010
H10 0.00001 0.00061 -0.00197
H11 -0.00053 0.00080 0.00005
H12 0.00035 0.00017 -0.00049
N1 0.00202 -0.01201 0.00292
N2 -0.00328 -0.00496 0.00053
N3 0.00513 0.00611 0.00014
N4 0.01384 -0.00024 -0.00152
N5 0.00207 0.00776 -0.00553
N6 0.00042 0.00105 0.00469
O1 0.00123 -0.00024 0.00046
O2 0.00161 0.00030 0.00007
O3 0.00168 -0.00204 0.00155
O4 -0.00018 0.00231 -0.00152
O5 -0.00008 -0.00048 0.00026
O6 -0.00093 0.00067 0.00207
O7 -0.00334 -0.00348 0.00203
O8 -0.00053 -0.00165 -0.00178
O9 0.00055 -0.00092 -0.00055
O10 -0.00002 -0.00397 0.00223
O11 -0.00164 0.00434 -0.00082
O12 0.00015 0.00137 0.00009
O13 -0.00144 -0.00219 -0.00037
O14 0.00008 0.00098 -0.00432
O15 0.00859 -0.00295 -0.00343
O16 0.00300 0.00181 -0.00058
O17 -0.00342 -0.00283 0.00038
O18 -0.00598 0.00441 0.00121
O19 0.00006 0.00026 0.00068
O20 0.00116 0.00130 -0.00297
O21 0.00083 0.00058 -0.00115
O22 -0.00180 -0.00027 0.00050
O23 0.00172 0.00063 -0.00018
O24 -0.00064 -0.00115 -0.00070
O25 0.00084 -0.00076 0.00231
O26 -0.00041 -0.00046 -0.00114
O27 -0.00050 -0.00061 -0.00007
O28 0.00116 -0.00006 -0.00005
O29 0.00121 0.00131 -0.00018
O30 0.00024 -0.00074 -0.00107
K1 0.00085 -0.00012 0.00009
Zn1 -0.00154 -0.00023 -0.00025
Zn2 -0.00064 -0.00025 0.00041
Zn3 -0.00102 -0.00008 0.00180
Zn4 0.00149 0.00001 0.00004
Zn5 -0.00157 -0.00062 0.00085
Zn6 -0.00285 0.00236 0.00052
Cs1 0.00408 -0.00268 0.00112
Cs2 -0.02690 0.01204 0.00346
Au1 -0.00096 0.00056 -0.00112
Au2 0.00191 -0.00109 -0.00063
Au3 0.00101 0.00051 -0.00095

Cs2 moved by -0.01500 0.00001 0.00000; energy -91862.332206
H1 0.00132 0.00403 -0.00156
H2 -0.00121 -0.00118 -0.00065
H3 -0.00175 -0.00080 0.00232
H4 0.00082 -0.00008 -0.00036
H5 -0.00039 -0.00056 -0.00230
H6 -0.00056 0.00039 -0.00083
H7 -0.00113 0.00044 0.00097
H8 0.00031 0.00155 0.00127
H9 0.00029 -0.00003 -0.00276
H10 -0.00009 -0.00068 0.00081
H11 -0.00056 0.00056 -0.00003
H12 0.00128 0.00011 -0.00004
N1 -0.00329 0.01334 -0.00373
N2 0.00054 0.00087 -0.00033
N3 -0.00238 0.00040 -0.00559
N4 -0.01450 -0.00096 0.00463
N5 -0.00121 -0.00813 0.00113
N6 0.00081 -0.00040 -0.01204
O1 0.00200 -0.00009 -0.00067
O2 0.00228 -0.00085 -0.00051
O3 -0.00107 -0.00150 0.00012
O4 -0.00113 0.00144 -0.00042
O5 0.00124 -0.00072 -0.00054
O6 -0.00018 0.00087 0.00179
O7 0.00302 0.00195 0.00046
O8 0.00156 0.00071 0.00162
O9 -0.00103 -0.00061 0.00085
O10 0.00020 0.00218 -0.00157
O11 0.00194 -0.00720 0.00057
O12 -0.00137 0.00129 0.00102
O13 0.00150 0.00351 -0.00194
O14 -0.00026 -0.00042 0.00178
O15 -0.00813 0.00121 0.00263
O16 0.00067 -0.00133 -0.00015
O17 0.00118 0.00028 0.00083
O18 0.00563 -0.00107 0.00188
O19 0.00049 0.00115 0.00279
O20 -0.00038 0.00017 0.00083
O21 -0.00099 -0.00061 0.00201
O22 0.00272 0.00010 -0.00011
O23 -0.00258 -0.00075 0.00197
O24 -0.00172 0.00101 0.00663
O25 -0.00048 0.00019 0.00076
O26 -0.00084 0.00004 -0.00091
O27 -0.00083 -0.00127 0.00178
O28 -0.00242 -0.00139 0.00244
O29 0.00054 0.00113 -0.00140
O30 -0.00058 -0.00031 -0.00141
K1 -0.00108 -0.00140 0.00104
Zn1 -0.00077 0.00079 0.00242
Zn2 0.00105 0.00095 -0.00081
Zn3 0.00018 -0.00008 0.00035
Zn4 0.00020 -0.00030 -0.00030
Zn5 -0.00089 -0.00056 0.00017
Zn6 0.00076 -0.00001 -0.00071
Cs1 -0.00573 0.00395 -0.00038
Cs2 0.02594 -0.01172 -0.00330
Au1 -0.00153 0.00121 -0.00094
Au2 0.00182 -0.00093 -0.00066
Au3 0.00078 0.00008 -0.00093

Cs2 moved by -0.00568 0.01388 -0.00001; energy -91862.332084
H1 0.00045 0.00729 -0.00143
H2 -0.00114 -0.00161 -0.00077
H3 -0.00121 -0.00060 0.00070
H4 0.00043 -0.00027 -0.00007
H5 0.00090 -0.00108 -0.00115
H6 -0.00054 0.00071 -0.00132
H7 -0.00056 -0.00003 0.00067
H8 -0.00154 0.00146 0.00241
H9 0.00015 0.00025 -0.00329
H10 0.00071 -0.00058 -0.00083
H11 -0.00042 0.00059 -0.00007
H12 0.00095 0.00000 -0.00047
N1 -0.01054 0.01901 0.00031
N2 -0.00706 0.00276 0.01041
N3 0.00463 0.00596 -0.00025
N4 -0.00487 -0.00216 0.00240
N5 0.00834 -0.00198 -0.00356
N6 -0.00122 -0.00513 -0.00570
O1 0.00142 -0.00032 0.00026
O2 0.00301 -0.00050 -0.00119
O3 -0.00058 0.00049 0.00022
O4 -0.00081 0.00182 -0.00050
O5 0.00140 -0.00038 -0.00056
O6 -0.00052 0.00078 0.00195
O7 0.00145 0.00122 0.00123
O8 -0.00061 -0.00170 -0.00184
O9 0.00049 0.00197 0.00027
O10 -0.00198 0.00183 0.00025
O11 0.00397 -0.01109 -0.00040
O12 0.00166 -0.00070 -0.00199
O13 -0.00173 -0.00006 -0.00037
O14 0.00066 0.00237 -0.00148
O15 -0.00671 -0.00016 0.00217
O16 0.00387 0.00393 -0.00145
O17 -0.00336 -0.00332 0.00026
O18 0.00133 0.00170 0.00171
O19 -0.00061 0.00029 0.00099
O20 0.00096 0.00389 0.00169
O21 -0.00220 0.00334 -0.00200
O22 0.00190 0.00046 -0.00029
O23 -0.00015 0.00021 -0.00105
O24 -0.00120 0.00145 0.00483
O25 -0.00047 -0.00008 0.00221
O26 -0.00068 -0.00037 -0.00177
O27 -0.00057 -0.00133 0.00212
O28 -0.00221 0.00035 0.00407
O29 0.00090 0.00176 -0.00069
O30 -0.00060 -0.00076 -0.00198
K1 -0.00106 0.00032 0.00101
Zn1 -0.00230 -0.00104 0.00351
Zn2 0.00002 -0.00031 -0.00101
Zn3 0.00022 -0.00034 0.00052
Zn4 0.00020 0.00031 0.00002
Zn5 -0.00079 0.00062 0.00047
Zn6 0.00126 0.00111 0.00401
Cs1 -0.00492 0.00417 -0.00047
Cs2 0.02018 -0.03693 -0.01042
Au1 -0.00129 0.00089 -0.00105
Au2 0.00184 -0.00113 -0.00039
Au3 0.00115 0.00064 -0.00091

Cs2 moved by 0.00568 -0.01388 0.00001; energy -91862.332073
H1 0.00084 -0.00470 0.00145
H2 -0.00073 -0.00134 -0.00098
H3 -0.00162 -0.00079 0.00194
H4 0.00036 -0.00114 0.00106
H5 0.00210 0.00058 0.00125
H6 -0.00045 0.00067 -0.00147
H7 -0.00030 0.00043 0.00086
H8 0.00269 -0.00020 -0.00125
H9 0.00071 -0.00099 0.00046
H10 -0.00080 0.00052 -0.00036
H11 -0.00068 0.00077 0.00009
H12 0.00068 0.00028 -0.00006
N1 0.00944 -0.01770 -0.00117
N2 0.00437 -0.00692 -0.01045
N3 -0.00190 0.00054 -0.00521
N4 0.00441 0.00105 0.00063
N5 -0.00739 0.00149 -0.00081
N6 0.00243 0.00574 -0.00150
O1 0.00181 0.00000 -0.00047
O2 0.00090 -0.00003 0.00075
O3 0.00117 -0.00402 0.00140
O4 -0.00049 0.00194 -0.00144
O5 -0.00025 -0.00082 0.00028
O6 -0.00060 0.00075 0.00192
O7 -0.00181 -0.00283 0.00129
O8 0.00163 0.00076 0.00166
O9 -0.00095 -0.00347 0.00000
O10 0.00209 -0.00358 0.00042
O11 -0.00367 0.00818 0.00012
O12 -0.00287 0.00337 0.00313
O13 0.00176 0.00141 -0.00194
O14 -0.00075 -0.00178 -0.00107
O15 0.00719 -0.00156 -0.00292
O16 -0.00025 -0.00373 0.00057
O17 0.00112 0.00077 0.00096
O18 -0.00170 0.00165 0.00142
O19 0.00115 0.00112 0.00248
O20 -0.00018 -0.00251 -0.00393
O21 0.00206 -0.00331 0.00279
O22 -0.00078 -0.00061 0.00054
O23 -0.00058 -0.00056 0.00296
O24 -0.00116 -0.00160 0.00105
O25 0.00085 -0.00050 0.00087
O26 -0.00058 -0.00005 -0.00029
O27 -0.00076 -0.00055 -0.00044
O28 0.00087 -0.00160 -0.00151
O29 0.00084 0.00068 -0.00089
O30 0.00027 -0.00029 -0.00049
K1 0.00085 -0.00182 0.00011
Zn1 0.00000 0.00162 -0.00136
Zn2 0.00038 0.00102 0.00061
Zn3 -0.00106 0.00018 0.00163
Zn4 0.00151 -0.00058 -0.00028
Zn5 -0.00168 -0.00180 0.00056
Zn6 -0.00330 0.00122 -0.00415
Cs1 0.00325 -0.00299 0.00120
Cs2 -0.02179 0.03770 0.01084
Au1 -0.00121 0.00088 -0.00102
Au2 0.00189 -0.00090 -0.00090
Au3 0.00065 -0.00005 -0.00097

Cs2 moved by -0.00185 -0.00283 0.01461; energy -91862.332097
H1 0.00104 0.00328 -0.00251
H2 -0.00068 -0.00076 -0.00052
H3 -0.00210 -0.00102 0.00400
H4 0.00016 -0.00133 0.00246
H5 0.00388 0.00000 0.00177
H6 -0.00055 0.00032 0.00013
H7 -0.00044 0.00035 0.00149
H8 -0.00131 0.00121 0.00208
H9 0.00054 -0.00070 -0.00111
H10 -0.00190 -0.00097 0.00131
H11 -0.00034 0.00059 0.00053
H12 0.00094 0.00016 0.00061
N1 0.00599 0.00115 -0.00925
N2 -0.00372 0.01002 0.00007
N3 0.00080 0.00284 -0.00429
N4 -0.00635 -0.00256 0.00308
N5 -0.00914 -0.00694 0.00156
N6 0.00459 0.00620 0.00348
O1 0.00209 -0.00019 -0.00222
O2 0.00271 -0.00035 -0.00194
O3 0.00110 -0.00181 0.00170
O4 -0.00063 0.00244 -0.00360
O5 0.00124 -0.00082 -0.00244
O6 -0.00054 0.00078 0.00001
O7 0.00137 0.00164 0.00000
O8 0.00063 -0.00066 0.00102
O9 -0.00200 -0.00351 -0.00007
O10 0.00287 0.00006 -0.00031
O11 -0.00150 -0.00094 0.00290
O12 0.00097 -0.00211 -0.00058
O13 0.00375 0.00458 -0.00364
O14 -0.00078 -0.00070 -0.00207
O15 -0.00240 -0.00182 0.00373
O16 0.00208 -0.00154 0.00228
O17 -0.00099 -0.00044 0.00103
O18 0.00122 0.00041 0.00131
O19 -0.00026 0.00031 0.00250
O20 -0.00043 0.00191 0.00899
O21 0.00090 -0.00362 0.00590
O22 0.00006 0.00002 0.00150
O23 -0.00279 -0.00150 0.00662
O24 -0.00126 -0.00172 -0.00092
O25 0.00153 0.00151 -0.00218
O26 -0.00030 -0.00112 -0.00336
O27 -0.00109 -0.00030 -0.00078
O28 -0.00102 -0.00031 0.00374
O29 0.00113 0.00185 -0.00418
O30 -0.00040 -0.00038 -0.00408
K1 0.00006 -0.00133 0.00000
Zn1 -0.00227 0.00007 0.00669
Zn2 0.00051 -0.00179 0.00624
Zn3 -0.00133 -0.00074 0.00534
Zn4 0.00094 0.00031 0.00289
Zn5 -0.00146 -0.00199 0.00274
Zn6 0.00021 0.00652 0.00546
Cs1 -0.00048 0.00044 -0.00296
Cs2 0.00371 -0.00472 -0.04153
Au1 -0.00167 0.00136 -0.00040
Au2 0.00218 -0.00198 0.00069
Au3 0.00094 0.00032 -0.00093

Cs2 moved by 0.00185 0.00283 -0.01461; energy -91862.332089
H1 0.00027 -0.00073 0.00244
H2 -0.00118 -0.00218 -0.00124
H3 -0.00073 -0.00036 -0.00137
H4 0.00063 -0.00007 -0.00148
H5 -0.00082 -0.00050 -0.00165
H6 -0.00044 0.00106 -0.00293
H7 -0.00042 0.00004 0.00005
H8 0.00249 0.00004 -0.00096
H9 0.00031 -0.00005 -0.00178
H10 0.00176 0.00089 -0.00248
H11 -0.00076 0.00077 -0.00051
H12 0.00068 0.00012 -0.00115
N1 -0.00728 0.00041 0.00832
N2 0.00098 -0.01433 0.00017
N3 0.00193 0.00364 -0.00124
N4 0.00578 0.00141 -0.00002
N5 0.01022 0.00658 -0.00601
N6 -0.00348 -0.00565 -0.01072
O1 0.00113 -0.00014 0.00201
O2 0.00119 -0.00020 0.00153
O3 -0.00037 -0.00171 0.00026
O4 -0.00066 0.00131 0.00166
O5 -0.00009 -0.00037 0.00216
O6 -0.00056 0.00076 0.00387
O7 -0.00170 -0.00321 0.00252
O8 0.00040 -0.00030 -0.00116
O9 0.00152 0.00207 0.00027
O10 -0.00278 -0.00181 0.00095
O11 0.00182 -0.00198 -0.00313
O12 -0.00218 0.00482 0.00169
O13 -0.00375 -0.00328 0.00135
O14 0.00070 0.00131 -0.00051
O15 0.00240 0.00039 -0.00443
O16 0.00161 0.00207 -0.00309
O17 -0.00125 -0.00210 0.00021
O18 -0.00158 0.00294 0.00182
O19 0.00080 0.00108 0.00100
O20 0.00130 -0.00073 -0.01173
O21 -0.00096 0.00388 -0.00536
O22 0.00096 -0.00018 -0.00121
O23 0.00194 0.00130 -0.00475
O24 -0.00109 0.00158 0.00679
O25 -0.00113 -0.00205 0.00524
O26 -0.00095 0.00069 0.00131
O27 -0.00025 -0.00156 0.00251
O28 -0.00026 -0.00106 -0.00127
O29 0.00061 0.00059 0.00261
O30 0.00006 -0.00067 0.00162
K1 -0.00029 -0.00017 0.00115
Zn1 -0.00002 0.00047 -0.00457
Zn2 -0.00008 0.00246 -0.00660
Zn3 0.00047 0.00057 -0.00319
Zn4 0.00076 -0.00059 -0.00315
Zn5 -0.00099 0.00079 -0.00174
Zn6 -0.00227 -0.00408 -0.00560
Cs1 -0.00106 0.00071 0.00374
Cs2 -0.00491 0.00460 0.04233
Au1 -0.00082 0.00042 -0.00167
Au2 0.00155 -0.00003 -0.00199
Au3 0.00085 0.00027 -0.00095

Au1 moved by 0.01500 -0.00001 0.00000; energy -91862.330993
H1 0.00061 0.00134 -0.00031
H2 -0.00091 -0.00116 -0.00082
H3 0.00566 -0.00360 -0.00594
H4 0.00117 -0.00056 0.00224
H5 0.00125 -0.00018 0.00107
H6 0.00214 -0.00106 -0.00807
H7 -0.00074 0.00072 0.00068
H8 0.00068 0.00070 0.00029
H9 0.00014 -0.00019 -0.00163
H10 0.00036 -0.00013 -0.00086
H11 0.00209 -0.00072 0.00084
H12 0.00375 -0.00021 -0.00096
N1 -0.00036 0.00074 -0.00101
N2 -0.00126 -0.00217 -0.00037
N3 0.00107 0.00332 -0.00359
N4 0.00028 0.00342 0.00093
N5 0.00396 0.00392 -0.00316
N6 0.00047 0.00063 -0.00130
O1 0.07675 -0.06701 -0.04075
O2 0.00267 0.00032 -0.00153
O3 0.00293 -0.00625 0.00618
O4 0.00667 0.00026 0.00232
O5 0.00188 0.00023 -0.00188
O6 0.06117 -0.06277 -0.02653
O7 -0.00056 -0.00361 0.00426
O8 0.00072 -0.00050 0.00028
O9 -0.00022 -0.00090 -0.00061
O10 0.00014 -0.00238 0.00070
O11 0.00013 -0.00143 0.00014
O12 -0.00053 0.00148 0.00085
O13 -0.00267 -0.00170 0.00353
O14 0.00034 0.00060 -0.00228
O15 -0.00004 -0.00083 -0.00002
O16 0.00184 0.00021 -0.00014
O17 -0.00089 -0.00123 0.00082
O18 0.00057 0.00042 0.00128
O19 -0.00028 0.00126 0.00213
O20 0.00037 0.00062 -0.00090
O21 -0.00221 -0.00054 0.00054
O22 -0.00014 -0.00074 0.00036
O23 -0.00062 -0.00006 0.00144
O24 -0.00089 -0.00100 0.00179
O25 -0.00247 0.00000 0.00102
O26 -0.00290 0.00264 -0.00218
O27 0.00318 0.00370 0.00375
O28 -0.00078 -0.00071 0.00143
O29 0.00676 0.00060 -0.00680
O30 0.00259 0.00305 -0.00346
K1 0.00026 -0.00123 0.00025
Zn1 -0.00165 0.00096 0.00065
Zn2 0.00924 0.00659 0.00733
Zn3 0.01448 -0.00762 0.00369
Zn4 -0.00505 -0.00252 0.00250
Zn5 -0.00222 -0.00081 0.00201
Zn6 0.00012 -0.00020 0.00113
Cs1 -0.00118 0.00087 -0.00032
Cs2 -0.00021 0.00008 -0.00028
Au1 -0.18563 0.13548 0.05935
Au2 0.00589 0.00515 -0.00332
Au3 -0.00794 -0.00529 0.00326

Au1 moved by -0.01500 0.00001 0.00000; energy -91862.331022
H1 0.00070 0.00121 0.00028
H2 -0.00096 -0.00179 -0.00094
H3 -0.00855 0.00250 0.00863
H4 -0.00032 -0.00084 -0.00120
H5 0.00176 -0.00031 -0.00097
H6 -0.00313 0.00231 0.00531
H7 -0.00012 -0.00033 0.00089
H8 0.00049 0.00054 0.00083
H9 0.00073 -0.00055 -0.00125
H10 -0.00047 0.00006 -0.00033
H11 -0.00312 0.00205 -0.00076
H12 -0.00215 0.00051 0.00046
N1 -0.00090 0.00072 0.00013
N2 -0.00143 -0.00200 0.00053
N3 0.00165 0.00316 -0.00184
N4 -0.00085 -0.00463 0.00212
N5 -0.00294 -0.00430 -0.00122
N6 0.00073 -0.00006 -0.00596
O1 -0.07583 0.07106 0.04300
O2 0.00124 -0.00084 0.00110
O3 -0.00240 0.00280 -0.00479
O4 -0.00759 0.00358 -0.00409
O5 -0.00071 -0.00138 0.00157
O6 -0.06158 0.06063 0.02890
O7 0.00024 0.00207 -0.00178
O8 0.00029 -0.00047 -0.00047
O9 -0.00019 -0.00059 0.00094
O10 -0.00002 0.00058 -0.00003
O11 0.00019 -0.00144 -0.00038
O12 -0.00071 0.00122 0.00028
O13 0.00266 0.00298 -0.00580
O14 -0.00043 -0.00001 -0.00024
O15 0.00006 -0.00058 -0.00070
O16 0.00183 0.00027 -0.00060
O17 -0.00134 -0.00131 0.00040
O18 -0.00093 0.00294 0.00184
O19 0.00085 0.00013 0.00132
O20 0.00043 0.00086 -0.00127
O21 0.00198 0.00050 0.00036
O22 0.00133 0.00061 -0.00013
O23 -0.00030 -0.00003 0.00037
O24 -0.00146 0.00083 0.00415
O25 0.00288 -0.00055 0.00208
O26 0.00158 -0.00306 0.00009
O27 -0.00449 -0.00560 -0.00204
O28 -0.00049 -0.00076 0.00094
O29 -0.00534 0.00175 0.00546
O30 -0.00288 -0.00402 0.00100
K1 -0.00048 -0.00028 0.00089
Zn1 -0.00069 -0.00042 0.00151
Zn2 -0.00969 -0.00603 -0.00815
Zn3 -0.01522 0.00729 -0.00156
Zn4 0.00691 0.00221 -0.00280
Zn5 -0.00029 -0.00039 -0.00099
Zn6 -0.00218 0.00259 -0.00127
Cs1 -0.00040 0.00030 0.00108
Cs2 -0.00078 -0.00007 0.00050
Au1 0.18487 -0.13454 -0.06212
Au2 -0.00177 -0.00676 0.00192
Au3 0.00975 0.00568 -0.00520

Au1 moved by -0.00568 0.01388 -0.00001; energy -91862.329682
H1 0.00075 0.00141 0.00021
H2 -0.00110 -0.00200 -0.00130
H3 -0.00713 -0.00201 0.01365
H4 0.00004 -0.00120 -0.00019
H5 0.00204 -0.00050 -0.00091
H6 -0.00333 0.00070 0.01125
H7 0.00013 0.00012 0.00036
H8 0.00078 0.00069 0.00043
H9 0.00140 -0.00015 -0.00021
H10 -0.00068 -0.00040 -0.00026
H11 -0.00464 0.00394 -0.00165
H12 -0.00132 -0.00077 -0.00019
N1 -0.00112 0.00085 0.00055
N2 -0.00216 -0.00106 0.00105
N3 0.00152 0.00302 -0.00114
N4 -0.00166 -0.00939 0.00197
N5 -0.00422 -0.00769 -0.00092
N6 0.00038 -0.00151 -0.00834
O1 -0.10916 0.15029 0.06755
O2 0.00178 0.00052 -0.00009
O3 -0.00190 0.00107 -0.00241
O4 -0.00050 0.00301 -0.00040
O5 0.00054 0.00189 -0.00149
O6 -0.07453 0.11985 0.04850
O7 0.00075 0.00543 -0.00482
O8 0.00013 -0.00044 -0.00080
O9 0.00023 0.00034 0.00133
O10 -0.00046 0.00203 0.00010
O11 0.00022 -0.00163 -0.00045
O12 -0.00051 0.00058 -0.00034
O13 0.00402 0.00481 -0.00889
O14 -0.00064 0.00009 0.00061
O15 0.00005 -0.00061 -0.00087
O16 0.00207 0.00019 -0.00086
O17 -0.00120 -0.00144 0.00040
O18 -0.00161 0.00470 0.00204
O19 0.00122 -0.00061 0.00105
O20 0.00050 0.00041 -0.00116
O21 0.00275 0.00091 0.00024
O22 0.00249 0.00157 -0.00012
O23 -0.00024 -0.00011 0.00006
O24 -0.00138 0.00158 0.00601
O25 0.00375 -0.00011 0.00170
O26 0.00208 -0.00611 0.00079
O27 -0.00194 0.00132 0.00255
O28 -0.00067 -0.00098 0.00127
O29 -0.00086 0.00316 0.00222
O30 -0.00016 -0.00672 0.00059
K1 -0.00056 0.00018 0.00111
Zn1 0.00001 0.00039 0.00108
Zn2 -0.00195 -0.00513 -0.00371
Zn3 -0.02100 0.00301 -0.00537
Zn4 0.01566 0.01942 -0.00612
Zn5 -0.00045 0.00151 -0.00130
Zn6 -0.00207 0.00310 -0.00224
Cs1 -0.00027 0.00007 0.00127
Cs2 -0.00090 -0.00014 0.00065
Au1 0.19473 -0.31315 -0.11208
Au2 0.00419 -0.00238 -0.00080
Au3 0.00610 0.02408 -0.00117

Au1 moved by 0.00568 -0.01388 0.00001; energy -91862.329648
H1 0.00055 0.00115 -0.00024
H2 -0.00075 -0.00093 -0.00045
H3 0.00404 0.00082 -0.01074
H4 0.00075 -0.00020 0.00116
H5 0.00095 0.00000 0.00102
H6 0.00255 0.00039 -0.01428
H7 -0.00100 0.00024 0.00116
H8 0.00038 0.00055 0.00070
H9 -0.00056 -0.00060 -0.00266
H10 0.00058 0.00033 -0.00091
H11 0.00356 -0.00258 0.00172
H12 0.00293 0.00106 -0.00034
N1 -0.00016 0.00061 -0.00143
N2 -0.00052 -0.00309 -0.00090
N3 0.00122 0.00348 -0.00431
N4 0.00116 0.00825 0.00104
N5 0.00517 0.00723 -0.00345
N6 0.00086 0.00209 0.00109
O1 0.10423 -0.14079 -0.06168
O2 0.00212 -0.00106 -0.00036
O3 0.00244 -0.00462 0.00391
O4 -0.00073 0.00077 -0.00152
O5 0.00051 -0.00317 0.00136
O6 0.07986 -0.12770 -0.04970
O7 -0.00109 -0.00703 0.00739
O8 0.00088 -0.00054 0.00061
O9 -0.00065 -0.00184 -0.00099
O10 0.00058 -0.00380 0.00058
O11 0.00010 -0.00124 0.00021
O12 -0.00074 0.00211 0.00146
O13 -0.00397 -0.00348 0.00652
O14 0.00052 0.00048 -0.00313
O15 -0.00002 -0.00081 0.00014
O16 0.00158 0.00029 0.00013
O17 -0.00105 -0.00111 0.00081
O18 0.00124 -0.00136 0.00109
O19 -0.00067 0.00201 0.00242
O20 0.00029 0.00105 -0.00100
O21 -0.00296 -0.00094 0.00066
O22 -0.00134 -0.00171 0.00035
O23 -0.00067 0.00002 0.00174
O24 -0.00091 -0.00179 -0.00003
O25 -0.00338 -0.00045 0.00137
O26 -0.00335 0.00571 -0.00287
O27 0.00050 -0.00321 -0.00092
O28 -0.00058 -0.00048 0.00109
O29 0.00263 -0.00073 -0.00379
O30 -0.00012 0.00572 -0.00308
K1 0.00033 -0.00168 0.00003
Zn1 -0.00230 0.00017 0.00107
Zn2 0.00227 0.00577 0.00329
Zn3 0.02041 -0.00323 0.00752
Zn4 -0.01421 -0.02012 0.00593
Zn5 -0.00200 -0.00269 0.00231
Zn6 -0.00001 -0.00072 0.00207
Cs1 -0.00130 0.00110 -0.00050
Cs2 -0.00009 0.00015 -0.00042
Au1 -0.19542 0.31475 0.10883
Au2 -0.00034 0.00036 -0.00051
Au3 -0.00430 -0.02295 -0.00058

Au1 moved by -0.00185 -0.00283 0.01461; energy -91862.331556
H1 0.00069 0.00123 0.00019
H2 -0.00115 -0.00192 -0.00101
H3 -0.01696 0.01876 0.00974
H4 0.00121 -0.00048 0.00046
H5 0.00218 -0.00016 0.00110
H6 -0.01258 0.02040 0.00753
H7 -0.00016 0.00048 0.00081
H8 0.00051 0.00050 0.00071
H9 0.00070 -0.00028 -0.00110
H10 -0.00034 0.00000 -0.00044
H11 -0.00382 0.00307 -0.00150
H12 -0.00060 0.00045 -0.00020
N1 -0.00088 0.00080 0.00010
N2 -0.00155 -0.00206 0.00052
N3 0.00146 0.00312 -0.00209
N4 -0.00179 -0.00273 0.00360
N5 -0.00074 -0.00182 -0.00113
N6 0.00125 -0.00049 -0.00165
O1 -0.01969 0.00886 0.05073
O2 0.00181 -0.00064 0.00091
O3 0.00267 -0.00440 0.00485
O4 -0.00013 0.00248 -0.00065
O5 -0.00152 -0.00355 0.00216
O6 -0.01098 0.00938 0.05036
O7 0.00019 0.00035 -0.00040
O8 0.00039 -0.00041 -0.00037
O9 -0.00057 -0.00068 -0.00012
O10 0.00012 -0.00043 -0.00001
O11 0.00021 -0.00150 -0.00036
O12 -0.00065 0.00115 0.00031
O13 0.00100 0.00105 -0.00251
O14 -0.00011 0.00051 -0.00167
O15 0.00001 -0.00066 -0.00067
O16 0.00186 0.00030 -0.00066
O17 -0.00123 -0.00134 0.00042
O18 -0.00009 0.00225 0.00165
O19 0.00054 0.00053 0.00145
O20 0.00037 0.00084 -0.00125
O21 0.00057 0.00021 0.00009
O22 0.00146 0.00035 -0.00037
O23 -0.00034 -0.00012 0.00045
O24 -0.00089 -0.00059 0.00364
O25 0.00140 -0.00068 0.00180
O26 0.00177 -0.00307 0.00101
O27 -0.00110 0.00145 0.00123
O28 -0.00055 -0.00066 0.00104
O29 -0.00012 0.00232 0.00007
O30 -0.00130 -0.00277 0.00042
K1 -0.00041 -0.00053 0.00093
Zn1 -0.00062 -0.00057 0.00129
Zn2 0.00076 0.00055 -0.00327
Zn3 -0.00549 -0.00011 -0.00372
Zn4 0.00406 0.00195 -0.00336
Zn5 -0.00094 -0.00026 -0.00045
Zn6 -0.00097 0.00099 -0.00086
Cs1 -0.00071 0.00041 0.00099
Cs2 -0.00055 -0.00003 0.00069
Au1 0.05561 -0.05421 -0.11756
Au2 0.00028 -0.00147 -0.00064
Au3 0.00643 0.00391 -0.00327

Au1 moved by 0.00185 0.00283 -0.01461; energy -91862.331588
H1 0.00062 0.00133 -0.00023
H2 -0.00071 -0.00101 -0.00075
H3 0.01388 -0.01979 -0.00699
H4 -0.00043 -0.00091 0.00052
H5 0.00084 -0.00035 -0.00107
H6 0.01164 -0.01926 -0.01037
H7 -0.00070 -0.00006 0.00077
H8 0.00066 0.00074 0.00042
H9 0.00016 -0.00046 -0.00175
H10 0.00024 -0.00007 -0.00073
H11 0.00278 -0.00175 0.00158
H12 0.00223 -0.00014 -0.00034
N1 -0.00039 0.00066 -0.00099
N2 -0.00113 -0.00212 -0.00037
N3 0.00127 0.00338 -0.00333
N4 0.00129 0.00148 -0.00065
N5 0.00176 0.00144 -0.00327
N6 -0.00003 0.00112 -0.00550
O1 0.02193 -0.00780 -0.05078
O2 0.00210 0.00009 -0.00134
O3 -0.00208 0.00085 -0.00321
O4 -0.00120 0.00131 -0.00132
O5 0.00266 0.00234 -0.00247
O6 0.01049 -0.00931 -0.04625
O7 -0.00051 -0.00189 0.00287
O8 0.00062 -0.00057 0.00016
O9 0.00016 -0.00085 0.00047
O10 -0.00001 -0.00137 0.00070
O11 0.00011 -0.00137 0.00013
O12 -0.00060 0.00156 0.00082
O13 -0.00101 0.00023 0.00024
O14 0.00003 0.00007 -0.00087
O15 0.00001 -0.00075 -0.00005
O16 0.00180 0.00019 -0.00007
O17 -0.00101 -0.00121 0.00079
O18 -0.00030 0.00112 0.00148
O19 0.00002 0.00085 0.00199
O20 0.00042 0.00064 -0.00091
O21 -0.00081 -0.00026 0.00081
O22 -0.00030 -0.00047 0.00061
O23 -0.00058 0.00003 0.00137
O24 -0.00153 0.00046 0.00223
O25 -0.00097 0.00013 0.00125
O26 -0.00309 0.00263 -0.00311
O27 -0.00023 -0.00326 0.00053
O28 -0.00070 -0.00081 0.00132
O29 0.00189 0.00009 -0.00172
O30 0.00102 0.00178 -0.00290
K1 0.00019 -0.00098 0.00020
Zn1 -0.00172 0.00112 0.00085
Zn2 -0.00046 0.00011 0.00293
Zn3 0.00449 -0.00007 0.00576
Zn4 -0.00220 -0.00219 0.00297
Zn5 -0.00156 -0.00092 0.00149
Zn6 -0.00112 0.00148 0.00074
Cs1 -0.00087 0.00077 -0.00024
Cs2 -0.00043 0.00004 -0.00047
Au1 -0.05747 0.05614 0.11526
Au2 0.00349 -0.00057 -0.00062
Au3 -0.00467 -0.00358 0.00143

Au2 moved by 0.01500 -0.00001 0.00000; energy -91862.331756
H1 0.00063 0.00119 0.00018
H2 0.00251 -0.01006 0.01431
H3 -0.00086 -0.00068 0.00119
H4 -0.00399 0.00898 -0.00009
H5 0.00185 -0.00021 0.00006
H6 -0.00049 0.00081 -0.00189
H7 -0.00041 0.00023 0.00072
H8 -0.00375 0.00240 -0.00087
H9 0.00032 -0.00053 -0.00154
H10 -0.00017 0.00022 -0.00086
H11 0.00100 0.00023 0.00081
H12 0.00143 -0.00206 0.00131
N1 -0.00091 0.00064 -0.00002
N2 -0.00136 -0.00225 0.00017
N3 0.00122 0.00301 -0.00233
N4 -0.00092 0.00130 0.00271
N5 0.00122 -0.00026 -0.00220
N6 -0.00046 -0.00172 -0.00346
O1 0.00480 -0.00057 -0.00195
O2 0.03608 -0.01273 0.02396
O3 -0.00005 -0.00168 0.00091
O4 0.03750 -0.03498 0.02829
O5 0.00088 -0.00081 -0.00029
O6 -0.00031 0.00339 0.00305
O7 -0.00013 -0.00168 0.00147
O8 0.00052 -0.00049 -0.00023
O9 0.00110 0.00123 -0.00231
O10 -0.00014 -0.00077 0.00026
O11 0.00022 -0.00136 -0.00034
O12 -0.00052 0.00143 0.00061
O13 -0.00031 0.00053 -0.00115
O14 0.00055 0.00112 -0.00195
O15 0.00011 -0.00056 -0.00061
O16 0.00184 0.00030 -0.00055
O17 -0.00107 -0.00153 0.00098
O18 0.00003 0.00070 0.00156
O19 -0.00017 0.00086 0.00154
O20 0.00046 0.00082 -0.00103
O21 -0.00059 0.00005 0.00024
O22 0.00108 -0.00044 -0.00027
O23 -0.00022 0.00007 0.00065
O24 -0.00053 0.00122 0.00268
O25 -0.00019 -0.00079 0.00218
O26 0.00138 0.00160 0.00016
O27 0.00010 -0.00055 0.00161
O28 0.00272 -0.00082 0.00056
O29 0.00105 0.00206 -0.00126
O30 -0.00051 -0.00118 -0.00031
K1 -0.00011 -0.00065 0.00100
Zn1 -0.00163 -0.00050 0.00079
Zn2 0.00110 0.00046 -0.00081
Zn3 -0.00091 -0.00491 -0.00101
Zn4 0.00022 0.00221 -0.00019
Zn5 0.00009 -0.00636 0.00086
Zn6 -0.00017 0.00053 -0.00255
Cs1 -0.00081 0.00076 0.00105
Cs2 -0.00045 -0.00001 0.00044
Au1 0.00244 0.00475 -0.00135
Au2 -0.08734 0.05058 -0.06184
Au3 0.00505 -0.00256 -0.00306

Au2 moved by -0.01500 0.00001 0.00000; energy -91862.331702
H1 0.00068 0.00137 -0.00022
H2 -0.00415 0.00709 -0.01616
H3 -0.00197 -0.00071 0.00150
H4 0.00496 -0.01025 0.00107
H5 0.00117 -0.00029 0.00005
H6 -0.00050 0.00057 -0.00092
H7 -0.00044 0.00016 0.00083
H8 0.00480 -0.00115 0.00201
H9 0.00052 -0.00022 -0.00134
H10 0.00007 -0.00029 -0.00033
H11 -0.00209 0.00111 -0.00076
H12 0.00010 0.00232 -0.00181
N1 -0.00037 0.00082 -0.00085
N2 -0.00132 -0.00192 0.00000
N3 0.00162 0.00355 -0.00319
N4 0.00038 -0.00240 0.00032
N5 -0.00028 -0.00021 -0.00217
N6 0.00170 0.00239 -0.00377
O1 -0.00165 0.00027 0.00173
O2 -0.03159 0.01304 -0.02519
O3 0.00065 -0.00185 0.00071
O4 -0.03882 0.03733 -0.02951
O5 0.00028 -0.00038 -0.00002
O6 -0.00084 -0.00185 0.00083
O7 -0.00021 0.00008 0.00106
O8 0.00047 -0.00051 0.00005
O9 -0.00155 -0.00279 0.00265
O10 0.00025 -0.00099 0.00041
O11 0.00010 -0.00152 0.00010
O12 -0.00074 0.00126 0.00051
O13 0.00034 0.00080 -0.00120
O14 -0.00065 -0.00056 -0.00057
O15 -0.00009 -0.00085 -0.00012
O16 0.00183 0.00019 -0.00018
O17 -0.00129 -0.00102 0.00022
O18 -0.00042 0.00259 0.00152
O19 0.00067 0.00053 0.00199
O20 0.00033 0.00065 -0.00114
O21 0.00040 -0.00008 0.00066
O22 0.00009 0.00030 0.00051
O23 -0.00068 -0.00016 0.00115
O24 -0.00187 -0.00139 0.00320
O25 0.00058 0.00020 0.00089
O26 -0.00252 -0.00193 -0.00218
O27 -0.00137 -0.00129 0.00016
O28 -0.00390 -0.00065 0.00180
O29 0.00082 0.00036 -0.00035
O30 0.00016 0.00008 -0.00212
K1 -0.00012 -0.00086 0.00014
Zn1 -0.00070 0.00109 0.00137
Zn2 -0.00077 0.00022 0.00041
Zn3 0.00011 0.00497 0.00327
Zn4 0.00145 -0.00242 -0.00006
Zn5 -0.00247 0.00502 0.00003
Zn6 -0.00185 0.00184 0.00228
Cs1 -0.00075 0.00041 -0.00027
Cs2 -0.00054 0.00002 -0.00022
Au1 -0.00521 -0.00328 -0.00058
Au2 0.09076 -0.05219 0.06046
Au3 -0.00357 0.00338 0.00132

Au2 moved by -0.00568 0.01388 -0.00001; energy -91862.330597
H1 0.00059 0.00247 -0.00136
H2 -0.00410 -0.00532 -0.00562
H3 -0.00176 -0.00109 0.00171
H4 0.00817 -0.00495 -0.00356
H5 0.00094 -0.00030 0.00038
H6 -0.00076 0.00031 -0.00027
H7 -0.00027 0.00024 0.00083
H8 0.00943 0.00073 -0.00374
H9 0.00059 0.00014 -0.00151
H10 0.00055 -0.00045 -0.00004
H11 -0.00087 0.00022 0.00043
H12 -0.00693 0.00351 -0.00124
N1 -0.00020 0.00155 -0.00144
N2 -0.00091 -0.00144 -0.00076
N3 -0.00013 0.00255 -0.00409
N4 0.00257 -0.00333 0.00221
N5 -0.00182 -0.00011 -0.00209
N6 0.00329 0.00526 -0.00418
O1 0.00128 -0.00098 -0.00052
O2 -0.02808 0.08821 -0.08238
O3 0.00049 -0.00090 -0.00008
O4 -0.05009 0.10931 -0.08187
O5 0.00074 -0.00095 -0.00063
O6 -0.00230 0.00306 0.00041
O7 -0.00043 0.00077 0.00031
O8 0.00068 -0.00001 0.00055
O9 -0.00281 -0.00536 0.00391
O10 0.00067 -0.00133 0.00058
O11 0.00015 -0.00215 0.00070
O12 -0.00082 0.00125 0.00087
O13 0.00077 0.00111 -0.00129
O14 -0.00170 -0.00177 0.00050
O15 -0.00019 -0.00134 0.00035
O16 0.00158 -0.00006 0.00040
O17 0.00035 -0.00173 0.00093
O18 -0.00026 0.00538 0.00289
O19 0.00077 0.00055 0.00230
O20 0.00033 0.00037 -0.00092
O21 0.00136 -0.00008 0.00119
O22 -0.00037 0.00078 0.00072
O23 -0.00087 -0.00039 0.00156
O24 -0.00188 -0.00193 0.00311
O25 0.00006 0.00035 -0.00062
O26 0.00018 -0.00030 -0.00217
O27 -0.00147 -0.00341 -0.00052
O28 -0.00634 -0.00090 0.00374
O29 0.00626 -0.00239 -0.00186
O30 0.00054 0.00005 -0.00390
K1 -0.00008 -0.00099 -0.00018
Zn1 -0.00102 0.00254 0.00119
Zn2 -0.00194 0.00107 0.00267
Zn3 -0.00074 0.01810 0.00524
Zn4 0.00151 0.00049 0.00165
Zn5 -0.00521 0.01434 0.00056
Zn6 -0.00031 0.00013 0.00158
Cs1 -0.00060 0.00027 -0.00179
Cs2 -0.00058 -0.00014 -0.00098
Au1 0.00279 0.00027 -0.00042
Au2 0.08259 -0.22307 0.16442
Au3 -0.00340 0.00177 0.00211

Au2 moved by 0.00568 -0.01388 0.00001; energy -91862.330630
H1 0.00071 0.00009 0.00133
H2 0.00220 0.00243 0.00374
H3 -0.00108 -0.00030 0.00093
H4 -0.00745 0.00346 0.00462
H5 0.00207 -0.00021 -0.00026
H6 -0.00023 0.00106 -0.00251
H7 -0.00059 0.00015 0.00071
H8 -0.00830 0.00054 0.00487
H9 0.00026 -0.00088 -0.00136
H10 -0.00065 0.00036 -0.00115
H11 -0.00023 0.00115 -0.00042
H12 0.00853 -0.00325 0.00075
N1 -0.00108 -0.00010 0.00057
N2 -0.00180 -0.00269 0.00093
N3 0.00292 0.00399 -0.00140
N4 -0.00318 0.00212 0.00084
N5 0.00279 -0.00034 -0.00229
N6 -0.00208 -0.00465 -0.00311
O1 0.00194 0.00063 0.00031
O2 0.03131 -0.08583 0.07630
O3 0.00011 -0.00263 0.00167
O4 0.05125 -0.11131 0.08695
O5 0.00041 -0.00023 0.00035
O6 0.00114 -0.00160 0.00346
O7 0.00010 -0.00232 0.00218
O8 0.00032 -0.00098 -0.00074
O9 0.00240 0.00387 -0.00357
O10 -0.00057 -0.00043 0.00010
O11 0.00017 -0.00073 -0.00094
O12 -0.00042 0.00142 0.00025
O13 -0.00075 0.00020 -0.00103
O14 0.00161 0.00235 -0.00301
O15 0.00021 -0.00007 -0.00108
O16 0.00209 0.00054 -0.00114
O17 -0.00265 -0.00082 0.00027
O18 -0.00009 -0.00204 0.00025
O19 -0.00023 0.00084 0.00120
O20 0.00047 0.00108 -0.00124
O21 -0.00157 0.00005 -0.00029
O22 0.00157 -0.00089 -0.00047
O23 -0.00004 0.00030 0.00024
O24 -0.00051 0.00179 0.00281
O25 0.00043 -0.00106 0.00363
O26 -0.00144 -0.00014 0.00013
O27 0.00015 0.00156 0.00223
O28 0.00512 -0.00059 -0.00137
O29 -0.00446 0.00482 0.00026
O30 -0.00092 -0.00098 0.00144
K1 -0.00014 -0.00051 0.00132
Zn1 -0.00128 -0.00195 0.00095
Zn2 0.00234 -0.00038 -0.00305
Zn3 -0.00009 -0.01846 -0.00302
Zn4 0.00017 -0.00080 -0.00192
Zn5 0.00276 -0.01541 0.00034
Zn6 -0.00176 0.00226 -0.00173
Cs1 -0.00097 0.00090 0.00256
Cs2 -0.00040 0.00015 0.00120
Au1 -0.00533 0.00154 -0.00160
Au2 -0.08005 0.22397 -0.16722
Au3 0.00477 -0.00104 -0.00377

Au2 moved by -0.00185 -0.00283 0.01461; energy -91862.330266
H1 0.00083 -0.00052 0.00207
H2 0.00711 -0.00667 0.01720
H3 -0.00134 -0.00047 0.00134
H4 0.00683 -0.01490 0.01393
H5 0.00228 -0.00014 -0.00053
H6 -0.00036 0.00081 -0.00329
H7 -0.00058 0.00017 0.00093
H8 -0.01111 -0.00215 0.00965
H9 0.00000 -0.00121 -0.00139
H10 -0.00065 0.00024 -0.00105
H11 -0.00075 0.00105 -0.00044
H12 0.00976 -0.00232 0.00069
N1 -0.00136 -0.00051 0.00126
N2 -0.00297 -0.00235 0.00221
N3 0.00639 0.00666 -0.00265
N4 -0.00050 0.00522 0.00439
N5 0.00255 -0.00067 -0.00211
N6 -0.00182 -0.00260 -0.00020
O1 -0.00076 0.00031 0.00106
O2 0.02300 -0.05436 0.10738
O3 -0.00015 -0.00272 0.00237
O4 0.02930 -0.08378 0.12488
O5 0.00025 -0.00022 0.00056
O6 0.00209 0.00019 0.00382
O7 -0.00059 -0.00385 0.00240
O8 -0.00047 -0.00228 -0.00111
O9 0.00113 0.00189 -0.00256
O10 -0.00062 -0.00031 -0.00012
O11 0.00015 -0.00044 -0.00135
O12 0.00038 0.00089 0.00004
O13 -0.00056 0.00047 -0.00142
O14 0.00158 0.00188 -0.00379
O15 0.00031 0.00027 -0.00158
O16 0.00248 0.00065 -0.00191
O17 -0.00681 -0.00080 -0.00158
O18 -0.00102 -0.00261 -0.00008
O19 -0.00107 0.00051 0.00261
O20 0.00060 0.00102 -0.00168
O21 -0.00141 0.00012 -0.00049
O22 0.00131 -0.00122 0.00003
O23 0.00028 0.00045 -0.00019
O24 0.00039 0.00144 0.00068
O25 -0.00117 0.00148 0.00566
O26 -0.00125 -0.00098 0.00035
O27 0.00156 0.00286 0.00361
O28 0.00594 -0.00044 -0.00185
O29 -0.00638 0.00475 0.00090
O30 -0.00219 0.00295 0.00306
K1 -0.00015 -0.00050 0.00180
Zn1 -0.00046 -0.00216 0.00118
Zn2 0.00216 -0.00136 -0.00432
Zn3 -0.00110 -0.01552 -0.00767
Zn4 -0.00092 -0.00093 -0.00281
Zn5 0.00410 -0.01739 -0.00685
Zn6 -0.00193 0.00318 -0.00330
Cs1 -0.00099 0.00084 0.00336
Cs2 -0.00047 0.00031 0.00166
Au1 -0.00544 -0.00103 -0.00163
Au2 -0.05673 0.18446 -0.26199
Au3 0.00136 0.00232 -0.00117

Au2 moved by 0.00185 0.00283 -0.01461; energy -91862.330273
H1 0.00047 0.00307 -0.00212
H2 -0.00935 0.00414 -0.01954
H3 -0.00148 -0.00092 0.00131
H4 -0.00577 0.01290 -0.01257
H5 0.00074 -0.00038 0.00065
H6 -0.00064 0.00055 0.00049
H7 -0.00029 0.00023 0.00061
H8 0.01239 0.00348 -0.00865
H9 0.00085 0.00047 -0.00147
H10 0.00055 -0.00031 -0.00015
H11 -0.00036 0.00031 0.00046
H12 -0.00816 0.00259 -0.00120
N1 0.00008 0.00197 -0.00213
N2 0.00030 -0.00183 -0.00204
N3 -0.00362 -0.00012 -0.00284
N4 -0.00009 -0.00640 -0.00149
N5 -0.00157 0.00022 -0.00227
N6 0.00304 0.00323 -0.00703
O1 0.00397 -0.00056 -0.00128
O2 -0.02154 0.06041 -0.11537
O3 0.00074 -0.00081 -0.00078
O4 -0.02741 0.08054 -0.12142
O5 0.00091 -0.00097 -0.00084
O6 -0.00319 0.00133 0.00003
O7 0.00026 0.00226 0.00016
O8 0.00148 0.00129 0.00092
O9 -0.00157 -0.00341 0.00289
O10 0.00073 -0.00145 0.00080
O11 0.00017 -0.00244 0.00111
O12 -0.00163 0.00182 0.00110
O13 0.00059 0.00086 -0.00091
O14 -0.00167 -0.00131 0.00126
O15 -0.00029 -0.00168 0.00085
O16 0.00117 -0.00016 0.00118
O17 0.00453 -0.00174 0.00280
O18 0.00068 0.00595 0.00318
O19 0.00161 0.00088 0.00088
O20 0.00019 0.00046 -0.00049
O21 0.00120 -0.00015 0.00139
O22 -0.00018 0.00106 0.00016
O23 -0.00119 -0.00054 0.00199
O24 -0.00276 -0.00159 0.00521
O25 0.00152 -0.00200 -0.00256
O26 0.00004 0.00056 -0.00237
O27 -0.00290 -0.00474 -0.00189
O28 -0.00719 -0.00100 0.00418
O29 0.00815 -0.00233 -0.00249
O30 0.00186 -0.00409 -0.00553
K1 -0.00008 -0.00100 -0.00066
Zn1 -0.00182 0.00275 0.00099
Zn2 -0.00170 0.00204 0.00394
Zn3 0.00027 0.01530 0.00985
Zn4 0.00261 0.00064 0.00254
Zn5 -0.00656 0.01625 0.00778
Zn6 -0.00017 -0.00080 0.00315
Cs1 -0.00058 0.00033 -0.00259
Cs2 -0.00051 -0.00030 -0.00144
Au1 0.00285 0.00271 -0.00042
Au2 0.05990 -0.18595 0.26341
Au3 0.00042 -0.00165 -0.00074

Au3 moved by 0.01500 -0.00001 0.00000; energy -91862.331066
H1 0.00057 0.00111 0.00013
H2 -0.00126 -0.00128 -0.00109
H3 0.00467 0.00190 -0.00329
H4 0.00020 -0.00081 0.00025
H5 0.00130 -0.00030 0.00050
H6 -0.00036 0.00031 -0.00081
H7 -0.00066 0.00064 0.00063
H8 0.00056 0.00069 0.00040
H9 0.00047 -0.00044 -0.00151
H10 -0.00099 -0.00026 -0.00041
H11 0.00568 -0.00207 0.00061
H12 0.00079 0.00057 0.00016
N1 -0.00050 0.00055 -0.00043
N2 -0.00115 -0.00154 0.00506
N3 0.00019 0.00250 -0.00183
N4 -0.00125 -0.00061 0.00171
N5 0.00300 0.00335 -0.00281
N6 0.00111 0.00053 -0.00404
O1 0.07880 0.07623 -0.01550
O2 0.00392 0.00269 -0.00583
O3 -0.00036 -0.00184 -0.00014
O4 0.00193 -0.00235 0.00015
O5 -0.00066 -0.00141 0.00010
O6 0.00305 -0.00091 0.00054
O7 0.00003 -0.00065 0.00104
O8 0.00079 -0.00021 0.00009
O9 -0.00040 -0.00113 0.00008
O10 0.00011 -0.00216 0.00046
O11 0.00010 -0.00128 -0.00019
O12 0.00052 0.00114 0.00153
O13 -0.00201 -0.00114 0.00255
O14 -0.00013 0.00042 -0.00168
O15 -0.00007 -0.00067 -0.00043
O16 0.00198 0.00033 -0.00152
O17 -0.00058 -0.00075 0.00082
O18 0.00024 0.00151 0.00138
O19 0.00095 0.00065 0.00250
O20 0.00084 0.00100 -0.00272
O21 -0.00160 -0.00048 0.00042
O22 0.00131 -0.00010 0.00030
O23 -0.00058 -0.00003 0.00096
O24 0.00056 -0.00193 0.00176
O25 -0.00002 -0.00364 0.00526
O26 0.00431 0.00236 0.00042
O27 -0.00231 -0.00167 0.00062
O28 -0.00069 -0.00062 0.00090
O29 -0.00275 -0.00164 -0.00100
O30 0.07850 0.09006 -0.01774
K1 0.00024 -0.00111 0.00059
Zn1 0.00665 0.00731 0.00621
Zn2 0.00332 0.00267 0.00046
Zn3 -0.00803 0.00497 0.00114
Zn4 0.00143 0.00025 -0.00071
Zn5 0.00251 0.00132 -0.01030
Zn6 -0.00106 0.00045 0.00120
Cs1 -0.00104 0.00042 0.00016
Cs2 -0.00038 0.00032 0.00024
Au1 -0.01008 0.00297 0.00392
Au2 0.00639 -0.00379 -0.00021
Au3 -0.17814 -0.17242 0.02889

Au3 moved by -0.01500 0.00001 0.00000; energy -91862.331033
H1 0.00073 0.00145 -0.00017
H2 -0.00060 -0.00166 -0.00068
H3 -0.00759 -0.00352 0.00588
H4 0.00059 -0.00059 0.00073
H5 0.00171 -0.00021 -0.00038
H6 -0.00064 0.00107 -0.00198
H7 -0.00021 -0.00024 0.00091
H8 0.00061 0.00054 0.00073
H9 0.00038 -0.00031 -0.00135
H10 0.00088 0.00020 -0.00078
H11 -0.00689 0.00347 -0.00056
H12 0.00087 -0.00030 -0.00069
N1 -0.00078 0.00091 -0.00045
N2 -0.00154 -0.00257 -0.00486
N3 0.00258 0.00401 -0.00365
N4 0.00071 -0.00055 0.00132
N5 -0.00200 -0.00378 -0.00158
N6 0.00010 0.00008 -0.00315
O1 -0.07739 -0.08129 0.01608
O2 0.00003 -0.00326 0.00529
O3 0.00095 -0.00169 0.00173
O4 -0.00323 0.00609 -0.00209
O5 0.00181 0.00021 -0.00039
O6 -0.00416 0.00240 0.00333
O7 -0.00036 -0.00092 0.00147
O8 0.00022 -0.00075 -0.00026
O9 -0.00003 -0.00040 0.00024
O10 0.00000 0.00039 0.00022
O11 0.00022 -0.00160 -0.00005
O12 -0.00174 0.00153 -0.00034
O13 0.00201 0.00244 -0.00485
O14 0.00005 0.00016 -0.00086
O15 0.00009 -0.00074 -0.00030
O16 0.00165 0.00013 0.00080
O17 -0.00169 -0.00181 0.00040
O18 -0.00060 0.00184 0.00174
O19 -0.00041 0.00073 0.00099
O20 -0.00004 0.00045 0.00057
O21 0.00137 0.00045 0.00048
O22 -0.00015 -0.00003 -0.00007
O23 -0.00033 -0.00006 0.00084
O24 -0.00292 0.00181 0.00412
O25 0.00039 0.00310 -0.00221
O26 -0.00590 -0.00280 -0.00262
O27 0.00100 -0.00021 0.00109
O28 -0.00056 -0.00085 0.00147
O29 0.00449 0.00410 -0.00056
O30 -0.07828 -0.08677 0.01441
K1 -0.00046 -0.00040 0.00054
Zn1 -0.00897 -0.00665 -0.00407
Zn2 -0.00293 -0.00199 -0.00081
Zn3 0.00727 -0.00514 0.00099
Zn4 0.00025 -0.00052 0.00045
Zn5 -0.00501 -0.00243 0.01131
Zn6 -0.00101 0.00190 -0.00138
Cs1 -0.00053 0.00076 0.00060
Cs2 -0.00061 -0.00032 -0.00001
Au1 0.00760 -0.00102 -0.00600
Au2 -0.00224 0.00150 -0.00123
Au3 0.18120 0.17365 -0.03039

Au3 moved by -0.00568 0.01388 -0.00001; energy -91862.330685
H1 0.00063 0.00120 -0.00005
H2 -0.00137 -0.00167 -0.00080
H3 0.00258 0.00395 -0.00807
H4 0.00000 -0.00062 0.00060
H5 0.00136 -0.00029 0.00059
H6 -0.00070 0.00075 -0.00110
H7 -0.00077 0.00086 0.00074
H8 0.00111 0.00055 0.00040
H9 0.00010 -0.00044 -0.00185
H10 -0.00033 -0.00029 -0.00103
H11 0.00127 -0.00232 0.00118
H12 0.00134 0.00070 -0.00011
N1 -0.00014 0.00057 -0.00083
N2 -0.00015 -0.00694 0.00081
N3 -0.00019 0.00255 -0.00385
N4 -0.00132 -0.00042 0.00173
N5 0.00352 0.00472 -0.00318
N6 -0.00007 0.00386 0.00079
O1 0.05082 0.10973 -0.01208
O2 0.00082 -0.00016 0.00376
O3 -0.00049 -0.00205 -0.00029
O4 -0.00191 0.00366 -0.00249
O5 -0.00129 -0.00109 -0.00065
O6 -0.00031 -0.00039 0.00182
O7 0.00004 -0.00074 0.00102
O8 0.00106 -0.00041 0.00007
O9 0.00042 -0.00178 -0.00013
O10 0.00020 -0.00280 0.00045
O11 0.00004 -0.00125 -0.00001
O12 -0.00175 0.00291 0.00072
O13 -0.00252 -0.00180 0.00371
O14 0.00016 -0.00015 -0.00213
O15 -0.00018 -0.00080 -0.00021
O16 0.00226 0.00142 -0.00114
O17 -0.00019 -0.00071 0.00099
O18 0.00036 0.00150 0.00133
O19 0.00039 0.00190 -0.00024
O20 0.00034 0.00296 -0.00284
O21 -0.00187 -0.00067 0.00052
O22 0.00125 -0.00012 0.00037
O23 -0.00073 -0.00004 0.00137
O24 -0.00197 0.00086 0.00162
O25 0.00024 -0.00356 0.00326
O26 -0.00442 0.00096 -0.00313
O27 -0.00365 -0.00207 0.00216
O28 -0.00107 -0.00059 0.00112
O29 -0.00154 -0.00534 -0.00103
O30 0.04859 0.13305 -0.01851
K1 0.00029 -0.00135 0.00033
Zn1 0.00658 0.00599 0.00989
Zn2 0.00348 0.00456 0.00060
Zn3 -0.00761 0.01510 -0.00143
Zn4 0.00352 -0.00090 -0.00026
Zn5 0.00262 -0.00115 -0.01154
Zn6 -0.00068 0.00043 0.00160
Cs1 -0.00109 0.00053 -0.00009
Cs2 -0.00034 0.00031 0.00019
Au1 -0.00298 0.02139 0.00409
Au2 -0.00229 0.00021 0.00063
Au3 -0.09148 -0.28428 0.03063

Au3 moved by 0.00568 -0.01388 0.00001; energy -91862.330692
H1 0.00068 0.00136 0.00001
H2 -0.00050 -0.00128 -0.00097
H3 -0.00557 -0.00552 0.01070
H4 0.00079 -0.00078 0.00039
H5 0.00165 -0.00022 -0.00047
H6 -0.00030 0.00063 -0.00168
H7 -0.00010 -0.00046 0.00080
H8 0.00008 0.00068 0.00073
H9 0.00075 -0.00031 -0.00101
H10 0.00023 0.00022 -0.00017
H11 -0.00237 0.00361 -0.00113
H12 0.00031 -0.00043 -0.00042
N1 -0.00114 0.00090 -0.00005
N2 -0.00257 0.00283 -0.00066
N3 0.00293 0.00393 -0.00162
N4 0.00078 -0.00075 0.00131
N5 -0.00253 -0.00515 -0.00120
N6 0.00121 -0.00318 -0.00796
O1 -0.05221 -0.11406 0.01279
O2 0.00307 -0.00040 -0.00414
O3 0.00108 -0.00147 0.00188
O4 0.00063 0.00009 0.00057
O5 0.00246 -0.00011 0.00038
O6 -0.00082 0.00194 0.00202
O7 -0.00037 -0.00082 0.00149
O8 -0.00005 -0.00055 -0.00025
O9 -0.00081 0.00028 0.00047
O10 -0.00009 0.00103 0.00024
O11 0.00028 -0.00164 -0.00023
O12 0.00049 -0.00023 0.00036
O13 0.00254 0.00311 -0.00601
O14 -0.00024 0.00070 -0.00037
O15 0.00020 -0.00062 -0.00051
O16 0.00141 -0.00095 0.00041
O17 -0.00207 -0.00184 0.00023
O18 -0.00072 0.00186 0.00179
O19 0.00015 -0.00052 0.00368
O20 0.00046 -0.00150 0.00073
O21 0.00165 0.00063 0.00038
O22 -0.00009 -0.00001 -0.00014
O23 -0.00019 -0.00005 0.00043
O24 -0.00049 -0.00086 0.00434
O25 0.00012 0.00303 -0.00022
O26 0.00321 -0.00138 0.00107
O27 0.00232 0.00018 -0.00046
O28 -0.00019 -0.00088 0.00125
O29 0.00330 0.00781 -0.00054
O30 -0.04411 -0.12841 0.01470
K1 -0.00052 -0.00015 0.00081
Zn1 -0.00888 -0.00538 -0.00779
Zn2 -0.00308 -0.00389 -0.00093
Zn3 0.00675 -0.01508 0.00350
Zn4 -0.00183 0.00066 0.00000
Zn5 -0.00508 0.00001 0.01259
Zn6 -0.00140 0.00193 -0.00179
Cs1 -0.00047 0.00065 0.00084
Cs2 -0.00065 -0.00030 0.00003
Au1 0.00047 -0.01999 -0.00629
Au2 0.00647 -0.00236 -0.00218
Au3 0.09296 0.28347 -0.03175

Au3 moved by -0.00185 -0.00283 0.01461; energy -91862.331317
H1 0.00067 0.00129 0.00002
H2 -0.00046 -0.00151 -0.00073
H3 -0.01673 -0.02085 0.00277
H4 0.00055 -0.00062 0.00047
H5 0.00160 -0.00029 -0.00021
H6 -0.00053 0.00080 -0.00166
H7 -0.00030 -0.00016 0.00090
H8 0.00067 0.00057 0.00072
H9 0.00035 -0.00038 -0.00129
H10 0.00019 -0.00042 -0.00047
H11 -0.00149 0.00280 -0.00079
H12 0.00108 -0.00018 -0.00051
N1 -0.00076 0.00085 -0.00031
N2 0.00035 0.00158 0.00547
N3 0.00261 0.00256 -0.00095
N4 0.00028 -0.00062 0.00138
N5 -0.00083 -0.00232 -0.00182
N6 -0.00007 -0.00013 -0.00384
O1 -0.02989 -0.04200 0.04839
O2 -0.00152 -0.00186 0.00428
O3 0.00081 -0.00160 0.00159
O4 -0.00184 0.00347 -0.00128
O5 0.00175 -0.00008 0.00015
O6 -0.00258 0.00158 0.00270
O7 -0.00028 -0.00081 0.00139
O8 0.00015 0.00040 0.00018
O9 0.00008 -0.00031 0.00031
O10 0.00008 -0.00016 0.00031
O11 0.00018 -0.00153 -0.00020
O12 0.00088 0.00050 0.00171
O13 0.00119 0.00206 -0.00240
O14 0.00005 0.00007 -0.00091
O15 0.00007 -0.00069 -0.00041
O16 0.00140 -0.00056 -0.00108
O17 -0.00216 -0.00156 0.00007
O18 -0.00041 0.00173 0.00166
O19 0.00207 -0.00190 0.00550
O20 0.00063 -0.00014 0.00060
O21 0.00058 0.00027 0.00044
O22 0.00022 -0.00008 0.00002
O23 -0.00038 -0.00005 0.00073
O24 -0.00230 0.00102 0.00352
O25 0.00107 0.00046 0.00113
O26 0.00090 -0.00127 -0.00116
O27 0.00014 -0.00039 0.00069
O28 -0.00079 -0.00073 0.00115
O29 0.00449 0.00793 -0.00158
O30 -0.04013 -0.06971 0.03979
K1 -0.00003 -0.00049 0.00049
Zn1 -0.00403 -0.00069 -0.00523
Zn2 -0.00199 -0.00185 -0.00017
Zn3 0.00491 -0.00669 0.00179
Zn4 -0.00026 -0.00063 0.00026
Zn5 -0.00672 -0.00529 0.01167
Zn6 -0.00150 0.00196 -0.00080
Cs1 -0.00071 0.00059 0.00053
Cs2 -0.00056 -0.00009 0.00008
Au1 0.00497 -0.00228 -0.00460
Au2 -0.00022 0.00146 -0.00109
Au3 0.08447 0.13696 -0.10940

Au3 moved by 0.00185 0.00283 -0.01461; energy -91862.331347
H1 0.00063 0.00127 -0.00005
H2 -0.00140 -0.00144 -0.00104
H3 0.01366 0.01914 -0.00012
H4 0.00023 -0.00077 0.00051
H5 0.00141 -0.00022 0.00033
H6 -0.00046 0.00057 -0.00112
H7 -0.00057 0.00056 0.00063
H8 0.00049 0.00067 0.00041
H9 0.00050 -0.00036 -0.00156
H10 -0.00029 0.00034 -0.00073
H11 0.00043 -0.00148 0.00085
H12 0.00057 0.00045 -0.00003
N1 -0.00052 0.00061 -0.00057
N2 -0.00305 -0.00570 -0.00514
N3 0.00012 0.00396 -0.00457
N4 -0.00082 -0.00056 0.00166
N5 0.00181 0.00186 -0.00256
N6 0.00128 0.00073 -0.00340
O1 0.03207 0.04006 -0.04924
O2 0.00560 0.00123 -0.00482
O3 -0.00022 -0.00191 0.00000
O4 0.00050 0.00035 -0.00068
O5 -0.00058 -0.00112 -0.00042
O6 0.00147 -0.00007 0.00114
O7 -0.00006 -0.00075 0.00112
O8 0.00087 -0.00140 -0.00038
O9 -0.00050 -0.00122 0.00002
O10 0.00002 -0.00161 0.00038
O11 0.00014 -0.00135 -0.00004
O12 -0.00206 0.00217 -0.00057
O13 -0.00118 -0.00076 0.00009
O14 -0.00014 0.00051 -0.00161
O15 -0.00005 -0.00072 -0.00032
O16 0.00230 0.00105 0.00034
O17 -0.00008 -0.00099 0.00116
O18 0.00005 0.00162 0.00146
O19 -0.00166 0.00337 -0.00220
O20 0.00016 0.00164 -0.00275
O21 -0.00080 -0.00031 0.00046
O22 0.00095 -0.00005 0.00021
O23 -0.00053 -0.00004 0.00106
O24 -0.00004 -0.00118 0.00237
O25 -0.00070 -0.00102 0.00190
O26 -0.00210 0.00086 -0.00090
O27 -0.00146 -0.00150 0.00100
O28 -0.00045 -0.00073 0.00122
O29 -0.00277 -0.00550 0.00003
O30 0.04107 0.07142 -0.04153
K1 -0.00019 -0.00102 0.00064
Zn1 0.00172 0.00129 0.00727
Zn2 0.00240 0.00252 -0.00017
Zn3 -0.00566 0.00647 0.00037
Zn4 0.00193 0.00039 -0.00052
Zn5 0.00433 0.00423 -0.01072
Zn6 -0.00060 0.00039 0.00062
Cs1 -0.00086 0.00058 0.00022
Cs2 -0.00043 0.00010 0.00014
Au1 -0.00752 0.00420 0.00263
Au2 0.00399 -0.00352 -0.00020
Au3 -0.08296 -0.13730 0.10770
```

The force constants are Φ(iα, jβ) = −ΔF(jβ)/Δu(iα), with the forces at rest taken off. In the first cell the force on H1 changes by -0.09313 eV/Å along its shift, so its spring that way is 0.09313/0.015 = 6.209 eV/Å² from this one sense. The two senses are averaged, and symmetry supplies the other atoms.

An exact Φ is symmetric, and each row sums to zero over the atoms, since moving the whole crystal costs nothing. The raw one is asymmetric by 0.003 eV/Å² in root mean square and 0.051 at most, and its sums miss zero by up to 0.0052. Both faults were taken out. That repair, weighted by the masses and applied to a mode's eigenvector, measures the mode's noise, which is taken as no less than the root-mean-square asymmetry divided by the mode's mean mass, weighted by the squared displacements. For the lowest mode its size is 0.000488 eV/Å²/amu, which is worth 521.47 × √0.000488 = 11.5 cm⁻¹. A mode whose frequency is under its own noise can't be told from zero.

Each site's own block of Φ gives the springs that hold it when all other atoms stand still, and the frequencies at which it would rattle alone:

| Site | Atoms | Principal springs (eV/Å²) | Lone frequencies (cm⁻¹) |
| --- | --- | --- | --- |
| H1 | 1 | 3.26 6.16 31.53 | 937 1289 2917 |
| H2 | 1 | 2.36 4.09 42.95 | 798 1051 3404 |
| H3 | 1 | 2.83 4.55 37.15 | 873 1108 3166 |
| H4 | 1 | 2.15 3.14 44.62 | 762 921 3469 |
| H5 | 1 | 1.63 3.81 44.01 | 662 1013 3446 |
| H6 | 1 | 3.41 3.59 38.91 | 960 984 3240 |
| H7 | 1 | 1.43 2.59 48.76 | 622 836 3627 |
| H8 | 1 | 3.02 6.12 32.50 | 902 1285 2961 |
| H9 | 1 | 2.34 3.29 43.74 | 795 942 3435 |
| H10 | 1 | 1.97 2.53 46.27 | 728 827 3533 |
| H11 | 1 | 1.01 3.00 47.09 | 522 900 3564 |
| H12 | 1 | 2.19 3.94 41.66 | 769 1031 3352 |
| N1 | 1 | 27.04 69.85 79.01 | 724 1165 1238 |
| N2 | 1 | 25.76 65.13 82.63 | 707 1124 1267 |
| N3 | 1 | 25.66 65.15 81.87 | 706 1125 1261 |
| N4 | 1 | 26.99 69.44 74.64 | 724 1161 1204 |
| N5 | 1 | 27.47 67.56 77.59 | 730 1145 1227 |
| N6 | 1 | 26.46 69.12 76.37 | 717 1158 1218 |
| O1 | 1 | 9.66 22.28 48.00 | 405 615 903 |
| O2 | 1 | 7.76 17.49 50.15 | 363 545 923 |
| O3 | 1 | 4.33 18.75 51.41 | 271 564 935 |
| O4 | 1 | 6.28 18.29 52.94 | 327 558 949 |
| O5 | 1 | 7.71 16.15 52.45 | 362 524 944 |
| O6 | 1 | 11.34 14.89 48.57 | 439 503 909 |
| O7 | 1 | 6.08 12.29 51.02 | 321 457 931 |
| O8 | 1 | 3.74 12.98 59.29 | 252 470 1004 |
| O9 | 1 | 3.67 15.91 50.98 | 250 520 931 |
| O10 | 1 | 3.86 13.20 52.51 | 256 474 945 |
| O11 | 1 | 3.62 16.85 47.16 | 248 535 895 |
| O12 | 1 | 3.90 12.70 55.05 | 257 465 967 |
| O13 | 1 | 5.59 13.60 44.15 | 308 481 866 |
| O14 | 1 | 3.49 13.70 54.22 | 244 483 960 |
| O15 | 1 | 4.31 14.70 55.50 | 271 500 971 |
| O16 | 1 | 3.78 14.15 57.54 | 254 490 989 |
| O17 | 1 | 4.67 15.32 50.60 | 282 510 927 |
| O18 | 1 | 3.93 14.76 46.87 | 258 501 893 |
| O19 | 1 | 3.62 18.27 43.07 | 248 557 856 |
| O20 | 1 | 4.18 20.62 42.23 | 266 592 847 |
| O21 | 1 | 3.62 14.23 54.54 | 248 492 963 |
| O22 | 1 | 3.67 13.52 52.42 | 250 479 944 |
| O23 | 1 | 4.38 13.30 51.43 | 273 475 935 |
| O24 | 1 | 4.00 15.04 47.01 | 261 506 894 |
| O25 | 1 | 7.89 8.49 55.24 | 366 380 969 |
| O26 | 1 | 3.91 19.46 52.89 | 258 575 948 |
| O27 | 1 | 7.66 12.98 49.72 | 361 470 919 |
| O28 | 1 | 4.83 37.87 54.77 | 287 802 965 |
| O29 | 1 | 6.56 16.23 49.17 | 334 525 914 |
| O30 | 1 | 10.23 13.87 22.55 | 417 485 619 |
| K1 | 1 | 1.13 2.32 2.99 | 89 127 144 |
| Zn1 | 1 | 6.45 13.21 15.92 | 164 234 257 |
| Zn2 | 1 | 5.84 8.51 19.01 | 156 188 281 |
| Zn3 | 1 | 5.10 9.09 14.52 | 146 194 246 |
| Zn4 | 1 | 6.30 12.61 14.45 | 162 229 245 |
| Zn5 | 1 | 6.30 8.06 15.47 | 162 183 254 |
| Zn6 | 1 | 9.20 11.18 16.73 | 196 216 264 |
| Cs1 | 1 | 1.65 2.38 2.99 | 58 70 78 |
| Cs2 | 1 | 1.19 2.27 3.63 | 49 68 86 |
| Au1 | 1 | 5.62 6.23 28.11 | 88 93 197 |
| Au2 | 1 | 4.54 5.36 27.23 | 79 86 194 |
| Au3 | 1 | 5.24 6.11 32.39 | 85 92 211 |

### The modes

Dividing Φ by the square roots of the two masses gives the dynamical matrix, whose eigenvalues are the squared frequencies. Three are the crystal's rigid translations, which leaves 177 optical modes. The matrix was first split by the point group's representations, so that each mode has a label however close two frequencies lie. By symmetry the optical modes are 177A, allowed in both Raman and infrared spectra.

For the highest mode the eigenvalue is 51.3137 eV/Å²/amu, and 521.47 × √51.3137 = 3735.5 cm⁻¹. These are transverse frequencies, without the field of a long polar wave. The number of atoms that take part is the inverse of the sum of the squares of their shares of the kinetic energy.

| Mode | cm⁻¹ | THz | Symmetry | Allowed in | Atoms taking part | Kinetic energy and motion |
| --- | --- | --- | --- | --- | --- | --- |
| 1 | 30.6 | 0.92 | A | Raman and infrared | 7.9 | Cs 42%, O 22%, Au 21% |
| 2 | 32.1 | 0.96 | A | Raman and infrared | 5.2 | Cs 52%, O 19%, Au 17% |
| 3 | 39.5 | 1.18 | A | Raman and infrared | 11.4 | O 28%, Cs 26%, Zn 24% |
| 4 | 40.2 | 1.21 | A | Raman and infrared | 6.4 | Cs 48%, O 22% |
| 5 | 42.9 | 1.29 | A | Raman and infrared | 9.6 | Au 47%, O 21%, Cs 17% |
| 6 | 46.0 | 1.38 | A | Raman and infrared | 16.2 | Zn 26%, Au 26%, O 23% |
| 7 | 47.8 | 1.43 | A | Raman and infrared | 16.3 | O 36%, Au 24%, Cs 15% |
| 8 | 49.3 | 1.48 | A | Raman and infrared | 8.2 | Au 35%, Cs 28%, O 19% |
| 9 | 52.4 | 1.57 | A | Raman and infrared | 9.1 | Au 43%, Zn 22%, O 21% |
| 10 | 56.4 | 1.69 | A | Raman and infrared | 11.2 | O 34%, Cs 32% |
| 11 | 56.9 | 1.71 | A | Raman and infrared | 15.7 | O 29%, Cs 25%, Zn 22% |
| 12 | 58.1 | 1.74 | A | Raman and infrared | 16.3 | O 29%, Au 27%, Cs 18% |
| 13 | 59.5 | 1.78 | A | Raman and infrared | 16.6 | O 33%, Cs 24%, Au 18% |
| 14 | 60.2 | 1.80 | A | Raman and infrared | 5.8 | Au 44%, O 25%, Zn 21% |
| 15 | 62.7 | 1.88 | A | Raman and infrared | 18.3 | O 40%, Zn 20% |
| 16 | 67.9 | 2.04 | A | Raman and infrared | 12.1 | O 33%, Au 30%, Zn 16% |
| 17 | 69.1 | 2.07 | A | Raman and infrared | 14.3 | Zn 36%, O 32%, Au 21% |
| 18 | 73.0 | 2.19 | A | Raman and infrared | 16.5 | O 50%, Zn 17% |
| 19 | 75.5 | 2.26 | A | Raman and infrared | 12.8 | O 30%, Cs 25%, Zn 18% |
| 20 | 76.3 | 2.29 | A | Raman and infrared | 19.4 | Zn 35%, O 30%, Au 18% |
| 21 | 78.9 | 2.36 | A | Raman and infrared | 16.1 | Zn 30%, O 28%, Au 22% |
| 22 | 79.5 | 2.38 | A | Raman and infrared | 17.2 | O 46%, Zn 19%, Au 17% |
| 23 | 83.3 | 2.50 | A | Raman and infrared | 13.8 | Au 37%, Zn 28%, O 26% |
| 24 | 84.4 | 2.53 | A | Raman and infrared | 21.0 | O 39%, Au 21%, Zn 17% |
| 25 | 87.5 | 2.62 | A | Raman and infrared | 13.9 | O 61% |
| 26 | 90.2 | 2.70 | A | Raman and infrared | 20.4 | O 58% |
| 27 | 91.8 | 2.75 | A | Raman and infrared | 17.0 | O 55%, Zn 20% |
| 28 | 94.5 | 2.83 | A | Raman and infrared | 15.3 | O 63% |
| 29 | 96.2 | 2.88 | A | Raman and infrared | 16.2 | O 60%, Zn 22% |
| 30 | 99.6 | 2.99 | A | Raman and infrared | 23.1 | O 54% |
| 31 | 101.6 | 3.04 | A | Raman and infrared | 20.8 | O 54%, Zn 29% |
| 32 | 103.1 | 3.09 | A | Raman and infrared | 16.2 | O 45%, Zn 25%, Au 19% |
| 33 | 104.7 | 3.14 | A | Raman and infrared | 22.1 | O 59%, Zn 22% |
| 34 | 106.6 | 3.20 | A | Raman and infrared | 17.2 | O 51%, Zn 18% |
| 35 | 110.4 | 3.31 | A | Raman and infrared | 6.2 | O 58%, Zn 27% |
| 36 | 113.2 | 3.39 | A | Raman and infrared | 21.2 | O 59% |
| 37 | 113.8 | 3.41 | A | Raman and infrared | 20.9 | O 69% |
| 38 | 115.8 | 3.47 | A | Raman and infrared | 17.2 | O 52%, Zn 31% |
| 39 | 116.9 | 3.51 | A | Raman and infrared | 21.2 | O 56%, Zn 22% |
| 40 | 117.7 | 3.53 | A | Raman and infrared | 21.7 | O 46%, Zn 32% |
| 41 | 120.4 | 3.61 | A | Raman and infrared | 9.1 | O 82%; turns NO₃ groups |
| 42 | 121.5 | 3.64 | A | Raman and infrared | 5.8 | O 67%, Zn 16% |
| 43 | 123.6 | 3.71 | A | Raman and infrared | 19.3 | O 61%, Zn 24% |
| 44 | 123.8 | 3.71 | A | Raman and infrared | 12.1 | O 69%, Zn 22% |
| 45 | 128.7 | 3.86 | A | Raman and infrared | 18.6 | O 49%, Zn 32% |
| 46 | 131.2 | 3.93 | A | Raman and infrared | 7.4 | O 79% |
| 47 | 133.7 | 4.01 | A | Raman and infrared | 17.1 | O 50%, Zn 38% |
| 48 | 134.9 | 4.04 | A | Raman and infrared | 20.1 | O 54%, Zn 31% |
| 49 | 136.5 | 4.09 | A | Raman and infrared | 26.0 | O 58%, Zn 26% |
| 50 | 138.6 | 4.15 | A | Raman and infrared | 19.1 | O 50%, Zn 38% |
| 51 | 139.9 | 4.19 | A | Raman and infrared | 9.3 | O 83%; turns NO₃ groups |
| 52 | 142.9 | 4.28 | A | Raman and infrared | 22.9 | O 66%, Zn 21% |
| 53 | 146.5 | 4.39 | A | Raman and infrared | 18.8 | O 67%, Zn 15% |
| 54 | 148.9 | 4.46 | A | Raman and infrared | 14.0 | O 58%, Zn 18% |
| 55 | 150.6 | 4.51 | A | Raman and infrared | 18.8 | O 75% |
| 56 | 152.3 | 4.57 | A | Raman and infrared | 16.8 | O 65%, Zn 19% |
| 57 | 155.1 | 4.65 | A | Raman and infrared | 14.3 | O 47%, Zn 44% |
| 58 | 159.1 | 4.77 | A | Raman and infrared | 8.2 | O 52%, K 30% |
| 59 | 159.5 | 4.78 | A | Raman and infrared | 12.0 | O 64%, K 17% |
| 60 | 164.1 | 4.92 | A | Raman and infrared | 11.7 | O 61%, Zn 22% |
| 61 | 173.9 | 5.21 | A | Raman and infrared | 4.6 | O 77%, Zn 17%; turns NO₃ groups |
| 62 | 176.2 | 5.28 | A | Raman and infrared | 10.3 | O 66%, Zn 26% |
| 63 | 180.4 | 5.41 | A | Raman and infrared | 9.5 | O 81%; turns NO₃ groups |
| 64 | 182.3 | 5.46 | A | Raman and infrared | 12.7 | O 81% |
| 65 | 189.5 | 5.68 | A | Raman and infrared | 18.7 | O 58%, Zn 34% |
| 66 | 192.5 | 5.77 | A | Raman and infrared | 11.9 | O 76%, Zn 18% |
| 67 | 199.7 | 5.99 | A | Raman and infrared | 10.9 | O 73%, Zn 17% |
| 68 | 201.5 | 6.04 | A | Raman and infrared | 5.2 | O 87% |
| 69 | 209.6 | 6.28 | A | Raman and infrared | 5.2 | O 78%; shifts OH groups |
| 70 | 211.6 | 6.34 | A | Raman and infrared | 9.2 | O 78% |
| 71 | 220.4 | 6.61 | A | Raman and infrared | 5.4 | O 61%, Zn 26% |
| 72 | 230.9 | 6.92 | A | Raman and infrared | 11.7 | O 52%, Zn 39% |
| 73 | 247.5 | 7.42 | A | Raman and infrared | 6.6 | O 86% |
| 74 | 273.3 | 8.19 | A | Raman and infrared | 2.7 | O 85%; shifts OH groups |
| 75 | 277.7 | 8.32 | A | Raman and infrared | 5.7 | O 71%, Zn 20%; stretches Zn–O |
| 76 | 290.3 | 8.70 | A | Raman and infrared | 4.5 | O 86%; shifts OH groups, stretching Zn–O |
| 77 | 297.6 | 8.92 | A | Raman and infrared | 6.4 | O 88%; shifts OH groups |
| 78 | 301.7 | 9.05 | A | Raman and infrared | 6.3 | O 87%; shifts OH groups, stretching Zn–O |
| 79 | 311.4 | 9.33 | A | Raman and infrared | 7.8 | O 76%, Zn 16% |
| 80 | 322.4 | 9.67 | A | Raman and infrared | 6.7 | O 83%; shifts OH groups |
| 81 | 335.0 | 10.04 | A | Raman and infrared | 5.5 | O 82%; shifts OH groups, stretching Zn–O |
| 82 | 364.2 | 10.92 | A | Raman and infrared | 2.2 | O 82%; shifts OH groups, stretching Zn–O |
| 83 | 374.1 | 11.22 | A | Raman and infrared | 3.7 | O 87%; shifts OH groups, stretching Zn–O |
| 84 | 383.1 | 11.49 | A | Raman and infrared | 5.3 | O 83%; shifts OH groups, stretching Zn–O |
| 85 | 397.7 | 11.92 | A | Raman and infrared | 5.2 | O 81%; shifts OH groups, stretching Zn–O |
| 86 | 400.7 | 12.01 | A | Raman and infrared | 9.2 | O 79%; shifts OH groups, stretching Zn–O |
| 87 | 406.8 | 12.19 | A | Raman and infrared | 9.6 | O 77%, Zn 17%; shifts OH groups, stretching Zn–O |
| 88 | 421.3 | 12.63 | A | Raman and infrared | 5.9 | O 83%; shifts OH groups, stretching Zn–O |
| 89 | 424.4 | 12.72 | A | Raman and infrared | 5.7 | O 88%; shifts OH groups, stretching Zn–O |
| 90 | 433.0 | 12.98 | A | Raman and infrared | 10.5 | O 77%, Zn 20%; shifts OH groups, stretching Zn–O |
| 91 | 437.9 | 13.13 | A | Raman and infrared | 4.6 | O 83%; shifts OH groups, stretching Zn–O |
| 92 | 441.4 | 13.23 | A | Raman and infrared | 6.5 | O 75%, Zn 20%; shifts OH groups, stretching Zn–O |
| 93 | 458.1 | 13.73 | A | Raman and infrared | 2.4 | O 82%; shifts H₂O groups, stretching Zn–O |
| 94 | 462.4 | 13.86 | A | Raman and infrared | 4.5 | O 86%; shifts OH groups, stretching Zn–O |
| 95 | 475.6 | 14.26 | A | Raman and infrared | 3.7 | O 90%; shifts OH groups, stretching Au–O |
| 96 | 494.3 | 14.82 | A | Raman and infrared | 4.7 | O 83%; shifts OH groups, stretching Zn–O |
| 97 | 508.6 | 15.25 | A | Raman and infrared | 5.5 | O 82%; shifts OH groups, stretching Zn–O and Au–O |
| 98 | 513.3 | 15.39 | A | Raman and infrared | 9.0 | O 74%, H 17%; shifts OH groups, stretching Zn–O and Au–O |
| 99 | 521.4 | 15.63 | A | Raman and infrared | 4.8 | O 87%; shifts OH groups, stretching Zn–O and Au–O |
| 100 | 527.0 | 15.80 | A | Raman and infrared | 6.8 | O 79%; shifts OH groups, stretching Zn–O and Au–O |
| 101 | 535.3 | 16.05 | A | Raman and infrared | 8.8 | O 69%, H 24%; shifts OH groups, stretching Zn–O and Au–O |
| 102 | 541.7 | 16.24 | A | Raman and infrared | 6.8 | O 60%, H 33%; shifts OH groups, stretching Au–O |
| 103 | 558.5 | 16.74 | A | Raman and infrared | 2.7 | O 75%; shifts OH groups, stretching Zn–O |
| 104 | 572.1 | 17.15 | A | Raman and infrared | 2.2 | O 78%; shifts OH groups, stretching Zn–O |
| 105 | 590.8 | 17.71 | A | Raman and infrared | 1.4 | O 87%; shifts OH groups, stretching Au–O |
| 106 | 641.9 | 19.24 | A | Raman and infrared | 1.3 | O 93%; stretches Au–O |
| 107 | 644.4 | 19.32 | A | Raman and infrared | 1.4 | H 89%; turns OH groups |
| 108 | 671.1 | 20.12 | A | Raman and infrared | 1.5 | H 90%; turns OH groups |
| 109 | 706.1 | 21.17 | A | Raman and infrared | 4.0 | O 86%; bends NO₃ groups |
| 110 | 707.7 | 21.22 | A | Raman and infrared | 6.2 | O 77%, H 17%; bends NO₃ groups |
| 111 | 712.2 | 21.35 | A | Raman and infrared | 4.3 | O 88%; bends NO₃ groups |
| 112 | 713.5 | 21.39 | A | Raman and infrared | 16.2 | O 71%, H 24%; bends NO₃ groups |
| 113 | 714.5 | 21.42 | A | Raman and infrared | 9.3 | O 72%, H 23%; bends NO₃ groups |
| 114 | 718.1 | 21.53 | A | Raman and infrared | 3.4 | O 94%; bends NO₃ groups |
| 115 | 722.0 | 21.65 | A | Raman and infrared | 3.3 | O 94%; bends NO₃ groups |
| 116 | 725.1 | 21.74 | A | Raman and infrared | 3.2 | O 94%; bends NO₃ groups |
| 117 | 734.5 | 22.02 | A | Raman and infrared | 5.4 | O 69%, H 26%; bends NO₃ groups |
| 118 | 739.8 | 22.18 | A | Raman and infrared | 8.4 | O 71%, H 24%; bends NO₃ groups |
| 119 | 746.9 | 22.39 | A | Raman and infrared | 9.6 | O 60%, H 36%; bends NO₃ groups |
| 120 | 749.3 | 22.46 | A | Raman and infrared | 7.4 | H 52%, O 45% |
| 121 | 753.8 | 22.60 | A | Raman and infrared | 3.5 | H 61%, O 37%; turns OH groups |
| 122 | 758.4 | 22.74 | A | Raman and infrared | 4.7 | O 74%, H 21%; bends NO₃ groups |
| 123 | 765.8 | 22.96 | A | Raman and infrared | 2.9 | O 93%; bends NO₃ groups |
| 124 | 798.4 | 23.93 | A | Raman and infrared | 4.7 | N 57%, H 24%, O 19%; bends NO₃ groups |
| 125 | 798.7 | 23.94 | A | Raman and infrared | 4.6 | N 64%, O 21%; bends NO₃ groups |
| 126 | 803.6 | 24.09 | A | Raman and infrared | 5.8 | H 51%, N 34% |
| 127 | 807.9 | 24.22 | A | Raman and infrared | 2.2 | N 68%, O 21%; bends NO₃ groups |
| 128 | 811.7 | 24.33 | A | Raman and infrared | 5.5 | H 80%; turns OH groups |
| 129 | 814.5 | 24.42 | A | Raman and infrared | 2.5 | N 65%, O 20%; bends NO₃ groups |
| 130 | 818.3 | 24.53 | A | Raman and infrared | 2.1 | N 72%, O 22%; bends NO₃ groups |
| 131 | 822.6 | 24.66 | A | Raman and infrared | 2.2 | N 67%, O 21%; bends NO₃ groups |
| 132 | 846.9 | 25.39 | A | Raman and infrared | 1.6 | H 82%; turns OH groups |
| 133 | 859.6 | 25.77 | A | Raman and infrared | 1.5 | H 85%; turns OH groups |
| 134 | 865.3 | 25.94 | A | Raman and infrared | 3.6 | H 87%; turns H₂O groups |
| 135 | 899.3 | 26.96 | A | Raman and infrared | 2.6 | H 88%; turns OH groups |
| 136 | 923.2 | 27.68 | A | Raman and infrared | 3.6 | H 94% |
| 137 | 939.3 | 28.16 | A | Raman and infrared | 2.2 | H 91%; turns OH groups |
| 138 | 948.2 | 28.43 | A | Raman and infrared | 1.8 | H 89%; turns OH groups |
| 139 | 966.6 | 28.98 | A | Raman and infrared | 3.9 | H 92%; turns OH groups |
| 140 | 987.7 | 29.61 | A | Raman and infrared | 1.3 | H 91%; turns OH groups |
| 141 | 1020.4 | 30.59 | A | Raman and infrared | 2.7 | H 91%; turns OH groups |
| 142 | 1035.8 | 31.05 | A | Raman and infrared | 3.7 | H 95%; turns H₂O groups |
| 143 | 1040.1 | 31.18 | A | Raman and infrared | 2.5 | H 93%; turns OH groups |
| 144 | 1053.6 | 31.59 | A | Raman and infrared | 4.3 | O 93%; stretches N–O |
| 145 | 1055.6 | 31.65 | A | Raman and infrared | 4.4 | O 92%; stretches N–O |
| 146 | 1061.3 | 31.82 | A | Raman and infrared | 4.2 | O 82%, H 16%; stretches N–O symmetrically |
| 147 | 1068.8 | 32.04 | A | Raman and infrared | 4.1 | H 71%, O 28%; turns OH groups |
| 148 | 1070.4 | 32.09 | A | Raman and infrared | 5.0 | H 64%, O 35%; turns OH groups |
| 149 | 1074.2 | 32.20 | A | Raman and infrared | 3.8 | O 91%; stretches N–O symmetrically |
| 150 | 1076.1 | 32.26 | A | Raman and infrared | 6.8 | O 80%, H 19%; stretches N–O symmetrically |
| 151 | 1076.9 | 32.28 | A | Raman and infrared | 5.2 | O 89%; stretches N–O symmetrically |
| 152 | 1136.1 | 34.06 | A | Raman and infrared | 1.2 | H 92%; turns OH groups |
| 153 | 1317.4 | 39.49 | A | Raman and infrared | 6.0 | N 67%, O 33%; stretches N–O out of phase |
| 154 | 1319.4 | 39.56 | A | Raman and infrared | 4.2 | N 68%, O 31%; stretches N–O out of phase |
| 155 | 1344.2 | 40.30 | A | Raman and infrared | 6.2 | N 68%, O 31%; stretches N–O out of phase |
| 156 | 1352.1 | 40.53 | A | Raman and infrared | 5.7 | N 69%, O 29%; stretches N–O out of phase |
| 157 | 1355.6 | 40.64 | A | Raman and infrared | 2.9 | N 70%, O 28%; stretches N–O out of phase |
| 158 | 1357.5 | 40.70 | A | Raman and infrared | 2.8 | N 70%, O 29%; stretches N–O out of phase |
| 159 | 1411.8 | 42.32 | A | Raman and infrared | 2.2 | N 70%, O 28%; stretches N–O out of phase |
| 160 | 1430.4 | 42.88 | A | Raman and infrared | 3.2 | N 70%, O 29%; stretches N–O out of phase |
| 161 | 1443.1 | 43.26 | A | Raman and infrared | 4.2 | N 70%, O 29%; stretches N–O out of phase |
| 162 | 1458.7 | 43.73 | A | Raman and infrared | 4.6 | N 70%, O 29%; stretches N–O out of phase |
| 163 | 1491.8 | 44.72 | A | Raman and infrared | 2.0 | N 68%, O 31%; stretches N–O out of phase |
| 164 | 1496.1 | 44.85 | A | Raman and infrared | 2.1 | N 70%, O 30%; stretches N–O out of phase |
| 165 | 1638.2 | 49.11 | A | Raman and infrared | 2.3 | H 92%; bends H₂O groups |
| 166 | 3016.2 | 90.42 | A | Raman and infrared | 1.4 | H 92%; stretches O–H |
| 167 | 3063.4 | 91.84 | A | Raman and infrared | 1.3 | H 95%; stretches O–H |
| 168 | 3268.8 | 98.00 | A | Raman and infrared | 1.2 | H 94%; stretches O–H |
| 169 | 3342.0 | 100.19 | A | Raman and infrared | 1.2 | H 94%; stretches O–H |
| 170 | 3453.4 | 103.53 | A | Raman and infrared | 1.2 | H 94%; stretches O–H |
| 171 | 3507.7 | 105.16 | A | Raman and infrared | 1.4 | H 94%; stretches O–H |
| 172 | 3540.6 | 106.14 | A | Raman and infrared | 1.2 | H 94%; stretches O–H |
| 173 | 3557.9 | 106.66 | A | Raman and infrared | 1.5 | H 94%; stretches O–H |
| 174 | 3577.7 | 107.26 | A | Raman and infrared | 1.2 | H 94%; stretches O–H |
| 175 | 3643.7 | 109.23 | A | Raman and infrared | 1.2 | H 94%; stretches O–H |
| 176 | 3672.3 | 110.09 | A | Raman and infrared | 1.1 | H 94%; stretches O–H |
| 177 | 3735.5 | 111.99 | A | Raman and infrared | 1.1 | H 94%; stretches O–H |

The eigenvectors of the lowest and highest modes follow, weighted by mass and of unit length, with one partner of any degenerate set:

| Atom | 31 cm⁻¹ (A) | 32 cm⁻¹ (A) | 40 cm⁻¹ (A) | 3672 cm⁻¹ (A) | 3735 cm⁻¹ (A) |
| --- | --- | --- | --- | --- | --- |
| H1 | 0.004 0.015 0.019 | 0.004 0.004 0.006 | -0.003 -0.005 -0.005 | 0.000 0.003 -0.003 | 0.000 -0.001 0.001 |
| H2 | 0.001 -0.008 -0.011 | -0.002 -0.002 -0.002 | -0.019 -0.004 -0.009 | 0.000 0.000 0.000 | 0.001 0.001 0.001 |
| H3 | 0.008 -0.012 0.000 | -0.008 0.004 0.007 | 0.007 0.008 0.003 | 0.002 0.006 -0.021 | 0.001 0.002 -0.007 |
| H4 | -0.001 -0.013 -0.011 | -0.008 0.000 0.001 | 0.004 0.012 -0.006 | -0.002 0.000 0.003 | 0.004 0.000 -0.008 |
| H5 | 0.000 -0.005 0.001 | 0.000 -0.005 0.012 | -0.005 -0.016 -0.013 | 0.006 0.000 -0.002 | -0.002 0.000 0.001 |
| H6 | -0.001 -0.016 -0.006 | -0.013 0.008 -0.001 | -0.003 -0.007 0.011 | 0.000 0.000 0.001 | 0.000 0.000 0.003 |
| H7 | -0.006 -0.002 0.006 | -0.018 0.003 -0.003 | 0.031 0.003 -0.032 | -0.004 -0.008 -0.006 | -0.391 -0.743 -0.486 |
| H8 | 0.003 0.002 0.010 | 0.001 0.001 0.002 | -0.012 -0.004 -0.010 | -0.004 0.000 0.001 | -0.001 0.000 0.001 |
| H9 | -0.001 -0.012 0.006 | -0.009 0.001 -0.001 | -0.015 -0.012 -0.013 | 0.001 0.001 -0.004 | -0.002 0.000 0.005 |
| H10 | 0.005 -0.015 -0.006 | -0.003 0.004 -0.005 | -0.014 -0.010 0.002 | 0.001 -0.001 0.001 | 0.002 -0.002 0.004 |
| H11 | 0.003 -0.007 0.019 | -0.017 0.001 0.002 | 0.001 -0.021 -0.014 | 0.548 -0.410 0.688 | -0.006 0.004 -0.007 |
| H12 | -0.003 -0.004 -0.007 | -0.009 -0.006 0.008 | 0.001 0.006 -0.009 | 0.004 -0.002 -0.001 | 0.003 -0.001 -0.001 |
| N1 | -0.040 0.062 0.045 | 0.111 0.025 0.007 | 0.006 -0.024 -0.005 | 0.000 0.000 0.000 | 0.000 0.000 0.000 |
| N2 | -0.084 0.092 0.069 | 0.039 -0.043 0.031 | 0.065 0.047 -0.027 | 0.000 0.000 0.000 | 0.000 0.000 -0.001 |
| N3 | -0.009 -0.014 0.011 | 0.012 -0.029 -0.019 | -0.057 -0.029 -0.012 | 0.000 0.000 -0.001 | 0.000 0.000 0.000 |
| N4 | 0.025 -0.007 -0.031 | 0.081 -0.014 -0.006 | -0.053 -0.022 0.007 | 0.000 0.000 0.000 | 0.000 0.000 0.000 |
| N5 | -0.054 0.079 -0.009 | 0.049 0.007 0.019 | 0.111 0.028 0.014 | 0.000 0.001 0.000 | -0.001 0.003 -0.001 |
| N6 | -0.046 0.035 -0.021 | 0.026 -0.029 0.009 | 0.065 0.093 0.075 | 0.000 0.000 0.000 | 0.002 0.000 -0.002 |
| O1 | 0.051 -0.064 0.001 | -0.079 0.005 0.018 | 0.015 0.024 0.006 | 0.002 -0.002 0.002 | 0.000 0.000 0.002 |
| O2 | -0.005 -0.038 -0.025 | -0.024 0.003 -0.001 | -0.069 -0.012 -0.045 | 0.000 0.000 0.000 | 0.000 0.000 0.000 |
| O3 | 0.007 -0.011 0.025 | -0.002 0.003 0.030 | -0.030 -0.081 -0.063 | -0.002 0.001 0.000 | 0.001 0.000 0.000 |
| O4 | -0.005 -0.055 -0.047 | -0.046 0.004 -0.002 | -0.010 0.014 -0.034 | 0.001 0.000 -0.001 | -0.001 0.000 0.002 |
| O5 | -0.029 -0.010 0.035 | -0.045 -0.006 -0.004 | 0.061 -0.002 -0.055 | 0.001 0.001 0.001 | 0.095 0.184 0.122 |
| O6 | 0.000 -0.078 -0.025 | -0.060 0.023 -0.002 | -0.037 -0.040 0.042 | 0.000 -0.001 -0.001 | 0.000 0.000 -0.001 |
| O7 | 0.044 -0.013 -0.026 | 0.152 -0.035 -0.009 | -0.080 -0.011 0.043 | 0.000 0.000 0.000 | 0.000 0.000 0.000 |
| O8 | -0.042 0.005 0.018 | 0.032 -0.069 -0.008 | -0.030 -0.050 -0.019 | 0.000 0.000 0.000 | 0.000 0.000 0.000 |
| O9 | -0.054 0.046 -0.055 | 0.066 -0.049 0.014 | 0.066 0.109 0.032 | 0.000 0.000 0.000 | 0.000 0.000 0.000 |
| O10 | -0.073 0.085 0.034 | 0.012 -0.004 0.070 | 0.131 0.030 -0.030 | 0.000 0.000 0.000 | 0.001 -0.002 0.000 |
| O11 | -0.044 0.063 0.058 | 0.080 0.005 0.027 | 0.074 0.002 0.013 | 0.000 0.000 0.000 | 0.000 0.000 0.000 |
| O12 | -0.104 0.050 0.116 | 0.012 -0.050 -0.003 | 0.103 0.072 -0.008 | 0.000 0.000 0.000 | 0.000 0.000 0.000 |
| O13 | -0.043 0.070 -0.020 | 0.096 -0.016 0.046 | 0.108 0.044 0.026 | 0.000 0.000 0.001 | 0.000 -0.001 0.000 |
| O14 | -0.081 0.082 -0.014 | 0.051 -0.040 0.016 | 0.123 0.111 0.121 | 0.000 0.000 0.000 | -0.001 0.000 0.001 |
| O15 | -0.048 0.057 0.031 | 0.137 0.000 -0.022 | 0.005 -0.002 0.029 | 0.000 0.000 0.000 | 0.000 0.000 0.000 |
| O16 | -0.113 0.157 0.078 | 0.114 -0.026 0.094 | 0.033 0.027 -0.066 | 0.000 0.000 0.000 | 0.000 0.000 0.000 |
| O17 | -0.011 -0.021 -0.008 | 0.006 -0.023 -0.026 | -0.089 0.017 -0.002 | 0.000 0.000 0.000 | 0.000 0.000 0.000 |
| O18 | 0.012 -0.020 -0.031 | 0.042 -0.057 0.017 | -0.046 -0.010 -0.034 | 0.000 0.000 0.000 | 0.000 0.000 0.000 |
| O19 | 0.026 -0.029 0.027 | -0.001 0.000 -0.023 | -0.065 -0.062 -0.015 | -0.001 0.000 0.001 | 0.000 0.000 0.000 |
| O20 | -0.045 0.085 0.024 | -0.003 -0.057 0.004 | 0.070 0.057 -0.010 | 0.000 0.000 0.000 | 0.000 0.000 0.000 |
| O21 | -0.061 0.099 -0.045 | 0.047 0.041 -0.056 | 0.121 0.022 0.043 | 0.000 0.000 0.000 | 0.001 -0.001 0.000 |
| O22 | 0.020 0.007 -0.040 | 0.070 0.043 -0.026 | -0.051 -0.050 0.014 | 0.000 0.000 0.000 | 0.000 0.000 0.000 |
| O23 | -0.032 0.082 0.053 | 0.135 0.079 0.016 | -0.059 -0.082 -0.055 | 0.000 0.000 0.000 | 0.000 0.000 0.000 |
| O24 | -0.013 -0.014 0.001 | -0.031 -0.004 -0.006 | 0.017 0.072 0.091 | 0.000 0.000 0.000 | 0.000 0.000 0.001 |
| O25 | 0.007 -0.051 -0.014 | -0.037 0.009 -0.010 | -0.050 -0.032 0.010 | 0.000 0.000 0.000 | -0.001 0.001 -0.001 |
| O26 | 0.009 -0.038 0.071 | -0.042 0.012 -0.008 | -0.019 -0.102 -0.049 | -0.137 0.105 -0.169 | 0.002 -0.002 0.001 |
| O27 | -0.005 -0.050 0.024 | -0.049 0.001 -0.007 | -0.037 -0.049 -0.041 | 0.000 -0.001 0.001 | 0.000 0.000 -0.002 |
| O28 | 0.033 0.058 0.075 | 0.002 0.004 0.009 | -0.052 -0.039 -0.043 | 0.001 -0.001 0.001 | 0.000 0.000 0.000 |
| O29 | -0.003 -0.011 -0.005 | -0.046 -0.035 0.013 | 0.016 0.037 -0.025 | -0.001 0.000 0.000 | -0.001 0.001 0.000 |
| O30 | 0.007 -0.040 0.009 | -0.071 -0.008 -0.028 | 0.017 0.025 0.042 | 0.000 0.000 0.000 | -0.001 0.000 0.000 |
| K1 | -0.064 0.102 0.107 | 0.083 -0.003 -0.062 | 0.220 0.127 0.086 | 0.000 0.000 0.000 | 0.000 0.000 0.000 |
| Zn1 | -0.052 0.005 0.036 | -0.119 -0.110 -0.061 | 0.147 0.104 -0.002 | 0.000 0.000 0.000 | 0.001 0.000 0.000 |
| Zn2 | -0.001 -0.087 -0.014 | -0.105 -0.006 0.023 | -0.060 -0.100 -0.073 | 0.000 0.000 0.000 | 0.000 0.000 0.000 |
| Zn3 | -0.017 -0.121 -0.051 | -0.109 0.023 -0.031 | -0.063 -0.028 0.106 | 0.000 0.000 0.000 | 0.000 0.000 0.000 |
| Zn4 | -0.039 -0.080 0.077 | -0.100 0.021 -0.016 | -0.062 -0.213 -0.182 | 0.000 0.001 0.000 | 0.000 0.000 0.000 |
| Zn5 | -0.002 -0.098 0.008 | -0.096 0.005 -0.040 | -0.143 -0.059 0.030 | 0.000 0.000 0.000 | 0.000 0.000 0.000 |
| Zn6 | 0.046 -0.029 0.146 | 0.007 0.013 0.027 | -0.096 -0.186 -0.129 | 0.000 0.000 -0.001 | 0.000 0.000 0.000 |
| Cs1 | -0.011 0.313 -0.150 | 0.285 -0.164 0.091 | 0.293 0.323 0.235 | 0.000 0.000 0.000 | 0.000 0.000 0.000 |
| Cs2 | 0.138 0.531 -0.001 | 0.593 0.212 -0.073 | -0.082 -0.065 -0.082 | 0.000 0.000 0.000 | 0.000 0.000 0.000 |
| Au1 | 0.059 -0.275 -0.029 | -0.232 0.048 0.044 | -0.101 -0.062 0.058 | 0.000 0.000 0.000 | 0.000 0.000 0.000 |
| Au2 | -0.009 -0.201 -0.159 | -0.167 0.030 0.022 | -0.171 -0.048 -0.172 | 0.000 0.000 0.000 | 0.000 0.000 0.000 |
| Au3 | 0.136 -0.202 0.037 | -0.284 0.006 -0.047 | 0.059 0.086 0.111 | 0.000 -0.001 0.000 | 0.000 0.000 0.000 |

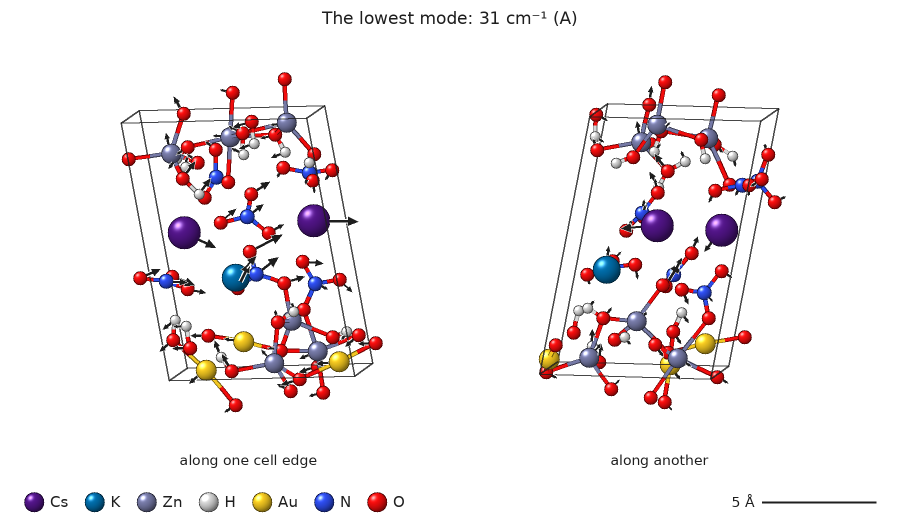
The lowest mode of ordering F1-1 (P1), at 31 cm⁻¹ (A). Its kinetic energy and motion: Cs 42%, O 22%, Au 21%. The arrows give the atoms' displacements, much enlarged and seen along two edges of the cell. Those under 15% of the largest are left out.

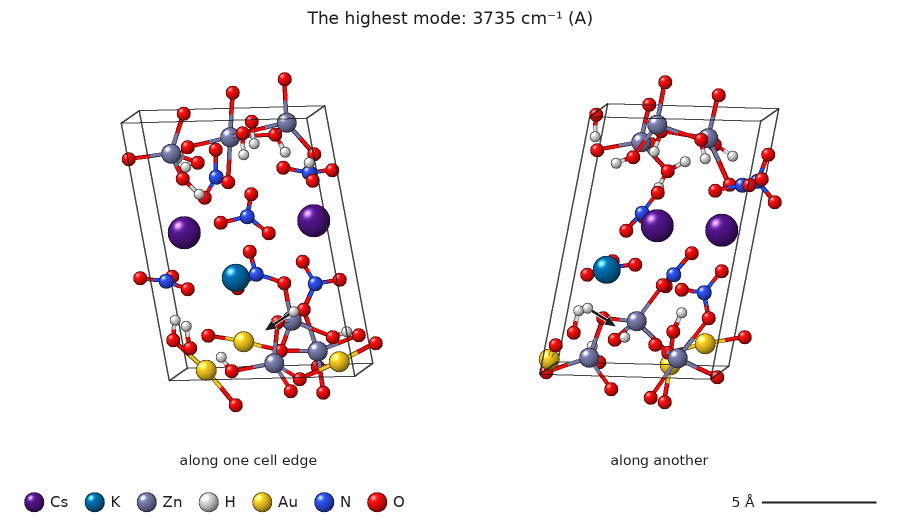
The highest mode of ordering F1-1 (P1), at 3735 cm⁻¹ (A). Its kinetic energy and motion: H 94%; stretches O–H. The arrows give the atoms' displacements, much enlarged and seen along two edges of the cell. Those under 15% of the largest are left out.

### Convergence and error bars

To test the settings, a mode was frozen in, by 0.03 Å for the atom that moves most, in both senses. The table has its normal coordinate Q in Å √amu, and the returned forces projected on it, in eV/(Å √amu). The frequency is 521.47 times the root of (F₋ − F₊)/2Q.

| Mode | k-mesh | Cutoff (eV) | Q | F₊ | F₋ | cm⁻¹ |
| --- | --- | --- | --- | --- | --- | --- |
| 49 cm⁻¹ (A) | 3×3×2 | 500 | 0.70153 | -0.006285 | 0.006318 | 49.42 |
| 49 cm⁻¹ (A) | 5×5×3 | 500 | 0.70153 | -0.006285 | 0.006318 | 49.42 |
| 49 cm⁻¹ (A) | 3×3×2 | 650 | 0.70153 | -0.006330 | 0.006297 | 49.47 |
| 3735 cm⁻¹ (A) | 3×3×2 | 500 | 0.03103 | -1.780058 | 1.428660 | 3749.51 |
| 3735 cm⁻¹ (A) | 5×5×3 | 500 | 0.03103 | -1.780080 | 1.428637 | 3749.51 |
| 3735 cm⁻¹ (A) | 3×3×2 | 650 | 0.03103 | -1.766878 | 1.433667 | 3744.73 |

So the mode at 49 cm⁻¹ (A) moves by 0.00 for the finer mesh, 0.05 for the higher cutoff, 0.09 for freezing the mode in place of single atoms and 1.27 for the noise in the force constants, which add in quadrature to ±1.3 cm⁻¹.

So the mode at 3735 cm⁻¹ (A) moves by 0.00 for the finer mesh, 4.78 for the higher cutoff, 14.03 for freezing the mode in place of single atoms and 0.31 for the noise in the force constants, which add in quadrature to ±14.9 cm⁻¹.

A frozen mode moves its atoms further than the force constants' step does, so in a stiff bond the change from freezing it is largely that longer step's anharmonicity, and overstates the error.

The error bars are numerical, and rounded up. They leave out the functional's own error, which is usually the larger, and all effects of temperature.

### Against the learned potential

The search for structures calculated the same modes in its learned interatomic potential, which is neither PET-MAD nor PET-OMat, and returned the frequencies in the last column.

| Place | DFT (cm⁻¹) | Potential (cm⁻¹) |
| --- | --- | --- |
| 1 | 31 | 28 |
| 2 | 32 | 30 |
| 3 | 40 | 34 |
| 4 | 40 | 39 |
| 5 | 43 | 41 |
| 6 | 46 | 45 |
| 7 | 48 | 46 |
| 8 | 49 | 48 |
| 9 | 52 | 52 |
| 10 | 56 | 54 |
| 11 | 57 | 56 |
| 12 | 58 | 58 |
| 13 | 59 | 59 |
| 14 | 60 | 60 |
| 15 | 63 | 61 |
| 16 | 68 | 65 |
| 17 | 69 | 70 |
| 18 | 73 | 70 |
| 19 | 76 | 73 |
| 20 | 76 | 76 |
| 21 | 79 | 77 |
| 22 | 80 | 78 |
| 23 | 83 | 80 |
| 24 | 84 | 82 |
| 25 | 87 | 86 |
| 26 | 90 | 88 |
| 27 | 92 | 90 |
| 28 | 95 | 92 |
| 29 | 96 | 94 |
| 30 | 100 | 96 |
| 31 | 102 | 98 |
| 32 | 103 | 100 |
| 33 | 105 | 100 |
| 34 | 107 | 103 |
| 35 | 110 | 107 |
| 36 | 113 | 110 |
| 37 | 114 | 110 |
| 38 | 116 | 113 |
| 39 | 117 | 115 |
| 40 | 118 | 116 |
| 41 | 120 | 117 |
| 42 | 121 | 120 |
| 43 | 124 | 122 |
| 44 | 124 | 124 |
| 45 | 129 | 129 |
| 46 | 131 | 130 |
| 47 | 134 | 132 |
| 48 | 135 | 134 |
| 49 | 136 | 135 |
| 50 | 139 | 137 |
| 51 | 140 | 141 |
| 52 | 143 | 142 |
| 53 | 146 | 145 |
| 54 | 149 | 145 |
| 55 | 151 | 149 |
| 56 | 152 | 151 |
| 57 | 155 | 156 |
| 58 | 159 | 158 |
| 59 | 160 | 159 |
| 60 | 164 | 166 |
| 61 | 174 | 171 |
| 62 | 176 | 176 |
| 63 | 180 | 179 |
| 64 | 182 | 181 |
| 65 | 190 | 189 |
| 66 | 193 | 192 |
| 67 | 200 | 197 |
| 68 | 201 | 201 |
| 69 | 210 | 206 |
| 70 | 212 | 212 |
| 71 | 220 | 223 |
| 72 | 231 | 232 |
| 73 | 247 | 250 |
| 74 | 273 | 272 |
| 75 | 278 | 283 |
| 76 | 290 | 292 |
| 77 | 298 | 301 |
| 78 | 302 | 309 |
| 79 | 311 | 314 |
| 80 | 322 | 327 |
| 81 | 335 | 346 |
| 82 | 364 | 375 |
| 83 | 374 | 383 |
| 84 | 383 | 391 |
| 85 | 398 | 398 |
| 86 | 401 | 407 |
| 87 | 407 | 413 |
| 88 | 421 | 428 |
| 89 | 424 | 434 |
| 90 | 433 | 439 |
| 91 | 438 | 442 |
| 92 | 441 | 448 |
| 93 | 458 | 457 |
| 94 | 462 | 472 |
| 95 | 476 | 487 |
| 96 | 494 | 502 |
| 97 | 509 | 517 |
| 98 | 513 | 527 |
| 99 | 521 | 540 |
| 100 | 527 | 545 |
| 101 | 535 | 552 |
| 102 | 542 | 561 |
| 103 | 558 | 571 |
| 104 | 572 | 589 |
| 105 | 591 | 610 |
| 106 | 642 | 639 |
| 107 | 644 | 654 |
| 108 | 671 | 660 |
| 109 | 706 | 709 |
| 110 | 708 | 709 |
| 111 | 712 | 714 |
| 112 | 713 | 717 |
| 113 | 715 | 717 |
| 114 | 718 | 724 |
| 115 | 722 | 728 |
| 116 | 725 | 729 |
| 117 | 735 | 737 |
| 118 | 740 | 743 |
| 119 | 747 | 749 |
| 120 | 749 | 752 |
| 121 | 754 | 765 |
| 122 | 758 | 770 |
| 123 | 766 | 771 |
| 124 | 798 | 802 |
| 125 | 799 | 822 |
| 126 | 804 | 822 |
| 127 | 808 | 829 |
| 128 | 812 | 833 |
| 129 | 814 | 836 |
| 130 | 818 | 839 |
| 131 | 823 | 840 |
| 132 | 847 | 857 |
| 133 | 860 | 868 |
| 134 | 865 | 872 |
| 135 | 899 | 903 |
| 136 | 923 | 938 |
| 137 | 939 | 976 |
| 138 | 948 | 980 |
| 139 | 967 | 998 |
| 140 | 988 | 1025 |
| 141 | 1020 | 1036 |
| 142 | 1036 | 1047 |
| 143 | 1040 | 1059 |
| 144 | 1054 | 1061 |
| 145 | 1056 | 1063 |
| 146 | 1061 | 1063 |
| 147 | 1069 | 1073 |
| 148 | 1070 | 1078 |
| 149 | 1074 | 1080 |
| 150 | 1076 | 1089 |
| 151 | 1077 | 1092 |
| 152 | 1136 | 1152 |
| 153 | 1317 | 1346 |
| 154 | 1319 | 1351 |
| 155 | 1344 | 1370 |
| 156 | 1352 | 1378 |
| 157 | 1356 | 1381 |
| 158 | 1357 | 1386 |
| 159 | 1412 | 1427 |
| 160 | 1430 | 1450 |
| 161 | 1443 | 1461 |
| 162 | 1459 | 1479 |
| 163 | 1492 | 1514 |
| 164 | 1496 | 1518 |
| 165 | 1638 | 1683 |
| 166 | 3016 | 3177 |
| 167 | 3063 | 3238 |
| 168 | 3269 | 3421 |
| 169 | 3342 | 3447 |
| 170 | 3453 | 3563 |
| 171 | 3508 | 3594 |
| 172 | 3541 | 3601 |
| 173 | 3558 | 3657 |
| 174 | 3578 | 3670 |
| 175 | 3644 | 3714 |
| 176 | 3672 | 3733 |
| 177 | 3735 | 3786 |

Paired in order of frequency, the learned potential's 177 optical modes differ from DFT's by 31 cm⁻¹ in root mean square, and by 175 at most. Above 100 cm⁻¹ the potential is 1.1% higher at the median. Its lowest is 28 cm⁻¹ and its highest 3786. Each method is on its own relaxed cell.

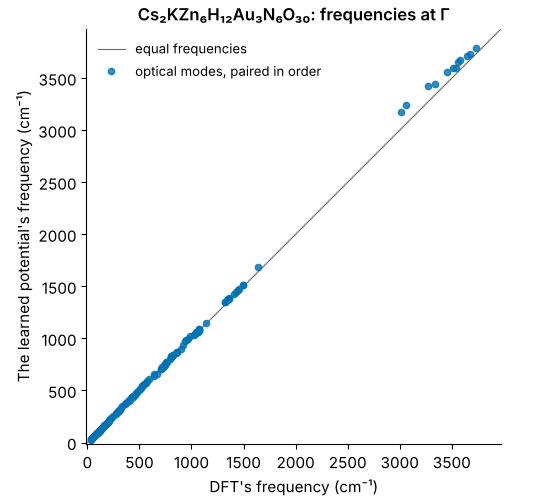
The optical frequencies at Γ of ordering F1-1 (P1), in the learned potential against DFT, paired in order of frequency and not by symmetry. An imaginary frequency is drawn as negative.

```
Our DFT code, r²SCAN+rVV10, a relaxation of the cell and the atoms: 60 atoms (P1 at rest), 3×3×2 k-points, 500 eV, 9 s on one NVIDIA H100 GPU
Our DFT code, r²SCAN+rVV10, the forces and stress at rest: 60 atoms (P1 at rest), 3×3×2 k-points, 500 eV, 4 s on one NVIDIA H100 GPU
Our DFT code, r²SCAN+rVV10, the forces of a displaced cell: 60 atoms (P1 at rest), 3×3×2 k-points, 500 eV, 4 s (median of 360 runs) on one NVIDIA H100 GPU
Our DFT code, r²SCAN+rVV10, the forces of a frozen mode: 60 atoms (P1 at rest), 3×3×2 k-points, 500 eV, 4 s (median of 4 runs) on one NVIDIA H100 GPU
Our DFT code, r²SCAN+rVV10, the forces of a frozen mode: 60 atoms (P1 at rest), 5×5×3 k-points, 500 eV, 6 s (median of 4 runs) on one NVIDIA H100 GPU
Our DFT code, r²SCAN+rVV10, the forces of a frozen mode: 60 atoms (P1 at rest), 3×3×2 k-points, 650 eV, 4 s (median of 4 runs) on one NVIDIA H100 GPU
```

### Limits

Only Γ was calculated, so these modes say nothing of distortions that enlarge the cell. They are harmonic, at 0 K.

## Permittivity and Born charges: polymorph F1 of Cs2KZn6H12Au3N6O30

Polymorph F1 of Cs2KZn6H12Au3N6O30 has several orderings, and each that is calculated stands for those nearest to it. At 300 K, ordering F1-1 (P1) stands for 94% of the polymorph. Orderings that stand for the other 6% weren't taken further.

### The electrons' response

A steady field polarises the electrons while the nuclei stay where they are. Density-functional perturbation theory gives that response, local fields included, here in r²SCAN in our DFT code, starting from a mesh of 3×3×2 k-points. The cell is the one that was relaxed for the vibrations, in r²SCAN+rVV10, and the axes are its Cartesian ones. The gap in this run is 2.45 eV.

It returned the following, as our script lays it out, with the sites numbered from 0 in the order H1, H2, H3, H4, H5, H6, H7, H8, H9, H10, H11, H12, N1, N2, N3, N4, N5, N6, O1, O2, O3, O4, O5, O6, O7, O8, O9, O10, O11, O12, O13, O14, O15, O16, O17, O18, O19, O20, O21, O22, O23, O24, O25, O26, O27, O28, O29, O30, K1, Zn1, Zn2, Zn3, Zn4, Zn5, Zn6, Cs1, Cs2, Au1, Au2, Au3.

```
  ε∞ (high-frequency dielectric tensor):
        2.772732     0.047931    -0.118940
        0.047931     2.865656    -0.052389
       -0.118940    -0.052389     2.577303
  Born effective charges Z* (e; rows j = field, columns β = displacement):
    site 0:
          0.259644     0.015292     0.021789
          0.190361     1.081732    -0.777600
         -0.081628    -0.619725     1.000294
    site 1:
          0.293555     0.035190     0.094588
          0.227646     0.540990     0.231859
          0.169706     0.189033     0.476205
    site 2:
          0.387500     0.130374    -0.653999
          0.160634     0.137413    -0.330367
         -0.276660    -0.133433     1.252344
    site 3:
          0.360388     0.096459     0.001756
          0.178410     0.373542    -0.359287
         -0.156591    -0.136166     0.741489
    site 4:
          0.840075     0.011702    -0.147277
         -0.067951     0.192070     0.058578
         -0.165638     0.045844     0.453922
    site 5:
          0.276904     0.042558    -0.201821
          0.010645     0.382664    -0.284435
         -0.025675    -0.134460     0.969803
    site 6:
          0.401548    -0.037274    -0.024729
         -0.042009     0.362007    -0.070745
          0.019475    -0.000535     0.379318
    site 7:
          1.299007     0.176320    -0.612041
          0.268024     0.297916    -0.056170
         -0.612570    -0.021010     0.614520
    site 8:
          0.266671     0.053343    -0.124478
          0.048892     0.342866     0.004832
         -0.036996    -0.057636     0.987056
    site 9:
          0.462544    -0.198116     0.192752
         -0.174639     0.397020    -0.083940
          0.092001    -0.048062     0.435212
    site 10:
          0.715369    -0.095378     0.124349
         -0.212029     0.412348    -0.145606
          0.083501    -0.060246     0.217803
    site 11:
          1.122942    -0.301427     0.171811
         -0.338435     0.335831     0.040586
          0.094455     0.047100     0.270944
    site 12:
          1.223337    -0.443248    -0.975400
         -0.451636     2.630931    -0.273288
         -1.149826    -0.581018     1.893888
    site 13:
          1.061668    -0.214331    -0.918076
         -0.475014     2.434890    -0.463830
         -1.236037    -0.693452     1.939997
    site 14:
          2.018560     1.054290    -0.493472
          0.932240     0.873780     0.271921
         -0.113653     0.614103     2.638604
    site 15:
          2.463619     0.062517    -0.450728
         -0.057086     2.697074    -0.251622
         -0.697324    -0.337219     0.234046
    site 16:
          2.763387     0.158602    -0.312447
          0.058783     2.497334    -0.505390
         -0.564806    -0.655710     0.363645
    site 17:
          0.672333     0.807586    -0.547394
          0.859605     1.964651     0.419170
         -0.426440     0.474101     2.986672
    site 18:
         -1.022287    -0.169604     0.576793
         -0.097289    -1.502707     0.072839
          0.244234     0.020242    -0.910285
    site 19:
         -1.148288     0.006565     0.256080
         -0.028473    -1.441162     0.170014
          0.084877     0.294008    -1.303077
    site 20:
         -1.435026     0.135722     0.034637
          0.057752    -1.553897     0.191086
          0.040642     0.206000    -1.305315
    site 21:
         -1.416381     0.434405    -0.382767
          0.202378    -1.419582     0.561977
         -0.001422     0.241420    -1.045132
    site 22:
         -1.536952     0.021034     0.233798
         -0.059959    -1.108438     0.105814
          0.144138     0.085574    -1.237590
    site 23:
         -1.498022    -0.023499     0.212319
          0.243619    -1.544231    -0.032960
          0.009315    -0.094989    -1.080719
    site 24:
         -0.685801    -0.418898     0.154490
         -0.298826    -1.721958     0.345978
          0.150175     0.386257    -0.637632
    site 25:
         -0.809082    -0.390931    -0.263547
         -0.308114    -0.580540    -0.370465
         -0.337720    -0.614799    -1.419230
    site 26:
         -0.580260    -0.377727     0.068185
         -0.454012    -1.536334    -0.153852
          0.011131    -0.236882    -1.040354
    site 27:
         -0.924739     0.337588    -0.085842
          0.348624    -1.523900     0.109355
         -0.054790     0.147687    -0.610232
    site 28:
         -0.686055     0.463159     0.175330
          0.375046    -1.826667     0.176333
          0.210940     0.197074    -0.919312
    site 29:
         -0.879304     0.299341     0.274680
          0.458488    -1.051332    -0.188930
          0.460868    -0.237525    -0.930220
    site 30:
         -1.220728    -0.614634     0.383481
         -0.514556    -1.399731     0.399251
          0.332304     0.436072    -0.976325
    site 31:
         -0.726894    -0.361743     0.447573
         -0.354956    -0.846991     0.259960
          0.523346     0.404306    -1.487231
    site 32:
         -0.631300    -0.054910     0.257144
         -0.074438    -1.369685     0.526519
          0.338472     0.706697    -1.120589
    site 33:
         -0.670466    -0.202195     0.526768
         -0.165017    -0.934702     0.368258
          0.699492     0.493355    -1.397998
    site 34:
         -1.530213    -0.592779     0.080482
         -0.570891    -0.770063    -0.076919
         -0.013464    -0.145659    -0.884215
    site 35:
         -1.304573     0.455716     0.169716
          0.520923    -1.417952    -0.090648
          0.188790    -0.082969    -0.543157
    site 36:
         -1.094249    -0.319988     0.602849
         -0.254164    -0.672934     0.070300
          0.482835     0.152001    -1.662443
    site 37:
         -0.526962    -0.035250     0.180137
          0.033413    -1.721097     0.425841
          0.205203     0.628231    -1.132380
    site 38:
         -1.811305     0.117029     0.205114
          0.041353    -0.739455     0.069727
          0.382063     0.096045    -0.506407
    site 39:
         -1.781466    -0.141800     0.278009
         -0.174646    -0.745652     0.199758
          0.400198     0.200279    -0.639905
    site 40:
         -0.923516     0.136982     0.666380
          0.144535    -0.731375    -0.041008
          0.668473     0.043501    -1.658619
    site 41:
         -0.636984     0.022503     0.188037
          0.057579    -0.835618    -0.438503
          0.201031    -0.507683    -2.131393
    site 42:
         -1.706934     0.132876    -0.063314
          0.127853    -1.575894     0.119279
          0.024989    -0.006758    -1.110636
    site 43:
         -1.655927     0.096614     0.001076
          0.218740    -1.613084    -0.067675
          0.065608    -0.145870    -1.033812
    site 44:
         -1.802096    -0.096265    -0.255238
         -0.214476    -1.580948    -0.134958
         -0.020507    -0.062213    -1.296998
    site 45:
         -1.586980     0.005745     0.105231
         -0.113927    -1.208627     0.399532
          0.172739     0.330159    -1.451486
    site 46:
         -1.776388     0.073577     0.158721
         -0.182628    -1.460301     0.158261
          0.018979     0.124249    -1.152309
    site 47:
         -1.326570    -0.221315     0.022020
         -0.423201    -2.271524     0.157378
         -0.022626    -0.044723    -1.194264
    site 48:
          1.257862    -0.074302    -0.053518
         -0.097075     1.278600    -0.022986
         -0.166193    -0.119797     1.259106
    site 49:
          2.097326     0.312687     0.220556
          0.646052     1.979843    -0.102694
         -0.055640    -0.268583     1.901620
    site 50:
          2.514819     0.223395     0.010835
          0.471948     1.969102    -0.156506
         -0.031668    -0.048721     1.616933
    site 51:
          2.299819    -0.398320    -0.175533
         -0.609591     2.370070    -0.095142
         -0.249446    -0.182726     1.631563
    site 52:
          2.048581     0.028344    -0.075284
          0.099754     2.585635    -0.012721
          0.046478     0.097619     1.586778
    site 53:
          2.124647     0.011299     0.108740
          0.157786     2.493079     0.141502
          0.050808     0.046936     1.799812
    site 54:
          2.275245    -0.012000    -0.046044
         -0.191336     2.037435     0.043462
         -0.007928    -0.205002     1.703839
    site 55:
          1.204524    -0.017900    -0.006232
         -0.022968     1.347522    -0.000923
         -0.054674    -0.008244     1.614078
    site 56:
          1.296629    -0.071989    -0.088930
         -0.103310     1.282005     0.103089
          0.031635     0.138334     1.702514
    site 57:
          0.627893    -0.500633    -0.428746
         -0.648598     1.158728     0.571881
         -0.264958     0.296604     0.307068
    site 58:
          0.375320    -0.239211     0.301872
         -0.263705     0.771338    -0.870651
          0.176876    -0.568855     0.835047
    site 59:
          0.324032     0.666854    -0.121242
          0.903872     1.477967    -0.314515
         -0.000894    -0.082159     0.005140
  Z* charge neutrality: 0.02257753 e pre-enforcement
  ε∞ is read to err by 0.000836, Z* by 0.002559 e
```

This build chooses its own k-points for the field. Its relative estimates, times the values, put the error of ε∞ at 0.000836 and that of the charges at 0.00256 e.

The principal values of the electronic permittivity ε∞ are 2.519, 2.780 and 2.917, with a mean of 2.739. Their square roots, 1.587, 1.667 and 1.708, are the refractive indices well below the gap and above the vibrations.

### Born charges

A Born charge Z*(αβ) is the dipole along α that appears for each Å that the atom moves along β, which is also the force along β in a field along α. The charges have to sum to zero over the cell. Our DFT code's raw ones missed that by 0.023 e, which it took off itself. The printed tensors come to the following in e, for one atom of each site:

| Site | Atoms | Mean | Principal values of the symmetric part |
| --- | --- | --- | --- |
| H1 | 1 | 0.781 | 0.23 0.36 1.75 |
| H2 | 1 | 0.437 | 0.22 0.30 0.79 |
| H3 | 1 | 0.592 | 0.07 0.20 1.51 |
| H4 | 1 | 0.492 | 0.19 0.38 0.90 |
| H5 | 1 | 0.495 | 0.18 0.41 0.90 |
| H6 | 1 | 0.543 | 0.26 0.32 1.05 |
| H7 | 1 | 0.381 | 0.32 0.39 0.43 |
| H8 | 1 | 0.737 | 0.18 0.34 1.69 |
| H9 | 1 | 0.532 | 0.24 0.36 1.00 |
| H10 | 1 | 0.432 | 0.23 0.36 0.71 |
| H11 | 1 | 0.449 | 0.17 0.36 0.81 |
| H12 | 1 | 0.577 | 0.15 0.33 1.25 |
| N1 | 1 | 1.916 | 0.28 2.63 2.83 |
| N2 | 1 | 1.812 | 0.17 2.35 2.91 |
| N3 | 1 | 1.844 | 0.18 2.58 2.76 |
| N4 | 1 | 1.798 | 0.06 2.57 2.76 |
| N5 | 1 | 1.875 | 0.15 2.51 2.96 |
| N6 | 1 | 1.875 | 0.12 2.33 3.17 |
| O1 | 1 | -1.145 | -1.59 -1.30 -0.55 |
| O2 | 1 | -1.298 | -1.64 -1.25 -1.00 |
| O3 | 1 | -1.431 | -1.68 -1.44 -1.17 |
| O4 | 1 | -1.294 | -1.94 -1.15 -0.79 |
| O5 | 1 | -1.294 | -1.64 -1.20 -1.04 |
| O6 | 1 | -1.374 | -1.66 -1.41 -1.05 |
| O7 | 1 | -1.015 | -1.95 -0.59 -0.50 |
| O8 | 1 | -0.936 | -1.82 -0.72 -0.27 |
| O9 | 1 | -1.052 | -1.73 -1.02 -0.41 |
| O10 | 1 | -1.020 | -1.70 -0.77 -0.59 |
| O11 | 1 | -1.144 | -1.98 -1.03 -0.43 |
| O12 | 1 | -0.954 | -1.60 -0.78 -0.49 |
| O13 | 1 | -1.199 | -2.14 -0.74 -0.72 |
| O14 | 1 | -1.020 | -1.92 -0.75 -0.39 |
| O15 | 1 | -1.041 | -1.92 -0.79 -0.41 |
| O16 | 1 | -1.001 | -1.96 -0.73 -0.32 |
| O17 | 1 | -1.061 | -1.85 -0.91 -0.43 |
| O18 | 1 | -1.089 | -1.88 -0.89 -0.50 |
| O19 | 1 | -1.143 | -2.04 -0.89 -0.50 |
| O20 | 1 | -1.127 | -2.04 -0.90 -0.45 |
| O21 | 1 | -1.019 | -1.88 -0.77 -0.41 |
| O22 | 1 | -1.056 | -1.91 -0.80 -0.46 |
| O23 | 1 | -1.105 | -2.06 -0.79 -0.47 |
| O24 | 1 | -1.201 | -2.31 -0.69 -0.61 |
| O25 | 1 | -1.464 | -1.79 -1.50 -1.10 |
| O26 | 1 | -1.434 | -1.81 -1.48 -1.01 |
| O27 | 1 | -1.560 | -1.93 -1.50 -1.25 |
| O28 | 1 | -1.416 | -1.81 -1.49 -0.94 |
| O29 | 1 | -1.463 | -1.81 -1.49 -1.09 |
| O30 | 1 | -1.597 | -2.37 -1.23 -1.19 |
| K1 | 1 | 1.265 | 1.08 1.34 1.37 |
| Zn1 | 1 | 1.993 | 1.47 1.98 2.53 |
| Zn2 | 1 | 2.034 | 1.58 1.83 2.69 |
| Zn3 | 1 | 2.100 | 1.46 2.00 2.84 |
| Zn4 | 1 | 2.074 | 1.58 2.04 2.59 |
| Zn5 | 1 | 2.139 | 1.77 2.12 2.53 |
| Zn6 | 1 | 2.006 | 1.68 2.02 2.31 |
| Cs1 | 1 | 1.389 | 1.20 1.35 1.62 |
| Cs2 | 1 | 1.427 | 1.19 1.35 1.74 |
| Au1 | 1 | 0.698 | 0.08 0.28 1.74 |
| Au2 | 1 | 0.661 | 0.08 0.28 1.62 |
| Au3 | 1 | 0.602 | -0.09 0.00 1.90 |

The mean Born charges are +0.54 on H (nominally +1), +1.85 on N (nominally +5), -1.20 on O (nominally -2), +1.27 on K (nominally +1), +2.06 on Zn (nominally +2), +1.41 on Cs (nominally +1) and +0.65 on Au (nominally +1). A Born charge differs from the ion's own charge because electrons shift along the bonds as their lengths change. The nominal charges are only those assumed for the formula, and needn't be the ions' own.

### The lattice's part

In a slow field the ions move too, along the modes that were calculated for the vibrations at Γ. A mode with the mass-weighted eigenvector e has the dipole p(α) = Σ Z*(αβ) e(β)/√m, summed over the atoms, and adds 4π(e²/4πε₀) p(α) p(β)/(V ω²) to the permittivity, where e²/4πε₀ = 14.400 eV Å.

For the mode that adds most, at 49 cm⁻¹ (A), |p|² is 0.01642 e²/amu, ω² is 0.00895 eV/Å²/amu and V is 758.11 Å³. So it adds 4π × 14.400 × 0.01642/(758.11 × 0.00895) = 0.438 to the trace, or 0.146 to the mean. All the real modes that carry a dipole follow.

| cm⁻¹ | Symmetry | Dipole p (e/√amu) | Δε xx | yy | zz | yz | xz | xy | Mean |
| --- | --- | --- | --- | --- | --- | --- | --- | --- | --- |
| 30.6 | A | 0.0262 0.0059 -0.0019 | 0.047 | 0.002 | 0.000 | -0.001 | -0.003 | 0.011 | 0.017 |
| 32.1 | A | -0.0007 0.0117 -0.0294 | 0.000 | 0.009 | 0.055 | -0.022 | 0.001 | 0.000 | 0.021 |
| 39.5 | A | 0.0069 -0.0307 -0.0012 | 0.002 | 0.039 | 0.000 | 0.002 | 0.000 | -0.009 | 0.014 |
| 40.2 | A | -0.0530 -0.0281 -0.0185 | 0.113 | 0.032 | 0.014 | 0.021 | 0.039 | 0.060 | 0.053 |
| 42.9 | A | 0.0726 0.0383 0.0467 | 0.185 | 0.052 | 0.077 | 0.063 | 0.119 | 0.098 | 0.105 |
| 46.0 | A | 0.0752 0.0177 0.0174 | 0.174 | 0.010 | 0.009 | 0.009 | 0.040 | 0.041 | 0.064 |
| 47.8 | A | 0.0827 0.0285 0.0145 | 0.194 | 0.023 | 0.006 | 0.012 | 0.034 | 0.067 | 0.074 |
| 49.3 | A | 0.0409 0.0236 0.1191 | 0.045 | 0.015 | 0.379 | 0.075 | 0.130 | 0.026 | 0.146 |
| 52.4 | A | 0.0550 -0.0046 -0.0266 | 0.071 | 0.001 | 0.017 | 0.003 | -0.035 | -0.006 | 0.030 |
| 56.4 | A | 0.0312 0.0328 -0.0412 | 0.020 | 0.022 | 0.035 | -0.028 | -0.026 | 0.021 | 0.025 |
| 56.9 | A | 0.0325 -0.0331 -0.0423 | 0.021 | 0.022 | 0.036 | 0.028 | -0.027 | -0.022 | 0.026 |
| 58.1 | A | 0.0297 -0.0414 0.0267 | 0.017 | 0.033 | 0.014 | -0.021 | 0.015 | -0.024 | 0.021 |
| 59.5 | A | -0.0948 -0.0232 -0.0370 | 0.165 | 0.010 | 0.025 | 0.016 | 0.064 | 0.040 | 0.067 |
| 60.2 | A | -0.0723 0.0119 -0.0163 | 0.094 | 0.003 | 0.005 | -0.003 | 0.021 | -0.015 | 0.034 |
| 62.7 | A | -0.0393 -0.0103 -0.0803 | 0.025 | 0.002 | 0.106 | 0.014 | 0.052 | 0.007 | 0.045 |
| 67.9 | A | -0.1042 -0.0229 0.0902 | 0.153 | 0.007 | 0.114 | -0.029 | -0.132 | 0.034 | 0.092 |
| 69.1 | A | -0.0980 0.0391 -0.0130 | 0.131 | 0.021 | 0.002 | -0.007 | 0.017 | -0.052 | 0.051 |
| 73.0 | A | -0.1361 -0.0038 -0.0065 | 0.225 | 0.000 | 0.001 | 0.000 | 0.011 | 0.006 | 0.075 |
| 75.5 | A | 0.0183 -0.0601 -0.0157 | 0.004 | 0.041 | 0.003 | 0.011 | -0.003 | -0.013 | 0.016 |
| 76.3 | A | 0.0702 -0.0201 0.0619 | 0.055 | 0.005 | 0.043 | -0.014 | 0.048 | -0.016 | 0.034 |
| 78.9 | A | -0.0486 -0.0055 0.0347 | 0.025 | 0.000 | 0.013 | -0.002 | -0.018 | 0.003 | 0.013 |
| 79.5 | A | -0.0475 0.1108 -0.0058 | 0.023 | 0.126 | 0.000 | -0.007 | 0.003 | -0.054 | 0.050 |
| 83.3 | A | 0.0612 -0.0007 0.1146 | 0.035 | 0.000 | 0.123 | -0.001 | 0.066 | 0.000 | 0.053 |
| 84.4 | A | 0.0368 0.1299 -0.0194 | 0.012 | 0.154 | 0.003 | -0.023 | -0.007 | 0.044 | 0.057 |
| 87.5 | A | -0.0325 -0.0310 -0.0556 | 0.009 | 0.008 | 0.026 | 0.015 | 0.015 | 0.009 | 0.014 |
| 90.2 | A | 0.0620 -0.1805 -0.0044 | 0.031 | 0.260 | 0.000 | 0.006 | -0.002 | -0.089 | 0.097 |
| 91.8 | A | -0.0645 0.0206 -0.0592 | 0.032 | 0.003 | 0.027 | -0.009 | 0.029 | -0.010 | 0.021 |
| 94.5 | A | 0.0521 0.0555 -0.0948 | 0.020 | 0.022 | 0.065 | -0.038 | -0.036 | 0.021 | 0.036 |
| 96.2 | A | -0.0352 0.0781 -0.0437 | 0.009 | 0.043 | 0.013 | -0.024 | 0.011 | -0.019 | 0.022 |
| 99.6 | A | 0.2059 -0.0236 0.1053 | 0.277 | 0.004 | 0.073 | -0.016 | 0.142 | -0.032 | 0.118 |
| 101.6 | A | -0.0058 -0.0073 0.1840 | 0.000 | 0.000 | 0.213 | -0.008 | -0.007 | 0.000 | 0.071 |
| 103.1 | A | -0.0315 0.0358 -0.0688 | 0.006 | 0.008 | 0.029 | -0.015 | 0.013 | -0.007 | 0.014 |
| 104.7 | A | 0.0620 0.0365 0.0224 | 0.023 | 0.008 | 0.003 | 0.005 | 0.008 | 0.013 | 0.011 |
| 106.6 | A | -0.0309 -0.0911 -0.0925 | 0.005 | 0.047 | 0.049 | 0.048 | 0.016 | 0.016 | 0.034 |
| 110.4 | A | -0.0471 0.1087 -0.1283 | 0.012 | 0.063 | 0.088 | -0.074 | 0.032 | -0.027 | 0.054 |
| 113.2 | A | -0.0538 -0.1211 -0.1794 | 0.015 | 0.074 | 0.163 | 0.110 | 0.049 | 0.033 | 0.084 |
| 113.8 | A | 0.0281 0.0740 0.1101 | 0.004 | 0.027 | 0.061 | 0.041 | 0.016 | 0.010 | 0.031 |
| 115.8 | A | 0.0516 -0.0623 0.0316 | 0.013 | 0.019 | 0.005 | -0.010 | 0.008 | -0.016 | 0.012 |
| 116.9 | A | 0.0212 0.0430 0.1276 | 0.002 | 0.009 | 0.077 | 0.026 | 0.013 | 0.004 | 0.029 |
| 117.7 | A | -0.0552 0.0000 0.0344 | 0.014 | 0.000 | 0.006 | 0.000 | -0.009 | 0.000 | 0.007 |
| 120.4 | A | 0.0104 0.0707 -0.0508 | 0.000 | 0.022 | 0.012 | -0.016 | -0.002 | 0.003 | 0.011 |
| 121.5 | A | 0.1865 0.0847 -0.0506 | 0.153 | 0.032 | 0.011 | -0.019 | -0.041 | 0.069 | 0.065 |
| 123.6 | A | 0.0997 0.0658 -0.1075 | 0.042 | 0.018 | 0.049 | -0.030 | -0.046 | 0.028 | 0.037 |
| 123.8 | A | -0.0877 0.0236 -0.0449 | 0.033 | 0.002 | 0.009 | -0.004 | 0.017 | -0.009 | 0.014 |
| 128.7 | A | 0.0104 -0.0988 0.0761 | 0.000 | 0.038 | 0.023 | -0.029 | 0.003 | -0.004 | 0.020 |
| 131.2 | A | -0.1316 -0.0631 -0.0448 | 0.065 | 0.015 | 0.008 | 0.011 | 0.022 | 0.031 | 0.029 |
| 133.7 | A | -0.0850 -0.0038 0.0280 | 0.026 | 0.000 | 0.003 | 0.000 | -0.009 | 0.001 | 0.010 |
| 134.9 | A | 0.0449 -0.0630 -0.0812 | 0.007 | 0.014 | 0.023 | 0.018 | -0.013 | -0.010 | 0.015 |
| 136.5 | A | 0.1409 0.0402 -0.0123 | 0.069 | 0.006 | 0.001 | -0.002 | -0.006 | 0.020 | 0.025 |
| 138.6 | A | 0.0990 0.0722 -0.0024 | 0.033 | 0.018 | 0.000 | -0.001 | -0.001 | 0.024 | 0.017 |
| 139.9 | A | -0.0187 -0.0118 -0.0028 | 0.001 | 0.000 | 0.000 | 0.000 | 0.000 | 0.001 | 0.001 |
| 142.9 | A | 0.0566 0.0365 0.1233 | 0.010 | 0.004 | 0.048 | 0.014 | 0.022 | 0.007 | 0.021 |
| 146.5 | A | 0.1368 0.0351 -0.1724 | 0.057 | 0.004 | 0.090 | -0.018 | -0.071 | 0.015 | 0.050 |
| 148.9 | A | -0.0511 -0.1995 0.0414 | 0.008 | 0.116 | 0.005 | -0.024 | -0.006 | 0.030 | 0.043 |
| 150.6 | A | -0.1118 0.0947 -0.1127 | 0.036 | 0.026 | 0.036 | -0.031 | 0.036 | -0.030 | 0.033 |
| 152.3 | A | -0.0738 0.0786 0.1382 | 0.015 | 0.017 | 0.053 | 0.030 | -0.029 | -0.016 | 0.029 |
| 155.1 | A | 0.0394 -0.0217 0.1374 | 0.004 | 0.001 | 0.051 | -0.008 | 0.015 | -0.002 | 0.019 |
| 159.1 | A | -0.0020 -0.1259 -0.0399 | 0.000 | 0.041 | 0.004 | 0.013 | 0.000 | 0.001 | 0.015 |
| 159.5 | A | -0.1896 0.0842 0.0976 | 0.092 | 0.018 | 0.024 | 0.021 | -0.047 | -0.041 | 0.045 |
| 164.1 | A | -0.1398 -0.0149 0.1116 | 0.047 | 0.001 | 0.030 | -0.004 | -0.038 | 0.005 | 0.026 |
| 173.9 | A | -0.0536 0.0592 0.0915 | 0.006 | 0.008 | 0.018 | 0.012 | -0.011 | -0.007 | 0.011 |
| 176.2 | A | 0.1163 0.1381 -0.0252 | 0.028 | 0.040 | 0.001 | -0.007 | -0.006 | 0.034 | 0.023 |
| 180.4 | A | 0.0898 0.0022 -0.0349 | 0.016 | 0.000 | 0.002 | 0.000 | -0.006 | 0.000 | 0.006 |
| 182.3 | A | 0.0189 0.1099 0.0862 | 0.001 | 0.024 | 0.015 | 0.018 | 0.003 | 0.004 | 0.013 |
| 189.5 | A | 0.0486 -0.0815 0.1099 | 0.004 | 0.012 | 0.022 | -0.016 | 0.010 | -0.007 | 0.013 |
| 192.5 | A | 0.0960 0.0011 -0.0907 | 0.016 | 0.000 | 0.014 | 0.000 | -0.015 | 0.000 | 0.010 |
| 199.7 | A | -0.1549 -0.0245 0.1022 | 0.039 | 0.001 | 0.017 | -0.004 | -0.026 | 0.006 | 0.019 |
| 201.5 | A | -0.0650 0.0776 0.0060 | 0.007 | 0.010 | 0.000 | 0.001 | -0.001 | -0.008 | 0.005 |
| 209.6 | A | 0.0416 0.1327 0.0231 | 0.003 | 0.026 | 0.001 | 0.005 | 0.001 | 0.008 | 0.010 |
| 211.6 | A | -0.2181 0.0053 -0.1489 | 0.069 | 0.000 | 0.032 | -0.001 | 0.047 | -0.002 | 0.034 |
| 220.4 | A | -0.1183 -0.1157 -0.0547 | 0.019 | 0.018 | 0.004 | 0.008 | 0.009 | 0.018 | 0.014 |
| 230.9 | A | -0.0755 -0.2104 0.0101 | 0.007 | 0.054 | 0.000 | -0.003 | -0.001 | 0.019 | 0.020 |
| 247.5 | A | 0.2455 -0.0223 0.1206 | 0.064 | 0.001 | 0.015 | -0.003 | 0.031 | -0.006 | 0.027 |
| 273.3 | A | 0.0075 -0.0501 -0.1563 | 0.000 | 0.002 | 0.021 | 0.007 | -0.001 | 0.000 | 0.008 |
| 277.7 | A | -0.2174 -0.0529 0.1505 | 0.040 | 0.002 | 0.019 | -0.007 | -0.028 | 0.010 | 0.020 |
| 290.3 | A | 0.1745 -0.1037 0.0317 | 0.023 | 0.008 | 0.001 | -0.003 | 0.004 | -0.014 | 0.011 |
| 297.6 | A | -0.2174 -0.2813 0.1337 | 0.035 | 0.058 | 0.013 | -0.028 | -0.021 | 0.045 | 0.035 |
| 301.7 | A | 0.1517 0.2362 -0.0941 | 0.016 | 0.040 | 0.006 | -0.016 | -0.010 | 0.026 | 0.021 |
| 311.4 | A | 0.1753 0.0565 -0.3620 | 0.021 | 0.002 | 0.088 | -0.014 | -0.042 | 0.007 | 0.037 |
| 322.4 | A | 0.0415 0.2241 0.0356 | 0.001 | 0.031 | 0.001 | 0.005 | 0.001 | 0.006 | 0.011 |
| 335.0 | A | -0.4064 -0.2139 -0.0479 | 0.096 | 0.026 | 0.001 | 0.006 | 0.011 | 0.050 | 0.041 |
| 364.2 | A | -0.0699 0.4121 -0.0151 | 0.002 | 0.083 | 0.000 | -0.003 | 0.001 | -0.014 | 0.029 |
| 374.1 | A | 0.1073 -0.0744 0.2132 | 0.005 | 0.003 | 0.021 | -0.007 | 0.011 | -0.004 | 0.010 |
| 383.1 | A | -0.1918 -0.1940 0.0971 | 0.016 | 0.017 | 0.004 | -0.008 | -0.008 | 0.016 | 0.012 |
| 397.7 | A | -0.0002 -0.0270 0.0291 | 0.000 | 0.000 | 0.000 | 0.000 | 0.000 | 0.000 | 0.000 |
| 400.7 | A | -0.3546 -0.2675 0.0904 | 0.051 | 0.029 | 0.003 | -0.010 | -0.013 | 0.038 | 0.028 |
| 406.8 | A | -0.2328 0.3234 -0.1466 | 0.021 | 0.041 | 0.008 | -0.019 | 0.013 | -0.030 | 0.024 |
| 421.3 | A | -0.0117 0.1681 -0.0014 | 0.000 | 0.010 | 0.000 | 0.000 | 0.000 | -0.001 | 0.003 |
| 424.4 | A | -0.0764 -0.1139 0.0269 | 0.002 | 0.005 | 0.000 | -0.001 | -0.001 | 0.003 | 0.002 |
| 433.0 | A | -0.3563 0.2951 0.1314 | 0.044 | 0.030 | 0.006 | 0.013 | -0.016 | -0.036 | 0.027 |
| 437.9 | A | 0.0586 -0.1598 -0.2842 | 0.001 | 0.009 | 0.027 | 0.015 | -0.006 | -0.003 | 0.012 |
| 441.4 | A | -0.1731 -0.1592 -0.1858 | 0.010 | 0.008 | 0.012 | 0.010 | 0.011 | 0.009 | 0.010 |
| 458.1 | A | 0.0761 -0.0508 0.0976 | 0.002 | 0.001 | 0.003 | -0.002 | 0.002 | -0.001 | 0.002 |
| 462.4 | A | -0.1059 -0.1382 -0.0115 | 0.003 | 0.006 | 0.000 | 0.000 | 0.000 | 0.004 | 0.003 |
| 475.6 | A | 0.0258 0.0615 0.0047 | 0.000 | 0.001 | 0.000 | 0.000 | 0.000 | 0.000 | 0.000 |
| 494.3 | A | -0.0778 -0.1961 0.0192 | 0.002 | 0.010 | 0.000 | -0.001 | 0.000 | 0.004 | 0.004 |
| 508.6 | A | 0.3787 -0.2614 -0.0453 | 0.036 | 0.017 | 0.001 | 0.003 | -0.004 | -0.025 | 0.018 |
| 513.3 | A | 0.3570 0.2716 -0.0293 | 0.031 | 0.018 | 0.000 | -0.002 | -0.003 | 0.024 | 0.017 |
| 521.4 | A | 0.1304 0.0408 0.0174 | 0.004 | 0.000 | 0.000 | 0.000 | 0.001 | 0.001 | 0.002 |
| 527.0 | A | 0.3680 -0.1514 -0.1497 | 0.032 | 0.005 | 0.005 | 0.005 | -0.013 | -0.013 | 0.014 |
| 535.3 | A | 0.2564 -0.2431 0.3894 | 0.015 | 0.013 | 0.034 | -0.021 | 0.023 | -0.014 | 0.021 |
| 541.7 | A | -0.1131 0.0737 0.1540 | 0.003 | 0.001 | 0.005 | 0.003 | -0.004 | -0.002 | 0.003 |
| 558.5 | A | -0.0858 -0.4401 0.2524 | 0.002 | 0.040 | 0.013 | -0.023 | -0.005 | 0.008 | 0.018 |
| 572.1 | A | 0.0827 0.1133 0.1958 | 0.001 | 0.003 | 0.008 | 0.004 | 0.003 | 0.002 | 0.004 |
| 590.8 | A | -0.0321 -0.3115 -0.0799 | 0.000 | 0.018 | 0.001 | 0.005 | 0.000 | 0.002 | 0.006 |
| 641.9 | A | 0.1055 0.4656 -0.0227 | 0.002 | 0.034 | 0.000 | -0.002 | 0.000 | 0.008 | 0.012 |
| 644.4 | A | -0.2054 0.2275 -0.3010 | 0.007 | 0.008 | 0.014 | -0.011 | 0.010 | -0.007 | 0.010 |
| 671.1 | A | -0.2265 -0.1622 -0.2949 | 0.007 | 0.004 | 0.013 | 0.007 | 0.010 | 0.005 | 0.008 |
| 706.1 | A | -0.1359 -0.0976 -0.0633 | 0.002 | 0.001 | 0.001 | 0.001 | 0.001 | 0.002 | 0.001 |
| 707.7 | A | 0.0926 -0.0307 -0.1155 | 0.001 | 0.000 | 0.002 | 0.000 | -0.001 | 0.000 | 0.001 |
| 712.2 | A | -0.0638 -0.0124 -0.0306 | 0.001 | 0.000 | 0.000 | 0.000 | 0.000 | 0.000 | 0.000 |
| 713.5 | A | -0.0371 -0.0359 0.0573 | 0.000 | 0.000 | 0.000 | 0.000 | 0.000 | 0.000 | 0.000 |
| 714.5 | A | -0.1586 -0.1434 0.1308 | 0.003 | 0.003 | 0.002 | -0.002 | -0.003 | 0.003 | 0.003 |
| 718.1 | A | -0.0148 0.0137 0.0169 | 0.000 | 0.000 | 0.000 | 0.000 | 0.000 | 0.000 | 0.000 |
| 722.0 | A | 0.0162 -0.0326 -0.0170 | 0.000 | 0.000 | 0.000 | 0.000 | 0.000 | 0.000 | 0.000 |
| 725.1 | A | 0.0309 -0.0269 -0.0137 | 0.000 | 0.000 | 0.000 | 0.000 | 0.000 | 0.000 | 0.000 |
| 734.5 | A | -0.0675 -0.0078 -0.0030 | 0.001 | 0.000 | 0.000 | 0.000 | 0.000 | 0.000 | 0.000 |
| 739.8 | A | -0.1915 -0.0985 0.0368 | 0.004 | 0.001 | 0.000 | 0.000 | -0.001 | 0.002 | 0.002 |
| 746.9 | A | -0.2713 -0.1504 0.0829 | 0.009 | 0.003 | 0.001 | -0.001 | -0.003 | 0.005 | 0.004 |
| 749.3 | A | -0.1526 0.1834 0.0065 | 0.003 | 0.004 | 0.000 | 0.000 | 0.000 | -0.003 | 0.002 |
| 753.8 | A | -0.0186 -0.3522 -0.1847 | 0.000 | 0.014 | 0.004 | 0.007 | 0.000 | 0.001 | 0.006 |
| 758.4 | A | 0.0764 -0.1620 -0.0763 | 0.001 | 0.003 | 0.001 | 0.001 | -0.001 | -0.001 | 0.001 |
| 765.8 | A | 0.0604 -0.0193 -0.0628 | 0.000 | 0.000 | 0.000 | 0.000 | 0.000 | 0.000 | 0.000 |
| 798.4 | A | 0.2912 0.3479 0.2153 | 0.009 | 0.012 | 0.005 | 0.008 | 0.006 | 0.010 | 0.009 |
| 798.7 | A | -0.0784 -0.2709 -0.0095 | 0.001 | 0.007 | 0.000 | 0.000 | 0.000 | 0.002 | 0.003 |
| 803.6 | A | -0.4224 -0.2694 -0.2153 | 0.018 | 0.007 | 0.005 | 0.006 | 0.009 | 0.011 | 0.010 |
| 807.9 | A | 0.1129 0.0049 0.0393 | 0.001 | 0.000 | 0.000 | 0.000 | 0.000 | 0.000 | 0.000 |
| 811.7 | A | 0.5865 -0.0089 0.0258 | 0.034 | 0.000 | 0.000 | 0.000 | 0.001 | -0.001 | 0.011 |
| 814.5 | A | 0.1577 -0.0879 0.0135 | 0.002 | 0.001 | 0.000 | 0.000 | 0.000 | -0.001 | 0.001 |
| 818.3 | A | 0.0176 -0.0828 -0.0198 | 0.000 | 0.001 | 0.000 | 0.000 | 0.000 | 0.000 | 0.000 |
| 822.6 | A | 0.1278 0.0748 -0.1206 | 0.002 | 0.001 | 0.001 | -0.001 | -0.001 | 0.001 | 0.001 |
| 846.9 | A | -0.4415 0.0730 0.1092 | 0.018 | 0.000 | 0.001 | 0.001 | -0.004 | -0.003 | 0.006 |
| 859.6 | A | 0.2991 -0.0360 -0.2223 | 0.008 | 0.000 | 0.004 | 0.001 | -0.006 | -0.001 | 0.004 |
| 865.3 | A | -0.1280 -0.1544 0.1145 | 0.001 | 0.002 | 0.001 | -0.002 | -0.001 | 0.002 | 0.002 |
| 899.3 | A | -0.0353 -0.2437 0.0113 | 0.000 | 0.005 | 0.000 | 0.000 | 0.000 | 0.001 | 0.002 |
| 923.2 | A | 0.0291 -0.1726 -0.0228 | 0.000 | 0.002 | 0.000 | 0.000 | 0.000 | 0.000 | 0.001 |
| 939.3 | A | 0.3702 -0.3263 -0.0741 | 0.010 | 0.008 | 0.000 | 0.002 | -0.002 | -0.009 | 0.006 |
| 948.2 | A | -0.0103 0.4834 -0.2589 | 0.000 | 0.017 | 0.005 | -0.009 | 0.000 | 0.000 | 0.007 |
| 966.6 | A | 0.3098 0.2385 0.4287 | 0.007 | 0.004 | 0.013 | 0.007 | 0.009 | 0.005 | 0.008 |
| 987.7 | A | 0.1634 -0.4766 -0.0385 | 0.002 | 0.015 | 0.000 | 0.001 | 0.000 | -0.005 | 0.006 |
| 1020.4 | A | 0.0093 -0.1968 0.1926 | 0.000 | 0.002 | 0.002 | -0.002 | 0.000 | 0.000 | 0.002 |
| 1035.8 | A | -0.0133 -0.1493 -0.0359 | 0.000 | 0.001 | 0.000 | 0.000 | 0.000 | 0.000 | 0.000 |
| 1040.1 | A | 0.1836 0.1059 -0.2354 | 0.002 | 0.001 | 0.003 | -0.001 | -0.003 | 0.001 | 0.002 |
| 1053.6 | A | -0.0613 -0.1632 0.3705 | 0.000 | 0.002 | 0.008 | -0.004 | -0.001 | 0.001 | 0.003 |
| 1055.6 | A | 0.0183 -0.2647 0.0346 | 0.000 | 0.004 | 0.000 | -0.001 | 0.000 | 0.000 | 0.001 |
| 1061.3 | A | -0.2380 -0.0246 -0.0207 | 0.003 | 0.000 | 0.000 | 0.000 | 0.000 | 0.000 | 0.001 |
| 1068.8 | A | 0.0265 0.0283 0.0082 | 0.000 | 0.000 | 0.000 | 0.000 | 0.000 | 0.000 | 0.000 |
| 1070.4 | A | -0.1722 0.3377 -0.2712 | 0.002 | 0.006 | 0.004 | -0.005 | 0.003 | -0.003 | 0.004 |
| 1074.2 | A | 0.0307 -0.0926 0.2324 | 0.000 | 0.000 | 0.003 | -0.001 | 0.000 | 0.000 | 0.001 |
| 1076.1 | A | 0.1238 -0.2833 0.1059 | 0.001 | 0.004 | 0.001 | -0.002 | 0.001 | -0.002 | 0.002 |
| 1076.9 | A | -0.0718 0.0211 -0.0013 | 0.000 | 0.000 | 0.000 | 0.000 | 0.000 | 0.000 | 0.000 |
| 1136.1 | A | 0.0777 -0.1076 -0.1872 | 0.000 | 0.001 | 0.002 | 0.001 | -0.001 | 0.000 | 0.001 |
| 1317.4 | A | 0.5254 1.0178 -0.6544 | 0.010 | 0.039 | 0.016 | -0.025 | -0.013 | 0.020 | 0.022 |
| 1319.4 | A | -0.3074 0.5155 0.6203 | 0.004 | 0.010 | 0.014 | 0.012 | -0.007 | -0.006 | 0.009 |
| 1344.2 | A | -0.2598 -0.6350 0.0030 | 0.002 | 0.014 | 0.000 | 0.000 | 0.000 | 0.006 | 0.006 |
| 1352.1 | A | -0.3370 0.2994 0.1864 | 0.004 | 0.003 | 0.001 | 0.002 | -0.002 | -0.004 | 0.003 |
| 1355.6 | A | 0.8062 -0.8728 -0.4143 | 0.023 | 0.027 | 0.006 | 0.013 | -0.012 | -0.025 | 0.019 |
| 1357.5 | A | 0.1195 -0.1631 0.8709 | 0.001 | 0.001 | 0.027 | -0.005 | 0.004 | -0.001 | 0.009 |
| 1411.8 | A | 0.8656 0.7131 -0.4329 | 0.024 | 0.017 | 0.006 | -0.010 | -0.012 | 0.020 | 0.016 |
| 1430.4 | A | 0.3558 0.3662 -0.4564 | 0.004 | 0.004 | 0.007 | -0.005 | -0.005 | 0.004 | 0.005 |
| 1443.1 | A | 0.3446 -0.7524 0.3098 | 0.004 | 0.018 | 0.003 | -0.007 | 0.003 | -0.008 | 0.008 |
| 1458.7 | A | 0.4704 0.0475 -0.4239 | 0.007 | 0.000 | 0.005 | -0.001 | -0.006 | 0.001 | 0.004 |
| 1491.8 | A | 0.5428 0.3739 0.6304 | 0.009 | 0.004 | 0.012 | 0.007 | 0.010 | 0.006 | 0.008 |
| 1496.1 | A | 0.4937 0.0318 -0.8541 | 0.007 | 0.000 | 0.021 | -0.001 | -0.012 | 0.000 | 0.009 |
| 1638.2 | A | 0.1411 -0.1469 -0.0391 | 0.000 | 0.001 | 0.000 | 0.000 | 0.000 | -0.001 | 0.000 |
| 3016.2 | A | 0.4555 1.3216 -1.3345 | 0.001 | 0.012 | 0.013 | -0.013 | -0.004 | 0.004 | 0.009 |
| 3063.4 | A | -1.4151 0.1210 0.4287 | 0.014 | 0.000 | 0.001 | 0.000 | -0.004 | -0.001 | 0.005 |
| 3268.8 | A | -0.7017 -0.3467 1.3267 | 0.003 | 0.001 | 0.011 | -0.003 | -0.006 | 0.001 | 0.005 |
| 3342.0 | A | 0.1327 0.2850 -0.8156 | 0.000 | 0.000 | 0.004 | -0.001 | -0.001 | 0.000 | 0.001 |
| 3453.4 | A | -1.1215 0.4193 0.1374 | 0.007 | 0.001 | 0.000 | 0.000 | -0.001 | -0.003 | 0.003 |
| 3507.7 | A | 0.3977 0.4918 0.4201 | 0.001 | 0.001 | 0.001 | 0.001 | 0.001 | 0.001 | 0.001 |
| 3540.6 | A | -0.0408 -0.1119 0.9433 | 0.000 | 0.000 | 0.005 | -0.001 | 0.000 | 0.000 | 0.002 |
| 3557.9 | A | -0.8219 0.2154 0.7087 | 0.003 | 0.000 | 0.003 | 0.001 | -0.003 | -0.001 | 0.002 |
| 3577.7 | A | -0.0301 0.4608 -0.6423 | 0.000 | 0.001 | 0.002 | -0.002 | 0.000 | 0.000 | 0.001 |
| 3643.7 | A | 0.3723 -0.3017 0.5605 | 0.001 | 0.000 | 0.002 | -0.001 | 0.001 | -0.001 | 0.001 |
| 3672.3 | A | 0.5943 -0.4232 0.2217 | 0.002 | 0.001 | 0.000 | 0.000 | 0.001 | -0.001 | 0.001 |
| 3735.5 | A | -0.1424 -0.2553 -0.2279 | 0.000 | 0.000 | 0.000 | 0.000 | 0.000 | 0.000 | 0.000 |

With ε∞, the static permittivity is:

```
 6.866   0.516   0.293
 0.516   5.550  -0.096
 0.293  -0.096   5.735
```

Its principal values are 5.29, 5.77 and 7.09, with a mean of 6.05, of which the lattice gives 55%. It is the value at fixed cell shape, harmonic and at 0 K.

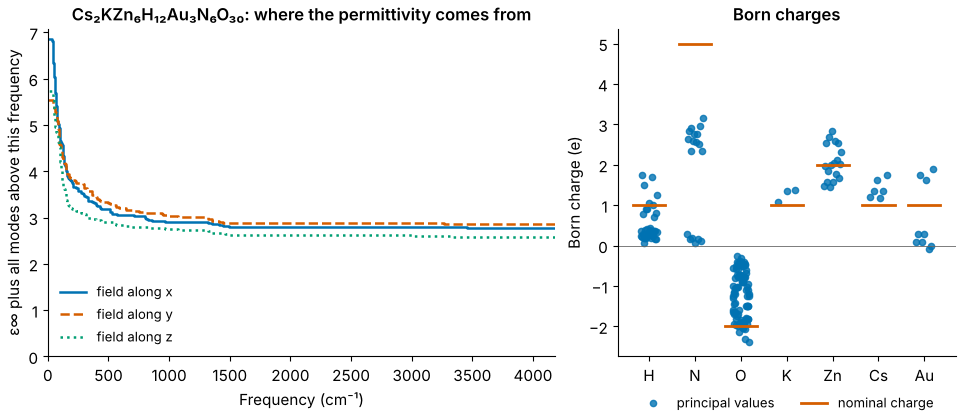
Left: the diagonal entries of the permittivity of ordering F1-1 (P1), as ε∞ plus what each real polar mode adds, summed from the highest mode down, so that they reach the static values at zero frequency. Right: the three principal values of the Born charge of each site, by element.

### Longitudinal modes

A long longitudinal wave of polarisation carries its own field, which stiffens it. For a wave along the unit vector q, the dynamical matrix gains 4π(e²/4πε₀) (q·p)(q·p)′/(V q·ε∞·q) between any two polar modes. The table has the polar modes' frequencies in cm⁻¹, in order, without that field and for waves along each axis. A row needn't be one mode throughout, since the field mixes them.

| No field | q along x | q along y | q along z |
| --- | --- | --- | --- |
| 30.6 | 30.7 | 30.6 | 30.6 |
| 32.1 | 32.1 | 32.1 | 32.2 |
| 39.5 | 39.5 | 39.6 | 39.5 |
| 40.2 | 40.4 | 40.3 | 40.2 |
| 42.9 | 43.4 | 43.1 | 43.2 |
| 46.0 | 46.4 | 46.0 | 46.0 |
| 47.8 | 48.5 | 47.9 | 47.9 |
| 49.3 | 49.6 | 49.4 | 50.8 |
| 52.4 | 52.7 | 52.4 | 52.5 |
| 56.4 | 56.4 | 56.5 | 56.5 |
| 56.9 | 57.0 | 57.0 | 57.1 |
| 58.1 | 58.1 | 58.2 | 58.1 |
| 59.5 | 59.8 | 59.5 | 59.6 |
| 60.2 | 61.0 | 60.2 | 60.2 |
| 62.7 | 62.9 | 62.7 | 63.3 |
| 67.9 | 68.4 | 68.0 | 68.7 |
| 69.1 | 70.0 | 69.2 | 69.2 |
| 73.0 | 74.5 | 73.0 | 73.0 |
| 75.5 | 75.6 | 75.7 | 75.5 |
| 76.3 | 76.9 | 76.3 | 76.5 |
| 78.9 | 79.1 | 78.9 | 78.9 |
| 79.5 | 79.9 | 80.2 | 79.5 |
| 83.3 | 83.6 | 83.3 | 84.1 |
| 84.4 | 84.5 | 85.3 | 84.5 |
| 87.5 | 87.5 | 87.5 | 87.7 |
| 90.2 | 90.4 | 91.7 | 90.2 |
| 91.8 | 92.1 | 92.5 | 92.0 |
| 94.5 | 94.7 | 94.8 | 94.9 |
| 96.2 | 96.2 | 96.9 | 96.3 |
| 99.6 | 101.6 | 99.7 | 99.9 |
| 101.6 | 102.2 | 101.6 | 102.8 |
| 103.1 | 103.3 | 103.2 | 104.0 |
| 104.7 | 105.2 | 104.8 | 104.8 |
| 106.6 | 106.7 | 107.1 | 107.2 |
| 110.4 | 110.5 | 110.9 | 111.0 |
| 113.2 | 113.3 | 113.6 | 113.6 |
| 113.8 | 113.8 | 114.6 | 115.4 |
| 115.8 | 115.9 | 116.2 | 115.9 |
| 116.9 | 116.9 | 117.2 | 117.6 |
| 117.7 | 117.8 | 117.7 | 119.3 |
| 120.4 | 120.4 | 120.6 | 120.7 |
| 121.5 | 122.6 | 122.1 | 121.8 |
| 123.6 | 123.7 | 123.8 | 123.8 |
| 123.8 | 125.4 | 124.1 | 125.5 |
| 128.7 | 128.7 | 129.3 | 129.3 |
| 131.2 | 132.0 | 131.5 | 131.4 |
| 133.7 | 134.1 | 133.7 | 133.7 |
| 134.9 | 135.0 | 135.1 | 135.5 |
| 136.5 | 137.5 | 136.6 | 136.5 |
| 138.6 | 139.6 | 138.9 | 138.6 |
| 139.9 | 140.0 | 139.9 | 139.9 |
| 142.9 | 143.1 | 143.0 | 143.5 |
| 146.5 | 147.5 | 146.5 | 147.9 |
| 148.9 | 149.1 | 150.0 | 149.0 |
| 150.6 | 151.3 | 151.5 | 151.1 |
| 152.3 | 152.9 | 153.3 | 153.6 |
| 155.1 | 155.2 | 155.2 | 157.3 |
| 159.1 | 159.1 | 159.4 | 159.2 |
| 159.5 | 161.4 | 161.0 | 161.1 |
| 164.1 | 166.1 | 164.1 | 166.1 |
| 173.9 | 174.1 | 174.1 | 174.7 |
| 176.2 | 177.1 | 177.3 | 176.3 |
| 180.4 | 181.0 | 180.4 | 180.5 |
| 182.3 | 182.3 | 183.0 | 182.9 |
| 189.5 | 189.6 | 189.9 | 190.3 |
| 192.5 | 193.0 | 192.5 | 193.3 |
| 199.7 | 200.6 | 199.8 | 200.5 |
| 201.5 | 201.8 | 201.7 | 201.5 |
| 209.6 | 209.7 | 210.4 | 209.7 |
| 211.6 | 213.9 | 211.6 | 213.1 |
| 220.4 | 221.3 | 220.9 | 220.6 |
| 230.9 | 231.1 | 232.8 | 230.9 |
| 247.5 | 249.9 | 247.5 | 248.1 |
| 273.3 | 273.3 | 273.4 | 274.1 |
| 277.7 | 279.1 | 277.7 | 278.7 |
| 290.3 | 291.2 | 290.6 | 290.4 |
| 297.6 | 298.9 | 299.0 | 298.1 |
| 301.7 | 302.8 | 304.0 | 302.0 |
| 311.4 | 312.4 | 311.5 | 316.7 |
| 322.4 | 322.5 | 323.8 | 322.5 |
| 335.0 | 340.3 | 336.3 | 335.1 |
| 364.2 | 364.4 | 368.2 | 364.3 |
| 374.1 | 374.4 | 374.3 | 375.5 |
| 383.1 | 384.0 | 384.1 | 383.4 |
| 397.7 | 397.7 | 397.7 | 397.7 |
| 400.7 | 403.1 | 401.9 | 400.9 |
| 406.8 | 408.9 | 409.7 | 407.4 |
| 421.3 | 421.3 | 422.0 | 421.3 |
| 424.4 | 424.5 | 424.7 | 424.4 |
| 433.0 | 436.0 | 434.9 | 433.3 |
| 437.9 | 438.0 | 438.7 | 439.4 |
| 441.4 | 442.6 | 442.5 | 443.1 |
| 458.1 | 458.2 | 458.1 | 458.4 |
| 462.4 | 462.7 | 462.9 | 462.4 |
| 475.6 | 475.6 | 475.7 | 475.6 |
| 494.3 | 494.4 | 495.0 | 494.4 |
| 508.6 | 510.2 | 509.6 | 508.7 |
| 513.3 | 516.3 | 515.0 | 513.3 |
| 521.4 | 521.8 | 521.4 | 521.4 |
| 527.0 | 530.2 | 527.4 | 527.3 |
| 535.3 | 537.9 | 536.4 | 538.2 |
| 541.7 | 542.4 | 541.8 | 542.6 |
| 558.5 | 558.7 | 562.3 | 560.0 |
| 572.1 | 572.3 | 572.5 | 573.1 |
| 590.8 | 590.8 | 592.8 | 590.9 |
| 641.9 | 642.0 | 643.6 | 641.9 |
| 644.4 | 645.2 | 647.4 | 646.0 |
| 671.1 | 671.9 | 671.6 | 672.7 |
| 706.1 | 706.3 | 706.2 | 706.1 |
| 707.7 | 707.9 | 707.8 | 708.0 |
| 712.2 | 712.3 | 712.2 | 712.3 |
| 713.5 | 713.5 | 713.5 | 713.5 |
| 714.5 | 714.9 | 714.9 | 714.9 |
| 718.1 | 718.1 | 718.1 | 718.1 |
| 722.0 | 722.0 | 722.0 | 722.0 |
| 725.1 | 725.2 | 725.2 | 725.1 |
| 734.5 | 734.6 | 734.5 | 734.5 |
| 739.8 | 740.3 | 740.0 | 739.9 |
| 746.9 | 747.8 | 747.1 | 747.0 |
| 749.3 | 749.8 | 749.6 | 749.3 |
| 753.8 | 753.8 | 755.5 | 754.3 |
| 758.4 | 758.5 | 759.0 | 758.5 |
| 765.8 | 765.9 | 765.8 | 765.9 |
| 798.4 | 798.7 | 798.6 | 798.7 |
| 798.7 | 799.1 | 800.6 | 799.0 |
| 803.6 | 805.1 | 805.3 | 804.4 |
| 807.9 | 808.0 | 807.9 | 807.9 |
| 811.7 | 814.2 | 811.7 | 811.7 |
| 814.5 | 817.9 | 814.6 | 814.5 |
| 818.3 | 818.4 | 818.4 | 818.3 |
| 822.6 | 823.1 | 822.7 | 822.8 |
| 846.9 | 849.9 | 847.0 | 847.1 |
| 859.6 | 861.3 | 859.6 | 860.2 |
| 865.3 | 865.7 | 865.6 | 865.5 |
| 899.3 | 899.3 | 900.0 | 899.3 |
| 923.2 | 923.2 | 923.5 | 923.2 |
| 939.3 | 941.1 | 940.2 | 939.4 |
| 948.2 | 948.2 | 950.9 | 948.9 |
| 966.6 | 967.9 | 967.3 | 968.9 |
| 987.7 | 988.1 | 990.4 | 987.7 |
| 1020.4 | 1020.4 | 1020.9 | 1020.8 |
| 1035.8 | 1035.8 | 1036.0 | 1035.8 |
| 1040.1 | 1040.5 | 1040.2 | 1040.6 |
| 1053.6 | 1053.6 | 1053.8 | 1055.1 |
| 1055.6 | 1055.6 | 1056.4 | 1055.7 |
| 1061.3 | 1061.9 | 1061.3 | 1061.3 |
| 1068.8 | 1068.8 | 1068.8 | 1068.8 |
| 1070.4 | 1070.8 | 1071.5 | 1071.2 |
| 1074.2 | 1074.2 | 1074.2 | 1074.9 |
| 1076.1 | 1076.3 | 1076.9 | 1076.3 |
| 1076.9 | 1077.0 | 1077.3 | 1076.9 |
| 1136.1 | 1136.1 | 1136.2 | 1136.4 |
| 1317.4 | 1318.5 | 1318.9 | 1318.3 |
| 1319.4 | 1320.9 | 1325.5 | 1324.2 |
| 1344.2 | 1344.6 | 1346.4 | 1344.2 |
| 1352.1 | 1352.4 | 1352.4 | 1352.2 |
| 1355.6 | 1357.4 | 1357.4 | 1355.9 |
| 1357.5 | 1361.7 | 1365.5 | 1366.1 |
| 1411.8 | 1417.7 | 1416.1 | 1413.4 |
| 1430.4 | 1431.7 | 1431.5 | 1432.2 |
| 1443.1 | 1444.3 | 1450.0 | 1444.0 |
| 1458.7 | 1461.0 | 1458.8 | 1460.3 |
| 1491.8 | 1493.4 | 1493.3 | 1493.0 |
| 1496.1 | 1500.0 | 1496.1 | 1506.6 |
| 1638.2 | 1638.3 | 1638.3 | 1638.2 |
| 3016.2 | 3016.9 | 3022.8 | 3023.2 |
| 3063.4 | 3071.1 | 3063.5 | 3064.3 |
| 3268.8 | 3270.6 | 3269.3 | 3275.4 |
| 3342.0 | 3342.0 | 3342.3 | 3344.7 |
| 3453.4 | 3457.7 | 3454.0 | 3453.5 |
| 3507.7 | 3508.3 | 3508.5 | 3508.3 |
| 3540.6 | 3540.6 | 3540.6 | 3543.5 |
| 3557.9 | 3560.3 | 3558.1 | 3560.0 |
| 3577.7 | 3577.7 | 3578.4 | 3579.6 |
| 3643.7 | 3644.1 | 3644.0 | 3644.9 |
| 3672.3 | 3673.5 | 3672.8 | 3672.5 |
| 3735.5 | 3735.6 | 3735.7 | 3735.7 |

The Lyddane–Sachs–Teller relation checks the bookkeeping: the product of the squared frequencies with the field, over that without it, has to equal ε(0)/ε∞ along q. Along x the product is 2.476, and 6.866/2.773 = 2.476. Along y the product is 1.937, and 5.550/2.866 = 1.937. Along z the product is 2.225, and 5.735/2.577 = 2.225.

Over all directions the highest polar vibration reaches 3736 cm⁻¹, against 3735 without the field.

### Error bars

The mean of ε∞ is 2.74 ± 0.01. Worked out again, it changes by 0.001 with ε∞ raised by the program's estimate of its error.

The mean static permittivity is 6.05 ± 0.09. Worked out again, it changes by 0.089 with every frequency raised by 0.20%, as the tests moved the first frozen mode, with its noise added in quadrature; by 0.006 with the Born charges raised by the program's estimate of their error; by 0.001 with ε∞ raised by the program's estimate of its error. In quadrature those give 0.089.

The error bars are numerical, and rounded up. They leave out the functional's own error, which is usually the larger, and all effects of temperature.

```
Our DFT code, r²SCAN, ε∞ and the Born charges: 60 atoms (P1 at rest), 3×3×2 k-points, 500 eV, 7 s on one NVIDIA H100 GPU
```

### Limits

The static value is harmonic, at 0 K and fixed cell shape, and leaves out any conduction by ions or electrons.

## Raman spectrum: polymorph F1 of Cs2KZn6H12Au3N6O30

Polymorph F1 of Cs2KZn6H12Au3N6O30 has several orderings, and each that is calculated stands for those nearest to it. At 300 K, ordering F1-1 (P1) stands for 94% of the polymorph. Orderings that stand for the other 6% weren't taken further.

### The Raman tensors

A vibration scatters light if it changes the polarisability. The modes are from r²SCAN+rVV10. Third-order perturbation theory in r²SCAN, in our DFT code, gives how a shift of each atom changes the cell's polarisability. It also gives an estimate of its own error.

It returned these slopes of the polarisability in Å², for a shift of each atom along each axis, and 0.051 Å² as its estimate of any one's error. They were then made to sum to zero over the atoms, and averaged over the symmetry.

| Atom | Shift | xx | yy | zz | yz | xz | xy |
| --- | --- | --- | --- | --- | --- | --- | --- |
| H1 | x | 0.2350 | 0.2200 | 0.2446 | -0.2589 | 0.0067 | -0.0535 |
| H1 | y | 0.1696 | 2.2339 | 2.1472 | -2.1371 | 0.2332 | 0.1173 |
| H1 | z | -0.2748 | -2.4502 | -2.1468 | 1.7935 | -0.2070 | -0.1702 |
| H2 | x | -1.0920 | -3.0363 | -1.5558 | -0.7188 | -0.5270 | -0.5728 |
| H2 | y | -0.7577 | -2.3103 | -1.2863 | -0.9320 | -0.3465 | -0.8818 |
| H2 | z | -1.0043 | -2.6469 | -1.7354 | -0.5833 | -0.2676 | -0.6918 |
| H3 | x | -0.6646 | -0.8242 | -1.4020 | 0.3689 | 0.7279 | -0.1082 |
| H3 | y | -0.5486 | -0.4587 | -0.9253 | -0.2602 | 0.4970 | -0.3516 |
| H3 | z | 3.6896 | 4.3174 | 6.7717 | -1.6685 | -3.6818 | 1.2171 |
| H4 | x | -1.1779 | -1.6093 | -1.7825 | 0.8730 | 0.3048 | 0.2406 |
| H4 | y | 0.1244 | 0.1126 | 0.0138 | 0.5202 | 0.0295 | 0.1446 |
| H4 | z | 2.5635 | 3.0969 | 3.4731 | -1.5620 | -0.4741 | -0.4262 |
| H5 | x | 5.4590 | 1.4302 | 1.8496 | -0.1258 | -1.4507 | -0.5858 |
| H5 | y | -0.6971 | -0.1616 | -0.3747 | -0.1333 | 0.0739 | -0.1054 |
| H5 | z | -2.0902 | -0.5002 | -0.5450 | -0.0682 | 0.3416 | 0.1135 |
| H6 | x | 0.2049 | 0.5038 | 0.1032 | -0.1280 | 0.1465 | -0.3085 |
| H6 | y | 0.1150 | -0.3917 | 0.8575 | -0.2030 | -0.2939 | 0.0319 |
| H6 | z | -2.0400 | -2.8073 | -5.3367 | 1.3392 | 0.8826 | 0.3194 |
| H7 | x | 1.3246 | 1.5819 | 0.6529 | 0.2557 | 0.3337 | 0.3232 |
| H7 | y | 2.1979 | 2.8523 | 1.8790 | 0.6765 | -0.2853 | 0.7967 |
| H7 | z | 1.4709 | 1.4503 | 1.1585 | 0.8858 | 0.0265 | 0.3138 |
| H8 | x | -3.8744 | 0.0899 | -1.2033 | -0.2310 | 1.8484 | -0.5523 |
| H8 | y | 0.1286 | 0.2009 | -0.0123 | -0.0613 | 0.0768 | 0.0671 |
| H8 | z | 2.0177 | -0.0767 | 0.0774 | -0.0251 | -0.8200 | 0.3644 |
| H9 | x | 0.7567 | 0.6154 | 1.8563 | 0.0043 | -0.1969 | 0.2330 |
| H9 | y | 0.1689 | -0.0685 | 0.5073 | 0.3086 | 0.0072 | 0.0134 |
| H9 | z | -2.1965 | -1.7967 | -6.8518 | 0.1501 | 1.4079 | -0.7013 |
| H10 | x | -1.3016 | -1.7151 | -1.1726 | 0.7316 | -1.0413 | 1.0652 |
| H10 | y | 2.1269 | 1.3998 | 1.1541 | -0.7456 | 0.7312 | -0.8762 |
| H10 | z | -3.3506 | -2.9854 | -2.6485 | 1.3931 | -1.6431 | 1.4999 |
| H11 | x | 3.4290 | 1.6670 | 0.4671 | -0.8248 | 0.9737 | -1.1450 |
| H11 | y | -2.2677 | -0.8217 | -0.6963 | 0.4725 | -0.7101 | 0.8293 |
| H11 | z | 4.4905 | 2.5719 | 1.0957 | -0.6405 | 0.7166 | -1.3825 |
| H12 | x | -6.7784 | -2.4483 | -0.6775 | 0.0413 | 0.1407 | 1.3006 |
| H12 | y | 5.3948 | 1.3831 | 0.5768 | -0.2144 | -0.1079 | -0.2379 |
| H12 | z | 1.4025 | 0.6532 | 0.6522 | 0.0248 | 0.5453 | -0.1347 |
| N1 | x | 0.2231 | -0.8828 | 0.9637 | 0.4654 | -0.8253 | 0.4462 |
| N1 | y | -0.0312 | -0.0429 | -1.4729 | 1.5260 | 0.6991 | -0.8771 |
| N1 | z | -0.1137 | 1.3380 | -1.6092 | -0.6894 | 0.4039 | 0.2167 |
| N2 | x | 0.1435 | -0.0555 | 2.2659 | -1.4281 | 0.2915 | 1.1213 |
| N2 | y | 0.5564 | -1.1477 | 1.1598 | 1.6518 | 0.1400 | -0.3216 |
| N2 | z | 0.4895 | 0.3694 | 2.9619 | 1.1083 | 1.8957 | -0.9754 |
| N3 | x | -1.8725 | -0.5964 | -0.6481 | 1.1797 | -0.0756 | -0.8863 |
| N3 | y | -0.1801 | 0.6791 | 3.0399 | -0.0773 | 1.1486 | -0.4423 |
| N3 | z | -0.3169 | -0.0890 | -0.4020 | 0.9996 | 1.5222 | 0.7445 |
| N4 | x | -2.0485 | 1.0210 | -0.2580 | 0.3308 | 0.5157 | -0.7761 |
| N4 | y | -2.7387 | 0.4606 | -0.4139 | -0.6756 | 0.3033 | 1.2286 |
| N4 | z | -0.1176 | -1.9969 | -1.1519 | -0.5052 | -0.2467 | 0.0089 |
| N5 | x | 1.9233 | -1.4047 | -0.8674 | 0.0648 | -0.3796 | -0.1033 |
| N5 | y | -0.2884 | 0.6031 | -0.6106 | 0.6444 | 0.7048 | -1.0375 |
| N5 | z | 0.2461 | 0.5363 | 0.6507 | -0.6023 | -0.3004 | 0.5745 |
| N6 | x | 0.3950 | -1.0741 | 0.4545 | -1.7852 | 0.4982 | 0.2988 |
| N6 | y | -0.1626 | -1.2818 | 0.8619 | 0.3514 | -0.7294 | -0.2735 |
| N6 | z | 0.8916 | 0.1089 | 1.4668 | 1.5198 | 1.0352 | -1.5884 |
| O1 | x | -2.3486 | -3.6255 | 0.3896 | -0.3230 | -0.0380 | -0.0642 |
| O1 | y | 0.8936 | 1.9414 | 1.4125 | 0.3164 | -0.7431 | -2.1963 |
| O1 | z | -0.7527 | -2.1048 | -3.9788 | 1.5499 | 2.5204 | -1.1418 |
| O2 | x | 1.4567 | 2.0492 | 1.4915 | 1.3243 | -0.0104 | 0.5349 |
| O2 | y | -0.0759 | 2.7828 | 0.6061 | -0.1000 | 0.4976 | -0.7236 |
| O2 | z | -0.5528 | -0.4722 | 0.3830 | 1.0467 | 0.4768 | 1.6274 |
| O3 | x | -4.1322 | -0.7375 | -1.1681 | -0.2987 | 0.9665 | -0.0237 |
| O3 | y | 0.6527 | -0.4871 | -0.5693 | -0.0561 | -0.2134 | 0.6653 |
| O3 | z | -0.0952 | -0.9576 | -1.3637 | -0.2116 | -0.5277 | -0.5759 |
| O4 | x | 4.4714 | 3.4143 | 2.0764 | -0.9897 | -0.0158 | -0.3074 |
| O4 | y | 0.2997 | -0.8268 | -0.2582 | 0.7366 | -0.2779 | 0.2553 |
| O4 | z | 0.3190 | 0.7529 | -1.1309 | 0.2146 | 1.1763 | -0.0432 |
| O5 | x | -0.1280 | -2.3474 | -0.6014 | -0.6285 | 0.3359 | -0.4170 |
| O5 | y | -2.4555 | -3.4442 | -1.7852 | -0.2387 | -0.0407 | -0.7600 |
| O5 | z | 0.4610 | 0.2744 | 0.7004 | -0.8497 | 0.1343 | -0.2878 |
| O6 | x | 1.9621 | 4.4197 | 0.3605 | 0.5584 | 0.1073 | 0.2561 |
| O6 | y | -1.1236 | -3.7735 | -0.8970 | -0.6079 | 0.4646 | 0.7430 |
| O6 | z | 0.9807 | -0.7141 | 3.3144 | -1.0785 | -0.3176 | -0.3124 |
| O7 | x | -0.8544 | -1.0481 | -0.5241 | -0.1979 | -0.1108 | -0.9715 |
| O7 | y | -1.3188 | -4.9761 | -2.0024 | 0.3611 | 0.1953 | -0.5493 |
| O7 | z | -0.1163 | 0.4540 | 1.5105 | -1.8981 | -0.7998 | -0.1790 |
| O8 | x | -2.4628 | -1.0584 | -2.3012 | 0.1409 | -1.8276 | -0.4677 |
| O8 | y | -1.0738 | -2.4443 | -4.4102 | -1.2013 | -0.4402 | -0.8952 |
| O8 | z | -2.6631 | -1.8479 | -7.8599 | -0.7429 | -1.7025 | -0.3257 |
| O9 | x | 2.6849 | 1.8940 | 1.9301 | 0.8405 | 0.1051 | 1.0051 |
| O9 | y | 2.4362 | 5.9196 | 3.7862 | 1.0998 | -0.8828 | -0.1618 |
| O9 | z | 0.5293 | 0.1441 | 1.1845 | 1.6587 | 0.1440 | 0.0271 |
| O10 | x | 1.8635 | 0.8853 | 1.1210 | -0.0573 | 0.2921 | -0.6629 |
| O10 | y | -2.3116 | -5.1062 | -2.1977 | -0.0767 | 0.5856 | 0.2240 |
| O10 | z | 0.7064 | -0.1483 | 1.0900 | -1.9475 | 0.7463 | 0.0382 |
| O11 | x | 2.1060 | 0.9025 | 1.0371 | -0.4675 | -0.1609 | -1.5270 |
| O11 | y | -1.5723 | -4.3164 | -2.0658 | -0.2015 | 0.1126 | 0.9756 |
| O11 | z | -0.3487 | -0.6327 | -1.1642 | -1.0161 | 0.6526 | -0.1939 |
| O12 | x | 2.4638 | 1.6437 | 0.5173 | -0.2884 | -0.6915 | -1.2212 |
| O12 | y | -1.3491 | -3.0188 | -2.8140 | -1.0621 | -0.0527 | 0.5955 |
| O12 | z | -0.5559 | -1.6679 | -4.9287 | -1.5651 | 0.0190 | 0.0089 |
| O13 | x | 2.5171 | 1.8743 | 2.3687 | -0.6359 | -0.5860 | 1.2514 |
| O13 | y | 2.2184 | 3.2554 | 2.1435 | -0.5144 | -0.8207 | 0.8851 |
| O13 | z | -1.0829 | -1.3242 | -3.1351 | 2.0502 | 2.6478 | -0.3861 |
| O14 | x | -2.4977 | -0.9661 | -1.6286 | -0.1558 | 1.8581 | -0.8881 |
| O14 | y | -0.9227 | -2.5758 | -2.2016 | 0.6986 | 0.5938 | -0.5644 |
| O14 | z | 1.5050 | 2.6045 | 5.1574 | -0.1442 | -1.3502 | 0.0589 |
| O15 | x | 0.9126 | 1.0414 | 0.2261 | -0.0509 | -1.1281 | 1.2652 |
| O15 | y | 1.7709 | 4.3466 | 2.4813 | -1.7464 | -0.6358 | 0.2458 |
| O15 | z | -0.9075 | -1.5864 | -3.9819 | 1.7850 | 0.2629 | 0.4254 |
| O16 | x | -2.3283 | -2.2737 | -1.8137 | 0.8513 | 1.3168 | -1.1430 |
| O16 | y | -0.8015 | -1.6881 | -1.2474 | 1.6974 | 0.3078 | -1.1227 |
| O16 | z | 0.8501 | 2.4312 | 4.9853 | -1.2973 | -1.4751 | 0.4752 |
| O17 | x | 5.8510 | 1.7359 | 5.6003 | -0.8123 | -0.1016 | 1.3888 |
| O17 | y | 1.4441 | 2.6983 | 1.9355 | -0.6373 | -0.2330 | 1.9403 |
| O17 | z | -0.4371 | -1.1192 | -0.6962 | 0.2557 | 1.5282 | -0.1962 |
| O18 | x | -3.2049 | -1.4895 | -1.1912 | 0.1848 | 0.3447 | 0.9842 |
| O18 | y | 2.3001 | 3.7527 | 1.6157 | 0.0958 | -0.4233 | -1.0933 |
| O18 | z | -0.0070 | 0.5964 | 0.5160 | 1.6021 | -0.9837 | -0.1293 |
| O19 | x | -0.8362 | -0.8471 | -1.2057 | -0.3170 | 1.0915 | 0.2564 |
| O19 | y | 0.8348 | 0.7984 | -0.1866 | 1.4536 | -0.1924 | -0.4750 |
| O19 | z | 2.4983 | 1.9848 | 7.3700 | -0.6817 | -0.1869 | -0.1500 |
| O20 | x | -1.1601 | -0.4957 | -1.3242 | 0.5868 | -0.3510 | 0.9650 |
| O20 | y | 1.1433 | 4.0760 | 2.7468 | -0.9119 | -0.2297 | -0.0269 |
| O20 | z | -0.1198 | 0.0113 | -1.4318 | 1.4774 | -0.6624 | 0.5069 |
| O21 | x | -6.9293 | -2.5439 | -1.8826 | 0.6500 | 1.0705 | -0.7294 |
| O21 | y | 0.3151 | 0.5394 | 0.1351 | 0.3210 | -0.2615 | -1.1970 |
| O21 | z | -0.1508 | 0.1123 | 0.9214 | 0.1103 | -2.2586 | -0.1854 |
| O22 | x | 6.2003 | 2.0893 | 2.3101 | -0.5809 | -1.3308 | 0.2942 |
| O22 | y | 0.7322 | 0.9471 | 0.6258 | -0.3115 | -0.3926 | 0.9544 |
| O22 | z | -0.4707 | 0.2005 | -1.4467 | 0.9081 | 2.4130 | -0.2128 |
| O23 | x | -2.8332 | -1.4830 | -2.6683 | 0.3760 | 1.4576 | -0.0007 |
| O23 | y | -0.0698 | 0.4318 | 0.7334 | 0.4909 | 0.0683 | -0.7114 |
| O23 | z | 0.9574 | 1.1660 | 6.7110 | 0.1037 | -1.7178 | -0.1465 |
| O24 | x | -0.1938 | 0.4445 | -0.6015 | 0.8748 | -1.8277 | -0.5484 |
| O24 | y | -1.2243 | -3.7025 | -1.8849 | -2.7336 | 1.1830 | 1.0920 |
| O24 | z | -2.4388 | -3.3032 | -6.0609 | -2.2558 | 0.4274 | 1.2684 |
| O25 | x | 0.2890 | 1.0079 | 0.7793 | -0.8346 | 0.9074 | -0.1493 |
| O25 | y | -0.3853 | -0.0596 | -0.4083 | 0.6407 | -0.1959 | 0.7199 |
| O25 | z | 2.5614 | 2.2026 | 2.2407 | -1.1462 | 1.5979 | -1.0917 |
| O26 | x | -5.4914 | -2.5888 | -0.9844 | 0.6946 | -0.5414 | -0.5977 |
| O26 | y | 0.1391 | -1.3143 | 0.4492 | -0.2487 | 0.5591 | -1.1476 |
| O26 | z | -1.9176 | -1.0169 | 0.5258 | 0.4424 | -0.9903 | 1.5256 |
| O27 | x | -1.3051 | -1.1288 | -1.8309 | 0.1924 | 0.2703 | -0.5814 |
| O27 | y | -1.9395 | -0.7708 | -0.5621 | -0.3026 | -0.2137 | -0.0289 |
| O27 | z | 0.6187 | 0.5227 | 4.8205 | -0.2249 | -1.0072 | -0.0080 |
| O28 | x | 2.5842 | -0.2245 | 0.6063 | 0.3232 | -1.9479 | 0.0482 |
| O28 | y | -0.5951 | -2.2713 | -2.0916 | 1.7129 | -0.0234 | -0.2173 |
| O28 | z | -2.5043 | 1.5550 | 0.6791 | -1.7435 | 0.5583 | 0.0333 |
| O29 | x | 4.7834 | 1.9973 | 0.6208 | -0.2523 | -0.4076 | -0.6811 |
| O29 | y | -3.5189 | 0.8008 | -0.0098 | 0.4731 | 0.3084 | 1.2995 |
| O29 | z | 0.3168 | 0.5154 | 1.2908 | 0.2681 | 0.2552 | 0.6979 |
| O30 | x | 0.7678 | 1.7242 | 0.0096 | 0.0565 | -0.1338 | 0.5219 |
| O30 | y | -0.1499 | 1.2070 | -0.7213 | -0.2670 | -0.1342 | 1.7375 |
| O30 | z | 0.4915 | 0.7682 | -0.1374 | 0.3108 | 0.5640 | -0.0387 |
| K1 | x | -0.0971 | 0.8131 | -0.2781 | -0.0121 | -0.0846 | -0.1067 |
| K1 | y | 0.3085 | -0.1553 | 0.0381 | -0.2189 | -0.1413 | 0.6683 |
| K1 | z | -0.0646 | -0.4571 | 0.7502 | 0.1746 | -0.3357 | 0.0638 |
| Zn1 | x | 0.3801 | 1.9302 | 0.2029 | 0.3874 | -0.0924 | 0.1935 |
| Zn1 | y | -0.6410 | 0.0903 | 0.0061 | 0.3314 | -0.1757 | -0.9477 |
| Zn1 | z | 0.7624 | 2.1939 | 2.0231 | 0.0965 | -0.3742 | 0.3018 |
| Zn2 | x | 2.5200 | 1.0844 | 0.4649 | 0.7351 | 0.8394 | 1.0513 |
| Zn2 | y | 2.1592 | 0.6577 | -0.0042 | 0.2929 | -0.1866 | -0.6878 |
| Zn2 | z | 0.0782 | -0.5564 | -1.1071 | 0.0390 | 0.3438 | -0.1529 |
| Zn3 | x | -1.3516 | -2.2357 | -0.6574 | 0.2739 | 0.0301 | 0.3253 |
| Zn3 | y | -0.6936 | 0.2772 | 0.3319 | 0.0704 | -0.2136 | 0.3495 |
| Zn3 | z | -0.4171 | 0.1673 | -0.0908 | 0.0798 | -0.7506 | 0.2764 |
| Zn4 | x | 0.4487 | 0.3428 | 0.2550 | -0.1681 | 0.2550 | -0.4053 |
| Zn4 | y | 0.1195 | 2.0279 | -0.0199 | 0.0362 | -0.2722 | 0.9082 |
| Zn4 | z | 0.4809 | 0.9940 | -0.3533 | 0.3332 | 0.3200 | 0.2436 |
| Zn5 | x | 0.5837 | 0.6523 | -0.6760 | 0.0052 | -1.1666 | 0.1952 |
| Zn5 | y | 0.1169 | -0.6759 | 0.2594 | -0.1996 | -0.2208 | -0.1703 |
| Zn5 | z | -1.9106 | -2.8943 | -3.2786 | -0.2671 | -0.9878 | 0.1084 |
| Zn6 | x | 0.1076 | 0.5113 | 0.3423 | -0.0588 | 0.7147 | 0.6073 |
| Zn6 | y | -0.5928 | 0.7313 | 0.3249 | -0.6567 | 0.7118 | 0.0185 |
| Zn6 | z | -0.7189 | -1.1514 | -0.9752 | -0.0976 | 0.6464 | -0.5049 |
| Cs1 | x | 0.2603 | 1.2874 | -0.5442 | 0.3694 | -0.0337 | -0.0038 |
| Cs1 | y | -0.1003 | 0.8292 | -0.6185 | -0.7648 | 0.1161 | 1.0107 |
| Cs1 | z | -0.3567 | 0.0824 | 0.9978 | -0.9042 | -0.5122 | 0.3134 |
| Cs2 | x | -1.2928 | 0.4376 | -0.5625 | -0.1287 | 0.5165 | 0.4644 |
| Cs2 | y | 0.5271 | 0.3022 | 0.5090 | -0.3654 | -0.2494 | 0.7829 |
| Cs2 | z | 0.6525 | 0.1523 | 0.0669 | -0.2783 | -0.1373 | -0.0897 |
| Au1 | x | 0.1949 | -0.6466 | -0.0591 | -1.2281 | -1.2359 | -0.2923 |
| Au1 | y | 0.9750 | 0.7948 | -0.7303 | 0.6701 | -0.3426 | 1.0065 |
| Au1 | z | -2.7997 | 0.8348 | -0.0891 | -1.1487 | -0.8322 | -1.0455 |
| Au2 | x | -0.5352 | -2.5073 | -0.4244 | -0.7524 | 1.4116 | 1.3714 |
| Au2 | y | 1.1093 | 0.6036 | 0.5377 | 0.6105 | -0.2256 | -0.8572 |
| Au2 | z | 3.2700 | 1.8794 | -0.9595 | 0.7330 | -0.0346 | -1.0295 |
| Au3 | x | -0.7107 | 0.5824 | 0.9271 | 0.9987 | -1.3580 | -1.1267 |
| Au3 | y | -0.8912 | -1.4449 | 0.6027 | 0.6020 | 0.5591 | -0.3678 |
| Au3 | z | -2.4081 | 0.2610 | 1.0506 | 1.3888 | -0.6270 | 1.1237 |

Summing over the atoms with a mode's eigenvector, over the roots of the masses, gives its Raman tensor, in Å²/√amu. A degenerate mode has one for each partner.

| cm⁻¹ | Symmetry | xx | yy | zz | yz | xz | xy |
| --- | --- | --- | --- | --- | --- | --- | --- |
| 30.6 | A | -0.066 | -0.016 | -0.032 | -0.036 | -0.042 | 0.015 |
| 32.1 | A | -0.105 | 0.009 | 0.142 | -0.041 | 0.092 | 0.012 |
| 39.5 | A | -0.066 | -0.003 | -0.042 | -0.028 | 0.014 | -0.019 |
| 40.2 | A | 0.016 | -0.006 | 0.005 | 0.054 | 0.016 | -0.033 |
| 42.9 | A | 0.291 | 0.046 | -0.100 | -0.034 | 0.129 | 0.120 |
| 46.0 | A | 0.030 | -0.068 | 0.008 | -0.166 | 0.009 | 0.042 |
| 47.8 | A | 0.067 | 0.054 | -0.146 | 0.108 | -0.006 | 0.102 |
| 49.3 | A | -0.125 | 0.099 | 0.009 | 0.077 | -0.048 | 0.039 |
| 52.4 | A | -0.041 | 0.050 | 0.038 | -0.084 | 0.020 | -0.032 |
| 56.4 | A | 0.121 | 0.026 | -0.109 | -0.010 | -0.019 | 0.010 |
| 56.9 | A | 0.150 | -0.068 | -0.071 | 0.034 | -0.067 | 0.043 |
| 58.1 | A | -0.087 | -0.124 | 0.037 | -0.153 | -0.005 | 0.136 |
| 59.5 | A | -0.095 | 0.045 | 0.002 | -0.005 | -0.131 | -0.166 |
| 60.2 | A | -0.046 | -0.175 | -0.147 | -0.005 | -0.019 | 0.018 |
| 62.7 | A | 0.190 | -0.071 | -0.029 | -0.064 | -0.044 | -0.103 |
| 67.9 | A | -0.082 | -0.137 | 0.087 | 0.082 | 0.043 | -0.049 |
| 69.1 | A | -0.196 | 0.026 | 0.028 | -0.037 | 0.102 | 0.067 |
| 73.0 | A | -0.232 | -0.026 | 0.252 | 0.055 | 0.053 | 0.024 |
| 75.5 | A | 0.028 | -0.083 | 0.211 | 0.061 | 0.023 | 0.087 |
| 76.3 | A | 0.062 | 0.002 | 0.004 | 0.000 | -0.020 | 0.031 |
| 78.9 | A | 0.141 | 0.053 | 0.128 | -0.051 | -0.156 | -0.048 |
| 79.5 | A | 0.057 | 0.049 | -0.068 | 0.166 | -0.180 | 0.075 |
| 83.3 | A | 0.080 | 0.093 | -0.168 | 0.159 | -0.178 | -0.089 |
| 84.4 | A | -0.015 | 0.155 | -0.019 | 0.170 | -0.046 | -0.011 |
| 87.5 | A | 0.093 | -0.259 | -0.073 | 0.169 | -0.138 | 0.081 |
| 90.2 | A | 0.058 | 0.022 | 0.123 | 0.018 | 0.181 | 0.084 |
| 91.8 | A | -0.221 | 0.074 | 0.344 | -0.098 | 0.118 | -0.059 |
| 94.5 | A | 0.266 | -0.028 | 0.106 | -0.148 | 0.084 | 0.093 |
| 96.2 | A | 0.198 | 0.300 | -0.069 | -0.072 | 0.159 | 0.045 |
| 99.6 | A | -0.058 | 0.264 | -0.216 | 0.094 | -0.111 | -0.056 |
| 101.6 | A | 0.218 | -0.030 | 0.052 | -0.171 | -0.125 | -0.024 |
| 103.1 | A | 0.245 | -0.073 | 0.175 | 0.074 | -0.129 | 0.080 |
| 104.7 | A | -0.131 | 0.040 | -0.078 | 0.077 | -0.138 | 0.117 |
| 106.6 | A | 0.167 | -0.073 | -0.071 | 0.027 | 0.260 | -0.084 |
| 110.4 | A | 0.167 | 0.001 | -0.090 | -0.043 | 0.345 | 0.072 |
| 113.2 | A | -0.232 | -0.021 | 0.158 | -0.029 | -0.178 | -0.052 |
| 113.8 | A | -0.130 | -0.041 | 0.413 | 0.024 | 0.070 | 0.106 |
| 115.8 | A | 0.037 | 0.203 | -0.060 | 0.080 | -0.076 | 0.020 |
| 116.9 | A | -0.255 | 0.237 | 0.252 | 0.273 | -0.162 | 0.096 |
| 117.7 | A | 0.031 | -0.083 | -0.165 | -0.105 | 0.346 | -0.031 |
| 120.4 | A | -0.309 | 0.319 | 0.045 | 0.242 | -0.538 | -0.153 |
| 121.5 | A | -0.094 | -0.026 | -0.220 | 0.292 | -0.088 | 0.185 |
| 123.6 | A | 0.195 | 0.137 | -0.291 | -0.231 | 0.000 | -0.008 |
| 123.8 | A | 0.003 | -0.014 | -0.045 | -0.247 | -0.170 | 0.141 |
| 128.7 | A | -0.027 | -0.030 | 0.361 | 0.178 | -0.259 | -0.024 |
| 131.2 | A | -0.065 | -0.015 | -0.100 | 0.138 | -0.309 | 0.010 |
| 133.7 | A | -0.005 | -0.213 | -0.142 | -0.248 | 0.110 | -0.060 |
| 134.9 | A | -0.307 | 0.002 | 0.148 | -0.075 | 0.161 | -0.092 |
| 136.5 | A | -0.059 | 0.048 | 0.160 | 0.171 | 0.103 | 0.081 |
| 138.6 | A | 0.137 | -0.097 | 0.339 | -0.100 | 0.177 | -0.064 |
| 139.9 | A | 0.364 | -0.099 | -0.304 | -0.087 | -0.022 | 0.135 |
| 142.9 | A | 0.099 | -0.010 | -0.108 | -0.341 | -0.055 | -0.081 |
| 146.5 | A | -0.047 | -0.196 | -0.006 | -0.231 | -0.125 | -0.089 |
| 148.9 | A | 0.088 | -0.020 | -0.040 | 0.030 | 0.145 | -0.338 |
| 150.6 | A | -0.096 | -0.247 | 0.048 | 0.140 | 0.081 | 0.015 |
| 152.3 | A | 0.165 | 0.094 | -0.350 | -0.026 | -0.020 | 0.217 |
| 155.1 | A | -0.022 | -0.084 | 0.153 | -0.019 | -0.179 | -0.140 |
| 159.1 | A | 0.027 | 0.129 | -0.475 | 0.194 | -0.140 | 0.043 |
| 159.5 | A | 0.101 | -0.072 | -0.327 | 0.228 | -0.074 | -0.074 |
| 164.1 | A | -0.284 | 0.000 | 0.068 | -0.341 | -0.391 | 0.105 |
| 173.9 | A | 0.272 | -0.411 | 0.096 | -0.043 | -0.001 | -0.307 |
| 176.2 | A | 0.146 | 0.355 | 0.127 | 0.075 | -0.016 | 0.251 |
| 180.4 | A | -0.219 | 0.184 | 0.241 | -0.028 | -0.047 | -0.104 |
| 182.3 | A | 0.415 | 0.086 | -0.131 | -0.208 | 0.057 | -0.050 |
| 189.5 | A | 0.067 | 0.183 | -0.035 | 0.140 | -0.074 | 0.080 |
| 192.5 | A | -0.155 | -0.426 | -0.083 | -0.130 | -0.092 | -0.145 |
| 199.7 | A | -0.013 | 0.199 | 0.128 | 0.013 | -0.069 | -0.151 |
| 201.5 | A | -0.322 | -0.343 | 0.189 | -0.447 | -0.006 | -0.288 |
| 209.6 | A | 0.484 | 0.492 | 0.345 | 0.271 | 0.030 | 0.192 |
| 211.6 | A | 0.151 | 0.205 | -0.036 | -0.014 | -0.187 | -0.072 |
| 220.4 | A | 0.330 | 0.264 | 0.454 | -0.033 | -0.052 | 0.065 |
| 230.9 | A | -0.134 | -0.411 | -0.267 | 0.151 | 0.033 | 0.025 |
| 247.5 | A | 0.297 | 0.021 | 0.105 | 0.057 | 0.071 | 0.079 |
| 273.3 | A | -0.210 | 0.175 | -0.634 | 0.316 | 0.338 | -0.118 |
| 277.7 | A | 0.401 | 0.183 | 0.266 | -0.020 | -0.233 | 0.019 |
| 290.3 | A | 0.315 | 0.269 | 0.296 | 0.055 | -0.125 | 0.023 |
| 297.6 | A | -0.497 | -0.166 | -0.037 | -0.013 | -0.079 | 0.321 |
| 301.7 | A | 0.015 | 0.227 | 0.012 | -0.118 | 0.171 | 0.056 |
| 311.4 | A | -0.155 | 0.158 | 0.221 | -0.112 | 0.019 | 0.133 |
| 322.4 | A | 0.701 | 0.262 | -0.115 | 0.017 | -0.107 | -0.006 |
| 335.0 | A | 0.568 | 0.395 | 0.359 | 0.010 | -0.005 | 0.084 |
| 364.2 | A | 0.417 | 0.288 | 0.235 | 0.068 | -0.034 | 0.073 |
| 374.1 | A | 0.198 | 0.311 | -0.129 | 0.219 | 0.055 | -0.041 |
| 383.1 | A | 0.574 | 0.730 | 0.662 | -0.117 | -0.062 | -0.013 |
| 397.7 | A | -1.033 | -0.942 | -0.533 | -0.001 | -0.083 | -0.085 |
| 400.7 | A | -0.048 | -0.030 | -0.165 | 0.188 | 0.127 | -0.008 |
| 406.8 | A | 0.134 | 0.375 | -0.218 | -0.018 | 0.072 | -0.114 |
| 421.3 | A | -0.491 | -0.227 | -0.084 | 0.048 | -0.174 | -0.007 |
| 424.4 | A | -0.282 | -0.552 | -0.394 | 0.132 | 0.023 | 0.070 |
| 433.0 | A | 0.295 | 0.334 | 0.452 | 0.001 | -0.154 | -0.180 |
| 437.9 | A | 0.135 | -0.313 | 0.145 | -0.048 | 0.154 | 0.067 |
| 441.4 | A | 0.313 | 0.263 | -0.143 | 0.142 | 0.019 | 0.126 |
| 458.1 | A | 0.178 | -0.051 | 0.150 | -0.075 | 0.127 | -0.059 |
| 462.4 | A | -0.572 | -0.591 | -0.250 | -0.063 | 0.024 | -0.229 |
| 475.6 | A | -0.862 | -1.783 | -0.529 | -0.124 | 0.235 | 0.081 |
| 494.3 | A | -0.257 | 0.152 | -0.181 | 0.032 | 0.006 | -0.038 |
| 508.6 | A | 0.237 | 0.009 | 0.402 | -0.029 | -0.329 | 0.176 |
| 513.3 | A | -0.225 | -0.252 | -0.146 | 0.283 | -0.116 | 0.230 |
| 521.4 | A | 0.279 | 0.953 | 0.315 | -0.283 | 0.079 | -0.395 |
| 527.0 | A | 0.106 | -0.159 | -0.068 | 0.199 | 0.022 | 0.063 |
| 535.3 | A | 0.008 | 0.048 | -0.283 | -0.157 | -0.086 | -0.138 |
| 541.7 | A | -0.835 | -0.667 | -0.170 | 0.272 | -0.065 | -0.048 |
| 558.5 | A | -0.220 | -0.414 | -0.242 | 0.076 | -0.097 | 0.187 |
| 572.1 | A | -0.181 | 0.065 | -0.345 | -0.056 | 0.105 | -0.034 |
| 590.8 | A | 0.039 | 0.135 | 0.205 | 0.053 | -0.042 | -0.605 |
| 641.9 | A | 0.019 | -0.256 | 0.274 | 0.052 | 0.036 | -0.403 |
| 644.4 | A | 0.056 | 0.414 | 0.205 | -0.263 | -0.284 | 0.189 |
| 671.1 | A | 0.150 | -0.307 | -0.151 | 0.171 | 0.164 | 0.063 |
| 706.1 | A | -0.195 | 0.245 | -0.094 | 0.053 | 0.164 | -0.318 |
| 707.7 | A | 0.014 | 0.226 | -0.037 | 0.250 | 0.033 | -0.137 |
| 712.2 | A | 0.448 | -0.330 | -0.104 | 0.241 | 0.033 | -0.135 |
| 713.5 | A | 0.134 | 0.117 | -0.013 | 0.367 | -0.087 | -0.282 |
| 714.5 | A | 0.222 | -0.380 | 0.106 | -0.392 | -0.038 | -0.103 |
| 718.1 | A | 0.069 | -0.315 | 0.299 | 0.068 | -0.164 | 0.078 |
| 722.0 | A | 0.159 | 0.001 | -0.672 | -0.075 | 0.114 | 0.287 |
| 725.1 | A | -0.153 | -0.038 | -0.231 | 0.190 | 0.217 | -0.392 |
| 734.5 | A | -0.267 | -0.352 | 0.112 | 0.245 | -0.136 | -0.320 |
| 739.8 | A | -0.237 | 0.532 | -0.298 | -0.158 | 0.167 | -0.094 |
| 746.9 | A | 0.006 | -0.030 | 0.414 | -0.026 | -0.251 | 0.012 |
| 749.3 | A | 0.108 | 0.048 | -0.531 | -0.287 | -0.259 | -0.189 |
| 753.8 | A | -0.257 | 0.105 | 0.201 | 0.054 | 0.204 | 0.145 |
| 758.4 | A | -0.304 | -0.046 | -0.330 | -0.158 | -0.431 | 0.104 |
| 765.8 | A | 0.283 | 0.223 | 0.142 | 0.344 | -0.009 | -0.225 |
| 798.4 | A | 0.301 | -0.033 | 0.998 | 0.001 | 0.537 | 0.117 |
| 798.7 | A | -0.070 | 0.030 | 0.369 | 0.035 | 0.113 | 0.039 |
| 803.6 | A | 0.043 | 0.278 | 0.795 | -0.367 | -0.023 | -0.107 |
| 807.9 | A | 0.130 | -0.084 | -0.224 | -0.363 | 0.247 | -0.092 |
| 811.7 | A | 0.227 | -0.073 | 0.217 | -0.322 | 0.147 | 0.509 |
| 814.5 | A | -0.002 | -0.378 | -0.285 | -0.142 | -0.148 | 0.119 |
| 818.3 | A | 0.063 | -0.205 | 0.233 | -0.157 | 0.029 | 0.032 |
| 822.6 | A | -0.075 | -0.254 | -0.171 | 0.019 | 0.122 | 0.029 |
| 846.9 | A | -0.493 | 0.030 | -0.122 | -0.073 | 0.166 | -0.074 |
| 859.6 | A | 0.147 | 0.422 | -0.054 | -0.140 | 0.154 | -0.049 |
| 865.3 | A | 0.052 | -0.449 | 0.039 | 0.055 | -0.174 | -0.010 |
| 899.3 | A | -0.231 | -0.499 | 0.209 | -0.054 | 0.198 | 0.051 |
| 923.2 | A | -0.137 | 0.172 | -0.414 | 0.006 | 0.192 | -0.037 |
| 939.3 | A | -0.143 | -0.442 | -0.090 | -0.346 | 0.207 | 0.031 |
| 948.2 | A | -0.185 | -0.058 | -0.089 | 0.491 | 0.147 | 0.030 |
| 966.6 | A | -0.104 | 0.031 | -0.423 | -0.216 | 0.236 | -0.131 |
| 987.7 | A | 0.152 | 0.506 | -0.053 | -0.053 | 0.205 | -0.197 |
| 1020.4 | A | 0.431 | 0.363 | -0.136 | 0.024 | 0.052 | 0.084 |
| 1035.8 | A | -0.315 | -0.502 | 0.018 | 0.188 | -0.060 | 0.146 |
| 1040.1 | A | 0.058 | -0.275 | -0.019 | -0.056 | -0.127 | -0.266 |
| 1053.6 | A | -1.119 | -0.233 | -2.152 | -0.028 | -0.129 | -0.327 |
| 1055.6 | A | 1.219 | 1.806 | 2.632 | -0.465 | -0.179 | 0.128 |
| 1061.3 | A | 1.871 | 1.401 | 1.108 | -0.383 | -0.660 | 0.352 |
| 1068.8 | A | 0.541 | 0.722 | 0.258 | -0.382 | 0.113 | -0.076 |
| 1070.4 | A | 1.077 | 1.014 | 0.853 | -0.073 | -0.510 | -0.086 |
| 1074.2 | A | 1.219 | 2.047 | 2.385 | 0.616 | -0.372 | -0.130 |
| 1076.1 | A | 0.661 | 0.358 | -0.093 | 0.132 | -0.031 | 0.137 |
| 1076.9 | A | -1.600 | -2.086 | -2.370 | 0.197 | 0.565 | 0.194 |
| 1136.1 | A | 0.013 | -0.194 | -0.447 | 0.576 | 0.257 | -0.070 |
| 1317.4 | A | 0.110 | -0.091 | 0.173 | 0.309 | -0.295 | -0.471 |
| 1319.4 | A | 1.008 | 0.352 | 0.603 | 0.335 | 0.317 | 0.096 |
| 1344.2 | A | 0.137 | 0.002 | 1.147 | -0.023 | -0.447 | 0.478 |
| 1352.1 | A | -0.248 | 0.197 | -0.425 | 0.205 | 0.136 | -0.344 |
| 1355.6 | A | 0.179 | -0.134 | 0.020 | 0.169 | -0.094 | -0.329 |
| 1357.5 | A | -0.134 | -0.767 | 0.320 | 0.287 | -0.015 | -0.426 |
| 1411.8 | A | -1.126 | 0.322 | 0.190 | -0.007 | 0.103 | 0.068 |
| 1430.4 | A | 0.520 | -0.720 | 0.097 | -0.330 | -0.426 | 0.194 |
| 1443.1 | A | 0.615 | 0.125 | -0.398 | -0.499 | -0.203 | 0.289 |
| 1458.7 | A | 0.482 | -0.532 | -0.045 | 0.556 | -0.072 | -0.104 |
| 1491.8 | A | -0.154 | 0.252 | 0.791 | 0.423 | 0.649 | -0.126 |
| 1496.1 | A | -0.030 | -0.004 | 0.222 | -0.752 | -0.504 | 0.644 |
| 1638.2 | A | 0.265 | -0.175 | -0.102 | -0.006 | -0.111 | 0.032 |
| 3016.2 | A | -1.244 | 2.882 | 2.146 | -2.766 | 0.974 | -0.039 |
| 3063.4 | A | 4.326 | 1.154 | 2.224 | -0.559 | -1.873 | 0.780 |
| 3268.8 | A | 3.448 | 4.119 | 6.411 | -1.597 | -3.622 | 1.205 |
| 3342.0 | A | 1.809 | 2.417 | 5.295 | -1.505 | -1.146 | -0.290 |
| 3453.4 | A | 8.991 | 3.302 | 1.378 | -0.353 | -0.111 | -1.247 |
| 3507.7 | A | 0.967 | -3.657 | -1.357 | -1.311 | -1.224 | -1.341 |
| 3540.6 | A | -0.956 | -1.557 | -6.578 | 0.132 | 1.059 | -0.861 |
| 3557.9 | A | -6.037 | -2.719 | -3.761 | -0.449 | 1.717 | -0.198 |
| 3577.7 | A | -1.981 | -3.404 | -4.409 | 1.619 | 0.809 | 0.133 |
| 3643.7 | A | -4.919 | -4.357 | -4.025 | 1.820 | -1.891 | 1.993 |
| 3672.3 | A | 6.061 | 2.992 | 1.198 | -1.120 | 1.443 | -2.011 |
| 3735.5 | A | -3.167 | -3.800 | -2.478 | -1.027 | 0.097 | -0.894 |

### The lines of a powder

A powder sees only a tensor's mean a and its anisotropy γ, summed in squares over any partners. The activity, here for each primitive cell, is 45a² + 7γ², and the depolarisation ratio is 3γ²/(45a² + 4γ²), which is 0.75 unless the mode keeps the whole symmetry. For the strongest line, at 43 cm⁻¹ (A), a² = 0.0062 and γ² = 0.2144 Å⁴/amu, so 45a² + 7γ² = 1.78. A line's area is the activity times (ν₀ − ν)⁴ (n + 1)/ν, where ν₀ is the laser's 18,797 cm⁻¹ and n is the mode's occupation, here 4.374 at 300 K. These modes include polar ones. Light that is sent straight back makes a wave along its own path, whose field mixes those modes and moves some of their scattering to other frequencies. So the waves were found for 300 directions, and each one's scattering was shared among the modes that it is made of, with a weight of 1/(1 + (Δ/15 cm⁻¹)⁴) for its distance Δ from each. That usually lowers a polar line's activity, and mixing can raise it. The depolarisation ratios are those of the plain tensors. For this line the activity that is seen becomes 1.71. As the share of the light that is sent straight back, this line's is 20.4 × 10⁻⁹ per cm and steradian.

| cm⁻¹ | Symmetry | a² | γ² | Activity (Å⁴/amu) | Activity seen | Depolarisation | Area (strongest = 100) | Kinetic energy and motion |
| --- | --- | --- | --- | --- | --- | --- | --- | --- |
| 30.6 | A | 0.0014 | 0.0120 | 0.148 | 0.152 | 0.32 | 17.1 | Cs 42%, O 22%, Au 21% |
| 32.1 | A | 0.0002 | 0.0769 | 0.549 | 0.545 | 0.72 | 55.9 | Cs 52%, O 19%, Au 17% |
| 39.5 | A | 0.0014 | 0.0070 | 0.111 | 0.113 | 0.23 | 7.8 | O 28%, Cs 26%, Zn 24% |
| 40.2 | A | 0 | 0.0132 | 0.0937 | 0.0884 | 0.73 | 5.9 | Cs 48%, O 22% |
| 42.9 | A | 0.0062 | 0.214 | 1.78 | 1.71 | 0.56 | 100.0 | Au 47%, O 21%, Cs 17% |
| 46.0 | A | 0.0001 | 0.0958 | 0.675 | 0.813 | 0.74 | 41.8 | Zn 26%, Au 26%, O 23% |
| 47.8 | A | 0.0001 | 0.109 | 0.766 | 0.675 | 0.74 | 32.1 | O 36%, Au 24%, Cs 15% |
| 49.3 | A | 0 | 0.0677 | 0.475 | 0.411 | 0.75 | 18.5 | Au 35%, Cs 28%, O 19% |
| 52.4 | A | 0.0002 | 0.0327 | 0.240 | 0.248 | 0.69 | 9.9 | Au 43%, Zn 22%, O 21% |
| 56.4 | A | 0.0002 | 0.0419 | 0.301 | 0.299 | 0.72 | 10.4 | O 34%, Cs 32% |
| 56.9 | A | 0 | 0.0708 | 0.496 | 0.504 | 0.75 | 17.3 | O 29%, Cs 25%, Zn 22% |
| 58.1 | A | 0.0034 | 0.147 | 1.18 | 1.16 | 0.60 | 38.3 | O 29%, Au 27%, Cs 18% |
| 59.5 | A | 0.0003 | 0.150 | 1.06 | 1.14 | 0.74 | 35.9 | O 33%, Cs 24%, Au 18% |
| 60.2 | A | 0.0150 | 0.0159 | 0.786 | 0.733 | 0.06 | 22.6 | Au 44%, O 25%, Zn 21% |
| 62.7 | A | 0.0009 | 0.109 | 0.802 | 0.962 | 0.69 | 27.5 | O 40%, Zn 20% |
| 67.9 | A | 0.0019 | 0.0736 | 0.602 | 0.606 | 0.58 | 14.9 | O 33%, Au 30%, Zn 16% |
| 69.1 | A | 0.0023 | 0.0988 | 0.793 | 0.699 | 0.60 | 16.7 | Zn 36%, O 32%, Au 21% |
| 73.0 | A | 0 | 0.196 | 1.37 | 1.40 | 0.75 | 30.1 | O 50%, Zn 17% |
| 75.5 | A | 0.0027 | 0.101 | 0.832 | 0.782 | 0.58 | 15.8 | O 30%, Cs 25%, Zn 18% |
| 76.3 | A | 0.0005 | 0.0076 | 0.0760 | 0.197 | 0.43 | 3.9 | Zn 35%, O 30%, Au 18% |
| 78.9 | A | 0.0115 | 0.0942 | 1.18 | 1.27 | 0.32 | 23.8 | Zn 30%, O 28%, Au 22% |
| 79.5 | A | 0.0002 | 0.211 | 1.48 | 1.26 | 0.74 | 23.1 | O 46%, Zn 19%, Au 17% |
| 83.3 | A | 0 | 0.259 | 1.82 | 1.58 | 0.75 | 26.7 | Au 37%, Zn 28%, O 26% |
| 84.4 | A | 0.0017 | 0.123 | 0.933 | 1.14 | 0.65 | 18.8 | O 39%, Au 21%, Zn 17% |
| 87.5 | A | 0.0063 | 0.256 | 2.08 | 1.98 | 0.59 | 30.6 | O 61% |
| 90.2 | A | 0.0046 | 0.128 | 1.10 | 1.54 | 0.53 | 22.4 | O 58% |
| 91.8 | A | 0.0043 | 0.321 | 2.44 | 2.42 | 0.65 | 34.3 | O 55%, Zn 20% |
| 94.5 | A | 0.0131 | 0.178 | 1.83 | 1.59 | 0.41 | 21.4 | O 63% |
| 96.2 | A | 0.0205 | 0.206 | 2.36 | 2.32 | 0.35 | 30.1 | O 60%, Zn 22% |
| 99.6 | A | 0 | 0.253 | 1.77 | 1.66 | 0.75 | 20.3 | O 54% |
| 101.6 | A | 0.0064 | 0.184 | 1.58 | 1.55 | 0.54 | 18.2 | O 54%, Zn 29% |
| 103.1 | A | 0.0134 | 0.170 | 1.79 | 1.70 | 0.40 | 19.5 | O 45%, Zn 25%, Au 19% |
| 104.7 | A | 0.0032 | 0.139 | 1.12 | 1.20 | 0.60 | 13.4 | O 59%, Zn 22% |
| 106.6 | A | 0.0001 | 0.284 | 1.99 | 2.20 | 0.75 | 23.8 | O 51%, Zn 18% |
| 110.4 | A | 0.0007 | 0.429 | 3.03 | 2.77 | 0.74 | 28.1 | O 58%, Zn 27% |
| 113.2 | A | 0.0010 | 0.220 | 1.58 | 2.03 | 0.71 | 19.8 | O 59% |
| 113.8 | A | 0.0065 | 0.305 | 2.43 | 2.42 | 0.60 | 23.3 | O 69% |
| 115.8 | A | 0.0036 | 0.0905 | 0.796 | 1.15 | 0.52 | 10.7 | O 52%, Zn 31% |
| 116.9 | A | 0.0060 | 0.581 | 4.34 | 3.95 | 0.67 | 36.2 | O 56%, Zn 22% |
| 117.7 | A | 0.0052 | 0.425 | 3.21 | 3.30 | 0.66 | 30.0 | O 46%, Zn 32% |
| 120.4 | A | 0.0003 | 1.41 | 9.91 | 8.27 | 0.75 | 72.1 | O 82%; turns NO₃ groups |
| 121.5 | A | 0.0128 | 0.411 | 3.46 | 4.38 | 0.56 | 37.6 | O 67%, Zn 16% |
| 123.6 | A | 0.0002 | 0.371 | 2.61 | 3.20 | 0.75 | 26.6 | O 61%, Zn 24% |
| 123.8 | A | 0.0003 | 0.331 | 2.33 | 2.56 | 0.74 | 21.2 | O 69%, Zn 22% |
| 128.7 | A | 0.0103 | 0.449 | 3.61 | 3.36 | 0.60 | 26.1 | O 49%, Zn 32% |
| 131.2 | A | 0.0036 | 0.350 | 2.61 | 2.61 | 0.67 | 19.5 | O 79% |
| 133.7 | A | 0.0144 | 0.266 | 2.51 | 2.24 | 0.47 | 16.3 | O 50%, Zn 38% |
| 134.9 | A | 0.0027 | 0.282 | 2.09 | 1.83 | 0.68 | 13.0 | O 54%, Zn 31% |
| 136.5 | A | 0.0025 | 0.175 | 1.34 | 1.68 | 0.65 | 11.8 | O 58%, Zn 26% |
| 138.6 | A | 0.0159 | 0.279 | 2.67 | 2.25 | 0.46 | 15.3 | O 50%, Zn 38% |
| 139.9 | A | 0.0002 | 0.430 | 3.02 | 3.21 | 0.75 | 21.5 | O 83%; turns NO₃ groups |
| 142.9 | A | 0 | 0.409 | 2.86 | 2.63 | 0.75 | 17.0 | O 66%, Zn 21% |
| 146.5 | A | 0.0069 | 0.261 | 2.14 | 1.98 | 0.58 | 12.3 | O 67%, Zn 15% |
| 148.9 | A | 0.0001 | 0.422 | 2.96 | 2.57 | 0.75 | 15.4 | O 58%, Zn 18% |
| 150.6 | A | 0.0097 | 0.145 | 1.45 | 1.89 | 0.43 | 11.2 | O 75% |
| 152.3 | A | 0.0009 | 0.378 | 2.69 | 2.47 | 0.73 | 14.3 | O 65%, Zn 19% |
| 155.1 | A | 0.0002 | 0.201 | 1.42 | 1.48 | 0.74 | 8.3 | O 47%, Zn 44% |
| 159.1 | A | 0.0113 | 0.490 | 3.94 | 3.87 | 0.60 | 20.8 | O 52%, K 30% |
| 159.5 | A | 0.0098 | 0.328 | 2.74 | 4.01 | 0.56 | 21.5 | O 64%, K 17% |
| 164.1 | A | 0.0052 | 0.946 | 6.86 | 5.38 | 0.71 | 27.4 | O 61%, Zn 22% |
| 173.9 | A | 0.0002 | 0.667 | 4.68 | 3.91 | 0.75 | 18.1 | O 77%, Zn 17%; turns NO₃ groups |
| 176.2 | A | 0.0439 | 0.255 | 3.76 | 4.27 | 0.26 | 19.3 | O 66%, Zn 26% |
| 180.4 | A | 0.0047 | 0.230 | 1.82 | 2.27 | 0.61 | 9.9 | O 81%; turns NO₃ groups |
| 182.3 | A | 0.0153 | 0.374 | 3.31 | 3.27 | 0.51 | 14.0 | O 81% |
| 189.5 | A | 0.0051 | 0.130 | 1.14 | 1.14 | 0.52 | 4.6 | O 58%, Zn 34% |
| 192.5 | A | 0.0490 | 0.237 | 3.86 | 3.66 | 0.23 | 14.3 | O 76%, Zn 18% |
| 199.7 | A | 0.0110 | 0.118 | 1.32 | 2.64 | 0.37 | 9.7 | O 73%, Zn 17% |
| 201.5 | A | 0.0252 | 1.12 | 8.98 | 7.78 | 0.60 | 28.2 | O 87% |
| 209.6 | A | 0.194 | 0.354 | 11.2 | 11.1 | 0.10 | 37.8 | O 78%; shifts OH groups |
| 211.6 | A | 0.0113 | 0.169 | 1.69 | 1.55 | 0.43 | 5.2 | O 78% |
| 220.4 | A | 0.122 | 0.0521 | 5.86 | 5.87 | 0.03 | 18.4 | O 61%, Zn 26% |
| 230.9 | A | 0.0732 | 0.131 | 4.22 | 3.89 | 0.10 | 11.3 | O 52%, Zn 39% |
| 247.5 | A | 0.0199 | 0.104 | 1.62 | 1.62 | 0.24 | 4.2 | O 86% |
| 273.3 | A | 0.0497 | 1.18 | 10.5 | 10.5 | 0.51 | 23.4 | O 85%; shifts OH groups |
| 277.7 | A | 0.0803 | 0.201 | 5.02 | 5.37 | 0.14 | 11.7 | O 71%, Zn 20%; stretches Zn–O |
| 290.3 | A | 0.0861 | 0.0590 | 4.29 | 4.40 | 0.04 | 8.9 | O 86%; shifts OH groups, stretching Zn–O |
| 297.6 | A | 0.0545 | 0.498 | 5.94 | 4.67 | 0.34 | 9.1 | O 88%; shifts OH groups |
| 301.7 | A | 0.0072 | 0.184 | 1.61 | 2.60 | 0.52 | 5.0 | O 87%; shifts OH groups, stretching Zn–O |
| 311.4 | A | 0.0056 | 0.214 | 1.74 | 2.24 | 0.58 | 4.1 | O 76%, Zn 16% |
| 322.4 | A | 0.0801 | 0.536 | 7.36 | 8.01 | 0.28 | 13.9 | O 83%; shifts OH groups |
| 335.0 | A | 0.194 | 0.0593 | 9.15 | 7.28 | 0.02 | 11.9 | O 82%; shifts OH groups, stretching Zn–O |
| 364.2 | A | 0.0983 | 0.0599 | 4.84 | 5.39 | 0.04 | 7.8 | O 82%; shifts OH groups, stretching Zn–O |
| 374.1 | A | 0.0161 | 0.314 | 2.92 | 2.78 | 0.48 | 3.9 | O 87%; shifts OH groups, stretching Zn–O |
| 383.1 | A | 0.429 | 0.0712 | 19.8 | 19.6 | 0.01 | 26.5 | O 83%; shifts OH groups, stretching Zn–O |
| 397.7 | A | 0.699 | 0.255 | 33.3 | 33.0 | 0.02 | 42.2 | O 81%; shifts OH groups, stretching Zn–O |
| 400.7 | A | 0.0065 | 0.171 | 1.49 | 1.59 | 0.52 | 2.0 | O 79%; shifts OH groups, stretching Zn–O |
| 406.8 | A | 0.0095 | 0.322 | 2.68 | 2.57 | 0.56 | 3.2 | O 77%, Zn 17%; shifts OH groups, stretching Zn–O |
| 421.3 | A | 0.0715 | 0.226 | 4.80 | 5.20 | 0.16 | 6.1 | O 83%; shifts OH groups, stretching Zn–O |
| 424.4 | A | 0.167 | 0.124 | 8.40 | 7.90 | 0.05 | 9.2 | O 88%; shifts OH groups, stretching Zn–O |
| 433.0 | A | 0.130 | 0.189 | 7.17 | 6.52 | 0.09 | 7.4 | O 77%, Zn 20%; shifts OH groups, stretching Zn–O |
| 437.9 | A | 0.0001 | 0.296 | 2.08 | 2.73 | 0.75 | 3.1 | O 83%; shifts OH groups, stretching Zn–O |
| 441.4 | A | 0.0209 | 0.296 | 3.02 | 2.97 | 0.42 | 3.3 | O 75%, Zn 20%; shifts OH groups, stretching Zn–O |
| 458.1 | A | 0.0086 | 0.122 | 1.24 | 1.30 | 0.42 | 1.4 | O 82%; shifts H₂O groups, stretching Zn–O |
| 462.4 | A | 0.222 | 0.281 | 11.9 | 12.1 | 0.08 | 12.6 | O 86%; shifts OH groups, stretching Zn–O |
| 475.6 | A | 1.12 | 1.50 | 60.9 | 60.5 | 0.08 | 60.4 | O 90%; shifts OH groups, stretching Au–O |
| 494.3 | A | 0.0090 | 0.149 | 1.45 | 1.60 | 0.45 | 1.5 | O 83%; shifts OH groups, stretching Zn–O |
| 508.6 | A | 0.0467 | 0.537 | 5.86 | 5.53 | 0.38 | 5.0 | O 82%; shifts OH groups, stretching Zn–O and Au–O |
| 513.3 | A | 0.0430 | 0.447 | 5.07 | 6.44 | 0.36 | 5.8 | O 74%, H 17%; shifts OH groups, stretching Zn–O and Au–O |
| 521.4 | A | 0.266 | 1.16 | 20.1 | 18.5 | 0.21 | 16.3 | O 87%; shifts OH groups, stretching Zn–O and Au–O |
| 527.0 | A | 0.0016 | 0.187 | 1.38 | 1.97 | 0.68 | 1.7 | O 79%; shifts OH groups, stretching Zn–O and Au–O |
| 535.3 | A | 0.0057 | 0.251 | 2.02 | 3.20 | 0.60 | 2.7 | O 69%, H 24%; shifts OH groups, stretching Zn–O and Au–O |
| 541.7 | A | 0.311 | 0.601 | 18.2 | 15.9 | 0.11 | 13.3 | O 60%, H 33%; shifts OH groups, stretching Au–O |
| 558.5 | A | 0.0852 | 0.185 | 5.13 | 5.25 | 0.12 | 4.2 | O 75%; shifts OH groups, stretching Zn–O |
| 572.1 | A | 0.0236 | 0.174 | 2.28 | 2.26 | 0.30 | 1.8 | O 78%; shifts OH groups, stretching Zn–O |
| 590.8 | A | 0.0159 | 1.13 | 8.64 | 8.54 | 0.65 | 6.4 | O 87%; shifts OH groups, stretching Au–O |
| 641.9 | A | 0.0002 | 0.710 | 4.98 | 5.39 | 0.75 | 3.6 | O 93%; stretches Au–O |
| 644.4 | A | 0.0508 | 0.653 | 6.86 | 6.43 | 0.40 | 4.3 | H 89%; turns OH groups |
| 671.1 | A | 0.0105 | 0.343 | 2.88 | 2.84 | 0.56 | 1.8 | H 90%; turns OH groups |
| 706.1 | A | 0.0002 | 0.552 | 3.87 | 3.82 | 0.75 | 2.3 | O 86%; bends NO₃ groups |
| 707.7 | A | 0.0046 | 0.305 | 2.34 | 2.33 | 0.64 | 1.4 | O 77%, H 17%; bends NO₃ groups |
| 712.2 | A | 0 | 0.713 | 4.99 | 5.08 | 0.75 | 3.0 | O 88%; bends NO₃ groups |
| 713.5 | A | 0.0063 | 0.684 | 5.07 | 5.38 | 0.68 | 3.2 | O 71%, H 24%; bends NO₃ groups |
| 714.5 | A | 0.0003 | 0.804 | 5.64 | 5.33 | 0.75 | 3.1 | O 72%, H 23%; bends NO₃ groups |
| 718.1 | A | 0.0003 | 0.402 | 2.83 | 2.85 | 0.74 | 1.7 | O 94%; bends NO₃ groups |
| 722.0 | A | 0.0291 | 0.887 | 7.52 | 7.55 | 0.55 | 4.4 | O 94%; bends NO₃ groups |
| 725.1 | A | 0.0198 | 0.740 | 6.07 | 6.09 | 0.58 | 3.5 | O 94%; bends NO₃ groups |
| 734.5 | A | 0.0284 | 0.725 | 6.36 | 6.43 | 0.52 | 3.6 | O 69%, H 26%; bends NO₃ groups |
| 739.8 | A | 0 | 0.827 | 5.79 | 5.82 | 0.75 | 3.3 | O 71%, H 24%; bends NO₃ groups |
| 746.9 | A | 0.0168 | 0.374 | 3.37 | 3.47 | 0.50 | 1.9 | O 60%, H 36%; bends NO₃ groups |
| 749.3 | A | 0.0156 | 0.930 | 7.22 | 6.61 | 0.63 | 3.6 | H 52%, O 45% |
| 753.8 | A | 0.0003 | 0.373 | 2.62 | 3.88 | 0.74 | 2.1 | H 61%, O 37%; turns OH groups |
| 758.4 | A | 0.0514 | 0.740 | 7.49 | 6.53 | 0.42 | 3.5 | O 74%, H 21%; bends NO₃ groups |
| 765.8 | A | 0.0466 | 0.522 | 5.75 | 5.75 | 0.37 | 3.1 | O 93%; bends NO₃ groups |
| 798.4 | A | 0.178 | 1.74 | 20.2 | 16.0 | 0.35 | 8.1 | N 57%, H 24%, O 19%; bends NO₃ groups |
| 798.7 | A | 0.0120 | 0.205 | 1.98 | 8.93 | 0.45 | 4.5 | N 64%, O 21%; bends NO₃ groups |
| 803.6 | A | 0.139 | 0.883 | 12.4 | 9.83 | 0.27 | 5.0 | H 51%, N 34% |
| 807.9 | A | 0.0035 | 0.699 | 5.05 | 5.07 | 0.71 | 2.5 | N 68%, O 21%; bends NO₃ groups |
| 811.7 | A | 0.0153 | 1.24 | 9.37 | 7.92 | 0.66 | 3.9 | H 80%; turns OH groups |
| 814.5 | A | 0.0491 | 0.284 | 4.20 | 4.40 | 0.25 | 2.2 | N 65%, O 20%; bends NO₃ groups |
| 818.3 | A | 0.0009 | 0.226 | 1.62 | 1.77 | 0.72 | 0.9 | N 72%, O 22%; bends NO₃ groups |
| 822.6 | A | 0.0278 | 0.0723 | 1.76 | 2.12 | 0.14 | 1.0 | N 67%, O 21%; bends NO₃ groups |
| 846.9 | A | 0.0380 | 0.332 | 4.04 | 4.16 | 0.33 | 2.0 | H 82%; turns OH groups |
| 859.6 | A | 0.0294 | 0.309 | 3.49 | 3.03 | 0.36 | 1.4 | H 85%; turns OH groups |
| 865.3 | A | 0.0142 | 0.344 | 3.05 | 3.46 | 0.51 | 1.6 | H 87%; turns H₂O groups |
| 899.3 | A | 0.0302 | 0.517 | 4.97 | 4.96 | 0.45 | 2.2 | H 88%; turns OH groups |
| 923.2 | A | 0.0160 | 0.373 | 3.33 | 3.38 | 0.51 | 1.4 | H 94% |
| 939.3 | A | 0.0507 | 0.598 | 6.47 | 6.31 | 0.38 | 2.6 | H 91%; turns OH groups |
| 948.2 | A | 0.0122 | 0.804 | 6.18 | 6.26 | 0.64 | 2.6 | H 89%; turns OH groups |
| 966.6 | A | 0.0274 | 0.521 | 4.88 | 4.91 | 0.47 | 2.0 | H 92%; turns OH groups |
| 987.7 | A | 0.0406 | 0.490 | 5.26 | 4.98 | 0.39 | 1.9 | H 91%; turns OH groups |
| 1020.4 | A | 0.0482 | 0.318 | 4.39 | 4.44 | 0.28 | 1.7 | H 91%; turns OH groups |
| 1035.8 | A | 0.0708 | 0.390 | 5.92 | 6.02 | 0.25 | 2.2 | H 95%; turns H₂O groups |
| 1040.1 | A | 0.0062 | 0.361 | 2.81 | 3.12 | 0.63 | 1.1 | H 93%; turns OH groups |
| 1053.6 | A | 1.36 | 3.14 | 83.4 | 102 | 0.13 | 36.7 | O 93%; stretches N–O |
| 1055.6 | A | 3.55 | 2.30 | 176 | 158 | 0.04 | 56.3 | O 92%; stretches N–O |
| 1061.3 | A | 2.13 | 2.56 | 114 | 113 | 0.07 | 40.2 | O 82%, H 16%; stretches N–O symmetrically |
| 1068.8 | A | 0.257 | 0.657 | 16.2 | 15.8 | 0.14 | 5.6 | H 71%, O 28%; turns OH groups |
| 1070.4 | A | 0.962 | 0.858 | 49.3 | 79.6 | 0.06 | 27.9 | H 64%, O 35%; turns OH groups |
| 1074.2 | A | 3.55 | 2.68 | 178 | 141 | 0.05 | 49.4 | O 91%; stretches N–O symmetrically |
| 1076.1 | A | 0.0953 | 0.543 | 8.09 | 37.7 | 0.25 | 13.1 | O 80%, H 19%; stretches N–O symmetrically |
| 1076.9 | A | 4.07 | 1.64 | 195 | 171 | 0.03 | 59.4 | O 89%; stretches N–O symmetrically |
| 1136.1 | A | 0.0439 | 1.37 | 11.6 | 11.6 | 0.55 | 3.8 | H 92%; turns OH groups |
| 1317.4 | A | 0.0041 | 1.27 | 9.07 | 13.9 | 0.72 | 3.7 | N 67%, O 33%; stretches N–O out of phase |
| 1319.4 | A | 0.428 | 0.995 | 26.2 | 22.1 | 0.13 | 5.9 | N 68%, O 31%; stretches N–O out of phase |
| 1344.2 | A | 0.184 | 2.46 | 25.5 | 22.2 | 0.41 | 5.8 | N 68%, O 31%; stretches N–O out of phase |
| 1352.1 | A | 0.0251 | 0.845 | 7.04 | 7.49 | 0.56 | 1.9 | N 69%, O 29%; stretches N–O out of phase |
| 1355.6 | A | 0.0005 | 0.510 | 3.59 | 6.09 | 0.74 | 1.6 | N 70%, O 28%; stretches N–O out of phase |
| 1357.5 | A | 0.0375 | 1.69 | 13.5 | 10.7 | 0.60 | 2.8 | N 70%, O 29%; stretches N–O out of phase |
| 1411.8 | A | 0.0419 | 1.97 | 15.7 | 14.7 | 0.61 | 3.6 | N 70%, O 28%; stretches N–O out of phase |
| 1430.4 | A | 0.0012 | 2.17 | 15.3 | 14.3 | 0.75 | 3.4 | N 70%, O 29%; stretches N–O out of phase |
| 1443.1 | A | 0.0130 | 1.89 | 13.8 | 13.4 | 0.70 | 3.2 | N 70%, O 29%; stretches N–O out of phase |
| 1458.7 | A | 0.0010 | 1.75 | 12.3 | 12.1 | 0.75 | 2.8 | N 70%, O 29%; stretches N–O out of phase |
| 1491.8 | A | 0.0879 | 2.52 | 21.6 | 23.6 | 0.54 | 5.4 | N 68%, O 31%; stretches N–O out of phase |
| 1496.1 | A | 0.0039 | 3.76 | 26.5 | 22.8 | 0.74 | 5.2 | N 70%, O 30%; stretches N–O out of phase |
| 1638.2 | A | 0 | 0.207 | 1.45 | 1.48 | 0.75 | 0.3 | H 92%; bends H₂O groups |
| 3016.2 | A | 1.59 | 40.3 | 354 | 353 | 0.52 | 27.5 | H 92%; stretches O–H |
| 3063.4 | A | 6.59 | 21.1 | 444 | 432 | 0.17 | 32.7 | H 95%; stretches O–H |
| 3268.8 | A | 21.7 | 58.6 | 1387 | 1411 | 0.15 | 94.9 | H 94%; stretches O–H |
| 3342.0 | A | 10.1 | 21.4 | 603 | 578 | 0.12 | 37.3 | H 94%; stretches O–H |
| 3453.4 | A | 20.8 | 52.1 | 1299 | 1318 | 0.14 | 80.0 | H 94%; stretches O–H |
| 3507.7 | A | 1.82 | 31.1 | 300 | 304 | 0.45 | 17.9 | H 94%; stretches O–H |
| 3540.6 | A | 9.18 | 34.2 | 653 | 638 | 0.19 | 36.9 | H 94%; stretches O–H |
| 3557.9 | A | 17.4 | 18.2 | 911 | 915 | 0.06 | 52.5 | H 94%; stretches O–H |
| 3577.7 | A | 10.7 | 14.3 | 580 | 554 | 0.08 | 31.4 | H 94%; stretches O–H |
| 3643.7 | A | 19.7 | 33.2 | 1117 | 1138 | 0.10 | 62.2 | H 94%; stretches O–H |
| 3672.3 | A | 11.7 | 40.3 | 807 | 785 | 0.18 | 42.3 | H 94%; stretches O–H |
| 3735.5 | A | 9.91 | 6.90 | 494 | 492 | 0.04 | 25.6 | H 94%; stretches O–H |

The Raman tensors are static ones, which hold for a laser well below the crystal's electronic transitions. On its k-mesh, r²SCAN+rVV10 gives a gap of 2.45 eV and a smallest direct gap of 2.47 eV. The r²SCAN run for the field gives a gap of 2.45 eV on its own mesh. The laser's 2.33 eV is 0.12 eV below the smallest calculated gap, where the approach to resonance can already strengthen some lines more than others.

These gaps are only a guide to where absorption starts, since semilocal functionals tend to make gaps too small, a k-mesh can miss the band edges, and excitons are left out. The modes' frequencies and symmetries don't depend on the laser, but the strengths are those of scattering far from resonance, and a spectrum measured with this laser may have different ones.

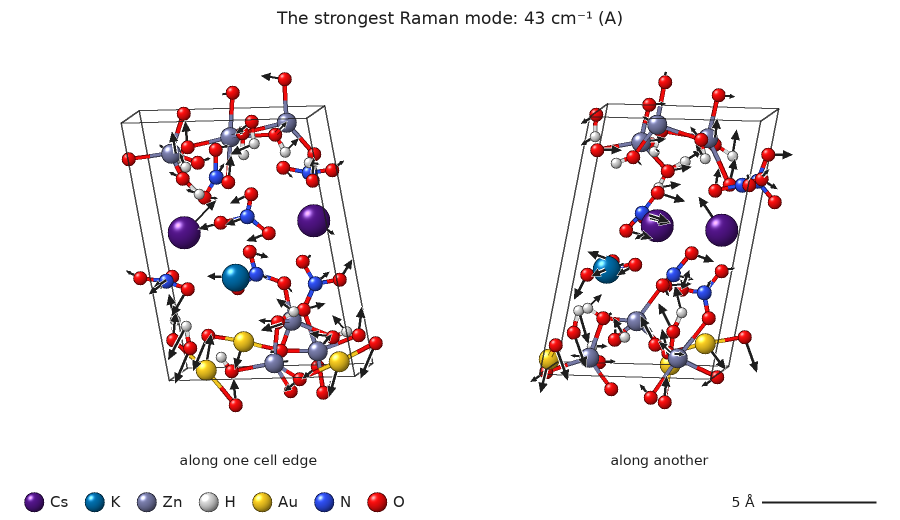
The strongest Raman mode of ordering F1-1 (P1), at 43 cm⁻¹ (A). Its kinetic energy and motion: Au 47%, O 21%, Cs 17%. The arrows give the atoms' displacements, much enlarged and seen along two edges of the cell. Those under 15% of the largest are left out.

With each line a Lorentzian of 6 cm⁻¹, an assumed width, the spectrum's peaks are as follows, in % of the tallest.

| cm⁻¹ | Height |
| --- | --- |
| 32 | 46.3 |
| 44 | 83.5 |
| 59 | 74.9 |
| 69 | 39.5 |
| 79 | 51.1 |
| 84 | 52.3 |
| 92 | 58.2 |
| 103 | 51.3 |
| 120 | 100.0 |
| 138 | 41.4 |
| 150 | 31.8 |
| 160 | 35.1 |
| 176 | 24.5 |
| 180 | 19.8 |
| 192 | 14.9 |
| 201 | 24.6 |
| 210 | 26.8 |
| 220 | 13.6 |
| 231 | 8.4 |
| 248 | 3.6 |
| 274 | 15.5 |
| 290 | 7.0 |
| 298 | 7.5 |
| 312 | 3.8 |
| 322 | 8.6 |
| 335 | 7.4 |
| 364 | 5.3 |
| 375 | 4.7 |
| 383 | 15.8 |
| 398 | 24.5 |
| 424 | 8.0 |
| 433 | 6.0 |
| 462 | 9.0 |
| 476 | 33.1 |
| 494 | 2.2 |
| 510 | 4.8 |
| 513 | 5.5 |
| 522 | 10.0 |
| 542 | 8.0 |
| 558 | 2.8 |
| 572 | 1.4 |
| 591 | 3.7 |
| 644 | 3.8 |
| 671 | 1.2 |
| 714 | 5.7 |
| 722 | 4.5 |
| 735 | 3.1 |
| 740 | 3.0 |
| 749 | 3.6 |
| 758 | 3.0 |
| 766 | 2.3 |
| 799 | 7.9 |
| 812 | 4.2 |
| 847 | 1.3 |
| 860 | 1.1 |
| 865 | 1.2 |
| 899 | 1.3 |
| 923 | 1.0 |
| 940 | 1.7 |
| 948 | 1.7 |
| 966 | 1.3 |
| 988 | 1.4 |
| 1021 | 1.7 |
| 1055 | 51.4 |
| 1061 | 36.0 |
| 1076 | 61.7 |
| 1136 | 2.3 |
| 1319 | 4.8 |
| 1344 | 3.5 |
| 1356 | 2.7 |
| 1412 | 2.0 |
| 1430 | 2.1 |
| 1443 | 1.9 |
| 1459 | 1.7 |
| 1492 | 3.9 |
| 1495 | 3.9 |
| 1638 | 0.2 |
| 3016 | 14.9 |
| 3064 | 17.7 |
| 3269 | 51.1 |
| 3342 | 20.2 |
| 3454 | 43.1 |
| 3508 | 10.1 |
| 3540 | 20.9 |
| 3558 | 29.3 |
| 3578 | 17.8 |
| 3644 | 33.8 |
| 3672 | 23.2 |
| 3736 | 13.9 |

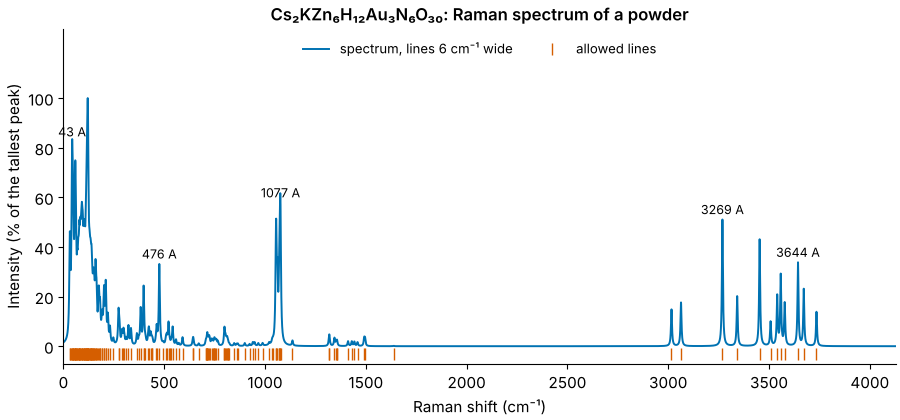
The Stokes Raman spectrum of a powder of ordering F1-1 (P1), for a laser at 532 nm and 300 K, with resonance left out, with an assumed width of 6 cm⁻¹. The ticks mark every real line that symmetry allows.

### Error bars

The program's estimate of 0.051 Å² is 1% of the largest slope, 7.86 Å². An area goes as a slope's square, so the strongest lines' areas are within about 2%, and weak lines' less well.

The error bars are numerical, and rounded up. They leave out the functional's own error, which is usually the larger, and all effects of temperature.

```
Our DFT code, r²SCAN, the Raman tensors by third-order perturbation theory: 60 atoms (P1 at rest), 3×3×2 k-points, 500 eV, 23 s on one NVIDIA H100 GPU
```

### Limits

The polarisability is the static one. Widths are assumed, and overtones and longitudinal lines are left out.
